# Simulated properties of MgHg2B12O21, polymorph F1 (part 1 of 2)

The nominal charges in MgHg2B12O21 are Mg +2, Hg +2, B +3 and O -2. A structure search gave the polymorphs and their orderings their names. “The learned potential” is the interatomic potential of that search. PET-MAD and PET-OMat are open learned potentials, and are named wherever they're used. Our DFT code, like VASP, is a plane-wave DFT code. These logs supplement a report on the compound, whose other calculations supply the inputs that aren't derived here.

F1-1, one ordering of polymorph F1, as relaxed in r²SCAN+rVV10 with no U, in fractional coordinates:
P1; a 5.728, b 8.192, c 9.130, α 114.7, β 94.4, γ 98.4
Mg 0.621 0.368 0.335
Hg 0.602 0.053 0.850
Hg 0.184 0.586 0.556
B 0.248 0.990 0.091
B 0.748 0.731 0.663
B 0.562 0.012 0.287
B 0.025 0.973 0.637
B 0.013 0.670 0.012
B 0.098 0.272 0.210
B 0.664 0.444 0.856
B 0.842 0.467 0.124
B 0.881 0.170 0.525
B 0.301 0.863 0.416
B 0.587 0.710 0.268
B 0.259 0.275 0.698
O 0.937 0.883 0.733
O 0.483 0.071 0.160
O 0.274 0.359 0.335
O 0.531 0.768 0.717
O 0.082 0.307 0.608
O 0.430 0.727 0.378
O 0.468 0.399 0.744
O 0.656 0.544 0.212
O 0.187 0.805 0.020
O 0.083 0.095 0.091
O 0.655 0.845 0.222
O 0.223 0.132 0.737
O 0.829 0.036 0.574
O 0.356 0.002 0.374
O 0.035 0.593 0.117
O 0.709 0.343 0.942
O 0.822 0.599 0.887
O 0.900 0.347 0.193
O 0.747 0.175 0.399
O 0.121 0.844 0.501
O 0.776 0.569 0.549
Mg has 6 O at 1.98–2.26 Å; Hg has 2 or 5 O at 2.09–2.52 Å (uncounted ones from 2.57); B has 3 or 4 O at 1.33–1.59 Å.
By those neighbours, no two Mg share an anion; the Hg polyhedra share corners with one another and form isolated groups; the B polyhedra share corners with one another and form a three-dimensional network. All the bonds between cations and anions together form a three-dimensional network.

A calculation below may use another cell or other axes, or relax the structure again.

## Elastic constants of MgHg2B12O21, polymorph F1

The elastic tensor says how hard the crystal is to deform in each way, and so whether it is mechanically stable, how stiff a polycrystal or a film of it would be, and how fast sound travels in it. It is found here by straining the cell a little, relaxing the atoms and reading the stress.

The values are for this polymorph's structure F1-1.

### The set-up

The calculations are in VASP, with the projector augmented-wave method, plane waves up to 600 eV and r²SCAN+rVV10. The cell has 36 atoms, and its k-mesh is 3×3×2, centred on Γ. There is no spin polarisation or spin–orbit coupling. Every distorted cell keeps that mesh and the same Fourier grids, of which the finer is 120×180×192, so that the errors of the grids cancel between cells. VASP calculates one fixed geometry at a time, which is called a point, and a quasi-Newton optimiser outside it moves the atoms between points, with a first guess at the curvatures that it corrects as it goes. The first point of a run starts from rough orbitals in PBE.

These settings move the minimum a little, so the cell was relaxed again, from where an earlier relaxation had ended, and then the atoms alone. The points' volumes were 380.52, 374.08, 380.27, 380.03, 380.03, 380.03, 380.03, 380.03, 380.03, 380.03 and 380.03 Å³. A soft crystal's stress depends strongly on where its atoms sit, so the limit on forces is 3 meV/Å, or 6 after eight points. VASP's input for the last of these points was:

```
ENCUT = 600
PREC = Normal
LASPH = True
GGA_COMPAT = False
LMAXMIX = 6
LREAL = False
ISIF = 2
ALGO = Normal
EDIFF = 1.8e-06
NELM = 100
NELMIN = 14
NBANDS = 135
ISMEAR = 0
SIGMA = 0.03
NGXF = 120
NGYF = 180
NGZF = 192
NGX = 36
NGY = 54
NGZ = 60
AMIX = 0.4
AMIX_MAG = 0.6
BMIX_MAG = 0.3
AMIN = 0.1
METAGGA = R2SCAN
LUSE_VDW = True
IVDW_NL = 2
BPARAM = 11.95
CPARAM = 0.0093
```

At the first point the electrons settled in these cycles, whose columns are the step, the energy in eV, its change, the change of the band energy, the number of evaluations, and the residuals of the orbitals and of the density:

```
DAV:   1    -0.395001829985E+03   -0.39500E+03   -0.63470E+00  3448   0.180E+01    0.233E+00
DAV:   2    -0.394962302935E+03    0.39527E-01   -0.28266E-01  4040   0.373E+00    0.135E+00
DAV:   3    -0.394962768934E+03   -0.46600E-03   -0.80858E-02  4080   0.160E+00    0.527E-01
DAV:   4    -0.394962508681E+03    0.26025E-03   -0.92204E-03  4168   0.750E-01    0.259E-01
DAV:   5    -0.394962761529E+03   -0.25285E-03   -0.11879E-03  3880   0.200E-01    0.654E-02
DAV:   6    -0.394962763727E+03   -0.21976E-05   -0.19395E-04  4184   0.939E-02    0.333E-02
DAV:   7    -0.394962772841E+03   -0.91135E-05   -0.33792E-05  3552   0.414E-02    0.183E-02
DAV:   8    -0.394962776017E+03   -0.31769E-05   -0.47872E-06  2536   0.166E-02    0.748E-03
DAV:   9    -0.394962776889E+03   -0.87194E-06   -0.31981E-06  1920   0.134E-02
```

For each point the next listing has VASP's last cycle, its energy in eV and its stress, and then the largest force. The stress is in kbar, in the order xx, yy, zz, xy, yz, zx, and is positive in compression. Below, stresses are multiplied by −0.1, to be in GPa and positive in tension, and are put in the order xx, yy, zz, yz, xz, xy.

```
point 1
DAV:   9    -0.394962776889E+03   -0.87194E-06   -0.31981E-06  1920   0.134E-02
   1 F= -.39496278E+03 E0= -.39496278E+03  d E =-.353299E-36
  in kB      -2.65791    -2.24642    -2.27615     0.05052    -0.01727    -0.05018
  largest force 23.6 meV/Å
point 2
DAV:  11    -0.394941071837E+03   -0.28613E-07   -0.52709E-06  2264   0.227E-02
   1 F= -.39494107E+03 E0= -.39494107E+03  d E =-.274680E-28
  in kB       3.34306     5.43808     5.24831     0.15979    -0.08665     0.30368
  largest force 134.3 meV/Å
point 3
DAV:  11    -0.394962717976E+03   -0.85944E-07   -0.25063E-06  1944   0.134E-02
   1 F= -.39496272E+03 E0= -.39496272E+03  d E =-.224244E-21
  in kB      -2.11862    -2.13146    -2.41920    -0.02958     0.02198     0.07765
  largest force 27.6 meV/Å
point 4
DAV:   8    -0.394962833320E+03   -0.78554E-06   -0.12273E-06  1840   0.128E-02
   1 F= -.39496283E+03 E0= -.39496283E+03  d E =-.883288E-21
  in kB      -1.75691    -1.83924    -1.91451     0.02599     0.06024    -0.09765
  largest force 13.2 meV/Å
point 5
DAV:   5    -0.394962833817E+03   -0.10077E-08   -0.83899E-08  1600   0.184E-03
   1 F= -.39496283E+03 E0= -.39496283E+03  d E =-.218547E-20
  in kB      -1.82865    -1.89927    -1.98218     0.02713     0.06339    -0.09814
  largest force 13.4 meV/Å
point 6
DAV:   7    -0.394962682108E+03   -0.44008E-06   -0.43265E-06  2336   0.187E-02
   1 F= -.39496268E+03 E0= -.39496268E+03  d E =-.139399E-20
  in kB      -2.11115    -2.76113    -2.15711     0.12912    -0.38790     0.10075
  largest force 20.9 meV/Å
point 7
DAV:   7    -0.394962876511E+03   -0.49874E-06   -0.42604E-06  2344   0.144E-02
   1 F= -.39496288E+03 E0= -.39496288E+03  d E =-.942443E-20
  in kB      -1.97278    -2.21680    -2.03611    -0.00963    -0.01178    -0.08130
  largest force 3.3 meV/Å
point 8
DAV:   6    -0.394962862153E+03   -0.66994E-06   -0.46923E-06  2632   0.155E-02
   1 F= -.39496286E+03 E0= -.39496286E+03  d E =-.253462E-19
  in kB      -2.04730    -2.33177    -2.07922    -0.09992     0.01413    -0.10889
  largest force 3.6 meV/Å
point 9
DAV:  14    -0.394962874049E+03   -0.73851E-09   -0.58801E-09  1600   0.508E-04
   1 F= -.39496287E+03 E0= -.39496287E+03  d E =-.298598E-19
  in kB      -1.97431    -2.19338    -2.03765    -0.02154    -0.01439    -0.05881
  largest force 3.3 meV/Å
point 10
DAV:  14    -0.394962876940E+03   -0.85129E-09   -0.46234E-09  1544   0.401E-04
   1 F= -.39496288E+03 E0= -.39496288E+03  d E =-.360928E-19
  in kB      -1.98801    -2.22960    -2.05234    -0.01899    -0.01601    -0.07233
  largest force 2.4 meV/Å
point 11
DAV:  14    -0.394962876939E+03    0.41837E-09   -0.25629E-11  1528   0.372E-05
   1 F= -.39496288E+03 E0= -.39496288E+03  d E =-.466194E-19
  in kB      -1.98737    -2.22884    -2.05157    -0.01888    -0.01597    -0.07232
  largest force 2.4 meV/Å
```

The last point's cell, and its atoms' positions in Å and forces in eV/Å, follow. The atoms are in the order 12 B, 21 O, 1 Mg and 2 Hg.

```
  volume of cell :      380.03
      direct lattice vectors                 reciprocal lattice vectors
     5.725485029 -0.000058375  0.000472503     0.174655697  0.025817282  0.027364921
    -1.198689670  8.104036553  0.004888720    -0.000003659  0.123358814  0.059581130
    -0.698297357 -3.954696163  8.187895576    -0.000010077 -0.000075143  0.122094351

 POSITION                                       TOTAL-FORCE (eV/Angst)
 -----------------------------------------------------------------------------------
      0.16504      7.66536      0.75154         0.000227     -0.000014     -0.000303
      2.94596      3.30284      5.43171        -0.000364     -0.000192      0.000056
      3.00010     -1.04143      2.34855         0.000175     -0.000147     -0.000286
     -1.46660      5.36539      5.22011         0.000241     -0.000093     -0.000457
     -0.73799      5.38168      0.10121         0.000753     -0.000376     -0.000055
      0.08693      1.37260      1.72402         0.000018      0.000086     -0.000008
      2.67027      0.21190      7.01234        -0.000437      0.000060      0.000082
      4.17775      3.29486      1.01533        -0.000043      0.000367      0.000023
      4.47009     -0.70281      4.30226         0.000058     -0.000197      0.000018
      0.39457      5.34923      3.41170        -0.000182     -0.000239      0.000063
      2.32439      4.69606      2.19902         0.000154      0.000091      0.000115
      0.66320     -0.53788      5.71944         0.000073      0.000142      0.000394
      3.79580      4.25674      6.00986         0.000346     -0.000235      0.000093
      2.56762     -0.05438      1.30522         0.000011     -0.000214      0.000243
      0.90844      1.58223      2.75181        -0.000064     -0.000225      0.000325
      1.61991      3.38722      5.87591         0.000672     -0.000776      0.000163
     -0.32615      0.08555      4.97823         0.000737     -0.000245     -0.001825
      1.32983      4.39686      3.09434        -0.000042      0.000100      0.000247
      1.67774      0.28999      6.09929         0.000562     -0.000106      0.000004
      2.95488      3.57581      1.73273         0.000052      0.000209      0.000172
      0.09182      6.44860      0.15924         0.000461      0.000501     -0.000178
      0.29568      0.41204      0.74761        -0.000128     -0.000233      0.000042
      2.58357      5.96846      1.82151        -0.000337     -0.000045      0.000278
      0.60385     -1.84731      6.03724        -0.001854      0.001217      0.000764
      4.30053     -1.97974      4.70342        -0.000202      0.000430      0.000536
      1.77421     -1.46242      3.05943        -0.000019     -0.000143      0.000055
     -0.58903      4.34424      0.96225        -0.000329      0.000466     -0.000230
      3.00062     -0.94493      7.71461         0.000868     -0.000503     -0.000287
      3.36782      1.35139      7.26506        -0.000441     -0.000003     -0.000037
      4.60373      2.05399      1.58731         0.000237      0.000005     -0.000006
      3.78865     -0.15664      3.26503         0.000087      0.000109      0.000241
     -0.66891      4.85992      4.10664        -0.000754     -0.000158     -0.000654
      3.38103      2.43306      4.50370        -0.000158     -0.000099      0.000144
      2.88229      1.66132      2.74397        -0.000020      0.000173      0.000192
      2.79087     -2.93440      6.96122        -0.000674      0.000040     -0.000257
     -0.03947      2.54995      4.56373         0.000316      0.000246      0.000330
 -----------------------------------------------------------------------------------
    total drift:                               -0.000053      0.000718     -0.001127
```

This is the unstrained structure of polymorph F1. Reduced by its symmetry, with the conventional cell in Å and degrees and one atom of each site, it is:

```
P1; a 5.725, b 8.192, c 9.120, α 114.7, β 94.4, γ 98.4
Mg 0.621 0.368 0.335
Hg 0.602 0.053 0.850
Hg 0.184 0.586 0.557
B 0.247 0.990 0.091
B 0.748 0.731 0.663
B 0.561 0.011 0.287
B 0.025 0.973 0.637
B 0.013 0.670 0.012
B 0.098 0.272 0.210
B 0.664 0.444 0.856
B 0.843 0.467 0.124
B 0.880 0.170 0.525
B 0.300 0.863 0.416
B 0.587 0.710 0.268
B 0.258 0.274 0.698
O 0.937 0.883 0.733
O 0.483 0.071 0.159
O 0.275 0.359 0.336
O 0.531 0.768 0.717
O 0.081 0.307 0.608
O 0.430 0.727 0.377
O 0.467 0.399 0.745
O 0.656 0.544 0.211
O 0.187 0.805 0.019
O 0.083 0.095 0.091
O 0.655 0.845 0.222
O 0.223 0.132 0.737
O 0.829 0.036 0.574
O 0.356 0.002 0.374
O 0.036 0.593 0.117
O 0.711 0.343 0.942
O 0.822 0.600 0.887
O 0.901 0.348 0.194
O 0.747 0.175 0.399
O 0.121 0.844 0.501
O 0.777 0.568 0.550
Mg has 6 O at 1.98–2.26 Å; Hg has 2 or 5 O at 2.09–2.52 Å; B has 3 or 4 O at 1.33–1.59 Å.
```

Tensors and directions refer to the frame that has x along a and y in the plane of a and b. In it the conventional cell's vectors, in Å, are:

```
a = 5.7255 -0.0001 0.0005
b = -1.1987 8.1040 0.0049
c = -0.6983 -3.9547 8.1879
```

### The strained cells

Hooke's law in Voigt's notation is σ = C ε, where the indices 1 to 6 stand for xx, yy, zz, yz, xz and xy, and a shear is the engineering strain, twice the tensor's entry. The symmetry of this cell leaves 21 independent constants. Each strain gives six stresses, and 6 strains fix them all. Each is taken with both signs, and half the difference of the two stresses is used, which cancels the stress at rest and the term of second order. In each run the first point has the atoms carried along by the strain, and the later ones relax them at a fixed cell. The last geometry is calculated again, from its own orbitals, since the stress settles later than the energy. The forces' change between such repeats is their noise, and can take them a little over the limit.

Strain 1 is ε₁ = 1%.

```
point 1
DAV:   9    -0.394926771280E+03   -0.95804E-06   -0.32729E-06  1960   0.138E-02
   1 F= -.39492677E+03 E0= -.39492677E+03  d E =-.221019E-19
  in kB     -32.96468   -14.10266   -13.85490    -0.33931    -2.27364    -2.77739
  largest force 362.0 meV/Å
point 2
DAV:  10    -0.394950276667E+03    0.19144E-06   -0.48965E-06  2304   0.166E-02
   1 F= -.39495028E+03 E0= -.39495028E+03  d E =-.214201E-15
  in kB     -13.31433    -6.94577    -6.74694     0.17980    -2.04649    -2.86631
  largest force 31.6 meV/Å
point 3
DAV:   8    -0.394950362240E+03    0.10054E-06   -0.28371E-06  2248   0.143E-02
   1 F= -.39495036E+03 E0= -.39495036E+03  d E =-.274838E-11
  in kB     -12.80040    -6.92554    -6.79446    -0.43562    -1.84376    -3.27089
  largest force 28.0 meV/Å
point 4
DAV:   7    -0.394950838950E+03   -0.63936E-06   -0.40057E-06  2472   0.157E-02
   1 F= -.39495084E+03 E0= -.39495084E+03  d E =-.212826-110
  in kB     -12.85977    -6.63731    -6.61676    -0.30453    -2.01945    -3.30115
  largest force 9.7 meV/Å
point 5
DAV:  14    -0.394950559398E+03    0.19281E-09   -0.19482E-08  1600   0.118E-03
   1 F= -.39495056E+03 E0= -.39495056E+03  d E =-.124625-108
  in kB     -13.02602    -6.72818    -6.76205    -0.07311    -2.05195    -3.36837
  largest force 16.5 meV/Å
point 6
DAV:  14    -0.394950848726E+03   -0.46930E-09   -0.12313E-08  1600   0.834E-04
   1 F= -.39495085E+03 E0= -.39495085E+03  d E =-.418524-108
  in kB     -12.94502    -6.76562    -6.75061    -0.22385    -1.99824    -3.30116
  largest force 3.7 meV/Å
point 7
DAV:  14    -0.394950861247E+03   -0.24011E-09   -0.18712E-09  1600   0.215E-04
   1 F= -.39495086E+03 E0= -.39495086E+03  d E =-.743422-108
  in kB     -12.95199    -6.80575    -6.76809    -0.24612    -1.97998    -3.28891
  largest force 2.0 meV/Å
point 8
DAV:  14    -0.394950861248E+03    0.16007E-09   -0.11802E-11  1560   0.201E-05
   1 F= -.39495086E+03 E0= -.39495086E+03  d E =-.969970-108
  in kB     -12.95214    -6.80585    -6.76815    -0.24611    -1.97998    -3.28887
  largest force 2.1 meV/Å
```

The last point's cell, positions and forces are:

```
  volume of cell :      383.83
      direct lattice vectors                 reciprocal lattice vectors
     5.782739800 -0.000058400  0.000472500     0.172926435  0.025817283  0.027364924
    -1.210676600  8.104036600  0.004888700    -0.000003622  0.123358814  0.059581131
    -0.705280400 -3.954696200  8.187895600    -0.000009977 -0.000075143  0.122094351

 POSITION                                       TOTAL-FORCE (eV/Angst)
 -----------------------------------------------------------------------------------
      0.15553      7.66557      0.76134         0.000366      0.000306      0.000090
      2.98386      3.30953      5.42395        -0.000131     -0.000108      0.000078
      3.02625     -1.04568      2.35272        -0.000025     -0.000130      0.000035
     -1.46478      5.36389      5.21756        -0.000081      0.000097     -0.000137
     -0.76574      5.38219      0.10616        -0.000033     -0.000042     -0.000123
      0.08477      1.38125      1.72440         0.000084      0.000184      0.000226
      2.67976      0.21493      7.02007        -0.000132      0.000290     -0.000290
      4.21399      3.29149      1.02239         0.000009      0.000228      0.000060
      4.53574     -0.70525      4.28401         0.000064      0.000164     -0.000100
      0.41782      5.34129      3.42116         0.000003     -0.000404      0.000139
      2.34466      4.69142      2.19533        -0.000075     -0.000068      0.000216
      0.66603     -0.53368      5.72087        -0.000030      0.000607      0.000103
      3.83795      4.25970      6.00321         0.000341     -0.000113     -0.000525
      2.57293     -0.06099      1.31663        -0.000032     -0.000207     -0.000267
      0.91420      1.59891      2.74606        -0.000325     -0.000288      0.000080
      1.65372      3.40089      5.86131        -0.000044      0.000245      0.000034
     -0.31676      0.08507      4.96209        -0.000837     -0.000238      0.001854
      1.34600      4.38879      3.08477        -0.000081      0.000314     -0.000183
      1.67495      0.29655      6.11775        -0.000915      0.000017      0.000779
      2.98983      3.57247      1.73966         0.000086     -0.000011     -0.000181
      0.06781      6.44744      0.17022         0.000046     -0.000150     -0.000128
      0.30132      0.41757      0.75292         0.000032      0.000016      0.000070
      2.59379      5.96525      1.81484         0.000406      0.000189      0.000199
      0.60413     -1.84230      6.04110         0.000081      0.000026     -0.000870
      4.38234     -1.98770      4.67234         0.000682     -0.000362     -0.000816
      1.81162     -1.46750      3.08279         0.000220     -0.000368      0.000135
     -0.61413      4.34235      0.96438         0.000056     -0.000096     -0.000139
      3.01925     -0.94646      7.71424         0.000746      0.000278     -0.000146
      3.38446      1.35182      7.27291        -0.000503      0.000271      0.000437
      4.64812      2.05083      1.58899         0.000398     -0.000002     -0.000149
      3.83004     -0.15930      3.26072         0.000096     -0.000069      0.000364
     -0.64126      4.84866      4.12272        -0.000042     -0.000313     -0.000417
      3.41896      2.43330      4.50165        -0.000175      0.000051      0.000010
      2.90199      1.65763      2.74526         0.000057      0.000070      0.000085
      2.82613     -2.92451      6.94025        -0.000362     -0.000537     -0.000066
     -0.04235      2.54990      4.55985         0.000050      0.000151     -0.000457
 -----------------------------------------------------------------------------------
    total drift:                               -0.000602     -0.000050      0.000457
```

Strain 1 reversed is ε₁ = −1%.

```
point 1
DAV:   9    -0.394923617793E+03   -0.78591E-06   -0.32363E-06  1880   0.130E-02
   1 F= -.39492362E+03 E0= -.39492362E+03  d E =-.136958E-15
  in kB      30.62611    10.35863    10.55998     0.30703     2.38604     2.72052
  largest force 391.4 meV/Å
point 2
DAV:  10    -0.394946351924E+03   -0.84452E-06   -0.13653E-05  3176   0.172E-02
   1 F= -.39494635E+03 E0= -.39494635E+03  d E =-.113747E-34
  in kB       6.86123     0.42351     1.39564     0.86082     1.09773     2.65020
  largest force 74.1 meV/Å
point 3
DAV:  10    -0.394945642848E+03   -0.25781E-06   -0.46889E-06  2304   0.134E-02
   1 F= -.39494564E+03 E0= -.39494564E+03  d E =-.257423E-29
  in kB       7.73950     3.74249     3.17848    -0.04613     3.02230     2.70798
  largest force 77.0 meV/Å
point 4
DAV:  10    -0.394948530308E+03   -0.38436E-06   -0.48193E-06  2328   0.108E-02
   1 F= -.39494853E+03 E0= -.39494853E+03  d E =-.329228E-34
  in kB       9.20914     2.64158     2.96841     0.42263     1.77441     3.13716
  largest force 10.7 meV/Å
point 5
DAV:  14    -0.394948630766E+03   -0.11823E-08   -0.99987E-09  1600   0.729E-04
   1 F= -.39494863E+03 E0= -.39494863E+03  d E =-.157289E-32
  in kB       9.18847     2.55791     2.91162     0.26384     2.00681     2.94899
  largest force 9.0 meV/Å
point 6
DAV:  14    -0.394948667972E+03    0.22192E-09   -0.42390E-09  1600   0.424E-04
   1 F= -.39494867E+03 E0= -.39494867E+03  d E =-.153983E-32
  in kB       9.17223     2.59304     2.94634     0.32735     1.97427     2.99286
  largest force 3.1 meV/Å
point 7
DAV:  14    -0.394948672893E+03   -0.50568E-09   -0.30847E-09  1600   0.340E-04
   1 F= -.39494867E+03 E0= -.39494867E+03  d E =-.200284E-32
  in kB       9.22590     2.55845     2.96350     0.30062     1.95737     3.03179
  largest force 1.1 meV/Å
point 8
DAV:  14    -0.394948672893E+03   -0.42564E-09   -0.23239E-11  1560   0.247E-05
   1 F= -.39494867E+03 E0= -.39494867E+03  d E =-.302540E-32
  in kB       9.22603     2.55857     2.96365     0.30076     1.95735     3.03185
  largest force 1.1 meV/Å
```

The last point's cell, positions and forces are:

```
  volume of cell :      376.23
      direct lattice vectors                 reciprocal lattice vectors
     5.668230200 -0.000058400  0.000472500     0.176419895  0.025817283  0.027364922
    -1.186702800  8.104036600  0.004888700    -0.000003696  0.123358814  0.059581131
    -0.691314400 -3.954696200  8.187895600    -0.000010178 -0.000075143  0.122094351

 POSITION                                       TOTAL-FORCE (eV/Angst)
 -----------------------------------------------------------------------------------
      0.17386      7.66480      0.74264        -0.000197     -0.000051      0.000138
      2.90817      3.29662      5.44028        -0.000075      0.000057     -0.000224
      2.97367     -1.03742      2.34568        -0.000158     -0.000019      0.000042
     -1.46853      5.36728      5.22260         0.000104     -0.000080      0.000100
     -0.71066      5.38155      0.09609         0.000317     -0.000211     -0.000161
      0.08817      1.36377      1.72355         0.000143      0.000185     -0.000112
      2.66248      0.20837      7.00237         0.000283     -0.000164     -0.000253
      4.14052      3.29885      1.00847         0.000102     -0.000034      0.000104
      4.40503     -0.70009      4.32039         0.000293      0.000050      0.000082
      0.37097      5.35689      3.40301         0.000034      0.000074      0.000080
      2.30356      4.70051      2.20357        -0.000149     -0.000068      0.000016
      0.66320     -0.54260      5.71495        -0.000472     -0.000029      0.000385
      3.75417      4.25440      6.01645        -0.000059     -0.000019      0.000027
      2.56115     -0.04794      1.29567        -0.000209     -0.000208     -0.000165
      0.90128      1.56480      2.75787        -0.000031     -0.000075     -0.000131
      1.58687      3.37324      5.89250         0.000239     -0.000185      0.000169
     -0.33304      0.08606      4.99248        -0.000954     -0.000067      0.000222
      1.31331      4.40486      3.10519         0.000881      0.000025      0.000512
      1.68560      0.28126      6.07498         0.000776      0.000158     -0.000632
      2.91865      3.57904      1.72597        -0.000158     -0.000226     -0.000322
      0.11575      6.44990      0.14847        -0.000927      0.000165      0.000461
      0.28911      0.40588      0.74275         0.000430      0.000011     -0.000034
      2.57242      5.97145      1.82895         0.000364      0.000218     -0.000029
      0.60396     -1.85216      6.03251        -0.000237     -0.000189      0.000080
      4.21934     -1.97094      4.73501         0.000134      0.000226     -0.000258
      1.73721     -1.45768      3.03773         0.000003      0.000217     -0.000275
     -0.56555      4.34719      0.96081         0.000125      0.000024     -0.000118
      2.98137     -0.94297      7.71480         0.000051      0.000105      0.000059
      3.35194      1.35084      7.25599        -0.000276      0.000259      0.000415
      4.55924      2.05785      1.58507         0.000103     -0.000083      0.000156
      3.74737     -0.15410      3.26988        -0.000120     -0.000098     -0.000129
     -0.69785      4.87141      4.09028        -0.000208      0.000021     -0.000151
      3.34197      2.43358      4.50576        -0.000010     -0.000045      0.000086
      2.86156      1.66521      2.74374        -0.000008      0.000015     -0.000111
      2.75592     -2.94419      6.98331        -0.000080     -0.000003     -0.000085
     -0.03706      2.54982      4.56682        -0.000054      0.000047      0.000058
 -----------------------------------------------------------------------------------
    total drift:                               -0.000232      0.002026     -0.000634
```

Strain 2 is ε₂ = 1%.

```
point 1
DAV:   9    -0.394910856350E+03   -0.89928E-06   -0.30892E-06  1944   0.136E-02
   1 F= -.39491086E+03 E0= -.39491086E+03  d E =-.846063E-15
  in kB     -13.84568   -46.01684   -11.97005    -1.79940     0.86502     0.08966
  largest force 445.2 meV/Å
point 2
DAV:  10    -0.394941778065E+03    0.49553E-06   -0.29441E-06  2144   0.174E-02
   1 F= -.39494178E+03 E0= -.39494178E+03  d E =-.144283E-18
  in kB      -6.30379   -14.39834    -5.37817     0.92886    -0.47926    -0.42773
  largest force 101.5 meV/Å
point 3
DAV:  10    -0.394941352895E+03   -0.10422E-05   -0.14479E-05  3112   0.174E-02
   1 F= -.39494135E+03 E0= -.39494135E+03  d E =-.218124E-19
  in kB      -6.11990   -14.37263    -4.73848     0.77032    -2.31675    -0.60631
  largest force 103.9 meV/Å
point 4
DAV:  10    -0.394944303485E+03   -0.31288E-06   -0.59377E-06  2408   0.127E-02
   1 F= -.39494430E+03 E0= -.39494430E+03  d E =-.137964E-15
  in kB      -6.05197   -15.38071    -5.34571     0.80918    -1.00376    -0.55257
  largest force 38.0 meV/Å
point 5
DAV:  14    -0.394945675065E+03   -0.32560E-08   -0.39221E-08  1600   0.140E-03
   1 F= -.39494568E+03 E0= -.39494568E+03  d E =-.792839E-16
  in kB      -6.53153   -17.24525    -5.82011     0.72159    -1.41810    -0.37683
  largest force 7.3 meV/Å
point 6
DAV:  14    -0.394945696726E+03   -0.10514E-08   -0.51225E-09  1600   0.470E-04
   1 F= -.39494570E+03 E0= -.39494570E+03  d E =-.798724E-16
  in kB      -6.56083   -16.88316    -5.91527     0.92662    -1.59305    -0.27179
  largest force 5.7 meV/Å
point 7
DAV:  14    -0.394945707298E+03   -0.16662E-08   -0.81039E-09  1600   0.542E-04
   1 F= -.39494571E+03 E0= -.39494571E+03  d E =-.124667E-15
  in kB      -6.55583   -16.82381    -5.79567     0.87339    -1.52018    -0.35739
  largest force 3.4 meV/Å
point 8
DAV:  14    -0.394945712322E+03    0.72760E-10   -0.34132E-09  1560   0.309E-04
   1 F= -.39494571E+03 E0= -.39494571E+03  d E =-.197018E-15
  in kB      -6.54051   -16.91349    -5.81767     0.87556    -1.51396    -0.31205
  largest force 0.8 meV/Å
point 9
DAV:  14    -0.394945712322E+03   -0.29104E-10   -0.24136E-11  1528   0.271E-05
   1 F= -.39494571E+03 E0= -.39494571E+03  d E =-.236316E-15
  in kB      -6.54097   -16.91378    -5.81797     0.87555    -1.51397    -0.31192
  largest force 0.8 meV/Å
```

The last point's cell, positions and forces are:

```
  volume of cell :      383.83
      direct lattice vectors                 reciprocal lattice vectors
     5.725485000 -0.000059000  0.000472500     0.174655698  0.025561666  0.027364923
    -1.198689700  8.185077000  0.004888700    -0.000003658  0.122137439  0.059581131
    -0.698297400 -3.994243200  8.187895600    -0.000010077 -0.000074399  0.122094351

 POSITION                                       TOTAL-FORCE (eV/Angst)
 -----------------------------------------------------------------------------------
      0.14182      7.73551      0.76794        -0.000142     -0.000302      0.000003
      2.95001      3.35471      5.42722        -0.000066      0.000098     -0.000008
      2.99695     -1.06219      2.34880        -0.000072     -0.000096     -0.000052
     -1.46276      5.42729      5.21047        -0.000025      0.000006      0.000005
     -0.75582      5.42717      0.11412         0.000361     -0.000270      0.000065
      0.08658      1.39453      1.72646        -0.000214     -0.000115     -0.000095
      2.67157      0.19923      7.01202         0.000187     -0.000249     -0.000160
      4.18034      3.32999      1.01927         0.000096      0.000018     -0.000111
      4.47811     -0.71414      4.29250         0.000017     -0.000187      0.000408
      0.40100      5.40031      3.41391         0.000031     -0.000060     -0.000046
      2.33025      4.74764      2.19830        -0.000162     -0.000068     -0.000148
      0.67025     -0.55235      5.70655        -0.000299      0.000384      0.000567
      3.79007      4.31996      6.00177         0.000164      0.000038      0.000033
      2.55326     -0.07665      1.30971         0.000133      0.000097      0.000107
      0.91546      1.61273      2.74873         0.000241      0.000237      0.000108
      1.62269      3.43619      5.86971         0.000061     -0.000289      0.000261
     -0.31609      0.07482      4.96399         0.000508     -0.000018     -0.000611
      1.33502      4.44761      3.09365        -0.000027      0.000206      0.000039
      1.68700      0.27276      6.08879         0.000063      0.000164     -0.000646
      2.96193      3.62282      1.73738        -0.000012      0.000075      0.000181
      0.04418      6.51503      0.18662         0.000281      0.000468      0.000260
      0.28486      0.42025      0.76190         0.000023     -0.000205     -0.000169
      2.58211      6.02427      1.82159        -0.000071      0.000169      0.000264
      0.60781     -1.86317      6.02698        -0.000011     -0.000244     -0.000060
      4.31048     -1.99364      4.68987        -0.000088      0.000312      0.000195
      1.77944     -1.48977      3.06935        -0.000049     -0.000177     -0.000050
     -0.58548      4.37915      0.96091        -0.000209      0.000176     -0.000035
      3.00174     -0.95784      7.71563        -0.000125     -0.000038      0.000172
      3.35641      1.34505      7.27230        -0.000313     -0.000208     -0.000002
      4.60363      2.08298      1.59135         0.000035     -0.000035     -0.000037
      3.78714     -0.16667      3.26015        -0.000320     -0.000047     -0.000075
     -0.66283      4.90874      4.10688        -0.000191     -0.000091     -0.000272
      3.39233      2.47308      4.50963         0.000128      0.000063     -0.000060
      2.89146      1.67255      2.75179         0.000262      0.000001     -0.000038
      2.79164     -2.95149      6.94938        -0.000112      0.000092     -0.000204
     -0.03352      2.58526      4.56095        -0.000082      0.000095      0.000211
 -----------------------------------------------------------------------------------
    total drift:                               -0.000445     -0.000810      0.000182
```

Strain 2 reversed is ε₂ = −1%.

```
point 1
DAV:   9    -0.394907840103E+03   -0.74782E-06   -0.29666E-06  1888   0.128E-02
   1 F= -.39490784E+03 E0= -.39490784E+03  d E =-.867342E-69
  in kB      10.62070    44.18875     8.60572     1.91291    -1.06586    -0.24942
  largest force 486.5 meV/Å
point 2
DAV:  11    -0.394929593284E+03    0.49973E-06   -0.17821E-06  1904   0.158E-02
   1 F= -.39492959E+03 E0= -.39492959E+03  d E =-.781396E-29
  in kB       0.02339     7.88079    -0.27223    -0.40803    -1.33640     0.41241
  largest force 339.5 meV/Å
point 3
DAV:  11    -0.394934915680E+03    0.15829E-05   -0.34638E-06  2240   0.219E-02
   1 F= -.39493492E+03 E0= -.39493492E+03  d E =-.447807E-25
  in kB       1.42127     6.60634     1.56012    -1.81893     3.80835    -0.45466
  largest force 190.8 meV/Å
point 4
DAV:  10    -0.394942906771E+03   -0.36673E-06   -0.35567E-06  2176   0.951E-03
   1 F= -.39494291E+03 E0= -.39494291E+03  d E =-.453133E-26
  in kB       3.63386    15.86132     2.29287    -0.72790     1.70080     0.34675
  largest force 64.4 meV/Å
point 5
DAV:  14    -0.394942899710E+03   -0.96770E-09   -0.18432E-08  1600   0.111E-03
   1 F= -.39494290E+03 E0= -.39494290E+03  d E =-.385114E-24
  in kB       3.17356    14.51480     2.90677    -0.88190     1.25856    -0.11128
  largest force 52.0 meV/Å
point 6
DAV:  14    -0.394943678451E+03    0.30559E-09   -0.10639E-08  1600   0.805E-04
   1 F= -.39494368E+03 E0= -.39494368E+03  d E =-.161676E-22
  in kB       2.69667    13.35409     2.00465    -0.80949     1.43021     0.03205
  largest force 7.3 meV/Å
point 7
DAV:  14    -0.394943683341E+03   -0.12406E-08   -0.71845E-09  1600   0.480E-04
   1 F= -.39494368E+03 E0= -.39494368E+03  d E =-.119251E-21
  in kB       2.86048    13.74573     2.12467    -0.85353     1.52838     0.02498
  largest force 3.3 meV/Å
point 8
DAV:  14    -0.394943686037E+03   -0.15207E-08   -0.70314E-09  1600   0.356E-04
   1 F= -.39494369E+03 E0= -.39494369E+03  d E =-.214595E-21
  in kB       2.90937    13.82941     2.19626    -0.77938     1.48491     0.08610
  largest force 3.7 meV/Å
point 9
DAV:  14    -0.394943690711E+03    0.19318E-08   -0.47388E-09  1528   0.351E-04
   1 F= -.39494369E+03 E0= -.39494369E+03  d E =-.846229E-21
  in kB       2.80553    13.61319     2.10455    -0.81329     1.47645     0.03624
  largest force 1.6 meV/Å
point 10
DAV:  14    -0.394943690709E+03   -0.72760E-11   -0.29927E-11  1480   0.297E-05
   1 F= -.39494369E+03 E0= -.39494369E+03  d E =-.153461E-20
  in kB       2.80556    13.61305     2.10464    -0.81322     1.47642     0.03612
  largest force 1.6 meV/Å
```

The last point's cell, positions and forces are:

```
  volume of cell :      376.23
      direct lattice vectors                 reciprocal lattice vectors
     5.725485000 -0.000057800  0.000472500     0.174655698  0.026078064  0.027364923
    -1.198689700  8.022996200  0.004888700    -0.000003659  0.124604863  0.059581130
    -0.698297400 -3.915149200  8.187895600    -0.000010077 -0.000075902  0.122094351

 POSITION                                       TOTAL-FORCE (eV/Angst)
 -----------------------------------------------------------------------------------
      0.18706      7.59594      0.73538         0.000003     -0.000099      0.000143
      2.94233      3.25078      5.43657         0.000039      0.000025     -0.000164
      3.00275     -1.02124      2.34777        -0.000069     -0.000146      0.000216
     -1.47091      5.30326      5.23047         0.000003      0.000009      0.000121
     -0.72138      5.33742      0.08848         0.000383     -0.000163      0.000389
      0.08793      1.35168      1.72273         0.000029      0.000101      0.000068
      2.67045      0.22341      7.01216        -0.000007     -0.000199      0.000111
      4.17504      3.26102      1.01225        -0.000027      0.000129     -0.000189
      4.46265     -0.69283      4.31149        -0.000024      0.000003     -0.000142
      0.38742      5.29854      3.40916        -0.000032      0.000044      0.000007
      2.31717      4.64416      2.19868        -0.000045     -0.000125     -0.000084
      0.65748     -0.52496      5.73154        -0.000183     -0.000020     -0.000062
      3.80227      4.19279      6.01820        -0.000294      0.000360     -0.000258
      2.58100     -0.03286      1.30066        -0.000083     -0.000270     -0.000237
      0.90253      1.55132      2.75581         0.000052      0.000060     -0.000346
      1.61760      3.33840      5.88195        -0.000000      0.000039      0.000079
     -0.33394      0.09418      4.99028         0.000085     -0.000129     -0.000043
      1.32371      4.34617      3.09470        -0.000098      0.000119     -0.000262
      1.67079      0.30454      6.10854        -0.000194     -0.000052      0.000150
      2.94611      3.52893      1.72615         0.000337      0.000326     -0.000065
      0.13628      6.38363      0.13181        -0.001538     -0.000021      0.000487
      0.30610      0.40533      0.73417         0.000009      0.000012      0.000498
      2.58373      5.91208      1.82013         0.000413     -0.000058     -0.000115
      0.59930     -1.83244      6.04878         0.000467     -0.000297     -0.000143
      4.28953     -1.96644      4.71840         0.000186      0.000097     -0.000170
      1.76901     -1.43496      3.04962         0.000122     -0.000127      0.000251
     -0.59428      4.31230      0.96512         0.000367      0.000183     -0.000649
      3.00228     -0.93237      7.71369        -0.000012     -0.000002      0.000283
      3.37932      1.35723      7.25706         0.000046     -0.000001     -0.000054
      4.60497      2.02739      1.58612         0.000032     -0.000109     -0.000107
      3.79108     -0.14816      3.26913        -0.000125     -0.000210     -0.000081
     -0.67615      4.81223      4.10590         0.000186      0.000128      0.000343
      3.37008      2.39337      4.49800         0.000054      0.000217      0.000325
      2.87373      1.64876      2.73810         0.000009      0.000002     -0.000024
      2.79070     -2.91698      6.97257        -0.000079      0.000135     -0.000186
     -0.04470      2.51739      4.56504        -0.000008      0.000036     -0.000088
 -----------------------------------------------------------------------------------
    total drift:                                0.000385      0.001391     -0.000182
```

Strain 3 is ε₃ = 1%.

```
point 1
DAV:   9    -0.394939365980E+03   -0.88549E-06   -0.30759E-06  1928   0.134E-02
   1 F= -.39493937E+03 E0= -.39493937E+03  d E =-.107750E-21
  in kB     -13.84599   -12.22595   -22.39567     0.39227    -0.96880    -3.42583
  largest force 346.4 meV/Å
point 2
DAV:  11    -0.394951864893E+03    0.31588E-06   -0.13836E-06  1856   0.108E-02
   1 F= -.39495186E+03 E0= -.39495186E+03  d E =-.247302E-24
  in kB      -6.09592    -4.94926    -6.29979    -0.91287    -0.79084    -2.74777
  largest force 129.0 meV/Å
point 3
DAV:  10    -0.394948732723E+03    0.44147E-07   -0.43646E-06  2216   0.179E-02
   1 F= -.39494873E+03 E0= -.39494873E+03  d E =-.612718E-24
  in kB      -4.46967    -4.65068    -4.74182    -0.31831    -2.93234    -0.79631
  largest force 174.0 meV/Å
point 4
DAV:  10    -0.394955742039E+03   -0.16242E-06   -0.42101E-06  2184   0.111E-02
   1 F= -.39495574E+03 E0= -.39495574E+03  d E =-.170416E-22
  in kB      -6.30821    -5.52904    -7.71553    -0.80702    -1.63649    -2.48928
  largest force 29.4 meV/Å
point 5
DAV:  14    -0.394956260805E+03   -0.11278E-08   -0.14158E-08  1600   0.852E-04
   1 F= -.39495626E+03 E0= -.39495626E+03  d E =-.605784E-21
  in kB      -6.65596    -5.97873    -8.10095    -0.77119    -1.66799    -2.37239
  largest force 8.9 meV/Å
point 6
DAV:  14    -0.394956196549E+03    0.69849E-09   -0.19362E-08  1600   0.111E-03
   1 F= -.39495620E+03 E0= -.39495620E+03  d E =-.339832E-21
  in kB      -6.84831    -6.14298    -8.34709    -0.39125    -1.87311    -2.11674
  largest force 16.1 meV/Å
point 7
DAV:  14    -0.394956322958E+03   -0.35288E-09   -0.72214E-09  1600   0.656E-04
   1 F= -.39495632E+03 E0= -.39495632E+03  d E =-.442689E-20
  in kB      -6.73066    -6.07302    -8.22094    -0.60637    -1.74054    -2.25118
  largest force 1.9 meV/Å
point 8
DAV:  14    -0.394956322957E+03    0.46566E-09   -0.38363E-11  1600   0.236E-05
   1 F= -.39495632E+03 E0= -.39495632E+03  d E =-.194598E-19
  in kB      -6.72999    -6.07215    -8.22019    -0.60649    -1.74039    -2.25095
  largest force 1.9 meV/Å
```

The last point's cell, positions and forces are:

```
  volume of cell :      383.83
      direct lattice vectors                 reciprocal lattice vectors
     5.725485000 -0.000058400  0.000477200     0.174655698  0.025817283  0.027093983
    -1.198689700  8.104036600  0.004937600    -0.000003658  0.123358814  0.058991218
    -0.698297400 -3.954696200  8.269774600    -0.000010076 -0.000075143  0.120885495

 POSITION                                       TOTAL-FORCE (eV/Angst)
 -----------------------------------------------------------------------------------
      0.16670      7.66768      0.77565         0.000331     -0.000178      0.000208
      2.94291      3.30873      5.47011        -0.000110     -0.000030      0.000197
      3.00291     -1.04396      2.38534         0.000187     -0.000090     -0.000303
     -1.46109      5.36639      5.26291        -0.000050     -0.000072      0.000012
     -0.74685      5.38117      0.11290         0.000055     -0.000121      0.000088
      0.08569      1.37823      1.73986        -0.000232      0.000297      0.000015
      2.66753      0.20764      7.09378         0.000219     -0.000366     -0.000547
      4.16742      3.29085      1.02779        -0.000053      0.000200      0.000126
      4.48240     -0.70035      4.33763        -0.000115      0.000154      0.000144
      0.40013      5.34717      3.45132         0.000594     -0.000335     -0.000185
      2.31995      4.69110      2.22135         0.000141     -0.000096     -0.000112
      0.67054     -0.53684      5.77012         0.000039      0.000734      0.000137
      3.79747      4.25746      6.05101         0.000382      0.000215      0.000469
      2.56497     -0.06201      1.34314         0.000480      0.000036      0.000109
      0.90143      1.58141      2.77500         0.000066      0.000155      0.000359
      1.61741      3.39809      5.91704        -0.000123     -0.000075     -0.000064
     -0.30992      0.08654      5.01450         0.000248      0.000196      0.000137
      1.32684      4.39110      3.11875        -0.000255      0.000117      0.000176
      1.68077      0.28724      6.17225        -0.000138     -0.000201     -0.000108
      2.94355      3.57038      1.74467        -0.000149     -0.000048     -0.000169
      0.07972      6.45047      0.18469        -0.000870     -0.000323      0.000303
      0.30692      0.42849      0.75516        -0.000723      0.000083     -0.000216
      2.58432      5.96522      1.85435        -0.000294      0.001105     -0.001452
      0.60769     -1.84770      6.08220         0.000271     -0.000942      0.000342
      4.30940     -1.97636      4.74249        -0.000075     -0.000295     -0.000223
      1.78280     -1.46405      3.10570         0.000142      0.000105      0.000147
     -0.60277      4.34221      0.97341        -0.000009     -0.000092      0.000349
      2.98917     -0.95062      7.80135        -0.000295      0.000250      0.000072
      3.36801      1.34643      7.34861        -0.000273     -0.000063      0.000002
      4.59878      2.05425      1.60429        -0.000025      0.000021      0.000104
      3.79928     -0.15669      3.29874        -0.000047     -0.000151     -0.000170
     -0.66063      4.85778      4.15125         0.001268     -0.000434      0.001328
      3.37116      2.43767      4.53911         0.000016     -0.000086     -0.000200
      2.88012      1.65976      2.77298        -0.000004      0.000215     -0.000288
      2.79355     -2.92918      7.01242        -0.000785     -0.000172     -0.000683
     -0.03923      2.54962      4.58756         0.000183      0.000286     -0.000108
 -----------------------------------------------------------------------------------
    total drift:                                0.000741     -0.000018      0.001555
```

Strain 3 reversed is ε₃ = −1%.

```
point 1
DAV:   9    -0.394936980588E+03   -0.83212E-06   -0.33271E-06  1928   0.132E-02
   1 F= -.39493698E+03 E0= -.39493698E+03  d E =-.437403E-22
  in kB      10.55439     8.33131    19.19187    -0.46745     1.02227     3.47252
  largest force 363.5 meV/Å
point 2
DAV:  11    -0.394944964566E+03    0.33673E-06   -0.92004E-07  1840   0.125E-02
   1 F= -.39494496E+03 E0= -.39494496E+03  d E =-.406897E-33
  in kB       1.65460    -1.42629     2.20156     1.76317    -0.81139     2.95377
  largest force 171.9 meV/Å
point 3
DAV:  11    -0.394940917300E+03    0.55771E-06   -0.20685E-06  1992   0.183E-02
   1 F= -.39494092E+03 E0= -.39494092E+03  d E =-.222446E-22
  in kB      -0.29690     1.15568    -1.83198    -0.22569     4.23439    -0.34724
  largest force 208.6 meV/Å
point 4
DAV:  11    -0.394953618952E+03    0.20555E-06   -0.99478E-07  1840   0.133E-02
   1 F= -.39495362E+03 E0= -.39495362E+03  d E =-.104856E-29
  in kB       3.26220     1.88590     4.57736     1.13146     1.08367     2.68139
  largest force 24.8 meV/Å
point 5
DAV:  14    -0.394954117628E+03    0.32269E-08   -0.30320E-08  1600   0.129E-03
   1 F= -.39495412E+03 E0= -.39495412E+03  d E =-.332406E-25
  in kB       3.22760     2.09409     4.48595     0.66953     1.67483     2.28654
  largest force 18.2 meV/Å
point 6
DAV:  14    -0.394954187249E+03   -0.35652E-09   -0.75878E-09  1600   0.557E-04
   1 F= -.39495419E+03 E0= -.39495419E+03  d E =-.650702E-24
  in kB       2.88445     1.47582     4.38861     0.52189     1.48784     2.05147
  largest force 19.5 meV/Å
point 7
DAV:  14    -0.394954287802E+03    0.14224E-08   -0.56770E-09  1600   0.466E-04
   1 F= -.39495429E+03 E0= -.39495429E+03  d E =-.213871E-23
  in kB       3.09873     1.96775     4.49928     0.71355     1.49580     2.24919
  largest force 4.7 meV/Å
point 8
DAV:  14    -0.394954295702E+03   -0.57844E-09   -0.40570E-09  1600   0.432E-04
   1 F= -.39495430E+03 E0= -.39495430E+03  d E =-.567952E-23
  in kB       3.08694     1.90394     4.51970     0.64697     1.53116     2.21915
  largest force 3.0 meV/Å
point 9
DAV:  14    -0.394954295702E+03    0.10186E-09   -0.23238E-11  1552   0.252E-05
   1 F= -.39495430E+03 E0= -.39495430E+03  d E =-.774903E-23
  in kB       3.08740     1.90436     4.52016     0.64688     1.53118     2.21918
  largest force 2.9 meV/Å
```

The last point's cell, positions and forces are:

```
  volume of cell :      376.23
      direct lattice vectors                 reciprocal lattice vectors
     5.725485000 -0.000058400  0.000467800     0.174655698  0.025817283  0.027641336
    -1.198689700  8.104036600  0.004839800    -0.000003659  0.123358814  0.060182960
    -0.698297400 -3.954696200  8.106016600    -0.000010077 -0.000075143  0.123327628

 POSITION                                       TOTAL-FORCE (eV/Angst)
 -----------------------------------------------------------------------------------
      0.16319      7.66112      0.72849        -0.000204      0.000656      0.000132
      2.94888      3.29759      5.39209        -0.000198      0.000302      0.000323
      2.99783     -1.03896      2.31246         0.000261     -0.000300     -0.000661
     -1.47185      5.36480      5.17660         0.000055     -0.000113     -0.000489
     -0.72866      5.38189      0.08972         0.000541     -0.000086      0.000139
      0.08754      1.36518      1.70852        -0.000523      0.000214     -0.000619
      2.67159      0.21742      6.93241        -0.000418     -0.000197      0.000143
      4.18905      3.29844      1.00213        -0.000042     -0.000176     -0.000069
      4.45808     -0.70464      4.26678         0.000391     -0.000409      0.001033
      0.38978      5.35090      3.37207         0.000014     -0.000266      0.000018
      2.32951      4.70104      2.17643         0.000045      0.000382     -0.000059
      0.65485     -0.53795      5.67007        -0.000889      0.000204      0.000277
      3.79398      4.25651      5.96763         0.000309     -0.000162      0.000778
      2.56955     -0.04725      1.26809         0.000528      0.000691      0.000105
      0.91499      1.58303      2.72825         0.001302      0.001039      0.001629
      1.62246      3.37710      5.83329         0.000029     -0.000312      0.000106
     -0.34298      0.08536      4.94286         0.000477     -0.000196     -0.002241
      1.33309      4.40224      3.06911         0.000079     -0.000092      0.000581
      1.67221      0.29421      6.02913         0.002333      0.001315     -0.001156
      2.96712      3.58160      1.71995         0.000158     -0.000135      0.000690
      0.10559      6.44556      0.13305        -0.000108     -0.000878      0.000238
      0.28325      0.39138      0.74318        -0.001057      0.000578     -0.001711
      2.58364      5.97188      1.78958         0.001182      0.000501     -0.000528
      0.59952     -1.84621      5.99234        -0.000933     -0.000610      0.001710
      4.29244     -1.98276      4.66313        -0.000465      0.000576      0.000611
      1.76666     -1.46103      3.01418         0.000277      0.000140     -0.000094
     -0.57373      4.34519      0.95008         0.000246     -0.001037      0.000674
      3.01330     -0.93887      7.62633        -0.001705     -0.000890      0.000368
      3.36520      1.35787      7.18453        -0.000860      0.000096     -0.000850
      4.60854      2.05255      1.56861        -0.000173      0.000037      0.000392
      3.77823     -0.15586      3.23140        -0.000125      0.000399     -0.000123
     -0.67655      4.86207      4.06186        -0.000610     -0.000261     -0.001380
      3.39092      2.42898      4.46722         0.000364     -0.000514     -0.000506
      2.88397      1.66304      2.71416         0.000212     -0.000300     -0.000168
      2.78773     -2.93846      6.90813         0.000095     -0.000204      0.000130
     -0.03986      2.55038      4.53985        -0.000588      0.000009      0.000574
 -----------------------------------------------------------------------------------
    total drift:                               -0.000276      0.000990     -0.000638
```

Strain 4 is ε₄ = 1.5%.

```
point 1
DAV:   9    -0.394929607716E+03   -0.84398E-06   -0.30392E-06  1920   0.133E-02
   1 F= -.39492961E+03 E0= -.39492961E+03  d E =-.289717E-18
  in kB      -5.28961    -0.35031    -3.32088    -0.68756   -18.71416     0.14788
  largest force 373.2 meV/Å
point 2
DAV:  11    -0.394947320115E+03    0.86857E-06   -0.42034E-06  2456   0.185E-02
   1 F= -.39494732E+03 E0= -.39494732E+03  d E =-.134447E-18
  in kB      -3.66633    -1.58453    -2.75284    -2.43892    -1.74860    -3.86741
  largest force 116.8 meV/Å
point 3
DAV:  11    -0.394948356785E+03    0.38320E-06   -0.11234E-06  1840   0.163E-02
   1 F= -.39494836E+03 E0= -.39494836E+03  d E =-.361309E-19
  in kB      -6.44748    -7.35753    -6.15610     0.47162    -1.51047    -2.08769
  largest force 142.0 meV/Å
point 4
DAV:  10    -0.394954206072E+03   -0.60078E-07   -0.19982E-06  1976   0.104E-02
   1 F= -.39495421E+03 E0= -.39495421E+03  d E =-.138510E-23
  in kB      -4.69336    -5.25233    -4.54760    -1.33637    -4.85667    -2.40299
  largest force 56.9 meV/Å
point 5
DAV:  14    -0.394953596524E+03    0.18517E-08   -0.37738E-08  1600   0.144E-03
   1 F= -.39495360E+03 E0= -.39495360E+03  d E =-.536418E-20
  in kB      -5.17603    -2.62087    -3.79929    -0.68551    -4.90716    -1.99769
  largest force 78.2 meV/Å
point 6
DAV:  14    -0.394955307439E+03   -0.17099E-08   -0.33621E-08  1600   0.127E-03
   1 F= -.39495531E+03 E0= -.39495531E+03  d E =-.192219E-21
  in kB      -4.86917    -4.58354    -4.62727    -0.97764    -4.40056    -2.23186
  largest force 12.1 meV/Å
point 7
DAV:  14    -0.394955464308E+03    0.50932E-09   -0.19640E-08  1600   0.112E-03
   1 F= -.39495546E+03 E0= -.39495546E+03  d E =-.148992E-19
  in kB      -5.15388    -4.41258    -4.54106    -0.88606    -4.11808    -2.45561
  largest force 8.6 meV/Å
point 8
DAV:  14    -0.394955506094E+03   -0.21282E-08   -0.38361E-09  1600   0.439E-04
   1 F= -.39495551E+03 E0= -.39495551E+03  d E =-.134327E-19
  in kB      -5.04026    -4.46320    -4.49021    -0.91659    -4.21067    -2.34212
  largest force 1.1 meV/Å
point 9
DAV:  14    -0.394955506094E+03   -0.22555E-09   -0.41904E-11  1504   0.266E-05
   1 F= -.39495551E+03 E0= -.39495551E+03  d E =-.233224E-19
  in kB      -5.03922    -4.46213    -4.48919    -0.91672    -4.21059    -2.34216
  largest force 1.1 meV/Å
```

The last point's cell, positions and forces are:

```
  volume of cell :      380.01
      direct lattice vectors                 reciprocal lattice vectors
     5.725485000 -0.000054900  0.000472100     0.174655698  0.025613487  0.027172822
    -1.198689700  8.104073300  0.065669000    -0.000003658  0.122918869  0.058659239
    -0.698297400 -3.893287000  8.158235400    -0.000010078 -0.000990907  0.122101782

 POSITION                                       TOTAL-FORCE (eV/Angst)
 -----------------------------------------------------------------------------------
      0.14560      7.69032      0.80899         0.000157     -0.000158      0.000151
      2.94741      3.33538      5.46285        -0.000091     -0.000003      0.000079
      3.00110     -1.01719      2.32955        -0.000132     -0.000146     -0.000018
     -1.45455      5.38771      5.26187         0.000099      0.000154      0.000150
     -0.75520      5.40042      0.13506         0.000207     -0.000125     -0.000069
      0.08375      1.39317      1.75636         0.000062     -0.000045     -0.000204
      2.67287      0.26070      7.00909         0.000141     -0.000200     -0.000874
      4.17819      3.30917      1.03985         0.000034     -0.000307     -0.000005
      4.47415     -0.68013      4.28810         0.000010     -0.000039      0.000036
      0.40190      5.36832      3.44963         0.000111     -0.000059     -0.000088
      2.32283      4.71900      2.21899        -0.000078      0.000205     -0.000326
      0.66506     -0.51075      5.71380         0.000104     -0.000166      0.000094
      3.80305      4.28076      6.05078         0.000011     -0.000131      0.000092
      2.55871     -0.03327      1.28702         0.000324      0.000464      0.000001
      0.91223      1.59249      2.77994        -0.000027      0.000043      0.000075
      1.62167      3.43183      5.90267         0.000154      0.000071      0.000081
     -0.33071      0.11004      4.97626        -0.000324      0.000048      0.000131
      1.33086      4.41564      3.11589         0.000242      0.000133      0.000360
      1.67275      0.32481      6.10093         0.000152      0.000033      0.000075
      2.94332      3.59915      1.73604        -0.000110      0.000104      0.000408
      0.05573      6.48153      0.20242         0.000332      0.000090      0.000203
      0.27912      0.44162      0.76770        -0.000355      0.000347     -0.000038
      2.58605      5.99578      1.85690        -0.000185      0.000194     -0.000041
      0.61606     -1.82339      6.01888        -0.000095     -0.000070      0.000067
      4.31366     -1.96030      4.67885         0.000087     -0.000129     -0.000105
      1.77942     -1.44171      3.04297        -0.000090     -0.000130     -0.000268
     -0.59233      4.36197      0.99172        -0.000157      0.000557      0.000600
      3.02421     -0.89288      7.70619        -0.000432      0.000578      0.000338
      3.35359      1.41196      7.26578        -0.000392     -0.000696     -0.000686
      4.60267      2.08163      1.63719         0.000006      0.000186     -0.000082
      3.78896     -0.13301      3.25223        -0.000205     -0.000170     -0.000076
     -0.65627      4.87865      4.15092         0.000128     -0.000351      0.000055
      3.38028      2.47025      4.52791         0.000067      0.000003      0.000009
      2.88091      1.69236      2.77167         0.000107     -0.000280     -0.000172
      2.81365     -2.89688      6.95617         0.000057      0.000029      0.000033
     -0.03168      2.57485      4.59519         0.000079     -0.000034      0.000014
 -----------------------------------------------------------------------------------
    total drift:                                0.000510      0.000636     -0.001973
```

Strain 4 reversed is ε₄ = −1.5%.

```
point 1
DAV:   9    -0.394929436423E+03   -0.76659E-06   -0.32531E-06  1912   0.133E-02
   1 F= -.39492944E+03 E0= -.39492944E+03  d E =-.825184E-18
  in kB       1.69912    -3.23773    -0.33039     0.64147    18.74662    -0.22159
  largest force 379.7 meV/Å
point 2
DAV:  11    -0.394940936137E+03    0.36594E-06   -0.22533E-06  1880   0.169E-02
   1 F= -.39494094E+03 E0= -.39494094E+03  d E =-.834658E-32
  in kB      -2.19686    -6.42174    -2.17788     1.77487     0.27741     3.35518
  largest force 297.8 meV/Å
point 3
DAV:  11    -0.394944723005E+03    0.11998E-05   -0.30259E-06  2112   0.204E-02
   1 F= -.39494472E+03 E0= -.39494472E+03  d E =-.429384E-23
  in kB       1.66616     6.16845     2.59634     1.52605    -1.99445     3.40187
  largest force 292.5 meV/Å
point 4
DAV:  10    -0.394954974890E+03   -0.43999E-06   -0.13251E-05  3568   0.190E-02
   1 F= -.39495497E+03 E0= -.39495497E+03  d E =-.315105E-18
  in kB       1.25985     0.37382     0.35037     0.78656     5.30911     2.24454
  largest force 67.1 meV/Å
point 5
DAV:  14    -0.394954410459E+03   -0.15814E-07   -0.30012E-08  1600   0.124E-03
   1 F= -.39495441E+03 E0= -.39495441E+03  d E =-.150006E-18
  in kB       1.03559    -0.50555     0.66537     1.36571     4.60551     2.44158
  largest force 61.5 meV/Å
point 6
DAV:  14    -0.394955943814E+03   -0.59117E-08   -0.42932E-08  1600   0.179E-03
   1 F= -.39495594E+03 E0= -.39495594E+03  d E =-.873111E-17
  in kB       0.90110    -0.01447     0.33176     0.98906     3.65611     2.47806
  largest force 11.2 meV/Å
point 7
DAV:  14    -0.394956009325E+03   -0.64028E-09   -0.10649E-08  1600   0.779E-04
   1 F= -.39495601E+03 E0= -.39495601E+03  d E =-.881574E-17
  in kB       0.77679    -0.06549     0.33073     1.13431     3.72067     2.51905
  largest force 8.5 meV/Å
point 8
DAV:  14    -0.394956021097E+03    0.71668E-09   -0.43696E-09  1600   0.432E-04
   1 F= -.39495602E+03 E0= -.39495602E+03  d E =-.544727E-17
  in kB       0.86547     0.01611     0.31250     1.26247     3.81757     2.55557
  largest force 4.9 meV/Å
point 9
DAV:  14    -0.394956041207E+03   -0.65484E-09   -0.55015E-09  1600   0.619E-04
   1 F= -.39495604E+03 E0= -.39495604E+03  d E =-.117407E-16
  in kB       0.84403    -0.02055     0.34396     1.15175     3.72203     2.52267
  largest force 1.6 meV/Å
point 10
DAV:  14    -0.394956041208E+03    0.14916E-09   -0.29055E-11  1504   0.261E-05
   1 F= -.39495604E+03 E0= -.39495604E+03  d E =-.121649E-16
  in kB       0.84420    -0.02029     0.34414     1.15163     3.72206     2.52281
  largest force 1.5 meV/Å
```

The last point's cell, positions and forces are:

```
  volume of cell :      380.01
      direct lattice vectors                 reciprocal lattice vectors
     5.725485000 -0.000061900  0.000472900     0.174655698  0.026023984  0.027560103
    -1.198689700  8.103999900 -0.055891600    -0.000003659  0.123812637  0.060509725
    -0.698297400 -4.016105400  8.217555800    -0.000010076  0.000840612  0.122100656

 POSITION                                       TOTAL-FORCE (eV/Angst)
 -----------------------------------------------------------------------------------
      0.18544      7.63683      0.69272         0.000167     -0.000188      0.000281
      2.94379      3.27177      5.40091         0.000026     -0.000175     -0.000051
      2.99973     -1.06601      2.36660         0.000049      0.000034     -0.000033
     -1.47946      5.34516      5.17854        -0.000015     -0.000239     -0.000054
     -0.71942      5.36062      0.06744         0.000365      0.000506     -0.000661
      0.09034      1.34958      1.68844        -0.000111     -0.000079      0.000008
      2.66449      0.16481      7.01863         0.000168      0.000186     -0.000027
      4.17812      3.27928      0.99061         0.000041     -0.000217     -0.000020
      4.46600     -0.72395      4.31528         0.000053      0.000073     -0.000078
      0.38794      5.33061      3.37425         0.000091     -0.000276      0.000224
      2.32802      4.67281      2.18141         0.000040     -0.000120      0.000040
      0.65994     -0.56279      5.72586         0.000243      0.000190      0.000016
      3.78640      4.23538      5.96883        -0.000167     -0.000511      0.000291
      2.57732     -0.07780      1.32093        -0.000016      0.000352     -0.000502
      0.90519      1.57275      2.71946         0.000605      0.000478      0.000338
      1.61724      3.34303      5.84853        -0.000068      0.000176     -0.000423
     -0.32125      0.06257      4.97816         0.000168      0.000786     -0.000496
      1.32943      4.37826      3.07393        -0.000491     -0.000073      0.000051
      1.68029      0.25768      6.10014        -0.000159      0.000541     -0.000715
      2.97094      3.55253      1.73466        -0.000391      0.000345      0.000570
      0.13042      6.41191      0.11567        -0.001383     -0.000426      0.000356
      0.31244      0.37729      0.72708        -0.000278     -0.000293     -0.000116
      2.58262      5.94032      1.78729         0.001014      0.000624     -0.000203
      0.58957     -1.86868      6.05688        -0.000172     -0.000750      0.000379
      4.28735     -1.99722      4.72706         0.000026     -0.000171      0.000391
      1.76951     -1.48319      3.07481        -0.000096      0.000263     -0.000193
     -0.58302      4.32328      0.93115         0.000613     -0.000460      0.000358
      2.97201     -0.99535      7.72566        -0.000455     -0.001364      0.000522
      3.38039      1.29126      7.26737         0.000172      0.000568     -0.000326
      4.60499      2.02320      1.53233         0.000179     -0.000571      0.000072
      3.78784     -0.17927      3.27674        -0.000120      0.000171     -0.000234
     -0.68075      4.84259      4.06366        -0.000005      0.000311      0.000120
      3.38224      2.39665      4.48081         0.000030      0.000641      0.000092
      2.88422      1.63145      2.71762         0.000157      0.000031      0.000114
      2.76540     -2.97217      6.96749        -0.000177     -0.000422      0.000093
     -0.04668      2.52553      4.52988        -0.000102      0.000059     -0.000186
 -----------------------------------------------------------------------------------
    total drift:                                0.000250     -0.000138      0.000464
```

Strain 5 is ε₅ = 1.5%.

```
point 1
DAV:   9    -0.394927250526E+03   -0.88009E-06   -0.31884E-06  1904   0.130E-02
   1 F= -.39492725E+03 E0= -.39492725E+03  d E =-.691833E-33
  in kB      -5.68892    -1.78171    -6.91723    -2.63385     0.18526   -20.15686
  largest force 423.7 meV/Å
point 2
DAV:  11    -0.394950287486E+03    0.43647E-06   -0.18565E-06  2048   0.116E-02
   1 F= -.39495029E+03 E0= -.39495029E+03  d E =-.149416E-30
  in kB      -7.12777    -3.53576    -5.78890    -2.43799    -3.15763    -6.29076
  largest force 50.9 meV/Å
point 3
DAV:   9    -0.394949488588E+03   -0.18026E-06   -0.12312E-05  3600   0.205E-02
   1 F= -.39494949E+03 E0= -.39494949E+03  d E =-.517984E-28
  in kB      -6.21731    -0.40231    -4.31212    -2.49106    -1.88994    -5.75789
  largest force 80.1 meV/Å
point 4
DAV:   8    -0.394951317135E+03   -0.14919E-05   -0.15040E-05  3216   0.192E-02
   1 F= -.39495132E+03 E0= -.39495132E+03  d E =-.263612E-26
  in kB      -7.01027    -2.51391    -5.53750    -2.36833    -2.68739    -6.40806
  largest force 8.0 meV/Å
point 5
DAV:  14    -0.394951364205E+03   -0.11642E-09   -0.81879E-09  1600   0.814E-04
   1 F= -.39495136E+03 E0= -.39495136E+03  d E =-.965865E-25
  in kB      -6.92051    -2.44104    -5.49954    -2.30456    -2.59495    -6.56584
  largest force 4.8 meV/Å
point 6
DAV:  14    -0.394951332545E+03    0.33251E-08   -0.42656E-08  1600   0.217E-03
   1 F= -.39495133E+03 E0= -.39495133E+03  d E =-.127867E-23
  in kB      -6.88581    -2.40546    -5.50419    -2.33874    -2.35807    -6.83807
  largest force 12.8 meV/Å
point 7
DAV:  14    -0.394951399587E+03   -0.25029E-08   -0.15504E-08  1600   0.984E-04
   1 F= -.39495140E+03 E0= -.39495140E+03  d E =-.587006E-23
  in kB      -6.87820    -2.39382    -5.46578    -2.36899    -2.49137    -6.66430
  largest force 3.1 meV/Å
point 8
DAV:  14    -0.394951406638E+03   -0.45111E-09   -0.47422E-09  1528   0.321E-04
   1 F= -.39495141E+03 E0= -.39495141E+03  d E =-.222308E-22
  in kB      -6.89563    -2.38823    -5.45897    -2.38536    -2.49002    -6.66708
  largest force 2.1 meV/Å
point 9
DAV:  14    -0.394951406638E+03   -0.33833E-09   -0.15631E-11  1528   0.260E-05
   1 F= -.39495141E+03 E0= -.39495141E+03  d E =-.613524E-22
  in kB      -6.89578    -2.38878    -5.45937    -2.38536    -2.49016    -6.66720
  largest force 2.1 meV/Å
```

The last point's cell, positions and forces are:

```
  volume of cell :      380.01
      direct lattice vectors                 reciprocal lattice vectors
     5.725488500 -0.000058400  0.043413600     0.174460276  0.025817283  0.026056471
    -1.198653000  8.104036600 -0.004101500    -0.000450542  0.123358814  0.059584510
    -0.636888200 -3.954696200  8.182658400    -0.000925836 -0.000075142  0.122101294

 POSITION                                       TOTAL-FORCE (eV/Angst)
 -----------------------------------------------------------------------------------
      0.19646      7.64405      0.75115        -0.000293     -0.000360     -0.000403
      2.96140      3.30808      5.45311         0.000187      0.000189     -0.000004
      3.03664     -1.04295      2.37515        -0.000009      0.000147      0.000168
     -1.44784      5.37530      5.21642        -0.000203      0.000264      0.000140
     -0.72633      5.37222      0.07961         0.000461      0.000315     -0.000227
      0.11287      1.36604      1.70796         0.000185     -0.000393      0.000029
      2.70456      0.22020      7.04669        -0.000096      0.000108     -0.000138
      4.20074      3.28330      1.03367         0.000413     -0.000141     -0.000153
      4.50677     -0.69131      4.33455        -0.000059     -0.000008      0.000208
      0.42279      5.35426      3.42484        -0.000007      0.000303     -0.000066
      2.35922      4.69416      2.22625         0.000006      0.000133     -0.000061
      0.69098     -0.52822      5.73666        -0.000065      0.000025      0.000206
      3.80472      4.26385      6.04024        -0.000136     -0.000132     -0.000063
      2.59694     -0.07434      1.32196        -0.000218      0.000235      0.000155
      0.92875      1.59357      2.73754         0.000067     -0.000019     -0.000019
      1.63181      3.39194      5.88558        -0.000086     -0.000191     -0.000404
     -0.28342      0.09293      4.96916         0.000209     -0.000576     -0.000001
      1.35324      4.39786      3.10927         0.000244     -0.000145      0.000048
      1.69774      0.29938      6.14552         0.000446     -0.000694     -0.000289
      2.99395      3.57276      1.77364        -0.000514     -0.000019      0.000009
      0.11592      6.43150      0.14696        -0.001324      0.000882      0.001004
      0.33098      0.39315      0.74743         0.001501      0.000818     -0.000254
      2.62468      5.96521      1.85065         0.000282     -0.000315      0.000239
      0.62121     -1.83921      6.04969         0.000434     -0.000155     -0.000060
      4.32616     -1.96442      4.74421         0.000148      0.000228     -0.000084
      1.81034     -1.45798      3.08769         0.000046     -0.000301      0.000273
     -0.55823      4.32187      0.92180         0.000261     -0.000001      0.000424
      3.04458     -0.94243      7.73525        -0.000061     -0.000486     -0.000190
      3.41356      1.35589      7.30092        -0.000003      0.000053     -0.000001
      4.62559      2.03721      1.59214         0.000177      0.000012      0.000596
      3.82612     -0.15060      3.29100         0.000276     -0.000116      0.000149
     -0.64746      4.86687      4.10817         0.000181     -0.000014     -0.000054
      3.40257      2.43615      4.52926        -0.000128     -0.000189     -0.000096
      2.90618      1.66027      2.76599         0.000056     -0.000085     -0.000006
      2.80626     -2.92613      6.97901        -0.001665      0.000908     -0.000961
     -0.01677      2.55494      4.55785        -0.000710     -0.000276     -0.000113
 -----------------------------------------------------------------------------------
    total drift:                                0.000832      0.000238     -0.000095
```

Strain 5 reversed is ε₅ = −1.5%.

```
point 1
DAV:   9    -0.394927321236E+03   -0.89481E-06   -0.32908E-06  1920   0.139E-02
   1 F= -.39492732E+03 E0= -.39492732E+03  d E =-.868535E-15
  in kB       2.54170    -2.30285     3.40968     2.63620    -0.18409    20.14626
  largest force 447.8 meV/Å
point 2
DAV:  11    -0.394942575521E+03    0.11716E-05   -0.33691E-06  2056   0.191E-02
   1 F= -.39494258E+03 E0= -.39494258E+03  d E =-.101540E-23
  in kB       3.76013    -2.14956     1.45899    -0.17980     3.77956     3.33244
  largest force 138.9 meV/Å
point 3
DAV:  11    -0.394926875700E+03    0.94587E-07   -0.11696E-06  1856   0.137E-02
   1 F= -.39492688E+03 E0= -.39492688E+03  d E =-.760339E-19
  in kB      -2.22590    -3.18523    -2.66316     4.98629     2.65293     1.00560
  largest force 240.2 meV/Å
point 4
DAV:  11    -0.394950170867E+03    0.53236E-06   -0.10786E-06  1840   0.141E-02
   1 F= -.39495017E+03 E0= -.39495017E+03  d E =-.397452E-20
  in kB       3.99475    -0.96596     1.82530     1.16119     3.09584     5.03909
  largest force 34.1 meV/Å
point 5
DAV:  14    -0.394951551319E+03   -0.36653E-07   -0.38099E-07  1600   0.475E-03
   1 F= -.39495155E+03 E0= -.39495155E+03  d E =-.110007E-19
  in kB       2.12268    -2.01186     1.08577     2.59854     2.20175     6.66390
  largest force 24.7 meV/Å
point 6
DAV:  14    -0.394951154234E+03    0.25284E-08   -0.23546E-08  1600   0.151E-03
   1 F= -.39495115E+03 E0= -.39495115E+03  d E =-.211599E-17
  in kB       2.81267    -2.06173     1.25270     2.72071     2.28345     6.19416
  largest force 37.5 meV/Å
point 7
DAV:  14    -0.394951878146E+03   -0.80763E-09   -0.17614E-08  1600   0.107E-03
   1 F= -.39495188E+03 E0= -.39495188E+03  d E =-.120796E-17
  in kB       2.46514    -1.83007     1.32043     2.43775     2.38877     6.26680
  largest force 6.4 meV/Å
point 8
DAV:  14    -0.394951887392E+03   -0.15280E-09   -0.38279E-09  1600   0.442E-04
   1 F= -.39495189E+03 E0= -.39495189E+03  d E =-.567813E-17
  in kB       2.57840    -1.76983     1.16217     2.36799     2.39982     6.19695
  largest force 8.0 meV/Å
point 9
DAV:  14    -0.394951909261E+03    0.10114E-08   -0.41104E-09  1600   0.337E-04
   1 F= -.39495191E+03 E0= -.39495191E+03  d E =-.982952E-17
  in kB       2.54956    -1.79958     1.32043     2.41100     2.42718     6.18576
  largest force 3.7 meV/Å
point 10
DAV:  14    -0.394951909262E+03    0.17099E-09   -0.27800E-11  1528   0.247E-05
   1 F= -.39495191E+03 E0= -.39495191E+03  d E =-.209888E-16
  in kB       2.54918    -1.80014     1.31996     2.41094     2.42719     6.18572
  largest force 3.7 meV/Å
```

The last point's cell, positions and forces are:

```
  volume of cell :      380.01
      direct lattice vectors                 reciprocal lattice vectors
     5.725481500 -0.000058400 -0.042468600     0.174870770  0.025817284  0.028676453
    -1.198726400  8.104036600  0.013878900     0.000443224  0.123358813  0.059584455
    -0.759706600 -3.954696200  8.193132800     0.000905681 -0.000075144  0.122101143

 POSITION                                       TOTAL-FORCE (eV/Angst)
 -----------------------------------------------------------------------------------
      0.13155      7.68787      0.75341         0.000423     -0.000017     -0.000066
      2.93065      3.29749      5.41114        -0.000219     -0.000203     -0.000162
      2.96276     -1.03968      2.32397        -0.000003      0.000025      0.000212
     -1.48611      5.35591      5.22553         0.000324      0.000299      0.000244
     -0.75074      5.39098      0.12150        -0.000449     -0.000811     -0.001093
      0.05968      1.38145      1.74027         0.000376      0.000346     -0.000161
      2.64127      0.19997      6.97276        -0.000360     -0.000378      0.000408
      4.15185      3.30692      0.99704        -0.000268      0.000087     -0.000025
      4.43519     -0.71377      4.27043         0.000040      0.000715      0.000598
      0.36531      5.34466      3.40029        -0.000405      0.000100      0.000013
      2.28807      4.69796      2.17273         0.000143     -0.000007      0.000652
      0.64098     -0.54936      5.69769         0.000387      0.000017     -0.000498
      3.78628      4.24987      5.98078        -0.000324     -0.000004     -0.000445
      2.53632     -0.03470      1.29054        -0.000184     -0.000606      0.000189
      0.88750      1.57291      2.76536        -0.000518     -0.000390     -0.000235
      1.60819      3.38094      5.86727         0.000137      0.000234      0.000144
     -0.36308      0.07749      4.98434        -0.000813     -0.001127      0.000926
      1.30498      4.39609      3.08027        -0.000236     -0.000027      0.000215
      1.66864      0.27445      6.04159         0.000605     -0.000935     -0.000115
      2.91384      3.57902      1.69221         0.000008      0.000059      0.000821
      0.06361      6.46726      0.17329        -0.000459     -0.000172     -0.000416
      0.25922      0.43358      0.74790         0.000111     -0.000586      0.000254
      2.54095      5.97184      1.79377        -0.000450      0.000352     -0.000779
      0.58657     -1.85563      6.02622        -0.001210      0.001047     -0.000197
      4.27435     -1.99340      4.66561         0.000332     -0.000621     -0.000517
      1.73834     -1.46611      3.03503         0.000072      0.000220      0.000029
     -0.62439      4.36806      1.00246        -0.000130      0.000447     -0.001320
      2.95448     -0.94846      7.69551         0.001663      0.001585     -0.002902
      3.32837      1.34289      7.22282         0.001687      0.000498      0.002845
      4.58047      2.07214      1.58333         0.000086     -0.000292     -0.000170
      3.75218     -0.16236      3.23976        -0.000427      0.000305      0.000246
     -0.69196      4.85371      4.10597        -0.000539     -0.000226     -0.000178
      3.36006      2.43101      4.47821         0.000167      0.000190     -0.000095
      2.85764      1.66242      2.72299        -0.000495      0.000007      0.000187
      2.77373     -2.94378      6.94443         0.000923      0.000585      0.000769
     -0.06236      2.54570      4.56978         0.000004     -0.000714      0.000622
 -----------------------------------------------------------------------------------
    total drift:                                0.001132      0.001820     -0.001315
```

Strain 6 is ε₆ = 1.5%.

```
point 1
DAV:   9    -0.394923573213E+03   -0.92397E-06   -0.33234E-06  1920   0.136E-02
   1 F= -.39492357E+03 E0= -.39492357E+03  d E =-.152247E-20
  in kB      -2.14872    -4.60153    -1.20073   -22.05399    -0.63624    -2.67642
  largest force 355.5 meV/Å
point 2
DAV:  11    -0.394945693395E+03    0.85261E-06   -0.23806E-06  2016   0.167E-02
   1 F= -.39494569E+03 E0= -.39494569E+03  d E =-.160158E-27
  in kB      -2.40221    -1.72186    -3.68033    -5.72262    -1.42343    -2.11338
  largest force 114.1 meV/Å
point 3
DAV:  11    -0.394935870103E+03    0.16377E-05   -0.27647E-06  2024   0.224E-02
   1 F= -.39493587E+03 E0= -.39493587E+03  d E =-.607214E-29
  in kB      -3.42440     0.59637    -3.43817    -2.22245    -0.07372    -3.61638
  largest force 208.3 meV/Å
point 4
DAV:  11    -0.394950645338E+03    0.38396E-06   -0.80806E-07  1840   0.135E-02
   1 F= -.39495065E+03 E0= -.39495065E+03  d E =-.148254E-28
  in kB      -2.19694    -0.32295    -2.72655    -6.45443    -1.08913    -2.38514
  largest force 43.4 meV/Å
point 5
DAV:  14    -0.394950559755E+03   -0.27721E-08   -0.36492E-08  1600   0.139E-03
   1 F= -.39495056E+03 E0= -.39495056E+03  d E =-.102801E-26
  in kB      -2.88783    -1.26594    -3.56435    -6.69652    -1.14441    -2.40604
  largest force 33.4 meV/Å
point 6
DAV:  14    -0.394950938179E+03    0.21682E-08   -0.97860E-09  1600   0.792E-04
   1 F= -.39495094E+03 E0= -.39495094E+03  d E =-.281571E-27
  in kB      -2.43878    -0.95232    -2.83877    -6.68649    -0.87751    -2.47491
  largest force 19.7 meV/Å
point 7
DAV:  14    -0.394950995467E+03   -0.72760E-11   -0.11125E-08  1600   0.842E-04
   1 F= -.39495100E+03 E0= -.39495100E+03  d E =-.158174E-27
  in kB      -2.51026    -0.85061    -3.01141    -6.57282    -1.03968    -2.45875
  largest force 5.5 meV/Å
point 8
DAV:  14    -0.394951006818E+03   -0.24011E-09   -0.38087E-09  1600   0.450E-04
   1 F= -.39495101E+03 E0= -.39495101E+03  d E =-.355853E-27
  in kB      -2.48257    -0.86955    -2.98896    -6.60855    -0.99911    -2.43382
  largest force 2.9 meV/Å
point 9
DAV:  14    -0.394951006818E+03   -0.27649E-09   -0.29363E-11  1552   0.372E-05
   1 F= -.39495101E+03 E0= -.39495101E+03  d E =-.471789E-27
  in kB      -2.48218    -0.86920    -2.98855    -6.60864    -0.99906    -2.43382
  largest force 2.9 meV/Å
```

The last point's cell, positions and forces are:

```
  volume of cell :      380.01
      direct lattice vectors                 reciprocal lattice vectors
     5.725484600  0.042882700  0.000472500     0.174471881  0.024508743  0.027364922
    -1.137909400  8.095046400  0.004888700    -0.000928901  0.123365781  0.059581130
    -0.727957600 -3.959933400  8.187895600    -0.000009514 -0.000075072  0.122094351

 POSITION                                       TOTAL-FORCE (eV/Angst)
 -----------------------------------------------------------------------------------
      0.22432      7.63014      0.74512         0.000256      0.000124     -0.000004
      2.98674      3.34062      5.42441         0.000132      0.000209      0.000021
      2.99321     -1.01814      2.35125        -0.000189      0.000213      0.000147
     -1.43137      5.37379      5.23391        -0.000083     -0.000066     -0.000012
     -0.70269      5.35350      0.10102         0.000068      0.000218      0.000101
      0.09877      1.35357      1.71732        -0.000598      0.000090     -0.000228
      2.66604      0.23282      7.00975         0.000440     -0.000224     -0.000250
      4.19528      3.31397      1.01008         0.000185     -0.000412     -0.000036
      4.45721     -0.65163      4.30480        -0.000304      0.000051     -0.000390
      0.43410      5.37318      3.42146         0.000131     -0.000071     -0.000214
      2.36041      4.71038      2.20988        -0.000119     -0.000375     -0.000409
      0.65529     -0.52444      5.71893        -0.000131      0.000068     -0.000144
      3.83487      4.29467      6.00906        -0.000072      0.000068      0.000172
      2.56779     -0.06176      1.28215         0.000637      0.000652      0.000002
      0.93073      1.59062      2.73120         0.000893      0.000511      0.001204
      1.66029      3.40993      5.86876        -0.000472      0.000301      0.000298
     -0.32275      0.09352      4.95833         0.000891      0.001696     -0.000512
      1.36429      4.41525      3.10475         0.000229     -0.000041     -0.000318
      1.67332      0.30515      6.09443         0.000269      0.000503      0.000114
      2.97287      3.58951      1.72969        -0.000106      0.000376     -0.000031
      0.14594      6.40812      0.16084         0.000953     -0.000053     -0.000461
      0.28895      0.37690      0.75457        -0.001751     -0.001323     -0.000970
      2.64143      5.97900      1.84414         0.000253      0.000617     -0.000137
      0.57907     -1.82966      6.05685         0.001406     -0.002284      0.000326
      4.27158     -1.91863      4.73028        -0.000449     -0.000639      0.000679
      1.76290     -1.43220      3.06413        -0.000167     -0.000107      0.000100
     -0.56765      4.31697      0.96509         0.000032      0.000007     -0.000026
      2.99004     -0.92339      7.71442        -0.002295     -0.000496      0.001633
      3.37262      1.36823      7.26230        -0.000281      0.000237     -0.000046
      4.61285      2.06938      1.57862        -0.000170      0.000350     -0.000132
      3.77663     -0.11979      3.25908        -0.000308     -0.000123      0.000037
     -0.63264      4.88611      4.11303         0.000224     -0.000216      0.000195
      3.42397      2.47751      4.49107        -0.000114      0.000151     -0.000174
      2.90009      1.69275      2.73905         0.000334      0.000055     -0.000488
      2.76201     -2.91580      6.97488         0.000399      0.000110     -0.000114
      0.00234      2.56562      4.55197        -0.000124     -0.000175      0.000068
 -----------------------------------------------------------------------------------
    total drift:                               -0.000646      0.002028     -0.000594
```

Strain 6 reversed is ε₆ = −1.5%.

```
point 1
DAV:   9    -0.394923920739E+03   -0.75727E-06   -0.30903E-06  1896   0.138E-02
   1 F= -.39492392E+03 E0= -.39492392E+03  d E =-.826736E-41
  in kB      -1.19735     0.94449    -2.50455    22.05667     0.69442     2.59676
  largest force 348.2 meV/Å
point 2
DAV:  11    -0.394948199958E+03    0.11565E-06   -0.52347E-06  2440   0.163E-02
   1 F= -.39494820E+03 E0= -.39494820E+03  d E =-.475866E-36
  in kB      -1.76126    -3.53469    -0.18563     6.09408     1.79175     1.92078
  largest force 121.8 meV/Å
point 3
DAV:  10    -0.394942886756E+03   -0.29795E-07   -0.31329E-06  2008   0.147E-02
   1 F= -.39494289E+03 E0= -.39494289E+03  d E =-.253720E-15
  in kB      -2.23057    -4.76405    -2.37023     4.62434    -0.06453     3.70576
  largest force 217.8 meV/Å
point 4
DAV:   9    -0.394950930284E+03    0.10399E-05   -0.77782E-06  3280   0.193E-02
   1 F= -.39495093E+03 E0= -.39495093E+03  d E =-.103491E-15
  in kB      -1.64953    -3.40771    -0.86941     6.55863     1.03844     2.43497
  largest force 10.8 meV/Å
point 5
DAV:  14    -0.394951061870E+03   -0.17826E-09   -0.16171E-08  1600   0.117E-03
   1 F= -.39495106E+03 E0= -.39495106E+03  d E =-.157857E-14
  in kB      -1.74740    -3.46957    -1.08534     6.85431     1.03386     2.38672
  largest force 3.5 meV/Å
point 6
DAV:  14    -0.394951071656E+03   -0.42564E-09   -0.42816E-09  1600   0.390E-04
   1 F= -.39495107E+03 E0= -.39495107E+03  d E =-.461871E-14
  in kB      -1.68890    -3.52677    -1.08911     6.82170     1.05662     2.41014
  largest force 2.9 meV/Å
point 7
DAV:  14    -0.394951071656E+03   -0.13461E-09   -0.40460E-11  1576   0.378E-05
   1 F= -.39495107E+03 E0= -.39495107E+03  d E =-.117638E-13
  in kB      -1.68881    -3.52670    -1.08899     6.82176     1.05659     2.41015
  largest force 2.9 meV/Å
```

The last point's cell, positions and forces are:

```
  volume of cell :      380.01
      direct lattice vectors                 reciprocal lattice vectors
     5.725485400 -0.042999500  0.000472500     0.174859164  0.027128727  0.027364924
    -1.259470000  8.113026800  0.004888700     0.000921583  0.123365725  0.059581131
    -0.668637200 -3.949459000  8.187895600    -0.000010641 -0.000075223  0.122094351

 POSITION                                       TOTAL-FORCE (eV/Angst)
 -----------------------------------------------------------------------------------
      0.10603      7.70006      0.75754         0.000038     -0.000214     -0.000076
      2.90540      3.26561      5.43978        -0.000176      0.000113      0.000033
      3.00692     -1.06486      2.34554         0.000433     -0.000022     -0.000053
     -1.50215      5.35753      5.20557        -0.000308      0.000202      0.000179
     -0.77289      5.40956      0.10042         0.000198      0.000257      0.000232
      0.07619      1.39175      1.73137        -0.000200     -0.000019      0.000048
      2.67386      0.19022      7.01551         0.000946     -0.000411     -0.000499
      4.16111      3.27601      1.02055        -0.000099      0.000141     -0.000023
      4.48265     -0.75415      4.29889         0.000359     -0.000132      0.000522
      0.35452      5.32502      3.40096         0.000407     -0.000274      0.000160
      2.28874      4.68191      2.18827         0.000296     -0.000076     -0.000191
      0.66951     -0.55108      5.72074        -0.000591     -0.000019      0.000624
      3.75638      4.22000      6.01053         0.000040      0.000290      0.000321
      2.56793     -0.04911      1.32702         0.000207     -0.000065     -0.000406
      0.88679      1.57318      2.77265        -0.000100     -0.000086     -0.000263
      1.57988      3.36388      5.88373        -0.000593      0.000196      0.000106
     -0.33021      0.07674      4.99749        -0.000327     -0.001140     -0.000438
      1.29490      4.37801      3.08304        -0.000276      0.000488     -0.000245
      1.67914      0.27547      6.10752         0.000511     -0.000582     -0.000135
      2.93704      3.56270      1.73489        -0.000090      0.000068     -0.000545
      0.03679      6.48937      0.15578        -0.000397     -0.000145      0.000255
      0.30358      0.44762      0.74169        -0.000320     -0.000208      0.000049
      2.52698      5.95782      1.80063        -0.001122      0.000997     -0.002004
      0.62784     -1.86439      6.01718         0.001391     -0.000649      0.000052
      4.32961     -2.04044      4.67531         0.000230      0.001281      0.000490
      0.52564      6.61985      3.05815         0.000191     -0.000128      0.000038
     -0.60992      4.37191      0.95898        -0.000235      0.000343     -0.000012
      3.01266     -0.96732      7.71425        -0.001777      0.000510      0.000816
      3.36335      1.33346      7.26709        -0.000584     -0.000104      0.000434
      4.59588      2.03945      1.59695         0.000118     -0.000063     -0.000070
      3.79970     -0.19347      3.27083         0.000234     -0.000080     -0.000156
     -0.70556      4.83386      4.09980         0.002099     -0.000246      0.001997
      3.33890      2.38916      4.51734        -0.000035     -0.000120     -0.000130
      2.86497      1.63256      2.75072        -0.000041      0.000433     -0.000269
      2.81868     -2.95412      6.94884        -0.000321     -0.000422     -0.000972
     -0.08101      2.53421      4.57589        -0.000108     -0.000114      0.000133
 -----------------------------------------------------------------------------------
    total drift:                                0.001285      0.001249     -0.000180
```

### From the stresses to their changes

With a finite basis, VASP's normal stresses carry an offset, which its energies don't, and which falls as one over the volume. It can be read from any strain that changes the volume, provided that both its cells settled and stayed in the same state. Between the two signs, Simpson's rule gives the work per volume as (σ₊ + 4σ₀ + σ₋)·ε/3, and the excess of that over the rise in energy per volume, divided by the change in relative volume, is the offset.

| strain | work (MPa) | rise in energy (MPa) | change in relative volume | offset (GPa) |
| --- | --- | --- | --- | --- |
| 1 | 3.89 | -0.92 | 0.020 | 0.241 |
| 2 | 4.07 | -0.85 | 0.020 | 0.246 |
| 3 | 3.97 | -0.85 | 0.020 | 0.241 |

Their median, 0.241 GPa, times the unstrained volume over the cell's own, is taken off every normal stress from here on. The values span 0.005 GPa. That leaves the unstrained cell with a stress of -0.042 -0.018 -0.036 0.002 0.007 0.002 GPa.

Strain 1. Less the offset, the relaxed stress is 1.056 0.442 0.438 0.198 0.329 0.025 GPa, and the opposite strain's -1.166 -0.499 -0.540 -0.196 -0.303 -0.030. Half their difference is 1.111 0.471 0.489 0.197 0.316 0.027 GPa. From the first points, with the atoms clamped, it is 3.182 1.225 1.223 0.233 0.275 0.032 GPa. The atoms relaxed away from where the strain put them. Taking half the difference between the two signs, the root mean square and the largest shift of each element are, in mÅ: B 16.1 and 27.6; O 22.3 and 50.3; Mg 9.4 and 9.4; Hg 17.7 and 24.7.

Strain 2. Less the offset, the relaxed stress is 0.415 1.453 0.343 0.151 0.031 -0.088 GPa, and the opposite strain's -0.524 -1.605 -0.454 -0.148 -0.004 0.081. Half their difference is 0.470 1.529 0.399 0.150 0.017 -0.084 GPa. From the first points, with the atoms clamped, it is 1.226 4.513 1.031 -0.097 -0.017 0.186 GPa. The atoms relaxed away from where the strain put them. Taking half the difference between the two signs, the root mean square and the largest shift of each element are, in mÅ: B 15.5 and 28.7; O 19.8 and 53.6; Mg 12.1 and 12.1; Hg 13.9 and 16.8.

Strain 3. Less the offset, the relaxed stress is 0.434 0.368 0.583 0.174 0.225 0.061 GPa, and the opposite strain's -0.552 -0.434 -0.696 -0.153 -0.222 -0.065. Half their difference is 0.493 0.401 0.639 0.164 0.224 0.063 GPa. From the first points, with the atoms clamped, it is 1.222 1.030 2.082 0.100 0.345 -0.043 GPa. The atoms relaxed away from where the strain put them. Taking half the difference between the two signs, the root mean square and the largest shift of each element are, in mÅ: B 12.2 and 16.6; O 16.3 and 27.6; Mg 3.2 and 3.2; Hg 20.1 and 21.8.

Strain 4. Less the offset, the relaxed stress is 0.263 0.205 0.208 0.421 0.234 0.092 GPa, and the opposite strain's -0.326 -0.239 -0.276 -0.372 -0.252 -0.115. Half their difference is 0.294 0.222 0.242 0.397 0.243 0.103 GPa. From the first points, with the atoms clamped, it is 0.349 -0.144 0.150 1.873 -0.018 0.066 GPa. The atoms relaxed away from where the strain put them. Taking half the difference between the two signs, the root mean square and the largest shift of each element are, in mÅ: B 18.3 and 29.0; O 23.9 and 50.5; Mg 17.7 and 17.7; Hg 26.4 and 32.6.

Strain 5. Less the offset, the relaxed stress is 0.448 -0.002 0.305 0.249 0.667 0.239 GPa, and the opposite strain's -0.496 -0.061 -0.373 -0.243 -0.619 -0.241. Half their difference is 0.472 0.029 0.339 0.246 0.643 0.240 GPa. From the first points, with the atoms clamped, it is 0.412 -0.026 0.516 -0.018 2.015 0.264 GPa. The atoms relaxed away from where the strain put them. Taking half the difference between the two signs, the root mean square and the largest shift of each element are, in mÅ: B 23.4 and 34.7; O 28.9 and 51.8; Mg 3.8 and 3.8; Hg 28.0 and 37.2.

Strain 6. Less the offset, the relaxed stress is 0.007 -0.154 0.058 0.100 0.243 0.661 GPa, and the opposite strain's -0.072 0.111 -0.132 -0.106 -0.241 -0.682. Half their difference is 0.040 -0.133 0.095 0.103 0.242 0.672 GPa. From the first points, with the atoms clamped, it is 0.048 0.277 -0.065 0.067 0.264 2.206 GPa. The atoms relaxed away from where the strain put them. Taking half the difference between the two signs, the root mean square and the largest shift of each element are, in mÅ: B 20.2 and 36.8; O 25.4 and 42.2; Mg 11.5 and 11.5; Hg 23.7 and 30.1.

### Checks

The energies give a second estimate of each strain's stiffness, ε·Cε/|ε|², which owes nothing to the stresses. It can be much noisier, since the number of plane waves changes in steps with the cell, and so is only a check against gross errors. The sag is the work done on a cell, by the trapezoid rule, less its rise in energy, as a mean over the two signs. It is near zero if the response is linear, and large if the atoms or electrons fell into another state.

| strain | stiffness from the stresses (GPa) | from the energies (GPa) | mean sag (meV/atom) | largest shift of an atom (mÅ) | largest stress that the fit misses (GPa) |
| --- | --- | --- | --- | --- | --- |
| 1 | 111.1 | 110.5 | 0.002 | 50.4 | 0.002 |
| 2 | 152.9 | 153.3 | -0.001 | 55.0 | 0.003 |
| 3 | 63.9 | 63.8 | 0.000 | 28.3 | 0.002 |
| 4 | 26.4 | 26.6 | -0.001 | 52.7 | 0.001 |
| 5 | 42.8 | 42.0 | 0.006 | 60.2 | 0.001 |
| 6 | 44.8 | 44.4 | 0.003 | 42.5 | 0.002 |

To test the k-mesh, strain 1's relaxed cells were calculated again on a 4×3×3 mesh, without relaxing further. Less the offset, the stress came out, in GPa, as:

```
strain 1          1.0559 0.4408 0.4377 0.1979 0.3289 0.0246
strain 1 reversed -1.1661 -0.5001 -0.5400 -0.1958 -0.3029 -0.0302
```

Divided by the strain's smallest component, 1%, the change in half their difference moves a constant by at most 0.03 GPa.

To test the strain's size, strain 6 was repeated at half of it.

For ε₆ = 0.75%, the points were:

```
point 1
DAV:   9    -0.394952925686E+03   -0.93347E-06   -0.32838E-06  1936   0.133E-02
   1 F= -.39495293E+03 E0= -.39495293E+03  d E =-.275650E-24
  in kB      -2.13876    -3.50260    -1.66681   -11.04089    -0.33973    -1.37990
  largest force 175.2 meV/Å
point 2
DAV:  10    -0.394957784054E+03   -0.61643E-06   -0.16243E-05  3768   0.204E-02
   1 F= -.39495778E+03 E0= -.39495778E+03  d E =-.300886E-25
  in kB      -2.04992    -1.85451    -2.91515    -2.73438    -1.01798    -0.85440
  largest force 65.8 meV/Å
point 3
DAV:  10    -0.394955348826E+03   -0.50501E-06   -0.88084E-06  3000   0.145E-02
   1 F= -.39495535E+03 E0= -.39495535E+03  d E =-.451504E-24
  in kB      -2.09636    -0.22253    -2.16885    -0.69888     0.30194    -2.22246
  largest force 131.7 meV/Å
point 4
DAV:  10    -0.394959448001E+03   -0.15619E-06   -0.41149E-06  2232   0.109E-02
   1 F= -.39495945E+03 E0= -.39495945E+03  d E =-.131329E-24
  in kB      -2.09242    -1.36773    -2.51792    -3.09425    -0.66443    -1.13841
  largest force 19.8 meV/Å
point 5
DAV:  14    -0.394959640099E+03   -0.38453E-08   -0.40655E-08  1600   0.172E-03
   1 F= -.39495964E+03 E0= -.39495964E+03  d E =-.115515E-23
  in kB      -2.26550    -1.69387    -2.78751    -3.33006    -0.49875    -1.26485
  largest force 20.6 meV/Å
point 6
DAV:  14    -0.394959676046E+03    0.14552E-09   -0.67059E-09  1600   0.601E-04
   1 F= -.39495968E+03 E0= -.39495968E+03  d E =-.705415E-24
  in kB      -2.09808    -1.50949    -2.29058    -3.45452    -0.38514    -1.34712
  largest force 20.7 meV/Å
point 7
DAV:  14    -0.394959784415E+03   -0.13606E-08   -0.86400E-09  1600   0.711E-04
   1 F= -.39495978E+03 E0= -.39495978E+03  d E =-.593175E-24
  in kB      -2.25037    -1.64570    -2.56205    -3.32378    -0.59559    -1.25155
  largest force 3.5 meV/Å
point 8
DAV:  14    -0.394959784225E+03   -0.93132E-09   -0.64891E-09  1600   0.535E-04
   1 F= -.39495978E+03 E0= -.39495978E+03  d E =-.831370E-24
  in kB      -2.20658    -1.48228    -2.53741    -3.33531    -0.48694    -1.25596
  largest force 4.9 meV/Å
point 9
DAV:  14    -0.394959790473E+03   -0.10732E-08   -0.43870E-09  1576   0.388E-04
   1 F= -.39495979E+03 E0= -.39495979E+03  d E =-.112761E-23
  in kB      -2.24072    -1.60826    -2.54411    -3.34592    -0.53532    -1.25887
  largest force 1.2 meV/Å
point 10
DAV:  14    -0.394959790472E+03    0.16735E-09   -0.18398E-11  1528   0.232E-05
   1 F= -.39495979E+03 E0= -.39495979E+03  d E =-.143500E-23
  in kB      -2.23963    -1.60719    -2.54311    -3.34578    -0.53535    -1.25892
  largest force 1.2 meV/Å
```

For ε₆ = −0.75%, the points were:

```
point 1
DAV:   9    -0.394953280108E+03   -0.80444E-06   -0.30086E-06  1904   0.134E-02
   1 F= -.39495328E+03 E0= -.39495328E+03  d E =-.388386E-33
  in kB      -1.66692    -0.73323    -2.32243    11.01327     0.32452     1.25455
  largest force 171.8 meV/Å
point 2
DAV:  10    -0.394958327948E+03   -0.55257E-06   -0.13223E-05  3112   0.188E-02
   1 F= -.39495833E+03 E0= -.39495833E+03  d E =-.817039E-21
  in kB      -1.80600    -2.91738    -0.91061     2.69884     1.04989     0.64859
  largest force 94.2 meV/Å
point 3
DAV:  10    -0.394953603742E+03   -0.15351E-06   -0.51566E-06  2296   0.141E-02
   1 F= -.39495360E+03 E0= -.39495360E+03  d E =-.794078E-20
  in kB      -2.56800    -4.26057    -2.58247     0.62621    -0.29069     2.24953
  largest force 178.7 meV/Å
point 4
DAV:   8    -0.394959946316E+03    0.11531E-05   -0.11778E-05  3488   0.289E-02
   1 F= -.39495995E+03 E0= -.39495995E+03  d E =-.769116E-20
  in kB      -1.93823    -2.92359    -1.58010     3.18522     0.50276     1.10600
  largest force 6.9 meV/Å
point 5
DAV:  14    -0.394959899448E+03   -0.23465E-08   -0.94367E-09  1600   0.760E-04
   1 F= -.39495990E+03 E0= -.39495990E+03  d E =-.125136E-19
  in kB      -1.88750    -2.89359    -1.54630     3.46722     0.35246     1.08473
  largest force 10.7 meV/Å
point 6
DAV:  14    -0.394959984351E+03    0.36380E-11   -0.59044E-09  1600   0.386E-04
   1 F= -.39495998E+03 E0= -.39495998E+03  d E =-.382311E-19
  in kB      -1.86602    -2.77917    -1.55603     3.51925     0.46576     1.07102
  largest force 5.6 meV/Å
point 7
DAV:  14    -0.394960040889E+03    0.40745E-09   -0.62555E-09  1600   0.594E-04
   1 F= -.39496004E+03 E0= -.39496004E+03  d E =-.154129E-18
  in kB      -1.92764    -3.04607    -1.63500     3.40242     0.45184     1.19671
  largest force 5.4 meV/Å
point 8
DAV:  14    -0.394960053055E+03    0.10914E-10   -0.70297E-09  1600   0.578E-04
   1 F= -.39496005E+03 E0= -.39496005E+03  d E =-.186528E-18
  in kB      -1.85345    -2.81664    -1.56371     3.36480     0.51203     1.18665
  largest force 3.3 meV/Å
point 9
DAV:  14    -0.394960057415E+03    0.12733E-09   -0.38890E-09  1552   0.388E-04
   1 F= -.39496006E+03 E0= -.39496006E+03  d E =-.289897E-18
  in kB      -1.83440    -2.86822    -1.58485     3.38989     0.49594     1.17515
  largest force 1.3 meV/Å
point 10
DAV:  14    -0.394960057415E+03   -0.20009E-09   -0.25671E-11  1504   0.331E-05
   1 F= -.39496006E+03 E0= -.39496006E+03  d E =-.467505E-18
  in kB      -1.83406    -2.86775    -1.58430     3.38993     0.49596     1.17506
  largest force 1.3 meV/Å
```

Less the offset, the relaxed stress is -0.017 -0.080 0.013 0.054 0.126 0.335 GPa, and the opposite strain's -0.058 0.046 -0.083 -0.050 -0.118 -0.339. Half their difference is 0.020 -0.063 0.048 0.052 0.122 0.337 GPa. Doubled, that is 0.041 -0.126 0.096 0.103 0.243 0.674 GPa, against the whole strain's 0.040 -0.133 0.095 0.103 0.242 0.672. The difference has a part of 0.0029 GPa that is common to the three normal stresses, and at most 0.0039 GPa besides. The first is read as noise in the pressure, which any strain would have, and over a normal strain of 1% it is 0.29 GPa in a constant. The second holds noise as well as any curvature, and over the whole strain's smallest component, 1.5%, it is 0.26 GPa.

### The tensor

A least-squares fit of a tensor with the crystal's symmetry to all these stresses has 15 to spare. It leaves at most 0.29 GPa unexplained in a constant, and a standard deviation of 0.16 GPa. With the atoms relaxed it is, in GPa:

```
   111.1     47.0     49.1     19.6     31.5      2.7
    47.0    152.9     40.0     14.9      1.9     -8.7
    49.1     40.0     63.9     16.2     22.5      6.3
    19.6     14.9     16.2     26.4     16.3      6.9
    31.5      1.9     22.5     16.3     42.8     16.1
     2.7     -8.7      6.3      6.9     16.1     44.8
```

With the atoms clamped it is:

```
   318.2    122.6    122.3     23.3     27.5      3.2
   122.6    451.3    103.1     -9.6     -1.7     18.5
   122.3    103.1    208.2     10.0     34.4     -4.3
    23.3     -9.6     10.0    124.9     -1.2      4.4
    27.5     -1.7     34.4     -1.2    134.3     17.6
     3.2     18.5     -4.3      4.4     17.6    147.0
```

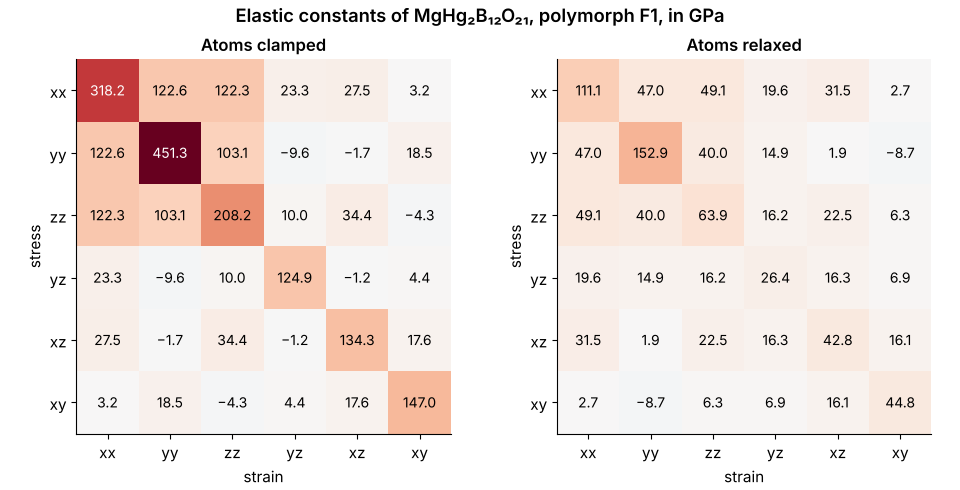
The elastic constants of polymorph F1 in GPa, with the atoms carried along by the strain (left) and after they relax (right). The atoms' own relaxation lowers the six diagonal constants by 65 to 79%.

The error bar of a constant is taken as the root of the summed squares of the fit's scatter, the change with the mesh and the change with the size of the strain, which is √(0.16² + 0.03² + 0.26²) = 0.31 GPa. A constant with an index of 1, 2 or 3 also has the noise in the pressure, which makes √(0.31² + 0.29²) = 0.42 GPa. It covers those alone, as far as the runs here test them. It leaves out the cutoff, the Fourier grids, the limit on forces, the stress left in the unstrained cell, the functional's error and the effect of temperature.

A crystal is mechanically stable if every strain costs energy, which needs all six eigenvalues to be positive in Kelvin's form, where each shear's row and column is multiplied by √2. They are 29.2, 30.4, 43.5, 75.6, 141.8 and 235.5 GPa. It is mechanically stable, since the tensor's least eigenvalue is 29.2 GPa, for a strain in the proportions ε₁ = 0.21, ε₂ = −0.15, ε₃ = −0.09, ε₄ = 1, ε₅ = −0.83, ε₆ = 0.17. This tests uniform strains only. The atoms relax within each strained cell's own size and symmetry, so an unstable vibration need not show.

### A polycrystal's moduli

The compliance is the tensor's inverse. In 1/TPa it is:

```
   15.95    -2.47    -7.79    -1.47    -8.01     2.76
   -2.47     8.85    -4.50    -3.61     4.64     1.40
   -7.79    -4.50    28.01    -4.41    -6.63    -1.30
   -1.47    -3.61    -4.41    54.24   -16.13    -2.53
   -8.01     4.64    -6.63   -16.13    42.59   -10.49
    2.76     1.40    -1.30    -2.53   -10.49    26.78
```

Voigt's bound gives every grain the same strain. With A = C₁₁ + C₂₂ + C₃₃ = 328.0, B = C₁₂ + C₁₃ + C₂₃ = 136.1 and D = C₄₄ + C₅₅ + C₆₆ = 114.1 GPa, the bulk modulus is (A + 2B)/9 = 66.7 GPa and the shear modulus (A − B + 3D)/15 = 35.6 GPa. Reuss's bound gives every grain the same stress. The same sums of the compliance are A′ = 52.81, B′ = -14.75 and D′ = 123.61 per TPa, so the bulk modulus is 1/(A′ + 2B′) = 42.9 GPa and the shear modulus 15/(4A′ − 4B′ + 3D′) = 23.4 GPa.

Hill's means of the two bounds are K = 54.8 GPa and G = 29.5 GPa. Young's modulus is then 9KG/(3K + G) = 75.0 GPa, and Poisson's ratio (3K − 2G)/(6K + 2G) = 0.272. The universal index of anisotropy comes from the ratios of the bounds, as 5 × 35.599/23.398 + 66.688/42.903 − 6 = 3.16, where an isotropic solid has 0. The bounds are so far apart that the means are only a rough guide.

Pugh's ratio K/G is 1.86. The larger it is, the more easily the crystal shears for its resistance to compression.

### How it depends on direction

Written with four indices, C_ijkl is the entry of Voigt's matrix, and S_ijkl is that of the compliance above, halved for each of its two pairs of indices that is a shear. Along a unit vector n, Young's modulus is 1/(S_ijkl n_i n_j n_k n_l), and the linear compressibility, by which a pressure shortens that direction, is S_ijkk n_i n_j. The shear modulus and Poisson's ratio also depend on a second direction at right angles, so the table has their ranges. The squares of the three sound speeds are the eigenvalues of C_ijkl n_j n_l over the density. The directions are those of the conventional cell.

| direction | Young's modulus (GPa) | linear compressibility (1/TPa) | shear modulus (GPa) | Poisson's ratio | sound speeds (km/s) |
| --- | --- | --- | --- | --- | --- |
| [1 0 0] | 62.7 | 5.69 | 20.9 to 46.4 | 0.15 to 0.49 | 2.36, 3.68, 5.65 |
| [0 1 0] | 117.3 | 1.55 | 17.0 to 38.3 | 0.08 to 0.74 | 2.25, 3.29, 6.38 |
| [0 0 1] | 34.9 | 17.55 | 15.5 to 27.4 | 0.17 to 0.22 | 2.10, 3.12, 3.63 |
| [1 1 0] | 87.2 | 4.00 | 23.6 to 39.2 | 0.14 to 0.51 | 2.48, 3.91, 6.07 |
| [1 −1 0] | 109.0 | 2.08 | 14.8 to 36.8 | 0.16 to 0.61 | 1.98, 3.21, 6.17 |
| [1 0 1] | 42.4 | 9.88 | 18.3 to 42.7 | 0.23 to 0.35 | 2.20, 3.52, 5.29 |
| [1 0 −1] | 41.3 | 17.95 | 16.0 to 19.9 | 0.03 to 0.23 | 2.12, 2.44, 3.72 |
| [0 1 1] | 40.0 | 10.45 | 20.4 to 32.5 | 0.21 to 0.38 | 2.33, 3.51, 5.01 |
| [0 1 −1] | 48.7 | 10.38 | 20.9 to 25.3 | 0.04 to 0.45 | 2.28, 2.76, 5.16 |
| [1 1 1] | 87.3 | 5.87 | 19.1 to 23.5 | 0.15 to 0.34 | 2.21, 2.93, 6.81 |
| [1 1 −1] | 54.9 | 12.63 | 18.5 to 21.5 | -0.05 to 0.36 | 2.42, 2.58, 4.86 |
| [1 −1 1] | 48.3 | 7.01 | 20.0 to 42.6 | 0.18 to 0.48 | 2.25, 3.46, 5.34 |
| [1 −1 −1] | 43.9 | 11.45 | 18.7 to 24.4 | 0.06 to 0.44 | 2.21, 2.57, 4.83 |

Over all directions, given as Cartesian unit vectors, Young's modulus runs from 33.8 GPa along (-0.17, -0.12, 0.98) to 193.7 GPa along (0.70, 0.40, 0.59), and the linear compressibility runs from 0.41 per TPa along (0.03, 0.95, 0.31) to 19.20 per TPa along (-0.36, -0.27, 0.89). The shear modulus runs from 14.7 to 65.8 GPa, and Poisson's ratio from -0.15 to 0.77. For some directions of pull it widens sideways, with a negative Poisson's ratio.

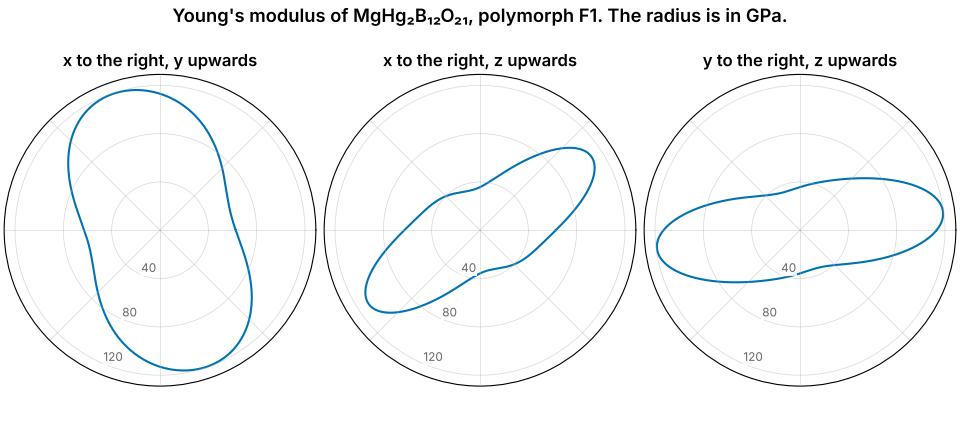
Young's modulus of polymorph F1 along each direction in the three Cartesian planes. An isotropic solid would give three equal circles. Over all directions, in these planes or not, it runs from 33.8 to 193.7 GPa.

### Sound and the Debye temperature

With the standard atomic masses, the cell's 891.19 u in 380.03 Å³ make a density ρ of 3.894 g/cm³. In a polycrystal the longitudinal speed is √((K + 4G/3)/ρ) = 4.917 km/s and the transverse √(G/ρ) = 2.752 km/s. With these as v_l and v_t, Debye's mean speed is v = [(2/v_t³ + 1/v_l³)/3]^(−1/3) = 3.064 km/s. Averaging the single crystal's own 1/v³ over directions gives 2.842 km/s instead. With 36 atoms in the cell, Debye's wave number is k_D = (6π² N/V)^(1/3) = 1.7768 per Å, and the Debye temperature is ħ k_D v/k_B = 416 K. It governs the lattice's heat capacity at low temperatures, and ignores the optical branches.

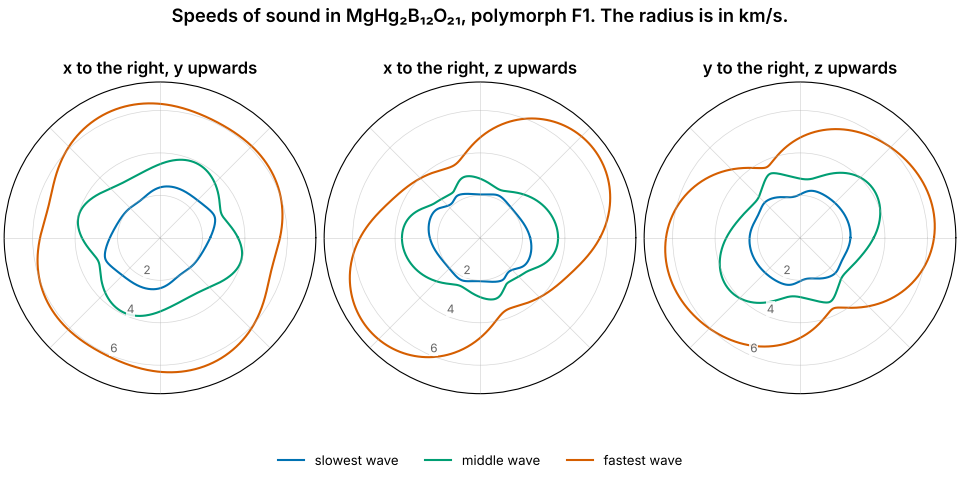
The phase speeds of the three sound waves of polymorph F1 along each direction in the three Cartesian planes. In these planes the slowest falls to 1.95 km/s, and the fastest reaches 6.80 km/s.

For error bars, the working above was repeated on 1,000 tensors. In each, every independent constant was shifted by a Gaussian draw with a standard deviation of 0.31 GPa. The noise in the pressure, 0.29 GPa, was drawn once for all the constants whose indices are both at most 3, and separately for each that has one such index. Half the range that holds the middle 68% of the results gives K = 54.8 ± 0.4 GPa, G = 29.5 ± 0.2 GPa, a Young's modulus of 75.0 ± 0.4 GPa, a Poisson's ratio of 0.272 ± 0.002, a longitudinal speed of 4.92 ± 0.01 km/s, a transverse speed of 2.75 ± 0.01 km/s and a Debye temperature of 416 ± 1 K. These leave out the uncertainty of Hill's mean itself, which the bounds put within ±11.9 GPa for K and ±6.1 GPa for G.

### Films

A film that is held to a substrate has an equal strain e in its plane and no stress on its faces. Its energy per volume is M e², where M is the plane's biaxial modulus, and its strain along the normal is proportional to e. The tensor gives these for the low-index planes:

| plane | biaxial modulus (GPa) | normal strain over e | energy at a misfit of 2% (meV/atom) |
| --- | --- | --- | --- |
| (1 0 0) | 112.0 | -0.77 | 3.0 |
| (0 1 0) | 72.0 | -0.73 | 1.9 |
| (0 0 1) | 113.6 | -1.29 | 3.0 |
| (1 1 0) | 107.2 | -0.47 | 2.8 |
| (1 0 1) | 132.8 | -0.38 | 3.5 |
| (1 0 −1) | 122.9 | -1.07 | 3.2 |
| (1 −1 0) | 115.2 | -0.68 | 3.0 |
| (0 1 1) | 70.5 | -0.96 | 1.9 |
| (0 1 −1) | 138.1 | -0.54 | 3.6 |
| (1 1 1) | 110.6 | -0.38 | 2.9 |
| (1 1 −1) | 108.5 | -0.78 | 2.9 |
| (1 −1 1) | 91.2 | -0.91 | 2.4 |
| (1 −1 −1) | 132.9 | -0.82 | 3.5 |

### How far to trust it

These are the constants of a perfect crystal at 0 K without vibrations. Warming usually softens a crystal, and pores soften a polycrystal much more. No error bar here covers the functional's own error. The cell has no centre of inversion, so a strain may polarise it. These constants are at zero electric field, and the sound speeds leave out the stiffening that such a polarisation would bring.

## Ideal strength of MgHg2B12O21, polymorph F1

The ideal strength is the highest stress that a perfect crystal bears before it gives way. A real one fails at its flaws far sooner, but the ideal strength sets the limit, and shows which bonds go first and whether shear or tension is the easier way to fail.

The values are for this polymorph's structure F1-1.

The settings and the unstrained structure are those of the elastic constants: VASP with plane waves up to 600 eV and r²SCAN+rVV10, in a cell of 36 atoms with a 3×3×2 k-mesh. There is no spin polarisation or spin–orbit coupling. A load is applied in steps, each to the last one's relaxed cell. One strain is imposed, and the other five and the atoms relax until those stresses match the unstrained cell's, to forces under 10 meV/Å, or 20 after eight points. A relaxation starts from a guess in the open learned potential PET-OMat, where that stays near the start. That guess could break a bond too soon, so where the stress falls by over 3% straight after its highest, the step is done again without it. A load ends once its stress has fallen by about 2% from its highest, or after twelve steps, or at a step that doesn't settle. So only the first peak is found, which may be a slip or a change of structure rather than a fracture. The first pull is across the most widely spaced planes. The shear slides the most widely spaced planes along their shortest repeat, in one sense only. The cell keeps whatever symmetry the load leaves it, so a weaker way of failing that breaks that symmetry, or needs a larger cell, would be missed. The numbers of k-points and of points in the Fourier grids stay as they were, so along a stretch the k-mesh gets finer and the grids coarser.

For each point the listings have VASP's last cycle, its energy in eV and its stress, and then the largest force. The stress is in kbar, in the order xx, yy, zz, xy, yz, zx, and is positive in compression. In the tables it is multiplied by −0.1 and resolved on the load. It is the true stress, and the strain is the engineering one. Normal stresses first have the finite basis's offset taken off, which is 0.241 GPa, with tension positive, times the unstrained volume over the cell's own. The unstrained cell keeps a stress of -0.042 -0.018 -0.036 0.002 0.007 0.002 GPa, with tension positive and in the order xx, yy, zz, yz, xz, xy. Indices are the conventional cell's, and Cartesian directions refer to the frame that has x along a and y in the plane of a and b. The unstrained cell's last point was:

```
DAV:  14    -0.394962876939E+03    0.41837E-09   -0.25629E-11  1528   0.372E-05
   1 F= -.39496288E+03 E0= -.39496288E+03  d E =-.466194E-19
  in kB      -1.98737    -2.22884    -2.05157    -0.01888    -0.01597    -0.07232
```

Gaps are followed on the k-mesh alone, whose points are in the calculated cell's reciprocal vectors, so the true one may be smaller.

The levels, in eV, are:

```
on the mesh  k = 0.0000 0.0000 0.0000  highest filled 1.5035  lowest empty 4.2377
```

The gap is 4.2377 − 1.5035 = 2.7342 eV.

### The pull across (0 0 1)

In Cartesian axes the pull is along (0.00, 0.00, 1.00). Each step adds a strain of 4% to the last cell.

Step 1:

```
point 1
DAV:   9    -0.394592128921E+03   -0.96314E-06   -0.31358E-06  2040   0.134E-02
   1 F= -.39459213E+03 E0= -.39459213E+03  d E =-.147519E-69
  in kB     -45.72311   -39.26635   -78.49176     1.43759    -3.26287   -12.43909
  largest force 1298.6 meV/Å
point 2
DAV:  13    -0.394894308833E+03   -0.86182E-06   -0.20700E-06  2112   0.970E-03
   1 F= -.39489431E+03 E0= -.39489431E+03  d E =-.104327E-15
  in kB      -0.69378    -1.70429   -10.49383    -1.00306     0.89806     0.37666
  largest force 219.9 meV/Å
point 3
DAV:  12    -0.394894429232E+03   -0.23764E-06   -0.73441E-06  2680   0.127E-02
   1 F= -.39489443E+03 E0= -.39489443E+03  d E =-.109258E-18
  in kB       0.04458    -1.38825   -14.06595     0.62053    -0.75992    -0.27005
  largest force 185.0 meV/Å
point 4
DAV:  11    -0.394902162828E+03    0.23962E-06   -0.10727E-06  1912   0.112E-02
   1 F= -.39490216E+03 E0= -.39490216E+03  d E =-.531556E-25
  in kB      -2.16849    -1.76025   -15.79190     0.27103     0.09957    -0.20635
  largest force 54.8 meV/Å
point 5
DAV:   8    -0.394902647326E+03   -0.42284E-06   -0.43105E-06  2464   0.122E-02
   1 F= -.39490265E+03 E0= -.39490265E+03  d E =-.412992E-24
  in kB      -2.10284    -2.47552   -14.45024    -0.08686     0.08639    -0.15703
  largest force 21.4 meV/Å
point 6
DAV:   8    -0.394902582335E+03   -0.70793E-06   -0.22071E-06  1960   0.145E-02
   1 F= -.39490258E+03 E0= -.39490258E+03  d E =-.409302E-21
  in kB      -1.97649    -2.34155   -13.98861    -0.03970     0.07748    -0.08524
  largest force 16.0 meV/Å
point 7
DAV:  11    -0.394897269540E+03    0.45399E-06   -0.18256E-06  1840   0.122E-02
   1 F= -.39489727E+03 E0= -.39489727E+03  d E =-.212467E-16
  in kB      -1.69941    -1.93666   -12.30232     0.13883    -0.11682     0.18380
  largest force 58.4 meV/Å
point 8
DAV:  14    -0.394902465288E+03   -0.51661E-06   -0.24485E-06  2408   0.960E-03
   1 F= -.39490247E+03 E0= -.39490247E+03  d E =-.189055E-14
  in kB      -1.74603    -2.03178   -13.84329     0.02527     0.00098     0.00963
  largest force 15.0 meV/Å
point 9
DAV:   8    -0.394902644741E+03   -0.35705E-06   -0.10084E-06  1648   0.710E-03
   1 F= -.39490264E+03 E0= -.39490264E+03  d E =-.139461E-13
  in kB      -1.77117    -1.98894   -14.09365     0.02869     0.01469     0.00202
  largest force 12.3 meV/Å
```

The last point's cell, positions and forces are:

```
  volume of cell :      389.26
      direct lattice vectors                 reciprocal lattice vectors
     5.666203233 -0.000476034 -0.018522341     0.176575757  0.026146645  0.027085028
    -1.186881777  8.065683346 -0.048588010     0.000200618  0.124362027  0.058175338
    -0.719059395 -3.996475464  8.545787074     0.000383855  0.000763745  0.117406190

 POSITION                                       TOTAL-FORCE (eV/Angst)
 -----------------------------------------------------------------------------------
      0.19570      7.61795      0.78137         0.001642      0.000029     -0.000596
      2.88099      3.26559      5.54974         0.001049      0.000612     -0.000456
      2.97117     -1.06045      2.50164        -0.000874      0.004384     -0.005890
     -1.46789      5.31870      5.35992         0.000623     -0.000567     -0.003506
     -0.72540      5.33709      0.12155         0.002512      0.001800     -0.004493
      0.07285      1.35320      1.75664        -0.001600      0.000372      0.000317
      2.62540      0.14801      7.32379        -0.000559      0.002959     -0.004011
      4.08630      3.25119      1.02131         0.001073     -0.001292     -0.005944
      4.43002     -0.70917      4.46525        -0.002146     -0.001451     -0.002013
      0.37470      5.30383      3.52079         0.000372      0.001065     -0.000481
      2.27175      4.63571      2.26121        -0.000768      0.000091     -0.000187
      0.67123     -0.55758      5.92722         0.001348     -0.002886      0.001242
      3.74465      4.20456      6.12961        -0.000545     -0.000327      0.001155
      2.55085     -0.08321      1.45556         0.006510     -0.000961      0.004065
      0.85579      1.53516      2.82196        -0.000419      0.004555      0.011054
      1.56323      3.34962      6.01824         0.000670     -0.001802      0.004927
     -0.28964      0.07159      5.15357        -0.000732      0.003061     -0.001163
      1.28853      4.33888      3.17239         0.002176     -0.001753      0.001057
      1.68211      0.24639      6.35943        -0.003891      0.001419      0.001201
      2.86627      3.51521      1.74965         0.001830     -0.000297     -0.004298
      0.11767      6.39134      0.21118        -0.000934     -0.000853     -0.004591
      0.33910      0.43480      0.75177        -0.009488      0.000763     -0.000747
      2.55962      5.90841      1.91724         0.001140      0.003878     -0.006876
      0.59540     -1.86942      6.23222        -0.001993      0.003890     -0.000311
      4.22846     -1.97490      4.89625         0.001659      0.000221     -0.002767
      1.75105     -1.47276      3.22520        -0.000836     -0.000269     -0.003752
     -0.62589      4.30340      0.99369         0.001836     -0.002192      0.001575
      2.88670     -1.01218      8.05687         0.003975     -0.006903      0.009343
      3.34227      1.27332      7.58637        -0.003720      0.001006     -0.003910
      4.52470      2.01544      1.59092        -0.001644      0.003094     -0.000206
      3.77230     -0.17177      3.40875         0.001002      0.000737     -0.001551
     -0.68228      4.81865      4.23138        -0.000996      0.001507      0.005684
      3.28794      2.40190      4.60300        -0.000713     -0.001012      0.002710
      2.83636      1.62634      2.81842        -0.000939     -0.002160     -0.003682
      2.72938     -2.95574      7.18478         0.001476     -0.005863      0.008795
     -0.05817      2.50664      4.62978         0.001904     -0.004854      0.008304
 -----------------------------------------------------------------------------------
    total drift:                                0.002175     -0.005263      0.007772
```

The levels, in eV, are:

```
on the mesh  k = 0.0000 0.0000 0.0000  highest filled 1.2389  lowest empty 3.9819
```

The gap is 3.9819 − 1.2389 = 2.7430 eV.

Step 2:

```
point 1
DAV:   9    -0.394402506078E+03   -0.82076E-06   -0.29018E-06  2048   0.131E-02
   1 F= -.39440251E+03 E0= -.39440251E+03  d E =-.476355E-65
  in kB     -44.74976   -38.09641   -91.01245     1.64278    -3.41252   -12.69570
  largest force 1343.5 meV/Å
point 2
DAV:  11    -0.394721232017E+03    0.38396E-06   -0.11972E-05  3360   0.202E-02
   1 F= -.39472123E+03 E0= -.39472123E+03  d E =-.524033E-20
  in kB      -2.56517    -3.67489   -26.84612    -1.05001    -1.56606    -0.22040
  largest force 221.5 meV/Å
point 3
DAV:  12    -0.394696270916E+03   -0.68383E-07   -0.72221E-06  3000   0.173E-02
   1 F= -.39469627E+03 E0= -.39469627E+03  d E =-.469671-108
  in kB      -3.00708     2.33584   -20.18252     0.23826     1.11258     0.49894
  largest force 387.7 meV/Å
point 4
DAV:  11    -0.394733413781E+03    0.43764E-06   -0.14022E-06  1904   0.163E-02
   1 F= -.39473341E+03 E0= -.39473341E+03  d E =-.254220-111
  in kB      -1.04852    -2.02571   -25.46481     0.29744    -0.56697    -0.09449
  largest force 51.8 meV/Å
point 5
DAV:  10    -0.394733036533E+03   -0.85430E-06   -0.12919E-05  3544   0.195E-02
   1 F= -.39473304E+03 E0= -.39473304E+03  d E =-.735658-103
  in kB      -2.23861    -0.94577   -23.67647     0.21184     0.03171     0.31995
  largest force 130.0 meV/Å
point 6
DAV:  10    -0.394735883629E+03   -0.44569E-07   -0.37107E-06  2064   0.122E-02
   1 F= -.39473588E+03 E0= -.39473588E+03  d E =-.243631-103
  in kB      -1.64638    -2.15837   -24.46081     0.13249    -0.46384     0.00120
  largest force 17.9 meV/Å
point 7
DAV:  10    -0.394737718758E+03    0.22084E-06   -0.32423E-06  2000   0.145E-02
   1 F= -.39473772E+03 E0= -.39473772E+03  d E =-.359710-100
  in kB      -2.08467    -2.18205   -23.76684     0.02877    -0.10779     0.09031
  largest force 18.2 meV/Å
point 8
DAV:  10    -0.394739180489E+03    0.10555E-06   -0.12431E-05  3536   0.206E-02
   1 F= -.39473918E+03 E0= -.39473918E+03  d E =-.126302E-95
  in kB      -2.49674    -2.34116   -23.13443     0.10458     0.07914    -0.17233
  largest force 34.6 meV/Å
point 9
DAV:  11    -0.394739393995E+03    0.23734E-07   -0.42409E-06  2144   0.158E-02
   1 F= -.39473939E+03 E0= -.39473939E+03  d E =-.281829-106
  in kB      -2.97481    -2.32347   -22.67749    -0.15113     0.13807     0.12534
  largest force 69.2 meV/Å
point 10
DAV:  11    -0.394739732322E+03    0.16132E-06   -0.80672E-06  2888   0.153E-02
   1 F= -.39473973E+03 E0= -.39473973E+03  d E =-.900012E-11
  in kB      -2.89989    -2.37509   -22.34300     0.06054     0.16102    -0.14173
  largest force 31.3 meV/Å
point 11
DAV:  15    -0.394738710102E+03   -0.26031E-06   -0.24969E-06  1968   0.111E-02
   1 F= -.39473871E+03 E0= -.39473871E+03  d E =-.764517E-15
  in kB      -2.48825    -2.28149   -21.73645     0.25684     0.09278    -0.31304
  largest force 43.6 meV/Å
point 12
DAV:  15    -0.394739500552E+03   -0.90121E-06   -0.55948E-06  2664   0.122E-02
   1 F= -.39473950E+03 E0= -.39473950E+03  d E =-.162357E-13
  in kB      -1.03363    -1.42616   -21.56489     0.00666     0.24623     0.13043
  largest force 42.9 meV/Å
point 13
DAV:  11    -0.394740228546E+03   -0.62754E-06   -0.48692E-06  2608   0.117E-02
   1 F= -.39474023E+03 E0= -.39474023E+03  d E =-.386538E-11
  in kB      -1.81794    -2.11168   -22.39996    -0.11459     0.12375     0.02860
  largest force 27.8 meV/Å
point 14
DAV:  12    -0.394727237369E+03    0.15661E-06   -0.10714E-05  3240   0.315E-02
   1 F= -.39472724E+03 E0= -.39472724E+03  d E =-.820921E-99
  in kB      -6.00879    -6.13149   -26.69619     0.00541    -0.38504    -1.11412
  largest force 223.8 meV/Å
point 15
DAV:  11    -0.394740197723E+03    0.39474E-06   -0.15938E-05  3608   0.308E-02
   1 F= -.39474020E+03 E0= -.39474020E+03  d E =-.532409-111
  in kB      -1.92766    -2.31534   -22.63330    -0.11236     0.21451    -0.11712
  largest force 31.2 meV/Å
point 16
DAV:   8    -0.394740355703E+03   -0.10220E-05   -0.23733E-06  2032   0.132E-02
   1 F= -.39474036E+03 E0= -.39474036E+03  d E =-.229304-113
  in kB      -2.19751    -2.45856   -22.71945    -0.06988     0.15346    -0.06985
  largest force 20.2 meV/Å
point 17
DAV:  12    -0.394735644758E+03   -0.13512E-05   -0.74084E-06  2816   0.182E-02
   1 F= -.39473564E+03 E0= -.39473564E+03  d E =-.186495E-17
  in kB      -2.03982    -2.13368   -21.25006     0.56752    -0.02236    -0.27900
  largest force 162.2 meV/Å
point 18
DAV:  10    -0.394735423027E+03    0.12591E-06   -0.24153E-06  2016   0.139E-02
   1 F= -.39473542E+03 E0= -.39473542E+03  d E =-.403098E-18
  in kB      -1.47344    -1.02644   -20.93359     0.43609    -0.01142     0.02296
  largest force 103.4 meV/Å
```

The last point's cell, positions and forces are:

```
  volume of cell :      399.06
      direct lattice vectors                 reciprocal lattice vectors
     5.585663241  0.011475366  0.003377381     0.178960040  0.026321061  0.025889429
    -1.153801764  8.068071642 -0.226957198    -0.000293379  0.125552196  0.058612860
    -0.681491332 -4.188962659  8.969593496    -0.000074808  0.003166930  0.112961103

 POSITION                                       TOTAL-FORCE (eV/Angst)
 -----------------------------------------------------------------------------------
      0.30728      7.48375      0.71643        -0.022088      0.043093      0.001725
      2.80434      3.22989      5.60171        -0.002670      0.009140     -0.003985
      2.99509     -1.13166      2.71586        -0.009674      0.008367     -0.004609
     -1.46228      5.29660      5.41943         0.000446      0.005024     -0.003767
     -0.65081      5.22181      0.09536        -0.012647     -0.029396      0.026691
      0.08902      1.25542      1.68027        -0.014113      0.009074     -0.003015
      2.56195     -0.00167      7.74044        -0.002784      0.001803     -0.008901
      4.02439      3.15447      0.98054        -0.011063      0.013672      0.000537
      4.41519     -0.71754      4.67802        -0.002629      0.010549     -0.006138
      0.41796      5.27191      3.59157         0.000323      0.002802     -0.005292
      2.29946      4.56180      2.31992        -0.000744     -0.012609     -0.005459
      0.66655     -0.59471      6.21289         0.007688      0.003565     -0.002091
      3.64373      4.18467      6.18240        -0.003533     -0.011780      0.003862
      2.57471     -0.20276      1.64065        -0.024442      0.011656     -0.007855
      0.82022      1.50099      2.77491         0.002084      0.002140      0.047207
      1.49007      3.26254      6.08315        -0.007596     -0.002614     -0.004063
     -0.20987      0.03891      5.34535        -0.000390      0.030287     -0.017713
      1.30542      4.28505      3.22828        -0.004521     -0.009329      0.005832
      1.65528      0.17234      6.74773        -0.005238      0.005394     -0.010567
      2.87605      3.43052      1.81287        -0.023401      0.015150      0.011218
      0.25037      6.22255      0.22468         0.081704      0.040388      0.010198
      0.44364      0.31008      0.73060         0.071375     -0.070362     -0.025286
      2.62334      5.82670      1.98872        -0.023954     -0.004161     -0.000931
      0.54097     -1.90789      6.51186         0.008067     -0.014942     -0.000253
      4.15387     -1.96361      5.13913        -0.013314     -0.028456     -0.001331
      1.77894     -1.51722      3.45963        -0.004557     -0.000941     -0.000536
     -0.56559      4.14716      0.91662         0.040727     -0.004857      0.017729
      2.74135     -1.19272      8.45458        -0.012696     -0.003491     -0.011777
      3.33984      1.07363      8.03743        -0.061510     -0.002024     -0.062891
      4.44630      1.87172      1.44660        -0.011720     -0.028127     -0.001014
      3.79888     -0.20203      3.58372         0.005886      0.005449      0.015745
     -0.63800      4.79995      4.31326        -0.020076      0.006728      0.004777
      3.21314      2.36479      4.65205        -0.012909      0.001547     -0.002889
      2.81264      1.54725      2.85140        -0.004973      0.017097     -0.007127
      2.56462     -3.07062      7.45512         0.061057      0.001172      0.008203
     -0.07393      2.45254      4.57973         0.033887     -0.021006      0.043766
 -----------------------------------------------------------------------------------
    total drift:                               -0.001097      0.001868     -0.002680
```

The levels, in eV, are:

```
on the mesh  k = 0.0000 0.0000 0.0000  highest filled 0.9124  lowest empty 3.7560
```

The gap is 3.7560 − 0.9124 = 2.8436 eV.

The table follows the longest of each kind of bond that the unstrained crystal has, which are the contacts within 1.2 times an atom's nearest distance and under 1 Å longer than the sum of the covalent radii, or else under 1.1 times that sum, counting only a cation's distances to anions. Together, the steps are:

| strain (%) | stress (GPa) | energy (meV/atom) | volume (Å³/atom) | space group | gap on the mesh (eV) | longest B–O (Å) | longest Hg–O (Å) | longest Mg–O (Å) |
| --- | --- | --- | --- | --- | --- | --- | --- | --- |
| 0.00 | -0.036 | 0.00 | 10.556 | P1 | 2.734 | 1.590 | 2.515 | 2.261 |
| 4.00 | 1.174 | 1.67 | 10.813 | P1 | 2.743 | 1.607 | 2.501 | 2.205 |
| 8.17 | 1.864 | 6.32 | 11.085 | P1 | 2.844 | 1.620 | 2.536 | 2.179 |

At step 2 the atoms were still moving when the relaxation stopped, with a force of 103 meV/Å, so that row is no relaxed state. In the relaxed steps the other five stresses stay within 0.018 GPa of the unstrained cell's. The first step's rise in stress over its strain is 30.2 GPa, where the elastic tensor, calculated separately, gives 35.7 for a very small one. The work of a step is the mean of stress times volume at its two ends, times its logarithmic strain, summed over the components. Up to step 1 that comes to 1.5 meV per atom, against a rise in energy of 1.7.

The stress was at its highest in the last relaxed step, and the next step did not settle, so that stress, 1.17 GPa at a strain of 4.0%, is only a lower bound on this path's strength.

### The shear on (0 0 −1) along [1 0 0]

In Cartesian axes the plane's normal is (0.00, 0.00, -1.00), and the side that it faces slides along (1.00, 0.00, 0.00). Each step adds a strain of 5.3% to the last cell. At step 4 the stress fell when the relaxation started from the guess, so that run is set aside, and from that step on the listings are of runs without one.

Step 1:

```
point 1
DAV:   9    -0.394804779613E+03   -0.99742E-06   -0.34724E-06  2032   0.137E-02
   1 F= -.39480478E+03 E0= -.39480478E+03  d E =-.164641E-22
  in kB      -0.20206    -1.60141    -3.75033    -1.29874    -0.47434     3.44528
  largest force 194.3 meV/Å
point 2
DAV:  11    -0.394848330529E+03    0.13624E-05   -0.21719E-06  2088   0.195E-02
   1 F= -.39484833E+03 E0= -.39484833E+03  d E =-.174568E-12
  in kB      -0.75664    -3.51853    -5.05928    -0.20366     0.56903     6.72819
  largest force 267.9 meV/Å
point 3
DAV:  11    -0.394871704071E+03    0.92116E-06   -0.38704E-06  2616   0.224E-02
   1 F= -.39487170E+03 E0= -.39487170E+03  d E =-.277739-101
  in kB      -3.17967    -6.54414    -6.75829    -0.68737     0.45938     7.87820
  largest force 574.8 meV/Å
point 4
DAV:  11    -0.394879842163E+03    0.66770E-06   -0.17464E-06  2064   0.149E-02
   1 F= -.39487984E+03 E0= -.39487984E+03  d E =-.155914E-92
  in kB      -2.68531    -3.68971    -3.23720     0.84112     0.07414     9.45297
  largest force 239.0 meV/Å
point 5
DAV:  10    -0.394886525051E+03   -0.65788E-06   -0.89409E-06  2880   0.157E-02
   1 F= -.39488653E+03 E0= -.39488653E+03  d E =-.314427E-89
  in kB      -1.88426    -2.55229    -2.28117    -0.88478    -0.12314    10.13475
  largest force 138.8 meV/Å
point 6
DAV:   8    -0.394887216485E+03   -0.13832E-05   -0.66069E-06  2664   0.166E-02
   1 F= -.39488722E+03 E0= -.39488722E+03  d E =-.334811E-91
  in kB      -2.35846    -1.62194    -2.12764    -0.38419    -0.47172    10.66441
  largest force 69.6 meV/Å
point 7
DAV:   8    -0.394887423982E+03    0.10971E-06   -0.18504E-06  2096   0.177E-02
   1 F= -.39488742E+03 E0= -.39488742E+03  d E =-.102417E-91
  in kB      -2.30519    -2.47286    -2.58315     0.38467     0.15269    11.74403
  largest force 45.1 meV/Å
point 8
DAV:   8    -0.394887853305E+03   -0.17720E-05   -0.56494E-06  2648   0.150E-02
   1 F= -.39488785E+03 E0= -.39488785E+03  d E =-.200226E-88
  in kB      -1.87926    -2.74416    -2.19272     0.18256     0.23055    11.83591
  largest force 33.4 meV/Å
point 9
DAV:  11    -0.394856341913E+03    0.10944E-05   -0.40417E-06  2456   0.182E-02
   1 F= -.39485634E+03 E0= -.39485634E+03  d E =-.100605E-60
  in kB       0.13896    -5.08831     0.35229    -1.34033    -0.05654    10.98842
  largest force 401.0 meV/Å
point 10
DAV:  12    -0.394887618331E+03   -0.32786E-06   -0.21475E-06  2144   0.138E-02
   1 F= -.39488762E+03 E0= -.39488762E+03  d E =-.145044E-85
  in kB      -1.42073    -1.82135    -1.47954    -0.36001    -0.00523    11.39808
  largest force 47.8 meV/Å
point 11
DAV:   8    -0.394887908525E+03   -0.22826E-06   -0.10502E-06  1896   0.732E-03
   1 F= -.39488791E+03 E0= -.39488791E+03  d E =-.747978E-86
  in kB      -1.70874    -2.22739    -1.76025    -0.18348    -0.03232    11.40490
  largest force 26.9 meV/Å
point 12
DAV:  10    -0.394887650711E+03   -0.17790E-06   -0.35989E-06  2160   0.112E-02
   1 F= -.39488765E+03 E0= -.39488765E+03  d E =-.130421E-89
  in kB      -2.43644    -2.16591    -2.44545     0.13223    -0.11510    11.44988
  largest force 37.6 meV/Å
point 13
DAV:   8    -0.394887997610E+03   -0.17828E-05   -0.59656E-06  2648   0.153E-02
   1 F= -.39488800E+03 E0= -.39488800E+03  d E =-.264326E-86
  in kB      -2.18504    -2.46060    -2.25619    -0.01833     0.07620    11.42977
  largest force 27.4 meV/Å
point 14
DAV:   7    -0.394887986896E+03   -0.68223E-06   -0.72261E-06  2304   0.145E-02
   1 F= -.39488799E+03 E0= -.39488799E+03  d E =-.781705E-86
  in kB      -1.83891    -2.18099    -1.90246    -0.06363     0.05987    11.45126
  largest force 10.1 meV/Å
```

The last point's cell, positions and forces are:

```
  volume of cell :      385.67
      direct lattice vectors                 reciprocal lattice vectors
     5.769977231  0.038811592  0.000486389     0.173143254  0.024472565  0.036076122
    -1.152356970  8.059403358  0.063437163    -0.000835627  0.123502617  0.058004738
    -1.170887866 -3.884976664  8.254952575    -0.000003780 -0.000950527  0.120691523

 POSITION                                       TOTAL-FORCE (eV/Angst)
 -----------------------------------------------------------------------------------
      1.21491     -0.34577      0.77945         0.000514     -0.003574     -0.000177
      2.80801      3.33780      5.50115        -0.001087      0.000991      0.000457
      2.82127     -0.99033      2.37665        -0.000299     -0.000471      0.000277
     -1.62158      5.32846      5.30634         0.000348      0.000036      0.000083
     -0.79741      5.38419      0.19495        -0.000922     -0.002600      0.002887
     -0.05688      1.41773      1.81915        -0.003882      0.001238     -0.001401
      2.38708      0.23567      7.04325         0.001134     -0.002167      0.001316
      4.08133      3.34454      1.09481        -0.001146     -0.000503     -0.000188
      4.28996     -0.66975      4.32909         0.000776     -0.000867      0.001466
      0.26474      5.33648      3.48200        -0.000644     -0.000790      0.000099
      2.17466      4.70264      2.21869         0.000484     -0.001285     -0.000335
      0.44051     -0.53216      5.72185        -0.000135     -0.001869      0.000762
      3.68454      4.26001      6.09424        -0.001817      0.000185     -0.000329
      2.41346      0.02283      1.34471         0.006150      0.002099      0.001866
      0.77022      1.56828      2.85052         0.005080      0.002374      0.006442
      1.48058      3.43577      5.94518         0.003326     -0.000024     -0.000778
     -0.56406      0.09063      5.00817        -0.000503     -0.001412     -0.001315
      1.19429      4.38740      3.12579         0.001880      0.000402      0.000596
      1.47773      0.28876      6.04805        -0.000500     -0.000349     -0.000163
      2.78250      3.59129      1.68767        -0.002939      0.001878      0.001437
     -0.02651      6.48530      0.29003         0.004081      0.000203      0.000988
      0.15012      0.52226      0.77548        -0.008540     -0.000906     -0.005250
      2.44341      5.98308      1.87916         0.002777     -0.000212      0.000007
      0.37921     -1.83139      6.07283        -0.000402      0.002363     -0.000268
      4.14230     -1.95357      4.71162         0.000351      0.003096     -0.000233
      1.59762     -1.42514      3.08743        -0.000483      0.001043     -0.000951
     -0.77582      4.40081      1.12518         0.003748      0.003342     -0.001026
      2.62865     -0.89023      7.82799        -0.001118      0.003441     -0.005662
      3.06369      1.38166      7.29883        -0.004842     -0.006231     -0.004642
      4.50563      2.14322      1.74839         0.000147     -0.002355      0.000999
      3.60851     -0.12057      3.29895         0.000075      0.000238      0.000253
     -0.78533      4.83926      4.20073        -0.000752      0.001336      0.000717
      3.23166      2.48675      4.55263        -0.000933      0.001163      0.000686
      2.73991      1.70917      2.79814         0.000222      0.000255      0.000441
      2.56767     -2.88603      7.02672        -0.000169     -0.000901      0.000663
     -0.20483      2.55241      4.62904         0.000023      0.000832      0.000277
 -----------------------------------------------------------------------------------
    total drift:                               -0.000876      0.000736      0.000511
```

The levels, in eV, are:

```
on the mesh  k = 0.0000 0.0000 0.0000  highest filled 1.4021  lowest empty 4.0643
```

The gap is 4.0643 − 1.4021 = 2.6622 eV.

Step 2:

```
point 1
DAV:   9    -0.394296418591E+03   -0.68900E-06   -0.33143E-06  2016   0.133E-02
   1 F= -.39429642E+03 E0= -.39429642E+03  d E =-.816526E-22
  in kB      10.66321    -0.86896    23.57648     9.49639     0.98049    80.60358
  largest force 1676.0 meV/Å
point 2
DAV:  12    -0.394646623366E+03   -0.87767E-06   -0.45992E-06  2320   0.233E-02
   1 F= -.39464662E+03 E0= -.39464662E+03  d E =-.153634-109
  in kB      -0.10203    -3.87091    -0.11912     1.66767     1.93441    29.31525
  largest force 219.9 meV/Å
point 3
DAV:  11    -0.394671438384E+03    0.17099E-05   -0.39757E-06  2616   0.243E-02
   1 F= -.39467144E+03 E0= -.39467144E+03  d E =-.308650E-97
  in kB      -1.17838    -2.05498    -2.27023     1.29972     0.10131    23.20350
  largest force 237.9 meV/Å
point 4
DAV:  11    -0.394678114207E+03    0.50782E-06   -0.17626E-06  2048   0.180E-02
   1 F= -.39467811E+03 E0= -.39467811E+03  d E =-.691440E-76
  in kB      -5.89883    -4.36858    -6.66758    -0.53699    -1.57787    17.14467
  largest force 438.9 meV/Å
point 5
DAV:  10    -0.394684463151E+03    0.23160E-06   -0.85527E-06  2816   0.182E-02
   1 F= -.39468446E+03 E0= -.39468446E+03  d E =-.180214E-90
  in kB      -2.87371    -2.02829    -2.77523    -0.95904     0.59091    19.26866
  largest force 165.0 meV/Å
point 6
DAV:   9    -0.394685997932E+03    0.69110E-06   -0.63011E-06  2880   0.223E-02
   1 F= -.39468600E+03 E0= -.39468600E+03  d E =-.532534E-93
  in kB      -1.22712    -2.50242    -2.45922    -0.37644     0.59038    20.76742
  largest force 218.2 meV/Å
point 7
DAV:   9    -0.394688441365E+03    0.20365E-06   -0.66550E-06  2736   0.287E-02
   1 F= -.39468844E+03 E0= -.39468844E+03  d E =-.304551E-90
  in kB      -2.37563    -2.25260    -1.71164    -0.01870    -0.32717    19.93072
  largest force 87.0 meV/Å
point 8
DAV:  10    -0.394688722877E+03   -0.33198E-06   -0.75106E-06  2784   0.122E-02
   1 F= -.39468872E+03 E0= -.39468872E+03  d E =-.976058E-93
  in kB      -3.41948    -3.93441    -4.76896    -0.72421     0.07025    17.61558
  largest force 250.1 meV/Å
point 9
DAV:   9    -0.394689807053E+03    0.14224E-05   -0.62490E-06  2976   0.257E-02
   1 F= -.39468981E+03 E0= -.39468981E+03  d E =-.579169E-90
  in kB      -2.24954    -2.19833    -1.69799    -0.06030     0.04991    19.56671
  largest force 42.2 meV/Å
point 10
DAV:   8    -0.394690513552E+03   -0.14353E-06   -0.15806E-06  2080   0.903E-03
   1 F= -.39469051E+03 E0= -.39469051E+03  d E =-.249554E-91
  in kB      -2.06378    -2.35907    -2.19869    -0.18819     0.05776    19.07505
  largest force 49.2 meV/Å
point 11
DAV:   9    -0.394691061121E+03    0.74048E-06   -0.47572E-06  2712   0.217E-02
   1 F= -.39469106E+03 E0= -.39469106E+03  d E =-.353354E-93
  in kB      -2.43887    -2.87551    -3.10287    -0.21063     0.13480    18.07838
  largest force 73.3 meV/Å
point 12
DAV:   7    -0.394691213253E+03   -0.13954E-05   -0.33891E-06  2328   0.162E-02
   1 F= -.39469121E+03 E0= -.39469121E+03  d E =-.458622E-93
  in kB      -1.97962    -2.29678    -2.25791    -0.20213     0.08515    18.36857
  largest force 35.6 meV/Å
point 13
DAV:   7    -0.394691329293E+03   -0.11206E-05   -0.79691E-06  2752   0.201E-02
   1 F= -.39469133E+03 E0= -.39469133E+03  d E =-.729464E-94
  in kB      -1.92569    -2.16227    -1.99878    -0.00389     0.04378    18.37462
  largest force 14.6 meV/Å
```

The last point's cell, positions and forces are:

```
  volume of cell :      389.98
      direct lattice vectors                 reciprocal lattice vectors
     5.767631930  0.064970793  0.000680620     0.173111476  0.023492607  0.044651025
    -1.118403190  8.048973294  0.101163614    -0.001396002  0.123332906  0.056694676
    -1.628195020 -3.851802163  8.339072046     0.000002806 -0.001498103  0.119225996

 POSITION                                       TOTAL-FORCE (eV/Angst)
 -----------------------------------------------------------------------------------
      1.02916     -0.25319      0.82345        -0.002023      0.001063     -0.000015
      2.62485      3.36575      5.58206        -0.000516     -0.000955     -0.001292
      2.61106     -0.96129      2.42386        -0.000196     -0.001799     -0.000263
     -1.79487      5.31460      5.38632        -0.000725      0.000483      0.000633
      4.93051      5.45231      0.23866        -0.004891     -0.008740     -0.006986
     -0.21838      1.49335      1.90126        -0.001290      0.005966     -0.002376
      2.15545      0.19268      7.07050         0.003287      0.004301      0.004595
      3.91783      3.40477      1.14618         0.001235      0.000962     -0.000883
      4.09081     -0.65024      4.36821         0.002342      0.000598      0.001813
      0.09333      5.33502      3.54633         0.000988      0.000156      0.000488
      1.98455      4.71882      2.23710         0.000147     -0.000445      0.001318
      0.26772     -0.55334      5.71628        -0.002710      0.003171     -0.000674
      3.50612      4.27921      6.18194         0.000157      0.001082     -0.000560
      2.22187      0.07351      1.40553         0.003058     -0.001271      0.005481
      0.60963      1.57713      2.93534         0.002835     -0.007215      0.012366
      1.30089      3.44281      6.04350        -0.000192     -0.000272     -0.002554
     -0.74148      0.07999      5.02494         0.004017     -0.002450     -0.003540
      1.01636      4.38870      3.15533        -0.001178      0.001280      0.000792
      1.34898      0.23035      5.98880        -0.002288      0.000536     -0.008082
      2.57265      3.61847      1.65066         0.001042      0.000395     -0.000538
     -0.24041      6.57760      0.38429         0.002341      0.006749      0.001282
     -0.00689      0.66316      0.79657        -0.001550     -0.000326     -0.011370
      2.25269      6.00803      1.93167        -0.002792      0.002613      0.001757
      0.17325     -1.83867      6.11186        -0.002579     -0.002707      0.001965
      3.93510     -1.93160      4.75496         0.001910      0.000125     -0.002887
      1.39378     -1.40933      3.13677         0.003392     -0.001211     -0.003977
      4.76606      4.55379      1.23405        -0.000333      0.002676     -0.003623
      2.18588     -0.86869      7.97065        -0.001080     -0.001937      0.001353
      2.90510      1.29628      7.29334         0.001973     -0.007475      0.009674
      4.34776      2.24786      1.88472        -0.002202      0.002162      0.004743
      3.40805     -0.09927      3.34265        -0.003659      0.000160     -0.000291
     -0.94673      4.82959      4.27956         0.001350     -0.000768      0.000948
      3.04337      2.53723      4.61205        -0.001434     -0.000718      0.002199
      2.57170      1.74921      2.85820         0.001419      0.001707     -0.000255
      2.29317     -2.88916      7.12980        -0.001673      0.003234      0.002920
     -0.38485      2.55349      4.70466         0.001817     -0.001127     -0.004161
 -----------------------------------------------------------------------------------
    total drift:                                0.002490     -0.000036     -0.002689
```

The levels, in eV, are:

```
on the mesh  k = 0.0000 0.0000 0.0000  highest filled 1.3089  lowest empty 3.8767
```

The gap is 3.8767 − 1.3089 = 2.5678 eV.

Step 3:

```
point 1
DAV:   9    -0.394028548718E+03   -0.63928E-06   -0.38541E-06  2112   0.140E-02
   1 F= -.39402855E+03 E0= -.39402855E+03  d E =-.256073E-22
  in kB       7.36222    -0.91200    19.79132     8.03469     2.84398    83.64080
  largest force 1680.8 meV/Å
point 2
DAV:  12    -0.394376113310E+03   -0.17871E-06   -0.36926E-06  2144   0.180E-02
   1 F= -.39437611E+03 E0= -.39437611E+03  d E =-.146075-114
  in kB      -1.48241    -3.88121    -1.66477     0.53754     1.50360    35.65323
  largest force 338.2 meV/Å
point 3
DAV:  12    -0.394408348796E+03    0.26675E-06   -0.30580E-06  2272   0.895E-03
   1 F= -.39440835E+03 E0= -.39440835E+03  d E =-.673875-107
  in kB      -2.66441    -4.40345    -4.24765    -0.42226    -1.46115    26.45626
  largest force 461.9 meV/Å
point 4
DAV:  11    -0.394415408803E+03    0.15835E-05   -0.66955E-06  3048   0.304E-02
   1 F= -.39441541E+03 E0= -.39441541E+03  d E =-.254549E-88
  in kB      -6.21137    -6.82210    -8.78065    -0.90495    -2.51953    17.70695
  largest force 502.8 meV/Å
point 5
DAV:  10    -0.394426993047E+03   -0.76814E-06   -0.66208E-06  2560   0.128E-02
   1 F= -.39442699E+03 E0= -.39442699E+03  d E =-.484970E-94
  in kB      -2.17040     0.46126    -2.13223    -1.41064     0.87445    22.07535
  largest force 182.5 meV/Å
point 6
DAV:  11    -0.394411779911E+03    0.15577E-05   -0.40838E-06  2440   0.240E-02
   1 F= -.39441178E+03 E0= -.39441178E+03  d E =-.232127E-97
  in kB      -2.18053    -6.73635    -4.69531    -1.65863    -1.12478    25.97432
  largest force 857.7 meV/Å
point 7
DAV:  11    -0.394437195885E+03    0.42977E-06   -0.82996E-07  2008   0.115E-02
   1 F= -.39443720E+03 E0= -.39443720E+03  d E =-.152925E-95
  in kB      -2.25831    -1.55002    -0.99836    -0.28264    -0.31496    22.74676
  largest force 88.2 meV/Å
point 8
DAV:   9    -0.394440226511E+03    0.16671E-06   -0.16050E-05  3824   0.299E-02
   1 F= -.39444023E+03 E0= -.39444023E+03  d E =-.333456E-95
  in kB      -3.14435    -5.51154    -4.24719    -0.63033    -1.23266    21.52976
  largest force 313.9 meV/Å
point 9
DAV:   9    -0.394442928583E+03    0.87035E-06   -0.45528E-06  2360   0.250E-02
   1 F= -.39444293E+03 E0= -.39444293E+03  d E =-.428045E-91
  in kB      -3.10989    -3.77953    -3.34426    -0.16984    -0.55890    21.03148
  largest force 96.5 meV/Å
point 10
DAV:   8    -0.394445310591E+03    0.45883E-06   -0.23004E-06  2160   0.146E-02
   1 F= -.39444531E+03 E0= -.39444531E+03  d E =-.290234E-94
  in kB      -1.98376    -2.54945    -2.16763    -0.37441     0.05486    21.10392
  largest force 60.2 meV/Å
point 11
DAV:   9    -0.394445901837E+03   -0.70736E-06   -0.34998E-06  2504   0.207E-02
   1 F= -.39444590E+03 E0= -.39444590E+03  d E =-.350592E-97
  in kB      -1.49855    -2.92918    -1.01949    -0.21364    -0.67799    20.44400
  largest force 135.4 meV/Å
point 12
DAV:   8    -0.394446688628E+03   -0.30574E-06   -0.88887E-06  2896   0.224E-02
   1 F= -.39444669E+03 E0= -.39444669E+03  d E =-.402867E-97
  in kB      -2.31141    -3.21445    -2.67311     0.01394    -0.42858    19.38191
  largest force 62.4 meV/Å
point 13
DAV:   7    -0.394447199511E+03   -0.77009E-06   -0.10920E-05  2944   0.219E-02
   1 F= -.39444720E+03 E0= -.39444720E+03  d E =-.559440E-96
  in kB      -1.93034    -1.94894    -1.90661     0.06299     0.01957    19.75204
  largest force 34.3 meV/Å
point 14
DAV:   7    -0.394447269979E+03   -0.51310E-06   -0.83025E-06  2672   0.185E-02
   1 F= -.39444727E+03 E0= -.39444727E+03  d E =-.134146E-96
  in kB      -1.89609    -2.42695    -1.68731    -0.02778    -0.08604    19.83319
  largest force 47.4 meV/Å
point 15
DAV:   7    -0.394447362249E+03    0.12022E-06   -0.12493E-06  2016   0.129E-02
   1 F= -.39444736E+03 E0= -.39444736E+03  d E =-.254419E-97
  in kB      -1.78734    -2.26408    -1.77793    -0.01843    -0.23348    19.72058
  largest force 28.8 meV/Å
point 16
DAV:   8    -0.394447073028E+03    0.11644E-06   -0.62212E-06  2664   0.182E-02
   1 F= -.39444707E+03 E0= -.39444707E+03  d E =-.107654E-98
  in kB      -2.38911    -2.86840    -2.55028     0.04403    -0.30967    19.12674
  largest force 34.7 meV/Å
point 17
DAV:   7    -0.394447380245E+03   -0.14916E-05   -0.56001E-06  2896   0.161E-02
   1 F= -.39444738E+03 E0= -.39444738E+03  d E =-.176744E-97
  in kB      -2.09266    -2.16673    -2.26608     0.01435    -0.09606    19.59393
  largest force 14.4 meV/Å
```

The last point's cell, positions and forces are:

```
  volume of cell :      390.04
      direct lattice vectors                 reciprocal lattice vectors
     5.708805838  0.039213846  0.000707279     0.174995805  0.024098482  0.053628620
    -1.148623688  8.101954426  0.107396537    -0.000848843  0.122560614  0.056282010
    -2.034617807 -3.859295787  8.373378826    -0.000003894 -0.001573992  0.118699703

 POSITION                                       TOTAL-FORCE (eV/Angst)
 -----------------------------------------------------------------------------------
      0.79301     -0.13518      0.82558         0.001752      0.002922      0.000939
      2.37480      3.35296      5.63489        -0.000785     -0.000708      0.000146
      2.37303     -1.01407      2.41665         0.001036     -0.000261     -0.000649
     -1.99994      5.32273      5.38893         0.000397      0.000610      0.000373
      4.74510      5.52147      0.29776        -0.002533     -0.012726     -0.004570
     -0.35240      1.63254      1.93516        -0.000843     -0.000676     -0.000835
      1.91712      0.14585      7.10967        -0.003479     -0.003496      0.001578
      3.70510      3.46288      1.16509         0.000205      0.001707      0.000341
      3.88227     -0.71333      4.35461         0.000548     -0.000935      0.001543
     -0.14012      5.31888      3.55144         0.000631     -0.001540     -0.000275
      1.73194      4.71404      2.21319         0.000529     -0.002827      0.000054
      0.14258     -0.60434      5.67096         0.001968     -0.002379      0.000681
     -2.47763      4.25424      6.22340         0.000052     -0.000670     -0.001738
      1.99821      0.04100      1.41799         0.001971      0.002617      0.001098
      0.44664      1.57148      2.98795         0.000292     -0.000123      0.000294
      1.04934      3.41143      6.08768         0.000335     -0.000160      0.000499
     -0.87521      0.03478      5.00158        -0.001234      0.001235     -0.000352
      0.79051      4.37837      3.15723        -0.001693      0.000127      0.001607
      1.25288      0.14710      5.92899         0.000913     -0.001739      0.005799
      2.32998      3.62281      1.61723         0.001479      0.002474      0.002934
     -0.77888      6.80216      0.43964         0.010910      0.008968     -0.002685
     -0.09376      0.94040      0.73915        -0.001673     -0.003566      0.002888
      1.95229      6.01012      1.88633         0.000218      0.004419      0.002208
      0.02365     -1.88512      6.08667         0.001380      0.001593     -0.001666
      3.71405     -1.99088      4.74735        -0.000550      0.001711      0.000934
      0.03030      6.63045      3.25511        -0.000786      0.000364     -0.000006
      4.47130      4.67215      1.30762        -0.000897     -0.003990     -0.003712
      1.71419     -0.84219      8.06075        -0.002837      0.004299     -0.004409
      2.71653      1.21288      7.36287        -0.001105      0.001369      0.005677
      4.15671      2.34950      1.97973        -0.001035     -0.001573     -0.003169
      3.20200     -0.15794      3.32755        -0.001926      0.002565      0.000796
     -1.16769      4.80462      4.29430        -0.000891      0.000052     -0.001994
      2.81436      2.50994      4.68173        -0.001365     -0.000208     -0.000583
      2.40112      1.73283      2.90488         0.000673     -0.000141     -0.000569
      1.99576     -2.94608      7.17938        -0.000630      0.001089     -0.001588
     -0.58323      2.52450      4.76983        -0.001026     -0.000403     -0.001590
 -----------------------------------------------------------------------------------
    total drift:                                0.000674      0.000092      0.000513
```

The levels, in eV, are:

```
on the mesh  k = 0.0000 0.0000 0.0000  highest filled 1.2872  lowest empty 3.7301
```

The gap is 3.7301 − 1.2872 = 2.4429 eV.

Step 4:

```
point 1
DAV:   9    -0.393774888660E+03   -0.14255E-05   -0.51690E-06  2312   0.146E-02
   1 F= -.39377489E+03 E0= -.39377489E+03  d E =-.268803E-13
  in kB       6.29383    -0.57765    12.11643     5.18585     2.30141    84.02522
  largest force 1627.8 meV/Å
point 2
DAV:  12    -0.394118003017E+03   -0.55596E-06   -0.51106E-06  2496   0.138E-02
   1 F= -.39411800E+03 E0= -.39411800E+03  d E =-.276499E-11
  in kB      -1.94366    -3.11313    -0.01615     0.69929     1.40682    38.60595
  largest force 262.0 meV/Å
point 3
DAV:  12    -0.394161392312E+03    0.10410E-06   -0.52744E-06  2688   0.144E-02
   1 F= -.39416139E+03 E0= -.39416139E+03  d E =-.713900E-86
  in kB      -3.32674    -2.12608    -2.17116     0.10256    -0.18104    23.94231
  largest force 221.2 meV/Å
point 4
DAV:  11    -0.394154422359E+03    0.42163E-06   -0.27278E-06  2280   0.238E-02
   1 F= -.39415442E+03 E0= -.39415442E+03  d E =-.574913E-62
  in kB      -4.75231    -3.97886    -5.79689    -0.62391    -0.36746    15.44148
  largest force 518.3 meV/Å
point 5
DAV:  11    -0.394175593979E+03    0.11173E-05   -0.15979E-06  1936   0.177E-02
   1 F= -.39417559E+03 E0= -.39417559E+03  d E =-.176602E-72
  in kB      -3.19508    -0.45176    -1.97146    -0.59540     0.38470    22.76926
  largest force 73.8 meV/Å
point 6
DAV:  11    -0.394180148551E+03    0.28314E-06   -0.14164E-06  1920   0.118E-02
   1 F= -.39418015E+03 E0= -.39418015E+03  d E =-.745228E-64
  in kB      -2.98527    -1.38057    -3.42030    -0.11424     0.58894    19.26005
  largest force 348.9 meV/Å
point 7
DAV:  10    -0.394179379942E+03   -0.59743E-06   -0.30953E-06  2200   0.122E-02
   1 F= -.39417938E+03 E0= -.39417938E+03  d E =-.379148E-63
  in kB      -3.01761    -4.32306    -3.27595     0.84955     0.14454    18.53488
  largest force 156.0 meV/Å
point 8
DAV:   9    -0.394185012730E+03   -0.83459E-06   -0.73015E-06  2704   0.148E-02
   1 F= -.39418501E+03 E0= -.39418501E+03  d E =-.624072E-68
  in kB      -2.36538    -1.43035    -1.71542     0.07690     0.05010    19.80726
  largest force 49.5 meV/Å
point 9
DAV:   8    -0.394187345249E+03   -0.54408E-06   -0.27969E-06  2200   0.158E-02
   1 F= -.39418735E+03 E0= -.39418735E+03  d E =-.169111E-70
  in kB      -2.72993    -2.00245    -2.50720     0.05425     0.12025    19.33200
  largest force 63.3 meV/Å
point 10
DAV:   9    -0.394189828417E+03    0.56238E-06   -0.15272E-05  3568   0.355E-02
   1 F= -.39418983E+03 E0= -.39418983E+03  d E =-.543433E-73
  in kB      -2.14238    -2.39971    -2.33904     0.19479     0.21530    18.31662
  largest force 68.8 meV/Å
point 11
DAV:   9    -0.394190488489E+03   -0.11289E-05   -0.37500E-06  2432   0.162E-02
   1 F= -.39419049E+03 E0= -.39419049E+03  d E =-.546286E-84
  in kB      -1.98344    -3.03876    -2.72807     0.08729    -0.06649    17.38349
  largest force 41.5 meV/Å
point 12
DAV:   7    -0.394190841106E+03   -0.10239E-05   -0.13357E-05  3288   0.218E-02
   1 F= -.39419084E+03 E0= -.39419084E+03  d E =-.310835E-81
  in kB      -2.00241    -2.34464    -2.23087     0.08457     0.11465    17.69551
  largest force 26.2 meV/Å
point 13
DAV:   7    -0.394190938508E+03   -0.44716E-06   -0.10229E-06  1840   0.814E-03
   1 F= -.39419094E+03 E0= -.39419094E+03  d E =-.206021E-80
  in kB      -1.65548    -2.00826    -1.75649     0.13388    -0.00517    17.66639
  largest force 9.4 meV/Å
```

The last point's cell, positions and forces are:

```
  volume of cell :      390.41
      direct lattice vectors                 reciprocal lattice vectors
     5.636700135  0.013366007  0.001201031     0.177338641  0.023998551  0.062024455
    -1.176460976  8.139467405  0.214376243    -0.000299374  0.121389868  0.054105453
    -2.432532309 -3.753242967  8.407238198    -0.000017700 -0.003098750  0.117556629

 POSITION                                       TOTAL-FORCE (eV/Angst)
 -----------------------------------------------------------------------------------
      0.62973     -0.06458      0.84037         0.004773      0.002174      0.002790
      2.12080      3.35528      5.70929         0.001100      0.000219      0.000723
      2.17386     -0.98770      2.46338        -0.000114      0.002220      0.000526
     -2.20353      5.34948      5.48486         0.001081     -0.001390     -0.000146
      4.56035      5.60781      0.41471        -0.000097     -0.001423      0.004507
     -0.52441      1.71990      1.94087         0.000582      0.003657      0.000637
      1.54962      0.27826      7.24268        -0.001794     -0.004743     -0.004676
      3.46259      3.56636      1.21520        -0.001977      0.002507      0.006701
      3.66611     -0.70742      4.41746        -0.002518     -0.000348     -0.002184
     -0.38583      5.36855      3.64518         0.001208      0.001362      0.000123
      1.50410      4.77846      2.33003        -0.000912     -0.000458      0.001728
      0.05414     -0.62230      5.67026        -0.002904     -0.000690     -0.000844
     -2.66972      4.28027      6.32328        -0.002251     -0.000687     -0.000999
      1.81019      0.07938      1.46930         0.002755     -0.004723     -0.001454
      0.25961      1.59489      2.99499        -0.000514     -0.002267      0.003027
      0.78765      3.42029      6.11103        -0.001263     -0.000779      0.001734
     -0.98211      0.03372      5.05031         0.007418      0.000938      0.001755
      0.55499      4.43327      3.26525         0.001212      0.000569      0.000538
      1.17953      0.10233      5.94211         0.002962     -0.003862      0.000964
      2.09814      3.69853      1.72287        -0.000087     -0.000932      0.000282
     -1.02246      6.94275      0.53327        -0.005817      0.002401      0.000303
     -0.22683      1.05362      0.71133        -0.003821      0.003997     -0.001462
      1.72119      6.08315      2.02605         0.000962      0.000022     -0.001464
     -0.08034     -1.92203      6.06224         0.000456      0.003588      0.000615
      3.46874     -1.97875      4.82032        -0.003584     -0.001286      0.000560
     -0.20112      6.68882      3.39005        -0.001011      0.000704      0.000635
      4.21561      4.78799      1.42179         0.001204     -0.001081     -0.002220
      1.07582     -0.57990      8.19243        -0.000761      0.006534     -0.006758
      2.31361      1.36762      7.54161         0.004006      0.000234     -0.001128
      3.92996      2.41754      2.01021        -0.000172      0.000070     -0.000985
      3.00199     -0.13872      3.38540         0.000764     -0.000139     -0.001340
     -1.43359      4.84963      4.35277        -0.001706      0.000473      0.001201
      2.58100      2.51384      4.75709         0.000868     -0.000966      0.000299
      2.20745      1.77032      2.95197        -0.001849     -0.000451      0.000377
      1.69621     -2.97217      7.16900         0.001135     -0.007061     -0.001851
     -0.78060      2.53890      4.80308         0.000668      0.001619     -0.002514
 -----------------------------------------------------------------------------------
    total drift:                                0.001484      0.000353     -0.000635
```

The levels, in eV, are:

```
on the mesh  k = 0.0000 0.0000 0.0000  highest filled 1.2622  lowest empty 3.4491
```

The gap is 3.4491 − 1.2622 = 2.1869 eV.

The table follows the longest of each kind of bond that the unstrained crystal has, which are the contacts within 1.2 times an atom's nearest distance and under 1 Å longer than the sum of the covalent radii, or else under 1.1 times that sum, counting only a cation's distances to anions. Together, the steps are:

| strain (%) | stress (GPa) | energy (meV/atom) | volume (Å³/atom) | space group | gap on the mesh (eV) | longest B–O (Å) | longest Hg–O (Å) | longest Mg–O (Å) |
| --- | --- | --- | --- | --- | --- | --- | --- | --- |
| 0.00 | -0.007 | 0.00 | 10.556 | P1 | 2.734 | 1.590 | 2.515 | 2.261 |
| 5.37 | 1.145 | 2.08 | 10.713 | P1 | 2.662 | 1.587 | 2.517 | 2.250 |
| 10.76 | 1.837 | 7.54 | 10.833 | P1 | 2.568 | 1.576 | 2.520 | 2.245 |
| 16.06 | 1.959 | 14.32 | 10.834 | P1 | 2.443 | 1.544 | 2.517 | 2.288 |
| 21.28 | 1.767 | 21.44 | 10.845 | P1 | 2.187 | 1.509 | 2.675 | 2.289 |

In the relaxed steps the other five stresses stay within 0.028 GPa of the unstrained cell's. The first step's rise in stress over its strain is 21.4 GPa, where the elastic tensor, calculated separately, gives 23.5 for a very small one. The work of a step is the mean of stress times volume at its two ends, times its logarithmic strain, summed over the components. Up to step 3 that comes to 14.1 meV per atom, against a rise in energy of 14.3.

The highest stress is 1.96 GPa, at step 3, so the peak lies at a strain between 10.8 and 21.3%. If the curve bends downwards, no step rises by more than the one before it, so the peak is at most 2 × 1.837 − 1.145 = 2.53 GPa. The strength is then 1.96 to 2.53 GPa. At step 4 the bond that has stretched most in proportion, which need not be the longest, is Hg–O, from 2.14 Å at rest to 2.67. By the last relaxed step a new bond has formed, Hg–O, from 3.27 Å at rest to 2.35, so the structure is rearranging and not only stretching. A contact that was no bond at rest counts as a new one once it comes from beyond 1.25 to within 1.15 times its atom's nearest distance at rest, or from beyond 1.5 to within 1.2, if it is then under 1 Å longer than the sum of the covalent radii.

### All the loads

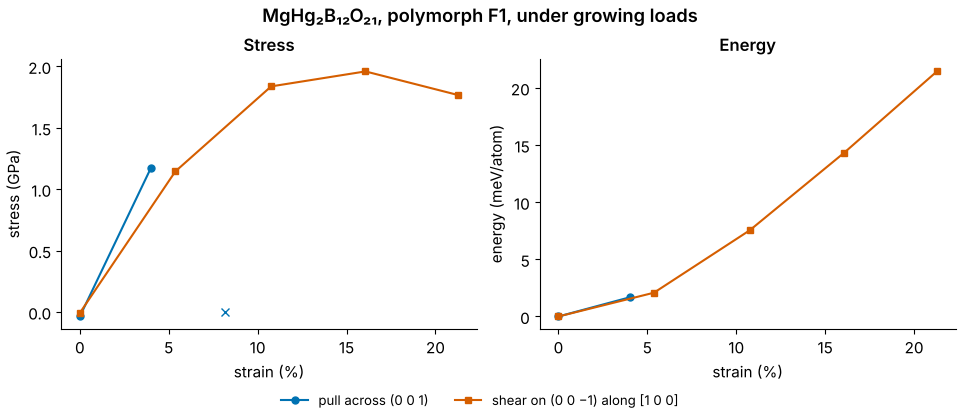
The stress (left) and the energy (right) of polymorph F1 along each load, with the other strains and the atoms relaxed at every step. A curve's peak, which lies near its highest point, is its ideal strength. A curve that ends without a peak gives only a lower bound on its strength. A cross at zero stress marks the strain of a further step, which isn't drawn since its atoms didn't settle.

In the pull across (0 0 1), the atoms were still moving when the last step stopped, with a force of 103 meV/Å. These strengths are for a perfect crystal at 0 K, with its symmetry kept, and along these loads alone. The weakest direction may be another, and vibrations and flaws would lower them all. Their ranges come from the steps' size alone, and leave out the k-mesh and the functional's error.

## Vibrations at the zone centre, in DFT: polymorph F1 of MgHg2B12O21

The state of this polymorph that was run is F1-1.

### The relaxed cell

Frequencies are curvatures of the energy at its minimum, and a low one moves a lot with a small error in the structure. So the cell and the atoms were relaxed again with the settings that give the forces: r²SCAN+rVV10 in our DFT code, with projector-augmented waves up to 500 eV and a mesh of 4×3×3 k-points through Γ. All the runs here are without spin polarisation or spin–orbit coupling. Our DFT code's steps follow, between which the energy can also shift slightly as the basis follows the cell. The aim was forces under 0.004 eV/Å and stresses under 0.01 GPa.

| Step | Energy above the lowest (meV/atom) | Largest force component (eV/Å) | Pressure (GPa) |
| --- | --- | --- | --- |
| 1 | 0.039 | 0.0675 | 0.206 |
| 2 | 0.009 | 0.0296 | -0.048 |
| 3 | 0.007 | 0.0231 | -0.017 |
| 4 | 0.002 | 0.0111 | 0.009 |
| 5 | 0.000 | 0.0049 | -0.002 |
| 6 | 0.000 | 0.0028 | 0.000 |

The volume went from 10.570 to 10.571 Å³ per atom. The total energy at rest is -1205.9959 eV per atom, which compares only with runs of the same build and settings. The space group is P1 and the point group 1. The gap on this mesh is 2.74 eV. The primitive cell that it returned, averaged over that symmetry, has these vectors, as rows in Å. They fix the Cartesian axes x, y and z of every tensor below:

```
 5.7290   0.0001   0.0022
-1.1992   8.1106   0.0041
-0.6964  -3.9584   8.1878
```

| Atom | Fractional coordinates in the primitive cell |
| --- | --- |
| B1 | 0.24756 0.99018 0.09114 |
| B2 | 0.74836 0.73156 0.66325 |
| B3 | 0.56141 0.01153 0.28691 |
| B4 | 0.02532 0.97326 0.63734 |
| B5 | 0.01297 0.66954 0.01172 |
| B6 | 0.09741 0.27187 0.21010 |
| B7 | 0.66392 0.44385 0.85600 |
| B8 | 0.84203 0.46632 0.12291 |
| B9 | 0.88048 0.16959 0.52535 |
| B10 | 0.30067 0.86324 0.41640 |
| B11 | 0.58744 0.71028 0.26800 |
| B12 | 0.25831 0.27447 0.69835 |
| O1 | 0.93694 0.88362 0.73377 |
| O2 | 0.48283 0.07078 0.15942 |
| O3 | 0.27423 0.35925 0.33596 |
| O4 | 0.53089 0.76815 0.71712 |
| O5 | 0.08153 0.30709 0.60771 |
| O6 | 0.43043 0.72666 0.37743 |
| O7 | 0.46751 0.39891 0.74452 |
| O8 | 0.65607 0.54438 0.21097 |
| O9 | 0.18691 0.80483 0.01898 |
| O10 | 0.08310 0.09523 0.09114 |
| O11 | 0.65519 0.84489 0.22198 |
| O12 | 0.22266 0.13206 0.73759 |
| O13 | 0.82909 0.03604 0.57456 |
| O14 | 0.35626 0.00195 0.37385 |
| O15 | 0.03551 0.59270 0.11677 |
| O16 | 0.71075 0.34313 0.94196 |
| O17 | 0.82213 0.59932 0.88660 |
| O18 | 0.90040 0.34755 0.19294 |
| O19 | 0.74688 0.17494 0.39864 |
| O20 | 0.12155 0.84467 0.50171 |
| O21 | 0.77694 0.56888 0.54988 |
| Mg1 | 0.62105 0.36865 0.33511 |
| Hg1 | 0.60183 0.05282 0.85015 |
| Hg2 | 0.18355 0.58669 0.55687 |

### Displaced cells and force constants

Each atom that symmetry doesn't relate to an earlier one was moved by 0.015 Å, in as many directions as its site's symmetry needs, and in both senses unless symmetry turns one into the other. That takes 216 cells, where there would be 216 without symmetry. Our DFT code returned these energies in eV (at zero smearing) and forces along x, y and z in eV/Å, with the shifts in Å:

```
at rest; energy -43415.851288
B1 -0.00277 -0.00151 0.00021
B2 -0.00084 -0.00064 -0.00148
B3 0.00053 0.00057 0.00253
B4 -0.00044 0.00166 -0.00029
B5 -0.00181 -0.00071 -0.00166
B6 0.00157 -0.00052 0.00082
B7 -0.00136 -0.00004 -0.00110
B8 -0.00091 0.00225 0.00034
B9 0.00108 0.00043 0.00130
B10 -0.00111 -0.00008 0.00013
B11 -0.00021 -0.00158 -0.00020
B12 0.00023 -0.00203 0.00020
O1 0.00073 0.00001 0.00040
O2 0.00133 0.00045 -0.00005
O3 0.00033 -0.00055 -0.00181
O4 -0.00130 0.00023 0.00059
O5 -0.00067 0.00097 -0.00018
O6 0.00030 0.00074 -0.00076
O7 0.00119 0.00074 -0.00006
O8 0.00044 0.00061 0.00073
O9 0.00194 0.00116 -0.00013
O10 -0.00059 0.00064 0.00171
O11 -0.00013 0.00059 -0.00023
O12 0.00083 -0.00095 0.00103
O13 -0.00038 -0.00076 -0.00029
O14 -0.00003 -0.00019 -0.00137
O15 -0.00054 -0.00135 0.00089
O16 0.00117 -0.00055 0.00023
O17 0.00130 0.00051 0.00163
O18 0.00035 -0.00106 -0.00121
O19 -0.00141 0.00026 -0.00190
O20 0.00064 0.00025 -0.00042
O21 -0.00030 -0.00022 0.00059
Mg1 0.00014 0.00016 0.00079
Hg1 -0.00021 0.00078 -0.00272
Hg2 0.00091 -0.00030 0.00172

B1 moved by 0.01500 0.00000 0.00001; energy -43415.845842
B1 -0.72501 0.06546 -0.14333
B2 0.00630 0.00158 0.00056
B3 0.04275 -0.04979 0.06972
B4 -0.00033 -0.00192 0.00491
B5 0.01578 0.02567 0.00806
B6 0.02326 -0.06062 -0.05815
B7 0.00008 0.00286 -0.00117
B8 0.00818 -0.00221 0.00362
B9 0.00654 -0.00123 0.00688
B10 -0.00339 -0.00752 0.00017
B11 -0.00290 -0.01271 0.00098
B12 0.00000 -0.00285 0.00222
O1 -0.00198 0.00080 -0.00600
O2 0.31325 0.07364 0.11168
O3 0.02032 0.00990 0.02517
O4 -0.00480 0.00288 0.00553
O5 -0.00418 -0.00062 -0.00286
O6 0.00153 0.00513 -0.00151
O7 0.00084 0.00052 -0.00108
O8 -0.00373 0.00602 0.00201
O9 0.06361 0.01964 0.00261
O10 0.27387 -0.14191 0.01139
O11 -0.01044 0.02001 -0.00451
O12 0.00179 0.00022 -0.00172
O13 -0.00271 0.00184 -0.00287
O14 0.01152 0.01365 -0.01357
O15 -0.00379 -0.00416 0.00331
O16 -0.00035 -0.00405 -0.00096
O17 -0.00008 -0.00030 0.00004
O18 -0.02643 0.00912 0.00579
O19 -0.01816 0.00248 -0.01923
O20 0.00350 0.00365 -0.00278
O21 -0.00241 -0.00106 0.00034
Mg1 0.00259 0.02062 0.01481
Hg1 0.01300 0.00893 -0.01655
Hg2 0.00197 -0.00372 -0.00355

B1 moved by -0.01500 0.00000 -0.00001; energy -43415.845970
B1 0.71048 -0.10304 0.12509
B2 -0.00794 -0.00286 -0.00350
B3 -0.04126 0.05045 -0.06338
B4 -0.00053 0.00523 -0.00544
B5 -0.01858 -0.02695 -0.01129
B6 -0.02062 0.06032 0.05992
B7 -0.00276 -0.00283 -0.00099
B8 -0.00987 0.00689 -0.00304
B9 -0.00432 0.00206 -0.00415
B10 0.00113 0.00738 0.00004
B11 0.00242 0.00932 -0.00136
B12 0.00050 -0.00119 -0.00177
O1 0.00340 -0.00076 0.00679
O2 -0.28306 -0.06302 -0.09631
O3 -0.01957 -0.01122 -0.02914
O4 0.00222 -0.00243 -0.00439
O5 0.00280 0.00256 0.00244
O6 -0.00087 -0.00363 -0.00004
O7 0.00150 0.00092 0.00089
O8 0.00453 -0.00475 -0.00051
O9 -0.05922 -0.01344 -0.00127
O10 -0.29458 0.16356 -0.00780
O11 0.01013 -0.01844 0.00394
O12 -0.00014 -0.00213 0.00375
O13 0.00193 -0.00335 0.00226
O14 -0.01140 -0.01379 0.01068
O15 0.00250 0.00102 -0.00136
O16 0.00268 0.00291 0.00143
O17 0.00239 0.00122 0.00313
O18 0.02700 -0.01126 -0.00799
O19 0.01537 -0.00197 0.01550
O20 -0.00221 -0.00314 0.00192
O21 0.00179 0.00060 0.00079
Mg1 -0.00221 -0.02010 -0.01304
Hg1 -0.01348 -0.00731 0.01105
Hg2 -0.00019 0.00314 0.00711

B1 moved by -0.00219 0.01484 0.00001; energy -43415.845442
B1 0.19989 -0.75428 -0.17439
B2 -0.00067 -0.00332 0.00272
B3 -0.02462 -0.03615 -0.00048
B4 0.00062 0.00112 -0.00486
B5 0.05054 0.09201 0.01125
B6 -0.03740 0.07854 0.05436
B7 0.00623 0.02267 0.00069
B8 0.00754 0.03362 -0.00668
B9 0.00313 -0.00297 0.00619
B10 0.00003 0.00911 -0.00969
B11 -0.00296 0.00748 -0.00488
B12 0.00588 0.00580 0.00338
O1 0.00021 0.00412 0.00314
O2 0.02161 0.10757 0.01119
O3 -0.00831 -0.01730 -0.03468
O4 -0.00009 0.00289 -0.00120
O5 -0.00237 0.00152 -0.00488
O6 0.00091 -0.00371 0.00167
O7 -0.00562 -0.00575 -0.00666
O8 -0.00076 -0.00923 0.00225
O9 0.00763 0.33472 0.13870
O10 -0.20318 0.22202 -0.00251
O11 -0.00025 0.00911 0.00513
O12 -0.00139 -0.00497 0.00426
O13 -0.00038 0.00101 0.00011
O14 0.00695 0.00366 0.00539
O15 -0.01368 -0.04486 0.01387
O16 0.00032 -0.01663 0.00274
O17 -0.02776 -0.02552 -0.01630
O18 0.01855 -0.02779 0.00048
O19 -0.00176 0.00548 -0.01070
O20 -0.00201 -0.00258 0.00367
O21 0.00005 -0.00089 -0.00336
Mg1 0.00746 0.00598 0.00889
Hg1 -0.00107 0.00244 -0.01417
Hg2 -0.00328 0.00500 0.01533

B1 moved by 0.00219 -0.01484 -0.00001; energy -43415.845383
B1 -0.17678 0.77406 0.19510
B2 -0.00104 0.00205 -0.00566
B3 0.02545 0.03799 0.00550
B4 -0.00154 0.00218 0.00430
B5 -0.05441 -0.09457 -0.01558
B6 0.03917 -0.07900 -0.05211
B7 -0.00898 -0.02279 -0.00288
B8 -0.00943 -0.02924 0.00737
B9 -0.00100 0.00386 -0.00364
B10 -0.00229 -0.00932 0.01005
B11 0.00257 -0.01068 0.00452
B12 -0.00543 -0.00983 -0.00300
O1 0.00124 -0.00409 -0.00234
O2 -0.02094 -0.10813 -0.01273
O3 0.00900 0.01612 0.03083
O4 -0.00248 -0.00248 0.00231
O5 0.00106 0.00042 0.00454
O6 -0.00031 0.00518 -0.00322
O7 0.00800 0.00723 0.00654
O8 0.00160 0.01047 -0.00081
O9 -0.00773 -0.36675 -0.15845
O10 0.18122 -0.20784 0.00651
O11 -0.00003 -0.00799 -0.00565
O12 0.00306 0.00305 -0.00218
O13 -0.00037 -0.00256 -0.00069
O14 -0.00713 -0.00415 -0.00821
O15 0.01273 0.04235 -0.01202
O16 0.00203 0.01561 -0.00225
O17 0.03033 0.02667 0.01969
O18 -0.01788 0.02599 -0.00282
O19 -0.00095 -0.00502 0.00711
O20 0.00331 0.00309 -0.00455
O21 -0.00065 0.00043 0.00450
Mg1 -0.00708 -0.00575 -0.00724
Hg1 0.00061 -0.00103 0.00892
Hg2 0.00508 -0.00559 -0.01177

B1 moved by -0.00115 -0.00651 0.01347; energy -43415.849413
B1 -0.10497 0.13528 -0.22305
B2 -0.00043 0.00338 0.00256
B3 0.04489 0.00926 0.01832
B4 -0.00283 -0.00224 0.00945
B5 -0.00219 -0.01186 -0.00031
B6 -0.00437 -0.01209 -0.01537
B7 -0.00051 -0.00220 -0.00019
B8 0.00063 -0.00132 -0.00113
B9 0.00248 0.00027 0.00626
B10 -0.00711 -0.02469 0.00880
B11 0.00256 -0.00889 -0.00164
B12 -0.00030 -0.00457 0.00379
O1 -0.00062 0.00043 -0.00587
O2 0.04442 -0.03182 0.08938
O3 0.00621 0.00200 0.00758
O4 -0.00139 -0.00049 -0.00122
O5 -0.00151 0.00044 -0.00241
O6 -0.00231 0.00825 -0.00053
O7 0.00111 0.00113 -0.00094
O8 -0.00245 0.00476 0.00281
O9 -0.01105 -0.02156 0.04517
O10 0.05146 -0.07172 0.07467
O11 -0.00295 0.00477 0.00065
O12 0.00148 0.00166 -0.00272
O13 -0.00154 0.00179 -0.00438
O14 -0.00844 0.01210 -0.01361
O15 -0.00355 -0.00362 0.00393
O16 0.00072 0.00131 0.00096
O17 0.00527 0.00201 0.00225
O18 -0.00590 0.00610 -0.00174
O19 -0.00234 -0.00317 0.00030
O20 0.00668 0.00607 -0.00765
O21 0.00079 -0.00260 -0.00241
Mg1 0.00164 0.00533 0.00331
Hg1 -0.00492 -0.00291 0.00018
Hg2 0.00135 -0.00063 0.00479

B1 moved by 0.00115 0.00651 -0.01347; energy -43415.849377
B1 0.09878 -0.14109 0.22316
B2 -0.00128 -0.00481 -0.00552
B3 -0.04264 -0.00766 -0.01401
B4 0.00189 0.00561 -0.00996
B5 -0.00106 0.01096 -0.00329
B6 0.00739 0.01081 0.01643
B7 -0.00209 0.00229 -0.00191
B8 -0.00232 0.00576 0.00188
B9 -0.00033 0.00070 -0.00364
B10 0.00466 0.02348 -0.00840
B11 -0.00277 0.00567 0.00101
B12 0.00079 0.00067 -0.00327
O1 0.00217 -0.00032 0.00670
O2 -0.04235 0.03329 -0.09106
O3 -0.00548 -0.00306 -0.01087
O4 -0.00119 0.00098 0.00232
O5 0.00018 0.00143 0.00201
O6 0.00271 -0.00649 -0.00083
O7 0.00116 0.00027 0.00070
O8 0.00318 -0.00344 -0.00128
O9 0.01511 0.02708 -0.04389
O10 -0.05184 0.07167 -0.06968
O11 0.00262 -0.00370 -0.00087
O12 0.00015 -0.00364 0.00472
O13 0.00077 -0.00338 0.00379
O14 0.00780 -0.01180 0.01025
O15 0.00237 0.00067 -0.00196
O16 0.00158 -0.00245 -0.00056
O17 -0.00295 -0.00121 0.00083
O18 0.00647 -0.00792 -0.00056
O19 -0.00051 0.00354 -0.00386
O20 -0.00525 -0.00538 0.00668
O21 -0.00139 0.00223 0.00363
Mg1 -0.00135 -0.00509 -0.00197
Hg1 0.00450 0.00438 -0.00535
Hg2 0.00049 -0.00009 -0.00139

B2 moved by 0.01500 0.00000 0.00001; energy -43415.846765
B1 0.00435 -0.00027 0.00189
B2 -0.59755 -0.01953 0.10690
B3 -0.00253 0.00091 -0.00314
B4 0.03335 0.05223 -0.01983
B5 0.00012 -0.00166 0.00133
B6 0.00359 -0.00053 0.00095
B7 -0.00459 -0.00455 -0.00011
B8 -0.00107 0.00187 -0.00533
B9 0.00455 0.00114 0.00282
B10 0.00884 -0.00227 -0.00111
B11 -0.00571 0.00035 0.00165
B12 0.00191 -0.00119 0.00196
O1 0.15850 0.09135 0.05523
O2 -0.00059 -0.00208 0.00650
O3 0.00105 -0.00159 -0.00443
O4 0.26768 0.00631 -0.05834
O5 -0.00426 0.00040 -0.00206
O6 -0.00137 0.00328 -0.00524
O7 0.00167 -0.00189 -0.00159
O8 0.00163 -0.00166 0.00443
O9 -0.00143 0.00058 -0.00169
O10 -0.00179 0.00068 -0.00148
O11 0.00124 0.00100 0.00072
O12 -0.01304 -0.00535 -0.00234
O13 0.00510 -0.01372 0.00628
O14 -0.00174 -0.00131 0.00102
O15 -0.00099 -0.00055 0.00137
O16 0.00221 0.00206 0.00217
O17 0.00624 0.00489 -0.00126
O18 -0.00002 -0.00091 0.00171
O19 -0.00138 0.00242 0.00185
O20 -0.01588 -0.00136 0.00820
O21 0.10629 -0.07347 -0.07787
Mg1 -0.00364 -0.00307 -0.00882
Hg1 -0.01438 -0.03522 -0.02477
Hg2 0.06361 0.00267 0.01240

B2 moved by -0.01500 0.00000 -0.00001; energy -43415.846642
B1 -0.00989 -0.00275 -0.00147
B2 0.62554 0.00668 -0.12658
B3 0.00366 0.00024 0.00821
B4 -0.03415 -0.04813 0.01926
B5 -0.00383 0.00019 -0.00469
B6 -0.00054 -0.00049 0.00065
B7 0.00194 0.00447 -0.00204
B8 -0.00079 0.00262 0.00595
B9 -0.00241 -0.00022 -0.00023
B10 -0.01097 0.00218 0.00129
B11 0.00541 -0.00357 -0.00209
B12 -0.00139 -0.00279 -0.00156
O1 -0.15147 -0.08148 -0.04896
O2 0.00325 0.00297 -0.00660
O3 -0.00037 0.00049 0.00086
O4 -0.30391 -0.00392 0.07195
O5 0.00294 0.00150 0.00171
O6 0.00188 -0.00180 0.00383
O7 0.00063 0.00339 0.00143
O8 -0.00079 0.00293 -0.00299
O9 0.00532 0.00178 0.00144
O10 0.00064 0.00060 0.00492
O11 -0.00152 0.00018 -0.00116
O12 0.01484 0.00352 0.00438
O13 -0.00583 0.01204 -0.00680
O14 0.00163 0.00089 -0.00374
O15 -0.00007 -0.00214 0.00045
O16 0.00015 -0.00284 -0.00163
O17 -0.00359 -0.00382 0.00455
O18 0.00077 -0.00124 -0.00414
O19 -0.00144 -0.00199 -0.00567
O20 0.01702 0.00184 -0.00884
O21 -0.10884 0.07169 0.07744
Mg1 0.00400 0.00346 0.01043
Hg1 0.01394 0.03718 0.01971
Hg2 -0.06177 -0.00369 -0.00927

B2 moved by -0.00219 0.01484 0.00001; energy -43415.847154
B1 -0.00161 -0.00402 0.00350
B2 0.06680 -0.54549 -0.28796
B3 0.00255 0.00269 0.00290
B4 0.03784 0.05819 -0.01774
B5 -0.01194 -0.00639 -0.01085
B6 0.00152 0.00616 0.00948
B7 0.00335 0.01635 -0.00516
B8 -0.00053 0.00202 0.00573
B9 0.00254 0.01921 -0.00264
B10 -0.00096 0.00342 -0.00407
B11 0.00479 -0.00659 -0.00687
B12 0.00246 0.01040 -0.00146
O1 0.07899 0.16306 0.04995
O2 0.00072 -0.00025 -0.00211
O3 -0.00043 -0.00316 -0.00862
O4 -0.03211 0.07849 0.02385
O5 -0.00061 -0.01071 0.00026
O6 -0.00187 0.00223 0.00468
O7 -0.00523 -0.00539 -0.00032
O8 -0.00195 0.00585 -0.00344
O9 0.00538 0.00684 -0.00024
O10 -0.00041 -0.00240 -0.00511
O11 -0.00100 0.00115 0.00140
O12 -0.00512 -0.01527 0.00101
O13 0.00021 -0.02070 0.00910
O14 -0.00128 -0.00283 -0.00018
O15 0.00188 -0.00223 0.00396
O16 0.00302 -0.01054 -0.00125
O17 0.00221 -0.00601 0.01155
O18 0.00165 -0.00215 -0.00741
O19 0.00035 -0.00804 -0.00069
O20 -0.00743 0.00583 0.01350
O21 -0.07831 0.24682 0.19005
Mg1 0.00308 0.00994 0.01754
Hg1 -0.03153 0.02857 0.02615
Hg2 -0.03703 -0.01509 -0.00851

B2 moved by 0.00219 -0.01484 -0.00001; energy -43415.847133
B1 -0.00392 0.00107 -0.00313
B2 -0.08647 0.54878 0.29834
B3 -0.00155 -0.00154 0.00207
B4 -0.03789 -0.05466 0.01726
B5 0.00858 0.00515 0.00774
B6 0.00165 -0.00722 -0.00785
B7 -0.00620 -0.01678 0.00305
B8 -0.00130 0.00238 -0.00502
B9 -0.00032 -0.01824 0.00517
B10 -0.00134 -0.00359 0.00437
B11 -0.00520 0.00342 0.00646
B12 -0.00207 -0.01459 0.00185
O1 -0.06886 -0.15598 -0.04339
O2 0.00195 0.00110 0.00209
O3 0.00114 0.00202 0.00493
O4 0.03062 -0.07891 -0.02310
O5 -0.00082 0.01254 -0.00063
O6 0.00252 -0.00073 -0.00622
O7 0.00776 0.00697 0.00020
O8 0.00281 -0.00461 0.00489
O9 -0.00159 -0.00464 -0.00002
O10 -0.00076 0.00367 0.00855
O11 0.00076 0.00003 -0.00184
O12 0.00689 0.01369 0.00099
O13 -0.00104 0.01912 -0.00965
O14 0.00124 0.00247 -0.00255
O15 -0.00302 -0.00040 -0.00227
O16 -0.00070 0.00969 0.00168
O17 0.00030 0.00723 -0.00867
O18 -0.00095 0.00006 0.00495
O19 -0.00315 0.00854 -0.00302
O20 0.00864 -0.00522 -0.01439
O21 0.08520 -0.25901 -0.20772
Mg1 -0.00279 -0.00965 -0.01630
Hg1 0.03070 -0.02694 -0.03101
Hg2 0.03914 0.01474 0.01219

B2 moved by -0.00115 -0.00651 0.01347; energy -43415.848975
B1 -0.00244 0.00360 0.00470
B2 0.15753 -0.00672 -0.33237
B3 0.00214 -0.00039 0.00758
B4 -0.01891 -0.02022 -0.01840
B5 0.00808 -0.00207 0.01184
B6 0.00256 0.00225 0.00671
B7 -0.00913 -0.01388 -0.00515
B8 -0.00445 -0.00059 0.00928
B9 -0.00067 0.00022 0.00049
B10 0.00158 -0.00508 0.00060
B11 -0.00171 -0.00695 0.00973
B12 -0.00577 -0.00201 -0.00523
O1 0.00104 -0.02573 0.08353
O2 0.00010 0.00022 -0.00456
O3 -0.00051 -0.00195 -0.00542
O4 -0.07923 -0.02037 0.08810
O5 0.00470 -0.00153 0.00410
O6 -0.00350 0.00345 -0.00267
O7 0.00619 0.00376 0.00510
O8 0.00316 0.00081 -0.00571
O9 -0.00109 -0.00249 -0.00440
O10 0.00014 -0.00302 -0.00053
O11 0.00057 0.00277 -0.00362
O12 0.00426 -0.00376 0.00490
O13 0.00009 -0.00148 0.00389
O14 0.00004 0.00301 -0.00353
O15 -0.00174 0.00317 -0.00653
O16 0.00143 0.00486 -0.00432
O17 -0.00112 0.01173 -0.00353
O18 0.00060 -0.00051 -0.00518
O19 -0.00103 -0.00313 -0.00460
O20 0.00213 0.00190 0.00533
O21 -0.03797 0.05933 0.16243
Mg1 0.00151 0.00811 0.01496
Hg1 -0.00363 0.01517 0.00325
Hg2 -0.02498 -0.00255 -0.01079

B2 moved by 0.00115 0.00651 -0.01347; energy -43415.849004
B1 -0.00306 -0.00643 -0.00425
B2 -0.15664 0.00988 0.33185
B3 -0.00107 0.00166 -0.00246
B4 0.01810 0.02344 0.01848
B5 -0.01131 0.00079 -0.01480
B6 0.00065 -0.00330 -0.00499
B7 0.00606 0.01323 0.00280
B8 0.00261 0.00490 -0.00864
B9 0.00286 0.00074 0.00208
B10 -0.00402 0.00505 -0.00020
B11 0.00133 0.00386 -0.01028
B12 0.00611 -0.00221 0.00557
O1 -0.00117 0.02402 -0.08405
O2 0.00254 0.00059 0.00447
O3 0.00120 0.00082 0.00163
O4 0.07423 0.02170 -0.08755
O5 -0.00604 0.00335 -0.00444
O6 0.00430 -0.00206 0.00117
O7 -0.00360 -0.00214 -0.00508
O8 -0.00231 0.00047 0.00721
O9 0.00484 0.00464 0.00409
O10 -0.00131 0.00422 0.00392
O11 -0.00081 -0.00168 0.00313
O12 -0.00247 0.00215 -0.00289
O13 -0.00092 0.00001 -0.00460
O14 -0.00008 -0.00346 0.00076
O15 0.00060 -0.00575 0.00817
O16 0.00093 -0.00557 0.00482
O17 0.00364 -0.01011 0.00648
O18 0.00005 -0.00154 0.00273
O19 -0.00181 0.00353 0.00072
O20 -0.00077 -0.00122 -0.00640
O21 0.03870 -0.06383 -0.16175
Mg1 -0.00125 -0.00799 -0.01337
Hg1 0.00319 -0.01371 -0.00895
Hg2 0.02667 0.00194 0.01458

B3 moved by 0.01500 0.00000 0.00001; energy -43415.847933
B1 0.03941 -0.02038 0.04293
B2 -0.00395 0.00096 0.00082
B3 -0.44642 0.03307 -0.00147
B4 0.01661 -0.00660 -0.00263
B5 0.01001 0.00718 -0.00030
B6 0.01208 -0.00109 -0.00179
B7 -0.00141 -0.00173 -0.00077
B8 0.00634 0.00131 -0.00547
B9 0.04357 -0.01359 0.05545
B10 0.00746 0.07917 -0.01769
B11 -0.02193 -0.04774 0.02609
B12 0.00800 -0.01110 -0.00190
O1 -0.00181 0.00123 -0.00046
O2 0.06493 0.00374 0.00780
O3 -0.00376 0.00289 -0.00085
O4 0.00117 -0.00154 -0.00142
O5 -0.01920 0.00085 -0.00955
O6 0.03161 -0.01253 -0.01753
O7 0.00072 0.00182 -0.00011
O8 -0.00552 0.01852 -0.00077
O9 -0.00472 -0.00946 -0.00858
O10 -0.00866 0.00729 0.00359
O11 0.12489 -0.05474 -0.04024
O12 -0.00374 0.00279 0.00249
O13 -0.00606 0.01700 -0.01613
O14 0.12872 0.00490 -0.03203
O15 -0.00439 -0.00572 0.00141
O16 0.00065 0.00244 0.00117
O17 -0.00259 0.00008 0.00110
O18 -0.00349 -0.00136 0.00253
O19 0.07655 0.02230 0.00987
O20 -0.01845 -0.01746 0.01095
O21 0.00020 -0.00668 -0.00315
Mg1 -0.01584 0.00104 -0.00726
Hg1 -0.00476 -0.00278 0.00309
Hg2 0.00378 0.00588 0.00078

B3 moved by -0.01500 0.00000 -0.00001; energy -43415.847872
B1 -0.04461 0.01786 -0.04325
B2 0.00225 -0.00226 -0.00378
B3 0.45650 -0.02399 -0.00328
B4 -0.01751 0.00992 0.00213
B5 -0.01367 -0.00865 -0.00308
B6 -0.00897 0.00011 0.00338
B7 -0.00131 0.00161 -0.00141
B8 -0.00823 0.00315 0.00612
B9 -0.04134 0.01488 -0.05238
B10 -0.01026 -0.07974 0.01849
B11 0.02186 0.04449 -0.02668
B12 -0.00754 0.00706 0.00232
O1 0.00328 -0.00119 0.00126
O2 -0.06267 -0.00229 -0.00848
O3 0.00442 -0.00404 -0.00277
O4 -0.00374 0.00198 0.00255
O5 0.01805 0.00105 0.00934
O6 -0.03112 0.01434 0.01594
O7 0.00167 -0.00034 -0.00001
O8 0.00636 -0.01746 0.00228
O9 0.00850 0.01164 0.00832
O10 0.00721 -0.00603 -0.00004
O11 -0.12237 0.04993 0.03725
O12 0.00540 -0.00473 -0.00044
O13 0.00530 -0.01857 0.01551
O14 -0.14310 -0.01085 0.03804
O15 0.00333 0.00305 0.00040
O16 0.00170 -0.00348 -0.00071
O17 0.00523 0.00096 0.00218
O18 0.00423 -0.00076 -0.00494
O19 -0.07627 -0.01860 -0.00984
O20 0.01978 0.01779 -0.01179
O21 -0.00081 0.00625 0.00432
Mg1 0.01614 -0.00095 0.00877
Hg1 0.00428 0.00431 -0.00844
Hg2 -0.00199 -0.00652 0.00271

B3 moved by -0.00219 0.01484 0.00001; energy -43415.847379
B1 -0.05844 -0.04316 -0.02245
B2 -0.00007 0.00129 -0.00185
B3 0.08874 -0.51280 -0.00580
B4 0.00459 0.00009 -0.00969
B5 -0.01153 -0.00917 0.00920
B6 0.00139 0.01050 0.00375
B7 -0.00011 0.00566 0.00451
B8 -0.01367 0.02331 0.00877
B9 0.01557 -0.03988 0.02519
B10 0.03912 0.02129 -0.02749
B11 -0.00420 0.11042 -0.01094
B12 0.00643 -0.00798 0.00215
O1 -0.00119 -0.00085 0.00265
O2 -0.00226 0.10321 -0.02419
O3 0.00373 -0.01002 -0.00722
O4 -0.00182 0.00173 0.00518
O5 -0.01416 0.00375 -0.01457
O6 -0.01901 -0.01584 0.01908
O7 -0.00181 0.00008 -0.00384
O8 0.01514 -0.03505 -0.00687
O9 0.01368 0.03156 0.00515
O10 0.01652 -0.00399 0.00221
O11 -0.06534 0.13236 0.03875
O12 0.00020 0.00206 0.00383
O13 -0.00256 0.01752 -0.00159
O14 -0.02150 0.07578 0.00175
O15 0.00140 -0.00458 -0.00499
O16 0.00160 -0.00837 -0.00362
O17 0.00295 -0.00186 -0.00402
O18 0.00470 -0.01743 0.00149
O19 0.00693 0.11011 0.01088
O20 -0.00869 -0.00304 0.01053
O21 -0.00071 -0.00536 -0.00027
Mg1 -0.00080 0.05202 0.00933
Hg1 0.00365 0.00638 -0.01610
Hg2 0.00153 0.01020 0.00107

B3 moved by 0.00219 -0.01484 -0.00001; energy -43415.847317
B1 0.05292 0.04002 0.02284
B2 -0.00163 -0.00256 -0.00108
B3 -0.10029 0.52158 0.02427
B4 -0.00542 0.00323 0.00913
B5 0.00788 0.00780 -0.01253
B6 0.00170 -0.01166 -0.00222
B7 -0.00263 -0.00577 -0.00673
B8 0.01186 -0.01880 -0.00821
B9 -0.01374 0.04094 -0.02294
B10 -0.04208 -0.02105 0.02813
B11 0.00460 -0.11559 0.01005
B12 -0.00596 0.00390 -0.00180
O1 0.00263 0.00086 -0.00184
O2 0.00215 -0.09567 0.01657
O3 -0.00290 0.00887 0.00355
O4 -0.00075 -0.00130 -0.00407
O5 0.01293 -0.00181 0.01431
O6 0.01985 0.01720 -0.02074
O7 0.00422 0.00142 0.00374
O8 -0.01437 0.03607 0.00844
O9 -0.00969 -0.02919 -0.00543
O10 -0.01780 0.00531 0.00138
O11 0.07657 -0.14680 -0.04710
O12 0.00144 -0.00398 -0.00176
O13 0.00179 -0.01914 0.00096
O14 0.02255 -0.07624 -0.00526
O15 -0.00246 0.00183 0.00681
O16 0.00074 0.00733 0.00413
O17 -0.00033 0.00290 0.00729
O18 -0.00404 0.01528 -0.00386
O19 -0.00704 -0.10678 -0.01185
O20 0.00991 0.00331 -0.01131
O21 0.00009 0.00490 0.00138
Mg1 0.00116 -0.05080 -0.00749
Hg1 -0.00414 -0.00485 0.01074
Hg2 0.00025 -0.01081 0.00245

B3 moved by -0.00115 -0.00651 0.01347; energy -43415.848114
B1 0.07521 0.02567 0.02804
B2 -0.00584 -0.00212 0.00275
B3 0.03151 0.20429 -0.37012
B4 0.00057 -0.00558 0.01343
B5 0.00874 0.01556 -0.00315
B6 0.00216 -0.01219 -0.01806
B7 0.00458 0.00062 0.00681
B8 0.00142 -0.00528 0.00125
B9 0.02857 0.01436 0.03714
B10 -0.02788 -0.06805 0.02531
B11 0.02198 -0.02390 -0.02060
B12 0.00190 -0.00045 0.00990
O1 0.00368 0.00465 -0.00655
O2 -0.00459 -0.06255 0.08709
O3 -0.00228 0.00410 0.01431
O4 0.00047 -0.00104 -0.00648
O5 -0.00455 -0.00504 -0.00857
O6 -0.01318 0.01815 0.00802
O7 -0.00357 -0.00175 -0.00693
O8 -0.00665 0.00439 0.00353
O9 -0.01565 -0.02686 -0.00708
O10 -0.02575 0.01188 0.00435
O11 -0.02203 -0.01638 0.08112
O12 -0.00201 0.00033 -0.00624
O13 -0.00708 0.00658 -0.01064
O14 -0.04515 -0.03934 0.09004
O15 -0.00154 -0.00384 0.00505
O16 -0.00025 0.00377 -0.00327
O17 -0.00396 -0.00382 -0.00238
O18 0.00151 0.00630 0.00297
O19 0.00296 -0.03217 0.07054
O20 0.01013 0.01543 -0.01481
O21 0.00250 -0.00249 -0.00137
Mg1 -0.00572 -0.01209 -0.02721
Hg1 -0.00433 -0.00781 0.01944
Hg2 0.00409 -0.00336 0.00237

B3 moved by 0.00115 0.00651 -0.01347; energy -43415.847997
B1 -0.08133 -0.02842 -0.02814
B2 0.00418 0.00079 -0.00575
B3 -0.01421 -0.21512 0.38370
B4 -0.00135 0.00881 -0.01397
B5 -0.01244 -0.01710 -0.00011
B6 0.00095 0.01115 0.01973
B7 -0.00731 -0.00073 -0.00899
B8 -0.00332 0.00984 -0.00057
B9 -0.02602 -0.01280 -0.03475
B10 0.02465 0.06731 -0.02494
B11 -0.02230 0.02088 0.01964
B12 -0.00148 -0.00355 -0.00954
O1 -0.00223 -0.00459 0.00737
O2 0.00150 0.07577 -0.10086
O3 0.00302 -0.00526 -0.01803
O4 -0.00305 0.00149 0.00765
O5 0.00337 0.00693 0.00840
O6 0.01370 -0.01671 -0.00935
O7 0.00598 0.00323 0.00681
O8 0.00756 -0.00339 -0.00205
O9 0.01972 0.02939 0.00686
O10 0.02451 -0.01067 -0.00074
O11 0.02032 0.01958 -0.08059
O12 0.00363 -0.00228 0.00829
O13 0.00617 -0.00821 0.01013
O14 0.03733 0.03650 -0.08858
O15 0.00049 0.00115 -0.00328
O16 0.00259 -0.00482 0.00372
O17 0.00660 0.00488 0.00565
O18 -0.00082 -0.00849 -0.00539
O19 -0.00593 0.03292 -0.07423
O20 -0.00888 -0.01511 0.01404
O21 -0.00313 0.00210 0.00258
Mg1 0.00603 0.01237 0.02904
Hg1 0.00383 0.00938 -0.02482
Hg2 -0.00231 0.00273 0.00108

B4 moved by 0.01500 0.00000 0.00001; energy -43415.847968
B1 -0.00268 -0.00040 -0.00188
B2 0.03306 0.04241 0.00180
B3 0.01760 0.00816 0.00871
B4 -0.44163 -0.02939 0.03389
B5 -0.00244 0.00404 -0.00467
B6 0.00001 -0.00321 0.00031
B7 0.00865 -0.00050 0.00340
B8 -0.00267 -0.00063 -0.00141
B9 -0.02054 -0.06737 0.01761
B10 0.05553 0.01022 -0.03549
B11 0.00601 0.00548 0.00019
B12 -0.00627 0.05647 -0.02191
O1 0.06470 0.03435 -0.01976
O2 -0.00159 -0.00126 -0.00015
O3 0.00003 0.00141 -0.00091
O4 -0.01343 -0.00347 0.00026
O5 0.03179 0.00846 0.01825
O6 -0.01997 0.00336 0.00343
O7 -0.01247 -0.01185 0.00041
O8 -0.00027 0.00139 0.00200
O9 0.00147 -0.00141 0.00172
O10 -0.00006 0.00203 0.00317
O11 -0.00409 -0.00420 -0.00280
O12 0.09105 0.01356 0.03723
O13 0.12763 -0.01962 0.02432
O14 -0.01571 -0.01581 0.00849
O15 0.00022 -0.00215 0.00401
O16 -0.00194 0.00188 0.00120
O17 -0.00065 -0.00267 0.00165
O18 0.00077 0.00153 -0.00183
O19 -0.01269 0.01777 -0.02117
O20 0.07923 -0.01242 -0.05013
O21 0.00374 -0.00954 -0.01063
Mg1 0.00269 -0.00384 0.00346
Hg1 0.03352 -0.00249 -0.01085
Hg2 0.00137 -0.02030 0.00805

B4 moved by -0.01500 0.00000 -0.00001; energy -43415.847959
B1 -0.00289 -0.00262 0.00228
B2 -0.03443 -0.04411 -0.00452
B3 -0.01652 -0.00699 -0.00367
B4 0.44504 0.02275 -0.02703
B5 -0.00120 -0.00545 0.00132
B6 0.00312 0.00217 0.00132
B7 -0.01140 0.00043 -0.00563
B8 0.00085 0.00512 0.00208
B9 0.02238 0.06835 -0.01516
B10 -0.05744 -0.01070 0.03495
B11 -0.00639 -0.00869 -0.00061
B12 0.00703 -0.06047 0.02253
O1 -0.06330 -0.03524 0.02106
O2 0.00426 0.00215 0.00007
O3 0.00065 -0.00253 -0.00272
O4 0.01068 0.00399 0.00087
O5 -0.03330 -0.00681 -0.01853
O6 0.02083 -0.00186 -0.00493
O7 0.01490 0.01353 -0.00062
O8 0.00114 -0.00015 -0.00055
O9 0.00243 0.00374 -0.00196
O10 -0.00111 -0.00074 0.00025
O11 0.00384 0.00540 0.00237
O12 -0.08571 -0.01085 -0.03134
O13 -0.14046 0.02693 -0.03035
O14 0.01559 0.01544 -0.01120
O15 -0.00131 -0.00055 -0.00222
O16 0.00430 -0.00296 -0.00072
O17 0.00326 0.00367 0.00163
O18 -0.00008 -0.00366 -0.00060
O19 0.01002 -0.01722 0.01721
O20 -0.07438 0.01096 0.04346
O21 -0.00438 0.00902 0.01171
Mg1 -0.00242 0.00418 -0.00187
Hg1 -0.03399 0.00404 0.00572
Hg2 0.00036 0.01969 -0.00463

B4 moved by -0.00219 0.01484 0.00001; energy -43415.847400
B1 -0.00630 -0.00272 -0.00460
B2 0.04346 0.05635 0.00927
B3 -0.01012 -0.00332 -0.00833
B4 0.04330 -0.51930 0.03415
B5 0.00089 0.00407 0.00025
B6 0.00427 -0.00138 0.00086
B7 0.00790 0.00923 0.00958
B8 0.00009 0.00379 0.01050
B9 -0.01844 0.07304 -0.03547
B10 -0.02941 -0.02515 0.01077
B11 -0.00485 -0.00966 0.00416
B12 0.02634 0.06217 0.00970
O1 0.01984 0.14878 -0.06208
O2 0.00500 0.00053 0.00336
O3 -0.00038 -0.00314 -0.00284
O4 -0.02616 -0.00591 0.00008
O5 -0.00371 -0.02578 0.00101
O6 0.01423 0.00218 -0.00765
O7 -0.01211 -0.01337 -0.00768
O8 0.00168 0.00015 -0.00484
O9 0.00148 -0.00138 0.00262
O10 0.00010 0.00205 0.00494
O11 0.00224 0.00615 0.00306
O12 -0.00235 0.08337 0.01385
O13 -0.05231 0.08889 -0.02202
O14 0.01105 0.01615 -0.00205
O15 -0.00099 -0.00375 -0.00272
O16 -0.00360 -0.00202 -0.00901
O17 -0.00382 -0.00702 -0.00154
O18 -0.00081 -0.00101 -0.00338
O19 0.01164 -0.01347 0.01739
O20 -0.02356 0.09066 0.03609
O21 -0.00285 -0.02271 -0.01215
Mg1 -0.00088 0.00828 0.00480
Hg1 0.01992 -0.02655 0.00021
Hg2 -0.01079 0.03176 0.00968

B4 moved by 0.00219 -0.01484 -0.00001; energy -43415.847344
B1 0.00079 -0.00029 0.00505
B2 -0.04593 -0.05849 -0.01175
B3 0.01121 0.00445 0.01341
B4 -0.03452 0.52493 -0.04048
B5 -0.00454 -0.00552 -0.00355
B6 -0.00117 0.00035 0.00075
B7 -0.01067 -0.00938 -0.01177
B8 -0.00193 0.00072 -0.00988
B9 0.01942 -0.07155 0.03736
B10 0.02718 0.02470 -0.01044
B11 0.00444 0.00651 -0.00451
B12 -0.02487 -0.06556 -0.00860
O1 -0.02420 -0.16023 0.07157
O2 -0.00236 0.00036 -0.00345
O3 0.00106 0.00202 -0.00078
O4 0.02362 0.00635 0.00093
O5 0.00232 0.02783 -0.00138
O6 -0.01342 -0.00072 0.00609
O7 0.01455 0.01509 0.00744
O8 -0.00080 0.00105 0.00631
O9 0.00241 0.00373 -0.00290
O10 -0.00127 -0.00077 -0.00155
O11 -0.00250 -0.00494 -0.00352
O12 0.00660 -0.08192 -0.00906
O13 0.04401 -0.08509 0.01823
O14 -0.01120 -0.01651 -0.00069
O15 -0.00009 0.00106 0.00450
O16 0.00596 0.00106 0.00954
O17 0.00646 0.00806 0.00479
O18 0.00153 -0.00113 0.00100
O19 -0.01436 0.01418 -0.02136
O20 0.02618 -0.09039 -0.03935
O21 0.00235 0.02243 0.01338
Mg1 0.00115 -0.00798 -0.00329
Hg1 -0.02036 0.02825 -0.00569
Hg2 0.01290 -0.03268 -0.00634

B4 moved by -0.00115 -0.00651 0.01347; energy -43415.847519
B1 0.00346 -0.00463 0.01108
B2 -0.04294 -0.05073 -0.03534
B3 0.00070 -0.00764 0.01569
B4 0.07613 0.28231 -0.41814
B5 -0.00125 -0.00652 0.00614
B6 0.00096 0.00335 0.00877
B7 -0.00115 -0.00111 -0.00400
B8 -0.00273 0.00641 0.00925
B9 0.00713 -0.06002 0.02144
B10 -0.03363 -0.00712 0.03318
B11 -0.00295 0.00413 0.01015
B12 -0.01945 -0.00008 -0.02287
O1 -0.03444 -0.14220 0.15150
O2 -0.00250 0.00510 -0.00893
O3 -0.00020 -0.00227 -0.00441
O4 0.02968 0.01376 0.01152
O5 0.01540 0.01244 0.01309
O6 0.01701 -0.00528 -0.01244
O7 0.00129 -0.00583 0.00098
O8 0.00487 -0.00565 -0.00436
O9 0.00137 0.00406 -0.00588
O10 -0.00153 0.00043 -0.00704
O11 -0.00033 0.00156 -0.00660
O12 0.01564 -0.02384 0.08345
O13 0.02527 -0.04622 0.07220
O14 0.00728 0.01115 -0.01256
O15 -0.00089 -0.00036 -0.00536
O16 0.00264 -0.00556 -0.00252
O17 0.00019 0.00285 -0.00073
O18 0.00168 -0.00286 -0.00390
O19 -0.00422 0.00999 -0.01304
O20 -0.04182 -0.01823 0.11031
O21 -0.00565 0.02269 0.02817
Mg1 0.00010 -0.00301 -0.00155
Hg1 -0.01848 0.01222 0.00243
Hg2 0.00334 0.00666 -0.01969

B4 moved by 0.00115 0.00651 -0.01347; energy -43415.847605
B1 -0.00892 0.00156 -0.01058
B2 0.04084 0.04874 0.03250
B3 0.00042 0.00881 -0.01058
B4 -0.06968 -0.25956 0.41463
B5 -0.00244 0.00501 -0.00949
B6 0.00217 -0.00430 -0.00702
B7 -0.00165 0.00097 0.00173
B8 0.00088 -0.00191 -0.00863
B9 -0.00563 0.06139 -0.01870
B10 0.03200 0.00631 -0.03333
B11 0.00247 -0.00736 -0.01049
B12 0.01986 -0.00439 0.02362
O1 0.02818 0.12383 -0.13961
O2 0.00513 -0.00421 0.00882
O3 0.00087 0.00110 0.00066
O4 -0.03204 -0.01314 -0.01041
O5 -0.01682 -0.01032 -0.01355
O6 -0.01616 0.00680 0.01086
O7 0.00123 0.00750 -0.00114
O8 -0.00399 0.00687 0.00582
O9 0.00253 -0.00166 0.00562
O10 0.00035 0.00082 0.01031
O11 0.00010 -0.00033 0.00614
O12 -0.01410 0.02145 -0.08163
O13 -0.02997 0.04703 -0.07417
O14 -0.00751 -0.01153 0.00983
O15 -0.00019 -0.00231 0.00715
O16 -0.00027 0.00452 0.00308
O17 0.00247 -0.00180 0.00404
O18 -0.00096 0.00071 0.00147
O19 0.00143 -0.00933 0.00900
O20 0.04786 0.01583 -0.11749
O21 0.00506 -0.02283 -0.02681
Mg1 0.00017 0.00334 0.00312
Hg1 0.01778 -0.01044 -0.00789
Hg2 -0.00150 -0.00722 0.02310

B5 moved by 0.01500 0.00000 0.00001; energy -43415.847306
B1 0.01453 0.05436 0.02794
B2 0.00115 -0.01074 0.00462
B3 0.01232 -0.00735 0.01150
B4 -0.00105 0.00431 0.00161
B5 -0.52819 -0.22940 -0.20812
B6 0.00068 0.00859 0.01160
B7 0.05690 0.06299 0.02565
B8 -0.01256 0.01684 -0.02739
B9 0.00247 0.00154 0.00687
B10 -0.00221 -0.00505 0.00568
B11 0.00726 0.00120 -0.00172
B12 0.00875 0.00520 0.00269
O1 0.00339 0.00101 0.00160
O2 -0.01438 -0.00734 -0.00917
O3 -0.00091 -0.00328 -0.00870
O4 -0.00579 0.00266 0.00042
O5 -0.00246 -0.00005 -0.00470
O6 -0.00172 0.00101 -0.00064
O7 -0.02391 -0.00732 -0.01116
O8 0.00610 0.00139 0.00320
O9 0.19463 0.18590 0.00116
O10 0.01317 -0.02749 -0.01040
O11 -0.01036 0.00518 0.00312
O12 -0.00188 -0.00568 0.00030
O13 -0.00051 -0.00134 -0.00178
O14 -0.00342 0.00242 -0.00799
O15 0.08754 -0.03218 0.04340
O16 0.00431 -0.02677 0.01348
O17 0.19085 -0.00153 0.13812
O18 0.00478 -0.00395 -0.00079
O19 -0.00450 0.00103 -0.00698
O20 0.00284 0.00102 -0.00303
O21 0.00033 0.00241 -0.00497
Mg1 0.00124 0.00316 0.00534
Hg1 0.00192 0.00859 -0.00446
Hg2 -0.00131 -0.00136 0.00370

B5 moved by -0.01500 0.00000 -0.00001; energy -43415.847334
B1 -0.01981 -0.05678 -0.02745
B2 -0.00279 0.00942 -0.00758
B3 -0.01136 0.00877 -0.00631
B4 0.00019 -0.00099 -0.00217
B5 0.52985 0.21239 0.22265
B6 0.00233 -0.00953 -0.00995
B7 -0.05977 -0.06350 -0.02886
B8 0.01154 -0.01216 0.02809
B9 -0.00029 -0.00067 -0.00421
B10 -0.00015 0.00484 -0.00543
B11 -0.00767 -0.00473 0.00150
B12 -0.00835 -0.00930 -0.00227
O1 -0.00195 -0.00099 -0.00080
O2 0.01714 0.00817 0.00920
O3 0.00162 0.00215 0.00508
O4 0.00319 -0.00222 0.00077
O5 0.00111 0.00198 0.00430
O6 0.00242 0.00053 -0.00093
O7 0.02601 0.00873 0.01104
O8 -0.00545 -0.00008 -0.00172
O9 -0.18459 -0.16852 -0.00039
O10 -0.01431 0.02859 0.01375
O11 0.01024 -0.00405 -0.00386
O12 0.00354 0.00377 0.00174
O13 -0.00025 -0.00019 0.00117
O14 0.00344 -0.00279 0.00519
O15 -0.09019 0.03216 -0.04360
O16 -0.00208 0.02568 -0.01316
O17 -0.19851 0.00065 -0.15073
O18 -0.00412 0.00155 -0.00155
O19 0.00166 -0.00057 0.00313
O20 -0.00154 -0.00050 0.00220
O21 -0.00093 -0.00284 0.00613
Mg1 -0.00095 -0.00282 -0.00375
Hg1 -0.00234 -0.00697 -0.00096
Hg2 0.00310 0.00075 -0.00026

B5 moved by -0.00219 0.01484 0.00001; energy -43415.845903
B1 0.02135 0.08780 0.03284
B2 -0.00205 -0.00511 -0.00689
B3 0.00662 -0.00555 0.01634
B4 0.00435 0.00678 -0.00386
B5 -0.15424 -0.74710 0.16378
B6 -0.00982 0.02473 0.01390
B7 0.01936 -0.00475 0.02629
B8 0.04578 0.08832 -0.01436
B9 0.00331 -0.00039 0.00597
B10 -0.00420 -0.01578 -0.00668
B11 0.00301 -0.02734 -0.00476
B12 -0.00062 -0.00193 0.00581
O1 0.00173 -0.00409 0.00577
O2 -0.01614 -0.01516 -0.01490
O3 0.00068 -0.00727 -0.00607
O4 -0.00249 0.00066 0.00402
O5 -0.00194 0.00113 -0.00327
O6 0.00217 0.00742 0.00613
O7 0.00344 0.00385 -0.00290
O8 -0.02127 -0.00297 0.01045
O9 0.16009 0.28232 0.00936
O10 0.01381 -0.03474 -0.01090
O11 -0.00156 0.01589 -0.00602
O12 -0.00039 -0.00276 -0.00084
O13 -0.00086 -0.00107 -0.00104
O14 0.00005 0.00777 -0.00946
O15 -0.04036 0.26691 -0.16489
O16 -0.00869 -0.00862 -0.01635
O17 -0.02510 0.08806 -0.02348
O18 0.00692 -0.02532 0.00327
O19 -0.00418 0.00027 -0.00681
O20 -0.00049 0.00124 0.00506
O21 -0.00037 0.00125 0.00338
Mg1 0.00237 0.00991 -0.00015
Hg1 -0.00048 0.01482 -0.00445
Hg2 0.00023 0.00082 -0.00432

B5 moved by 0.00219 -0.01484 -0.00001; energy -43415.845878
B1 -0.02567 -0.09019 -0.03224
B2 0.00034 0.00375 0.00389
B3 -0.00557 0.00675 -0.01129
B4 -0.00522 -0.00343 0.00327
B5 0.12843 0.75008 -0.19304
B6 0.01294 -0.02571 -0.01216
B7 -0.02220 0.00553 -0.02857
B8 -0.04818 -0.08462 0.01611
B9 -0.00114 0.00128 -0.00335
B10 0.00192 0.01565 0.00693
B11 -0.00337 0.02422 0.00433
B12 0.00116 -0.00202 -0.00541
O1 -0.00026 0.00409 -0.00491
O2 0.01886 0.01620 0.01506
O3 -0.00003 0.00615 0.00238
O4 -0.00008 -0.00019 -0.00286
O5 0.00057 0.00078 0.00287
O6 -0.00156 -0.00596 -0.00768
O7 -0.00132 -0.00255 0.00264
O8 0.02219 0.00423 -0.00906
O9 -0.13950 -0.26361 -0.00866
O10 -0.01505 0.03590 0.01419
O11 0.00132 -0.01466 0.00556
O12 0.00202 0.00080 0.00292
O13 0.00011 -0.00048 0.00046
O14 -0.00012 -0.00814 0.00671
O15 0.04150 -0.29018 0.18779
O16 0.01117 0.00728 0.01698
O17 0.03051 -0.08751 0.02943
O18 -0.00622 0.02303 -0.00576
O19 0.00137 0.00024 0.00300
O20 0.00177 -0.00074 -0.00590
O21 -0.00023 -0.00165 -0.00224
Mg1 -0.00210 -0.00961 0.00176
Hg1 0.00001 -0.01330 -0.00100
Hg2 0.00156 -0.00145 0.00782

B5 moved by -0.00115 -0.00651 0.01347; energy -43415.845777
B1 -0.00683 -0.03496 -0.00928
B2 0.00206 -0.00530 0.00968
B3 -0.00256 0.01451 -0.00140
B4 -0.00515 0.00042 0.00927
B5 -0.05676 0.50998 -0.58172
B6 0.01314 -0.01714 -0.00315
B7 0.02004 0.05860 -0.00438
B8 -0.05793 -0.08243 0.00021
B9 0.00517 0.00532 0.00842
B10 -0.00006 0.00871 0.01675
B11 -0.00462 0.00946 0.00759
B12 0.00677 0.00999 0.00171
O1 0.00203 0.00535 -0.00475
O2 0.01139 0.01034 0.00827
O3 -0.00088 0.00386 -0.00462
O4 -0.00340 0.00320 -0.00337
O5 -0.00327 -0.00266 -0.00633
O6 0.00032 -0.00210 -0.01142
O7 -0.01473 -0.01351 -0.01251
O8 0.01998 0.00867 -0.00607
O9 -0.08539 -0.12918 0.05654
O10 -0.00860 0.01907 0.00930
O11 0.00730 -0.01175 0.00033
O12 -0.00080 -0.00645 0.00070
O13 -0.00112 -0.00207 -0.00343
O14 -0.00040 -0.00760 -0.00176
O15 0.03807 -0.29760 0.29671
O16 0.01537 -0.01312 0.03093
O17 0.11225 -0.04667 0.21316
O18 -0.00132 0.02364 -0.00750
O19 -0.00323 -0.00170 -0.00593
O20 0.00508 0.00101 -0.01168
O21 -0.00032 0.00055 -0.00792
Mg1 -0.00141 -0.00712 0.00678
Hg1 0.00085 -0.00544 -0.00373
Hg2 -0.00108 -0.00591 0.01458

B5 moved by 0.00115 0.00651 -0.01347; energy -43415.845965
B1 0.00125 0.03183 0.00958
B2 -0.00384 0.00405 -0.01266
B3 0.00362 -0.01324 0.00634
B4 0.00426 0.00299 -0.00979
B5 0.05730 -0.47628 0.56069
B6 -0.01004 0.01601 0.00465
B7 -0.02273 -0.05826 0.00208
B8 0.05601 0.08558 0.00072
B9 -0.00302 -0.00443 -0.00582
B10 -0.00211 -0.00875 -0.01636
B11 0.00416 -0.01249 -0.00803
B12 -0.00626 -0.01400 -0.00125
O1 -0.00057 -0.00539 0.00556
O2 -0.00860 -0.00934 -0.00812
O3 0.00158 -0.00492 0.00107
O4 0.00083 -0.00274 0.00449
O5 0.00190 0.00461 0.00594
O6 0.00023 0.00354 0.00985
O7 0.01692 0.01482 0.01224
O8 -0.01893 -0.00735 0.00751
O9 0.09087 0.13275 -0.05439
O10 0.00734 -0.01755 -0.00582
O11 -0.00747 0.01277 -0.00074
O12 0.00244 0.00448 0.00132
O13 0.00038 0.00050 0.00284
O14 0.00031 0.00714 -0.00094
O15 -0.03410 0.26189 -0.27199
O16 -0.01280 0.01226 -0.03017
O17 -0.12053 0.04517 -0.21801
O18 0.00187 -0.02595 0.00517
O19 0.00042 0.00219 0.00218
O20 -0.00380 -0.00054 0.01076
O21 -0.00025 -0.00100 0.00911
Mg1 0.00168 0.00736 -0.00524
Hg1 -0.00130 0.00697 -0.00164
Hg2 0.00295 0.00527 -0.01116

B6 moved by 0.01500 0.00000 0.00001; energy -43415.846501
B1 0.01865 -0.03702 -0.02177
B2 0.00122 -0.00037 -0.00010
B3 0.01102 0.00187 0.00478
B4 -0.00199 0.00416 0.00015
B5 -0.00259 -0.01222 0.00552
B6 -0.63674 0.13061 -0.20269
B7 0.00273 -0.00792 0.00514
B8 0.03908 -0.06550 0.03173
B9 -0.00848 0.00107 -0.00842
B10 -0.00264 -0.00059 -0.00172
B11 0.00883 -0.00802 -0.00922
B12 0.00483 -0.00275 0.00520
O1 -0.00067 -0.00184 0.00151
O2 -0.01191 0.00060 0.00016
O3 0.25550 0.03533 0.19840
O4 -0.00412 -0.00475 -0.00616
O5 0.00331 0.00919 -0.00332
O6 -0.00532 -0.00333 0.00516
O7 -0.00465 0.00240 -0.00593
O8 -0.02547 0.01607 0.00581
O9 0.00297 0.00996 0.00104
O10 0.08027 -0.02741 -0.02403
O11 -0.00317 0.00365 0.00122
O12 -0.00067 -0.00083 -0.00015
O13 0.00247 -0.00232 0.00139
O14 -0.00311 0.00077 -0.00072
O15 0.00321 0.02439 -0.00912
O16 -0.00821 0.00912 -0.02038
O17 0.00007 0.00384 -0.00162
O18 0.24117 -0.09334 0.02200
O19 -0.00447 -0.00700 0.00632
O20 0.00210 -0.00333 0.00055
O21 0.00227 -0.00064 0.00302
Mg1 0.05867 0.00372 -0.01166
Hg1 0.00335 0.01000 0.00731
Hg2 -0.01753 0.01242 0.02056

B6 moved by -0.01500 0.00000 -0.00001; energy -43415.846362
B1 -0.02520 0.03382 0.02186
B2 -0.00291 -0.00087 -0.00282
B3 -0.01002 -0.00092 0.00031
B4 0.00113 -0.00088 -0.00068
B5 -0.00094 0.01103 -0.00892
B6 0.65839 -0.15417 0.19029
B7 -0.00548 0.00794 -0.00739
B8 -0.04187 0.07065 -0.03134
B9 0.01082 -0.00025 0.01119
B10 0.00038 0.00041 0.00202
B11 -0.00936 0.00497 0.00889
B12 -0.00438 -0.00132 -0.00481
O1 0.00212 0.00186 -0.00077
O2 0.01499 0.00043 -0.00009
O3 -0.24686 -0.03308 -0.18516
O4 0.00158 0.00526 0.00737
O5 -0.00473 -0.00733 0.00292
O6 0.00597 0.00482 -0.00672
O7 0.00707 -0.00094 0.00584
O8 0.02624 -0.01481 -0.00428
O9 0.00103 -0.00800 -0.00136
O10 -0.08219 0.03013 0.02879
O11 0.00291 -0.00244 -0.00168
O12 0.00234 -0.00105 0.00219
O13 -0.00327 0.00086 -0.00203
O14 0.00313 -0.00110 -0.00204
O15 -0.00435 -0.02751 0.01111
O16 0.01062 -0.01030 0.02101
O17 0.00252 -0.00287 0.00489
O18 -0.26471 0.10875 -0.02886
O19 0.00163 0.00770 -0.01032
O20 -0.00082 0.00389 -0.00144
O21 -0.00289 0.00015 -0.00193
Mg1 -0.05853 -0.00326 0.01386
Hg1 -0.00375 -0.00852 -0.01283
Hg2 0.01940 -0.01308 -0.01712

B6 moved by -0.00219 0.01484 0.00001; energy -43415.847309
B1 -0.06543 0.07329 0.01893
B2 -0.00117 0.00600 0.00460
B3 -0.00159 0.01135 -0.00538
B4 -0.00288 0.00002 0.00306
B5 0.00727 0.02758 -0.00745
B6 0.24348 -0.49829 -0.15410
B7 -0.00188 0.00765 -0.00413
B8 -0.03871 0.05934 -0.02531
B9 -0.00008 0.00261 -0.00598
B10 -0.00160 0.01172 0.00056
B11 -0.00365 0.01722 0.00331
B12 -0.00172 -0.00434 -0.00224
O1 -0.00100 -0.00169 -0.00610
O2 0.02848 -0.00035 0.01292
O3 0.00000 0.07981 0.02081
O4 -0.00041 -0.00161 -0.00191
O5 0.00139 0.00256 0.00148
O6 0.00265 -0.00441 -0.00481
O7 0.00398 -0.00004 0.00254
O8 0.01134 -0.01626 -0.00216
O9 -0.00184 -0.03117 -0.00805
O10 -0.03161 0.19621 0.13378
O11 0.00116 -0.01310 0.00075
O12 0.00203 0.00118 0.00077
O13 0.00008 -0.00152 0.00063
O14 0.00096 -0.00733 0.00324
O15 -0.00254 -0.02879 0.01201
O16 0.00685 -0.00668 0.01740
O17 -0.00039 -0.00598 0.00218
O18 -0.14088 0.14893 -0.02955
O19 -0.00322 0.00323 0.00395
O20 0.00132 -0.00216 -0.00259
O21 0.00112 -0.00404 -0.00698
Mg1 -0.01486 -0.01459 0.01010
Hg1 0.00000 -0.00861 -0.00251
Hg2 0.00333 0.00225 0.01622

B6 moved by 0.00219 -0.01484 -0.00001; energy -43415.847292
B1 0.06071 -0.07695 -0.01966
B2 -0.00053 -0.00731 -0.00759
B3 0.00267 -0.01023 0.01048
B4 0.00199 0.00328 -0.00359
B5 -0.01091 -0.02893 0.00399
B6 -0.22741 0.50691 0.17909
B7 -0.00089 -0.00778 0.00191
B8 0.03580 -0.05480 0.02571
B9 0.00231 -0.00175 0.00872
B10 -0.00068 -0.01194 -0.00020
B11 0.00331 -0.02047 -0.00373
B12 0.00215 0.00030 0.00263
O1 0.00249 0.00174 0.00690
O2 -0.02593 0.00123 -0.01301
O3 -0.00250 -0.08240 -0.02830
O4 -0.00215 0.00212 0.00312
O5 -0.00278 -0.00071 -0.00183
O6 -0.00208 0.00593 0.00326
O7 -0.00158 0.00152 -0.00264
O8 -0.01063 0.01785 0.00367
O9 0.00569 0.03330 0.00793
O10 0.03413 -0.20746 -0.14691
O11 -0.00141 0.01437 -0.00121
O12 -0.00036 -0.00310 0.00128
O13 -0.00086 0.00001 -0.00125
O14 -0.00104 0.00701 -0.00603
O15 0.00156 0.02600 -0.01012
O16 -0.00449 0.00566 -0.01697
O17 0.00305 0.00703 0.00116
O18 0.12844 -0.14619 0.02540
O19 0.00044 -0.00274 -0.00788
O20 -0.00001 0.00272 0.00168
O21 -0.00172 0.00363 0.00819
Mg1 0.01510 0.01500 -0.00854
Hg1 -0.00042 0.01015 -0.00287
Hg2 -0.00147 -0.00305 -0.01281

B6 moved by -0.00115 -0.00651 0.01347; energy -43415.847918
B1 -0.03130 0.01107 -0.00608
B2 -0.00086 0.00427 0.00532
B3 -0.00235 -0.00203 -0.01241
B4 0.00040 0.00195 0.00603
B5 0.00403 0.00184 0.00318
B6 -0.19283 0.02187 -0.50876
B7 0.00273 -0.00254 0.00583
B8 0.02703 -0.01996 0.00907
B9 0.00003 -0.00878 0.00993
B10 -0.00237 -0.00084 -0.00091
B11 0.00492 -0.00393 -0.00784
B12 0.00606 -0.00830 0.00886
O1 -0.00103 -0.00256 -0.00394
O2 0.01115 -0.00136 0.01406
O3 0.15674 0.00961 0.26645
O4 -0.00232 -0.00425 -0.00621
O5 -0.00302 0.00607 -0.00728
O6 -0.00328 -0.00362 0.00310
O7 -0.00308 0.00124 -0.00579
O8 -0.01284 0.00707 0.00577
O9 0.00800 -0.01076 -0.00771
O10 -0.01434 0.03583 0.14268
O11 -0.00167 0.00213 0.00419
O12 -0.00041 0.00185 -0.00457
O13 -0.00047 0.00399 -0.00382
O14 0.00040 0.00179 0.00238
O15 -0.00365 0.00469 0.00011
O16 -0.00156 0.00124 -0.00294
O17 -0.00206 -0.00005 -0.00295
O18 0.03824 -0.07281 0.07642
O19 0.00465 0.00605 -0.00041
O20 0.00184 -0.00277 -0.00164
O21 0.00236 -0.00503 -0.00417
Mg1 0.01563 0.00588 -0.01337
Hg1 0.00266 0.00470 0.00719
Hg2 -0.00743 0.01635 0.03020

B6 moved by 0.00115 0.00651 -0.01347; energy -43415.847931
B1 0.02554 -0.01393 0.00640
B2 -0.00082 -0.00558 -0.00829
B3 0.00336 0.00309 0.01716
B4 -0.00127 0.00128 -0.00664
B5 -0.00758 -0.00315 -0.00648
B6 0.18387 -0.02536 0.49958
B7 -0.00540 0.00247 -0.00795
B8 -0.02915 0.02426 -0.00782
B9 0.00214 0.00944 -0.00713
B10 0.00016 0.00056 0.00117
B11 -0.00528 0.00064 0.00738
B12 -0.00551 0.00423 -0.00839
O1 0.00251 0.00263 0.00474
O2 -0.00843 0.00218 -0.01396
O3 -0.14360 -0.00543 -0.26016
O4 -0.00027 0.00471 0.00737
O5 0.00165 -0.00414 0.00682
O6 0.00382 0.00518 -0.00458
O7 0.00539 0.00022 0.00560
O8 0.01344 -0.00551 -0.00428
O9 -0.00404 0.01282 0.00741
O10 0.01320 -0.03751 -0.13945
O11 0.00140 -0.00086 -0.00458
O12 0.00204 -0.00372 0.00666
O13 -0.00031 -0.00541 0.00319
O14 -0.00045 -0.00206 -0.00506
O15 0.00262 -0.00728 0.00160
O16 0.00389 -0.00232 0.00328
O17 0.00463 0.00104 0.00616
O18 -0.03775 0.07010 -0.07824
O19 -0.00724 -0.00539 -0.00338
O20 -0.00059 0.00334 0.00082
O21 -0.00292 0.00457 0.00541
Mg1 -0.01524 -0.00534 0.01473
Hg1 -0.00307 -0.00318 -0.01252
Hg2 0.00920 -0.01665 -0.02657

B7 moved by 0.01500 0.00000 0.00001; energy -43415.846820
B1 -0.00133 0.00641 0.00503
B2 -0.00411 0.00369 -0.00809
B3 0.00048 0.00184 0.00974
B4 0.00953 0.01247 0.00607
B5 0.05648 0.02938 0.04175
B6 0.00565 -0.00042 0.00574
B7 -0.59164 -0.13068 -0.31448
B8 -0.00355 -0.01248 0.01878
B9 0.00716 0.00608 0.00272
B10 -0.00236 0.00357 0.00436
B11 -0.00288 -0.00080 -0.00024
B12 0.08977 0.03867 0.04208
O1 -0.00221 -0.00560 0.00307
O2 -0.00023 0.00050 -0.00476
O3 -0.00141 0.00004 -0.00700
O4 0.00101 0.00156 0.00270
O5 -0.02906 0.00316 -0.01043
O6 0.00217 -0.00038 -0.00326
O7 0.25401 -0.01451 0.17318
O8 0.00679 -0.00217 -0.00487
O9 -0.01213 -0.00975 -0.00271
O10 -0.00025 -0.00286 -0.00021
O11 0.00228 -0.00071 -0.00310
O12 -0.01449 -0.03400 -0.00076
O13 -0.00378 -0.00482 0.00025
O14 0.00078 -0.00226 -0.00664
O15 -0.00753 0.01032 -0.01500
O16 0.08758 -0.03404 0.04681
O17 0.15805 0.15158 0.03448
O18 -0.00187 0.00151 -0.00290
O19 -0.00313 -0.00052 -0.00768
O20 0.00127 -0.00308 -0.00494
O21 0.00083 0.00136 0.00375
Mg1 -0.00156 -0.00245 0.00586
Hg1 -0.00539 -0.00395 -0.01358
Hg2 0.00505 -0.00669 0.00424

B7 moved by -0.01500 0.00000 -0.00001; energy -43415.846779
B1 -0.00418 -0.00938 -0.00461
B2 0.00241 -0.00500 0.00519
B3 0.00058 -0.00068 -0.00473
B4 -0.01051 -0.00927 -0.00670
B5 -0.06018 -0.02986 -0.04445
B6 -0.00257 -0.00062 -0.00412
B7 0.60513 0.11855 0.33103
B8 0.00129 0.01678 -0.01812
B9 -0.00517 -0.00530 -0.00018
B10 0.00014 -0.00371 -0.00409
B11 0.00250 -0.00237 -0.00016
B12 -0.08994 -0.04303 -0.04304
O1 0.00372 0.00566 -0.00230
O2 0.00288 0.00036 0.00471
O3 0.00210 -0.00115 0.00340
O4 -0.00361 -0.00116 -0.00157
O5 0.02747 -0.00118 0.01020
O6 -0.00159 0.00186 0.00174
O7 -0.26865 0.01702 -0.19404
O8 -0.00598 0.00345 0.00637
O9 0.01622 0.01202 0.00248
O10 -0.00091 0.00414 0.00363
O11 -0.00254 0.00189 0.00265
O12 0.01624 0.03232 0.00292
O13 0.00308 0.00333 -0.00084
O14 -0.00086 0.00187 0.00391
O15 0.00657 -0.01307 0.01679
O16 -0.08633 0.03338 -0.04662
O17 -0.15267 -0.14055 -0.02871
O18 0.00269 -0.00368 0.00063
O19 0.00035 0.00104 0.00391
O20 0.00000 0.00361 0.00411
O21 -0.00140 -0.00184 -0.00261
Mg1 0.00183 0.00278 -0.00431
Hg1 0.00507 0.00563 0.00828
Hg2 -0.00321 0.00613 -0.00080

B7 moved by -0.00219 0.01484 0.00001; energy -43415.846259
B1 -0.00016 0.02051 0.00848
B2 -0.00480 0.01468 -0.00821
B3 -0.00111 0.00589 0.00477
B4 -0.00233 0.00936 0.00206
B5 0.05244 -0.00074 0.06376
B6 -0.00689 0.00604 -0.00014
B7 -0.05095 -0.68406 0.08248
B8 -0.03556 -0.03460 -0.07085
B9 -0.00247 -0.00912 0.00537
B10 -0.00121 -0.00150 0.00328
B11 0.00367 -0.01661 0.00286
B12 0.00005 -0.01646 0.01089
O1 0.00138 -0.00847 -0.00076
O2 -0.00213 -0.00737 0.00001
O3 0.00305 -0.00147 0.00104
O4 0.00339 -0.00779 0.00183
O5 0.00221 0.00517 0.00149
O6 -0.00164 0.00293 -0.00082
O7 -0.05235 0.07754 -0.04283
O8 -0.00603 0.01641 0.01949
O9 -0.01291 -0.02261 -0.01585
O10 0.00391 -0.00933 0.00013
O11 0.00181 0.00281 -0.00694
O12 0.00080 0.00798 -0.00630
O13 0.00304 0.00006 -0.00614
O14 0.00014 -0.00015 -0.00314
O15 0.00118 0.03861 -0.01763
O16 -0.04322 0.25273 -0.08502
O17 0.13005 0.32077 0.04297
O18 0.01122 -0.00878 0.01349
O19 -0.00224 0.00062 -0.00267
O20 0.00214 -0.00141 -0.00229
O21 -0.00010 -0.00495 0.00701
Mg1 0.00153 0.00214 -0.00625
Hg1 0.00062 0.04916 0.00741
Hg2 0.00347 0.00202 -0.00300

B7 moved by 0.00219 -0.01484 -0.00001; energy -43415.846203
B1 -0.00536 -0.02347 -0.00802
B2 0.00317 -0.01586 0.00510
B3 0.00218 -0.00468 0.00037
B4 0.00152 -0.00594 -0.00263
B5 -0.05560 -0.00025 -0.06700
B6 0.00999 -0.00704 0.00181
B7 0.02113 0.69029 -0.11037
B8 0.03379 0.03889 0.07214
B9 0.00467 0.01019 -0.00268
B10 -0.00102 0.00141 -0.00299
B11 -0.00410 0.01347 -0.00329
B12 0.00064 0.01314 -0.01033
O1 0.00004 0.00844 0.00158
O2 0.00479 0.00825 -0.00012
O3 -0.00235 0.00038 -0.00468
O4 -0.00594 0.00809 -0.00068
O5 -0.00388 -0.00328 -0.00204
O6 0.00227 -0.00147 -0.00071
O7 0.05722 -0.07802 0.04472
O8 0.00700 -0.01526 -0.01824
O9 0.01687 0.02497 0.01571
O10 -0.00509 0.01059 0.00326
O11 -0.00204 -0.00166 0.00642
O12 0.00081 -0.01014 0.00838
O13 -0.00382 -0.00169 0.00560
O14 -0.00020 -0.00028 0.00036
O15 -0.00254 -0.04140 0.01903
O16 0.05273 -0.27773 0.10262
O17 -0.11055 -0.30020 -0.03370
O18 -0.01041 0.00665 -0.01572
O19 -0.00061 -0.00014 -0.00122
O20 -0.00086 0.00187 0.00142
O21 -0.00054 0.00454 -0.00576
Mg1 -0.00125 -0.00187 0.00784
Hg1 -0.00105 -0.04810 -0.01264
Hg2 -0.00166 -0.00273 0.00642

B7 moved by -0.00115 -0.00651 0.01347; energy -43415.846830
B1 -0.00420 -0.01073 -0.00250
B2 0.00220 -0.01146 -0.00320
B3 0.00152 0.00322 0.01092
B4 0.00303 0.00706 0.00026
B5 -0.00938 0.02390 -0.02415
B6 0.01032 -0.00535 0.00696
B7 -0.18831 0.37688 -0.49838
B8 0.03110 -0.00007 0.06607
B9 0.00405 0.01447 0.01069
B10 -0.00352 0.00483 0.00256
B11 -0.00795 0.01193 0.00876
B12 0.03697 0.03855 0.01622
O1 -0.00225 0.00230 0.00492
O2 0.00226 0.00528 -0.00438
O3 -0.00207 0.00107 -0.00914
O4 -0.00345 0.00627 0.00205
O5 -0.01352 -0.00478 -0.01359
O6 0.00526 -0.00219 -0.00521
O7 0.15166 -0.04743 0.21063
O8 0.00489 -0.00653 -0.01609
O9 0.00941 0.00755 0.00607
O10 -0.00348 0.00503 0.00101
O11 0.00106 -0.00631 -0.00172
O12 -0.00589 -0.02968 0.00662
O13 -0.00196 -0.00845 0.00329
O14 0.00084 -0.00266 -0.00517
O15 -0.00463 -0.02384 0.00671
O16 0.04918 -0.19883 0.18434
O17 -0.04475 -0.11251 0.06542
O18 -0.00749 0.00641 -0.01210
O19 -0.00393 -0.00194 -0.01086
O20 0.00209 -0.00161 -0.00312
O21 -0.00042 0.00768 -0.00282
Mg1 -0.00109 -0.00625 0.01268
Hg1 -0.00709 -0.03295 -0.02129
Hg2 -0.00048 -0.00888 0.00754

B7 moved by 0.00115 0.00651 -0.01347; energy -43415.846945
B1 -0.00135 0.00757 0.00283
B2 -0.00395 0.01035 0.00037
B3 -0.00050 -0.00206 -0.00593
B4 -0.00395 -0.00375 -0.00079
B5 0.00548 -0.02501 0.02005
B6 -0.00719 0.00424 -0.00541
B7 0.19131 -0.35075 0.48945
B8 -0.03197 0.00417 -0.06423
B9 -0.00182 -0.01366 -0.00807
B10 0.00128 -0.00493 -0.00228
B11 0.00741 -0.01482 -0.00906
B12 -0.03681 -0.04231 -0.01595
O1 0.00373 -0.00232 -0.00419
O2 0.00044 -0.00437 0.00437
O3 0.00278 -0.00216 0.00555
O4 0.00089 -0.00596 -0.00104
O5 0.01195 0.00668 0.01303
O6 -0.00460 0.00362 0.00366
O7 -0.16190 0.04718 -0.21721
O8 -0.00400 0.00766 0.01733
O9 -0.00530 -0.00504 -0.00615
O10 0.00228 -0.00366 0.00246
O11 -0.00131 0.00740 0.00132
O12 0.00762 0.02785 -0.00449
O13 0.00122 0.00693 -0.00391
O14 -0.00090 0.00227 0.00246
O15 0.00346 0.02084 -0.00474
O16 -0.03979 0.17497 -0.17329
O17 0.04676 0.11195 -0.06020
O18 0.00816 -0.00846 0.00990
O19 0.00108 0.00249 0.00708
O20 -0.00081 0.00209 0.00226
O21 -0.00020 -0.00826 0.00398
Mg1 0.00137 0.00650 -0.01115
Hg1 0.00679 0.03446 0.01602
Hg2 0.00235 0.00828 -0.00405

B8 moved by 0.01500 0.00000 0.00001; energy -43415.847423
B1 0.00624 0.00847 0.00740
B2 -0.00100 -0.00026 -0.00522
B3 0.00779 -0.01117 0.00011
B4 -0.00221 0.00243 -0.00205
B5 -0.01380 0.04528 -0.04418
B6 0.04180 -0.03250 0.02036
B7 -0.00375 -0.03566 0.01666
B8 -0.51281 -0.02841 0.06592
B9 0.00076 -0.00354 0.00339
B10 0.00921 -0.00569 0.00640
B11 0.04829 -0.06108 -0.02690
B12 0.00393 -0.00187 0.00039
O1 0.00202 -0.00087 0.00159
O2 -0.00373 0.00115 -0.00333
O3 -0.01413 -0.00263 -0.01075
O4 -0.00159 -0.00080 0.00193
O5 -0.00099 0.00222 -0.00072
O6 -0.02868 0.01014 0.01232
O7 -0.00336 0.00375 -0.00104
O8 0.16160 -0.01779 -0.06034
O9 -0.01069 -0.02107 0.00494
O10 -0.00696 0.00475 0.00280
O11 -0.00556 0.03044 0.00141
O12 -0.00058 -0.00074 0.00148
O13 0.00066 0.00109 -0.00126
O14 -0.00369 0.00355 -0.00308
O15 0.17735 0.09245 0.00424
O16 0.04799 0.00265 -0.01140
O17 0.02529 0.00623 0.02335
O18 0.08577 -0.03751 0.00541
O19 -0.00083 0.00660 -0.00390
O20 -0.00054 0.00059 -0.00060
O21 0.00216 -0.00264 0.00541
Mg1 -0.00649 0.02779 -0.01331
Hg1 -0.00058 0.01214 -0.00297
Hg2 0.00108 0.00246 0.00552

B8 moved by -0.01500 0.00000 -0.00001; energy -43415.847399
B1 -0.01180 -0.01134 -0.00700
B2 -0.00072 -0.00100 0.00230
B3 -0.00678 0.01248 0.00502
B4 0.00131 0.00091 0.00152
B5 0.01030 -0.04617 0.04059
B6 -0.03916 0.03087 -0.01847
B7 0.00109 0.03523 -0.01895
B8 0.52136 0.01701 -0.07693
B9 0.00140 0.00439 -0.00076
B10 -0.01152 0.00562 -0.00602
B11 -0.04963 0.05801 0.02720
B12 -0.00342 -0.00219 0.00001
O1 -0.00055 0.00087 -0.00081
O2 0.00641 -0.00032 0.00328
O3 0.01510 0.00163 0.00716
O4 -0.00098 0.00122 -0.00079
O5 -0.00037 -0.00028 0.00034
O6 0.02919 -0.00855 -0.01378
O7 0.00558 -0.00213 0.00086
O8 -0.17845 0.02473 0.07325
O9 0.01453 0.02343 -0.00523
O10 0.00597 -0.00359 0.00050
O11 0.00545 -0.02958 -0.00197
O12 0.00219 -0.00116 0.00056
O13 -0.00141 -0.00261 0.00063
O14 0.00365 -0.00395 0.00031
O15 -0.17017 -0.08377 -0.00309
O16 -0.04618 -0.00377 0.01131
O17 -0.02248 -0.00520 -0.01987
O18 -0.08479 0.03442 -0.00727
O19 -0.00203 -0.00615 0.00008
O20 0.00184 -0.00008 -0.00029
O21 -0.00277 0.00219 -0.00429
Mg1 0.00695 -0.02772 0.01509
Hg1 0.00018 -0.01042 -0.00244
Hg2 0.00072 -0.00308 -0.00206

B8 moved by -0.00219 0.01484 0.00001; energy -43415.846889
B1 -0.00857 0.02779 0.00970
B2 -0.00121 -0.00091 -0.00409
B3 -0.00145 0.02320 0.00463
B4 -0.00303 0.00269 0.00488
B5 0.01475 0.08163 -0.04427
B6 -0.07150 0.05065 -0.00899
B7 -0.01548 -0.03411 -0.02603
B8 0.04323 -0.58610 0.08152
B9 -0.00114 0.00536 -0.00286
B10 -0.00228 0.00790 0.01084
B11 -0.03089 0.02426 0.02540
B12 -0.00089 -0.00274 -0.00243
O1 0.00173 0.00034 -0.00073
O2 -0.00129 -0.01430 -0.00032
O3 0.03229 -0.00175 0.01831
O4 -0.00125 0.00065 0.00056
O5 -0.00028 -0.00065 0.00289
O6 0.00780 -0.00242 -0.01330
O7 0.00104 0.00833 0.00002
O8 -0.04370 0.09242 0.01652
O9 -0.00793 -0.03422 -0.00546
O10 0.02101 -0.02899 -0.00923
O11 0.00722 -0.01792 -0.00548
O12 0.00195 -0.00107 -0.00028
O13 0.00031 -0.00443 -0.00066
O14 -0.00049 -0.00853 -0.00247
O15 0.07048 0.15409 0.00236
O16 -0.00649 0.08473 -0.00146
O17 0.01659 0.00642 0.02377
O18 -0.05017 0.18159 -0.06092
O19 -0.00295 -0.01135 0.00190
O20 0.00313 0.00150 -0.00765
O21 -0.00238 0.00385 0.00537
Mg1 0.02529 -0.00453 -0.01897
Hg1 0.00545 0.00472 0.01562
Hg2 0.00111 -0.00815 -0.00868

B8 moved by 0.00219 -0.01484 -0.00001; energy -43415.846731
B1 0.00308 -0.03082 -0.00936
B2 -0.00051 -0.00034 0.00113
B3 0.00251 -0.02210 0.00049
B4 0.00215 0.00067 -0.00543
B5 -0.01749 -0.08222 0.04036
B6 0.07500 -0.05283 0.01133
B7 0.01272 0.03335 0.02386
B8 -0.06323 0.60562 -0.09301
B9 0.00333 -0.00455 0.00555
B10 0.00009 -0.00814 -0.01054
B11 0.02997 -0.02790 -0.02539
B12 0.00141 -0.00133 0.00290
O1 -0.00027 -0.00035 0.00153
O2 0.00402 0.01527 0.00027
O3 -0.03172 0.00079 -0.02211
O4 -0.00132 -0.00023 0.00059
O5 -0.00109 0.00261 -0.00330
O6 -0.00742 0.00407 0.01196
O7 0.00123 -0.00674 -0.00022
O8 0.04360 -0.09083 -0.01447
O9 0.01177 0.03678 0.00519
O10 -0.02230 0.03045 0.01258
O11 -0.00741 0.01920 0.00497
O12 -0.00033 -0.00085 0.00230
O13 -0.00106 0.00293 0.00003
O14 0.00044 0.00822 -0.00032
O15 -0.06218 -0.14853 -0.00106
O16 0.00907 -0.08626 0.00197
O17 -0.01388 -0.00517 -0.02043
O18 0.06038 -0.20687 0.07009
O19 0.00008 0.01191 -0.00576
O20 -0.00188 -0.00100 0.00679
O21 0.00179 -0.00435 -0.00423
Mg1 -0.02530 0.00495 0.02083
Hg1 -0.00598 -0.00303 -0.02127
Hg2 0.00070 0.00760 0.01216

B8 moved by -0.00115 -0.00651 0.01347; energy -43415.847779
B1 0.00152 -0.02172 -0.00914
B2 -0.00578 0.00361 0.01076
B3 -0.00483 -0.00081 0.00578
B4 -0.00063 0.01013 0.01087
B5 -0.03180 -0.06024 0.01220
B6 0.05639 -0.03804 0.00429
B7 0.02139 -0.04284 0.04310
B8 0.11127 0.36080 -0.33707
B9 0.00662 -0.00404 0.01490
B10 -0.00804 0.00656 -0.00126
B11 -0.01844 0.03414 0.01416
B12 0.01140 -0.00006 0.01180
O1 0.00222 -0.00501 -0.00424
O2 0.00517 0.00693 0.00575
O3 -0.01613 0.00620 -0.01925
O4 0.00075 -0.00249 -0.00398
O5 -0.00674 0.00369 -0.00967
O6 0.01310 -0.00626 -0.01067
O7 -0.01605 0.00583 -0.01728
O8 -0.05361 -0.03396 0.08640
O9 0.01207 0.02429 0.00509
O10 -0.02168 0.02608 0.01624
O11 0.00123 -0.01499 0.00101
O12 -0.00666 -0.00511 -0.00727
O13 0.00003 0.00053 -0.00841
O14 0.00291 -0.00095 -0.00200
O15 -0.05336 -0.09045 0.06612
O16 -0.01077 -0.04574 0.01402
O17 0.00404 0.01617 -0.00310
O18 0.02467 -0.13993 0.10120
O19 -0.00360 0.00652 -0.01134
O20 0.00389 -0.00413 -0.00760
O21 0.00275 -0.00390 -0.01624
Mg1 -0.02405 -0.02579 0.02840
Hg1 -0.00244 0.03441 -0.00488
Hg2 0.00319 0.00054 0.02132

B8 moved by 0.00115 0.00651 -0.01347; energy -43415.847809
B1 -0.00704 0.01865 0.00948
B2 0.00401 -0.00479 -0.01364
B3 0.00588 0.00187 -0.00074
B4 -0.00025 -0.00679 -0.01144
B5 0.02877 0.05950 -0.01517
B6 -0.05312 0.03639 -0.00253
B7 -0.02478 0.04254 -0.04653
B8 -0.11524 -0.34558 0.34017
B9 -0.00446 0.00485 -0.01227
B10 0.00585 -0.00672 0.00148
B11 0.01791 -0.03741 -0.01449
B12 -0.01086 -0.00400 -0.01136
O1 -0.00076 0.00498 0.00502
O2 -0.00247 -0.00599 -0.00578
O3 0.01674 -0.00722 0.01561
O4 -0.00329 0.00281 0.00504
O5 0.00537 -0.00173 0.00929
O6 -0.01264 0.00784 0.00932
O7 0.01826 -0.00417 0.01713
O8 0.05162 0.03606 -0.08429
O9 -0.00818 -0.02170 -0.00541
O10 0.02042 -0.02463 -0.01284
O11 -0.00150 0.01621 -0.00147
O12 0.00829 0.00321 0.00932
O13 -0.00077 -0.00204 0.00780
O14 -0.00297 0.00061 -0.00073
O15 0.05465 0.08972 -0.06358
O16 0.01139 0.04470 -0.02137
O17 -0.00149 -0.01515 0.00624
O18 -0.01861 0.12416 -0.09899
O19 0.00077 -0.00594 0.00754
O20 -0.00266 0.00459 0.00677
O21 -0.00332 0.00340 0.01726
Mg1 0.02378 0.02567 -0.02652
Hg1 0.00196 -0.03284 -0.00052
Hg2 -0.00128 -0.00113 -0.01778

B9 moved by 0.01500 0.00000 0.00001; energy -43415.847403
B1 0.00267 0.00141 0.00360
B2 0.00266 0.00135 -0.00219
B3 0.04321 0.02173 0.04634
B4 -0.02218 -0.02079 -0.00577
B5 -0.00043 0.00175 0.00420
B6 -0.00812 -0.00317 -0.00247
B7 0.00489 -0.00276 0.00144
B8 -0.00123 -0.00008 0.00536
B9 -0.52063 -0.06451 -0.28788
B10 0.00558 0.00384 -0.00297
B11 0.00101 0.00742 -0.00203
B12 0.07444 -0.01564 0.05039
O1 0.00145 -0.00471 0.00489
O2 -0.00832 0.00161 -0.00929
O3 -0.00136 -0.00119 0.00639
O4 -0.00381 -0.00167 -0.00043
O5 0.18494 0.09802 0.08389
O6 -0.00115 -0.00173 0.00104
O7 -0.02287 -0.00217 -0.00565
O8 0.00178 -0.00217 -0.00051
O9 -0.00018 -0.00256 -0.00313
O10 -0.00064 0.00245 0.00119
O11 -0.00214 -0.01435 -0.00661
O12 0.00001 0.02171 -0.00311
O13 0.10282 0.04605 -0.00608
O14 -0.01783 -0.00780 0.00057
O15 -0.00031 -0.00064 -0.00154
O16 -0.00060 0.00122 -0.00400
O17 0.00018 -0.00172 -0.00276
O18 0.00356 0.00416 -0.00510
O19 0.15931 -0.06913 0.13624
O20 0.00564 -0.00187 0.00241
O21 0.00405 0.00264 0.00480
Mg1 0.01021 -0.01667 0.00505
Hg1 0.00322 0.00075 -0.00102
Hg2 0.00016 0.01919 -0.00527

B9 moved by -0.01500 0.00000 -0.00001; energy -43415.847419
B1 -0.00819 -0.00438 -0.00325
B2 -0.00431 -0.00257 -0.00074
B3 -0.04170 -0.02042 -0.04210
B4 0.02073 0.02385 0.00523
B5 -0.00319 -0.00316 -0.00754
B6 0.01118 0.00210 0.00407
B7 -0.00744 0.00264 -0.00354
B8 -0.00060 0.00455 -0.00470
B9 0.51304 0.04597 0.29041
B10 -0.00784 -0.00436 0.00327
B11 -0.00134 -0.01058 0.00163
B12 -0.07350 0.01200 -0.04884
O1 0.00009 0.00457 -0.00399
O2 0.01078 -0.00076 0.00904
O3 0.00207 0.00004 -0.01000
O4 0.00122 0.00215 0.00161
O5 -0.17641 -0.08486 -0.07431
O6 0.00167 0.00329 -0.00254
O7 0.02550 0.00357 0.00541
O8 -0.00093 0.00340 0.00198
O9 0.00405 0.00486 0.00290
O10 -0.00054 -0.00116 0.00224
O11 0.00180 0.01553 0.00618
O12 0.00175 -0.02353 0.00518
O13 -0.10215 -0.04408 0.00446
O14 0.01763 0.00757 -0.00314
O15 -0.00077 -0.00205 0.00334
O16 0.00289 -0.00228 0.00448
O17 0.00240 0.00274 0.00602
O18 -0.00284 -0.00626 0.00267
O19 -0.16438 0.07427 -0.14927
O20 -0.00418 0.00243 -0.00333
O21 -0.00468 -0.00312 -0.00365
Mg1 -0.00987 0.01705 -0.00355
Hg1 -0.00355 0.00079 -0.00443
Hg2 0.00161 -0.01987 0.00881

B9 moved by -0.00219 0.01484 0.00001; energy -43415.845577
B1 -0.00517 -0.00556 -0.00242
B2 -0.00072 0.01790 0.00756
B3 -0.01965 -0.04474 -0.01062
B4 -0.06402 0.06660 -0.04143
B5 -0.00092 -0.00173 0.00260
B6 0.00361 0.00209 -0.00760
B7 0.00334 -0.00851 0.01020
B8 -0.00478 0.00694 -0.00355
B9 0.02431 -0.76027 0.20343
B10 -0.00526 -0.00959 0.01220
B11 -0.00098 0.00146 0.01338
B12 0.01539 -0.05221 0.01903
O1 0.00038 -0.02189 0.00640
O2 0.00996 0.00065 0.01249
O3 -0.00053 -0.00508 0.00101
O4 -0.00158 -0.00830 -0.00182
O5 0.06891 0.17521 0.05394
O6 0.00091 -0.00068 -0.00892
O7 -0.01264 0.00363 -0.01228
O8 0.00224 -0.00229 -0.00048
O9 0.00230 0.00280 0.00036
O10 -0.00058 0.00162 0.00534
O11 -0.00246 0.01672 -0.00173
O12 0.01761 0.02688 0.00662
O13 0.02473 0.38858 -0.08645
O14 0.01147 0.01793 -0.00705
O15 -0.00028 -0.00081 -0.00067
O16 -0.00072 0.00736 0.00299
O17 0.00050 -0.00005 -0.00301
O18 0.00229 -0.00654 0.00312
O19 -0.09751 0.17158 -0.13476
O20 0.02220 -0.01115 -0.00663
O21 0.00198 -0.01670 -0.00765
Mg1 -0.00752 0.01746 -0.00927
Hg1 0.00694 0.00647 -0.01921
Hg2 0.00619 0.02418 0.00490

B9 moved by 0.00219 -0.01484 -0.00001; energy -43415.845376
B1 -0.00033 0.00259 0.00286
B2 -0.00104 -0.01916 -0.01039
B3 0.02087 0.04637 0.01580
B4 0.06392 -0.06467 0.04184
B5 -0.00270 0.00034 -0.00596
B6 -0.00051 -0.00323 0.00920
B7 -0.00610 0.00836 -0.01250
B8 0.00297 -0.00248 0.00414
B9 -0.01697 0.80085 -0.21303
B10 0.00315 0.00965 -0.01206
B11 0.00057 -0.00468 -0.01390
B12 -0.01524 0.04883 -0.01900
O1 0.00126 0.02176 -0.00555
O2 -0.00747 0.00024 -0.01282
O3 0.00120 0.00402 -0.00462
O4 -0.00096 0.00874 0.00295
O5 -0.06454 -0.17150 -0.05048
O6 -0.00031 0.00215 0.00749
O7 0.01528 -0.00216 0.01233
O8 -0.00140 0.00354 0.00200
O9 0.00157 -0.00051 -0.00062
O10 -0.00061 -0.00030 -0.00193
O11 0.00226 -0.01558 0.00135
O12 -0.01630 -0.02900 -0.00472
O13 -0.03268 -0.43117 0.10134
O14 -0.01157 -0.01847 0.00435
O15 -0.00082 -0.00190 0.00250
O16 0.00306 -0.00844 -0.00242
O17 0.00214 0.00111 0.00631
O18 -0.00161 0.00445 -0.00551
O19 0.09057 -0.17089 0.12341
O20 -0.02125 0.01176 0.00584
O21 -0.00254 0.01615 0.00875
Mg1 0.00766 -0.01716 0.01067
Hg1 -0.00732 -0.00484 0.01378
Hg2 -0.00421 -0.02480 -0.00140

B9 moved by -0.00115 -0.00651 0.01347; energy -43415.845820
B1 0.00250 0.00502 0.00873
B2 -0.00004 -0.01239 -0.00762
B3 0.05142 0.04646 0.05594
B4 0.04553 -0.05534 0.02504
B5 0.00256 0.00436 0.00554
B6 -0.00673 -0.00925 0.00887
B7 -0.00306 0.00792 0.00485
B8 0.00268 -0.00301 0.01332
B9 -0.18300 0.50722 -0.58124
B10 0.00456 0.01927 -0.01628
B11 0.00265 0.01095 -0.01304
B12 0.02492 0.01886 0.01276
O1 0.00192 0.01308 -0.00323
O2 -0.01002 0.00203 -0.01956
O3 0.00022 0.00534 0.00320
O4 -0.00154 0.00485 0.00167
O5 0.02070 -0.03546 0.08444
O6 -0.00168 -0.00255 0.00927
O7 0.00088 -0.00363 -0.00282
O8 0.00143 -0.00164 -0.00120
O9 -0.00150 -0.00554 -0.00511
O10 0.00024 0.00227 -0.00344
O11 -0.00133 -0.02542 -0.00494
O12 -0.01488 -0.00366 -0.00649
O13 -0.03304 -0.28940 0.13633
O14 -0.01790 -0.02445 0.00550
O15 -0.00122 -0.00165 -0.00240
O16 0.00032 -0.00333 -0.01019
O17 -0.00195 -0.00343 -0.00322
O18 -0.00020 0.00854 -0.00899
O19 0.13211 -0.15575 0.27743
O20 -0.02360 0.00821 0.01283
O21 0.00079 0.01196 0.01182
Mg1 0.01164 -0.02787 0.00810
Hg1 -0.00402 -0.00833 0.01380
Hg2 -0.00135 -0.00425 -0.00968

B9 moved by 0.00115 0.00651 -0.01347; energy -43415.845726
B1 -0.00799 -0.00811 -0.00839
B2 -0.00166 0.01109 0.00463
B3 -0.05120 -0.04553 -0.05137
B4 -0.04604 0.05772 -0.02584
B5 -0.00621 -0.00578 -0.00894
B6 0.00998 0.00829 -0.00728
B7 0.00022 -0.00792 -0.00719
B8 -0.00452 0.00758 -0.01269
B9 0.20911 -0.49486 0.60630
B10 -0.00682 -0.01945 0.01662
B11 -0.00306 -0.01421 0.01273
B12 -0.02428 -0.02241 -0.01294
O1 -0.00039 -0.01307 0.00419
O2 0.01267 -0.00112 0.01928
O3 0.00040 -0.00649 -0.00693
O4 -0.00103 -0.00435 -0.00048
O5 -0.02365 0.03630 -0.08606
O6 0.00230 0.00405 -0.01082
O7 0.00181 0.00510 0.00290
O8 -0.00056 0.00287 0.00265
O9 0.00538 0.00790 0.00491
O10 -0.00147 -0.00097 0.00689
O11 0.00113 0.02684 0.00454
O12 0.01644 0.00151 0.00866
O13 0.03020 0.26516 -0.13352
O14 0.01808 0.02425 -0.00829
O15 0.00013 -0.00108 0.00422
O16 0.00207 0.00219 0.01072
O17 0.00459 0.00447 0.00656
O18 0.00089 -0.01076 0.00663
O19 -0.15507 0.16914 -0.30478
O20 0.02486 -0.00765 -0.01370
O21 -0.00143 -0.01241 -0.01071
Mg1 -0.01159 0.02836 -0.00653
Hg1 0.00356 0.00983 -0.01924
Hg2 0.00314 0.00349 0.01327

B10 moved by 0.01500 0.00000 0.00001; energy -43415.846296
B1 -0.00500 -0.00069 -0.00607
B2 0.00905 0.00099 0.00330
B3 0.00911 0.04315 -0.00563
B4 0.05579 -0.01886 -0.04123
B5 -0.00281 -0.00391 -0.00218
B6 0.00008 -0.00121 -0.00104
B7 -0.00261 -0.00032 -0.00400
B8 0.00947 0.00255 -0.00637
B9 0.00778 -0.00264 0.00658
B10 -0.66320 0.02343 0.27322
B11 0.08217 -0.01265 -0.05259
B12 -0.00229 -0.01373 0.00445
O1 -0.01527 -0.00489 0.01126
O2 0.00145 -0.00361 0.00302
O3 0.00453 0.00280 -0.00401
O4 -0.00016 0.00039 -0.00109
O5 -0.00239 0.00280 -0.00367
O6 0.21615 -0.14933 -0.05645
O7 0.00478 0.00317 0.00066
O8 -0.02210 0.01385 0.01133
O9 0.00392 0.00254 0.00274
O10 -0.00023 0.00002 0.00424
O11 -0.01306 -0.01858 0.00918
O12 0.00122 0.01759 0.01357
O13 -0.02012 0.00819 -0.00319
O14 0.09432 0.02576 -0.02377
O15 0.00062 -0.00363 -0.00053
O16 0.00049 0.00106 0.00472
O17 0.00141 0.00164 0.00381
O18 -0.00177 0.00019 -0.00122
O19 -0.00131 -0.00080 -0.00712
O20 0.27256 0.07343 -0.13464
O21 -0.01204 -0.00354 -0.00260
Mg1 0.00456 -0.00317 0.00508
Hg1 -0.00073 -0.00037 -0.00554
Hg2 -0.01442 0.01836 0.00574

B10 moved by -0.01500 0.00000 -0.00001; energy -43415.846283
B1 -0.00048 -0.00237 0.00661
B2 -0.01076 -0.00231 -0.00621
B3 -0.00860 -0.04153 0.01041
B4 -0.05719 0.02159 0.04180
B5 -0.00075 0.00260 -0.00115
B6 0.00310 0.00016 0.00269
B7 -0.00012 0.00023 0.00182
B8 -0.01128 0.00187 0.00700
B9 -0.00563 0.00388 -0.00407
B10 0.67015 0.00707 -0.28476
B11 -0.08198 0.00843 0.05127
B12 0.00286 0.00974 -0.00412
O1 0.01657 0.00497 -0.01027
O2 0.00133 0.00463 -0.00331
O3 -0.00387 -0.00394 0.00031
O4 -0.00237 0.00010 0.00228
O5 0.00098 -0.00094 0.00331
O6 -0.20369 0.13518 0.04926
O7 -0.00244 -0.00171 -0.00078
O8 0.02321 -0.01262 -0.01003
O9 -0.00007 -0.00026 -0.00306
O10 -0.00097 0.00128 -0.00084
O11 0.01300 0.01965 -0.00961
O12 0.00036 -0.01971 -0.01173
O13 0.01946 -0.00994 0.00243
O14 -0.09555 -0.02937 0.02211
O15 -0.00172 0.00093 0.00242
O16 0.00184 -0.00213 -0.00428
O17 0.00119 -0.00064 -0.00055
O18 0.00244 -0.00229 -0.00119
O19 -0.00135 0.00125 0.00340
O20 -0.29141 -0.08337 0.15077
O21 0.01142 0.00311 0.00376
Mg1 -0.00435 0.00347 -0.00352
Hg1 0.00031 0.00187 0.00017
Hg2 0.01634 -0.01893 -0.00236

B10 moved by -0.00219 0.01484 0.00001; energy -43415.844853
B1 -0.00980 0.00649 -0.02212
B2 -0.00445 0.00236 -0.00638
B3 0.07810 0.02764 -0.04856
B4 0.00180 -0.01904 -0.01213
B5 -0.00655 -0.01672 -0.00030
B6 0.00125 0.01134 0.00590
B7 0.00244 -0.00095 0.00459
B8 -0.00804 0.00942 0.01160
B9 0.00414 -0.00821 0.01791
B10 0.08943 -0.85829 0.09321
B11 -0.05757 -0.03897 0.05392
B12 -0.00406 -0.00008 0.01578
O1 0.00103 0.00093 0.00294
O2 -0.00369 -0.01597 0.01958
O3 0.00000 -0.01273 -0.00517
O4 -0.00006 0.00006 0.00792
O5 0.00044 -0.00171 -0.00753
O6 -0.16889 0.26353 0.04395
O7 -0.00104 -0.00078 -0.00574
O8 0.02037 -0.01077 -0.01651
O9 0.00615 0.00904 0.00960
O10 0.00357 -0.00743 0.00151
O11 -0.01074 0.04689 -0.00015
O12 0.00367 0.00974 0.00137
O13 -0.00968 0.01907 -0.00306
O14 0.02983 0.44498 -0.09086
O15 -0.00169 0.00649 -0.00745
O16 0.00058 -0.00210 -0.00585
O17 0.00076 0.00187 0.00002
O18 0.00380 -0.00932 -0.00230
O19 -0.02264 -0.00989 -0.00709
O20 0.05091 0.11028 -0.03203
O21 0.00188 -0.00522 0.00204
Mg1 -0.00113 0.01951 0.00078
Hg1 0.00184 -0.00205 -0.00834
Hg2 0.00805 0.03058 -0.01108

B10 moved by 0.00219 -0.01484 -0.00001; energy -43415.844963
B1 0.00426 -0.00954 0.02247
B2 0.00284 -0.00352 0.00346
B3 -0.07652 -0.02560 0.05314
B4 -0.00233 0.02181 0.01134
B5 0.00293 0.01522 -0.00297
B6 0.00180 -0.01238 -0.00438
B7 -0.00513 0.00082 -0.00674
B8 0.00619 -0.00486 -0.01100
B9 -0.00199 0.00888 -0.01515
B10 -0.12212 0.83088 -0.07121
B11 0.05738 0.03539 -0.05425
B12 0.00451 -0.00410 -0.01519
O1 0.00021 -0.00103 -0.00191
O2 0.00645 0.01691 -0.01978
O3 0.00072 0.01164 0.00158
O4 -0.00255 0.00033 -0.00681
O5 -0.00176 0.00371 0.00708
O6 0.19075 -0.27849 -0.05293
O7 0.00342 0.00229 0.00556
O8 -0.01940 0.01192 0.01777
O9 -0.00224 -0.00667 -0.00983
O10 -0.00475 0.00873 0.00196
O11 0.01002 -0.04564 0.00002
O12 -0.00200 -0.01142 0.00078
O13 0.00889 -0.02042 0.00240
O14 -0.02117 -0.40351 0.07439
O15 0.00061 -0.00925 0.00923
O16 0.00175 0.00105 0.00630
O17 0.00185 -0.00083 0.00324
O18 -0.00305 0.00715 -0.00007
O19 0.01972 0.01035 0.00324
O20 -0.04957 -0.10758 0.03065
O21 -0.00249 0.00468 -0.00091
Mg1 0.00144 -0.01912 0.00080
Hg1 -0.00228 0.00361 0.00285
Hg2 -0.00640 -0.03145 0.01486

B10 moved by -0.00115 -0.00651 0.01347; energy -43415.846592
B1 0.00067 -0.01401 0.01515
B2 -0.00166 -0.00615 -0.00166
B3 -0.05052 -0.04428 0.03648
B4 -0.04136 0.01831 0.04366
B5 0.00534 0.00130 0.01210
B6 0.00022 -0.00550 -0.00227
B7 0.00093 0.00377 0.00120
B8 0.00623 0.00955 0.00059
B9 -0.00402 0.01523 -0.01829
B10 0.30551 0.47209 -0.44363
B11 -0.02137 0.03295 0.00003
B12 0.00348 0.01288 -0.00964
O1 0.00655 0.00344 -0.00641
O2 0.00263 0.01045 -0.00900
O3 -0.00155 0.00473 0.00380
O4 -0.00462 0.00250 -0.00324
O5 -0.00028 -0.00137 0.00749
O6 0.00307 -0.06251 0.06945
O7 -0.00245 -0.00211 0.00001
O8 -0.00391 -0.00247 0.00450
O9 0.00001 0.00201 -0.00916
O10 -0.00334 0.00744 0.00035
O11 0.01245 -0.01338 -0.00356
O12 -0.00079 -0.01983 -0.00823
O13 0.01570 -0.02208 0.00381
O14 -0.04403 -0.25836 0.12647
O15 -0.00636 -0.00966 -0.00378
O16 -0.00079 -0.00502 -0.00399
O17 -0.00335 -0.00140 -0.00427
O18 -0.00060 -0.00056 0.00004
O19 0.01830 0.00817 0.00875
O20 -0.20103 -0.10169 0.17982
O21 0.00634 0.00626 0.00337
Mg1 -0.00165 -0.00834 -0.00352
Hg1 0.00150 0.00399 0.01021
Hg2 0.00471 -0.03637 0.00334

B10 moved by 0.00115 0.00651 -0.01347; energy -43415.846586
B1 -0.00625 0.01116 -0.01475
B2 0.00008 0.00486 -0.00141
B3 0.05229 0.04627 -0.03116
B4 0.03960 -0.01517 -0.04421
B5 -0.00908 -0.00272 -0.01557
B6 0.00292 0.00452 0.00399
B7 -0.00369 -0.00389 -0.00342
B8 -0.00825 -0.00515 0.00024
B9 0.00615 -0.01439 0.02083
B10 -0.29033 -0.48994 0.43659
B11 0.02082 -0.03654 0.00031
B12 -0.00301 -0.01685 0.00994
O1 -0.00508 -0.00344 0.00739
O2 -0.00002 -0.00965 0.00885
O3 0.00220 -0.00591 -0.00747
O4 0.00199 -0.00200 0.00445
O5 -0.00102 0.00333 -0.00779
O6 -0.00499 0.06670 -0.07060
O7 0.00484 0.00360 -0.00010
O8 0.00506 0.00357 -0.00331
O9 0.00389 0.00025 0.00893
O10 0.00220 -0.00622 0.00302
O11 -0.01266 0.01484 0.00292
O12 0.00248 0.01784 0.01031
O13 -0.01632 0.02056 -0.00436
O14 0.04725 0.27893 -0.13106
O15 0.00542 0.00717 0.00563
O16 0.00316 0.00396 0.00443
O17 0.00601 0.00244 0.00758
O18 0.00132 -0.00158 -0.00250
O19 -0.02095 -0.00762 -0.01254
O20 0.18386 0.09598 -0.17261
O21 -0.00697 -0.00671 -0.00213
Mg1 0.00189 0.00871 0.00513
Hg1 -0.00187 -0.00240 -0.01559
Hg2 -0.00295 0.03543 0.00002

B11 moved by 0.01500 0.00000 0.00001; energy -43415.847177
B1 -0.00539 -0.00463 0.00142
B2 -0.00641 0.00359 -0.00160
B3 -0.02103 -0.00715 0.02155
B4 0.00570 -0.00209 -0.00455
B5 0.00563 0.00374 -0.00397
B6 0.01065 -0.00271 0.00621
B7 -0.00407 0.00345 -0.00815
B8 0.04785 -0.02173 -0.02730
B9 0.00222 -0.00017 0.00425
B10 0.08062 -0.04585 -0.03797
B11 -0.54535 0.05608 0.28163
B12 -0.00086 -0.00462 -0.00231
O1 -0.00021 -0.00011 0.00180
O2 0.00825 -0.00445 -0.00065
O3 -0.00023 -0.00432 -0.00921
O4 0.00130 -0.00105 0.00652
O5 -0.00113 0.00150 0.00039
O6 0.22189 0.05187 -0.13610
O7 0.00454 0.00099 0.00298
O8 0.14452 -0.11672 -0.06543
O9 0.00071 0.00040 -0.00072
O10 -0.00127 0.00178 0.00073
O11 0.10389 0.07034 -0.03918
O12 0.00151 0.00156 0.00375
O13 0.00075 0.00274 -0.00084
O14 0.00332 0.02578 -0.01033
O15 -0.01905 -0.00748 0.00443
O16 -0.00255 0.00214 0.01387
O17 0.00016 -0.00040 0.00265
O18 -0.01231 0.00621 -0.00160
O19 -0.00009 -0.00060 -0.00552
O20 -0.02769 -0.00016 0.00770
O21 0.00053 -0.00190 -0.00411
Mg1 -0.00500 -0.01200 0.01254
Hg1 -0.00053 -0.00524 -0.00871
Hg2 0.00914 0.01117 -0.00421

B11 moved by -0.01500 0.00000 -0.00001; energy -43415.847101
B1 -0.00007 0.00175 -0.00097
B2 0.00471 -0.00486 -0.00137
B3 0.02275 0.00824 -0.01659
B4 -0.00670 0.00546 0.00407
B5 -0.00929 -0.00491 0.00036
B6 -0.00753 0.00165 -0.00458
B7 0.00130 -0.00363 0.00599
B8 -0.05007 0.02527 0.02758
B9 -0.00013 0.00105 -0.00171
B10 -0.08352 0.04600 0.03948
B11 0.56128 -0.04394 -0.29765
B12 0.00134 0.00058 0.00272
O1 0.00170 0.00015 -0.00102
O2 -0.00576 0.00542 0.00053
O3 0.00091 0.00321 0.00558
O4 -0.00388 0.00152 -0.00533
O5 -0.00020 0.00044 -0.00074
O6 -0.23615 -0.05607 0.15249
O7 -0.00218 0.00049 -0.00312
O8 -0.14224 0.11064 0.06362
O9 0.00310 0.00179 0.00048
O10 0.00009 -0.00052 0.00268
O11 -0.10646 -0.07122 0.03910
O12 0.00016 -0.00350 -0.00173
O13 -0.00149 -0.00430 0.00027
O14 -0.00348 -0.02630 0.00764
O15 0.01815 0.00487 -0.00246
O16 0.00495 -0.00319 -0.01359
O17 0.00255 0.00143 0.00069
O18 0.01325 -0.00838 -0.00080
O19 -0.00274 0.00121 0.00184
O20 0.02865 0.00075 -0.00871
O21 -0.00110 0.00145 0.00530
Mg1 0.00528 0.01238 -0.01102
Hg1 0.00012 0.00682 0.00330
Hg2 -0.00729 -0.01178 0.00767

B11 moved by -0.00219 0.01484 0.00001; energy -43415.844394
B1 -0.01330 0.00642 -0.00533
B2 0.00188 -0.00592 -0.00951
B3 -0.04200 0.10891 0.02252
B4 0.00569 -0.00488 0.00380
B5 0.00000 -0.02670 -0.00124
B6 -0.00619 0.01767 0.00559
B7 -0.00021 -0.01547 0.00752
B8 -0.06677 0.02267 0.04700
B9 0.00983 0.00486 0.01767
B10 -0.02348 -0.03257 0.02446
B11 0.11502 -0.91263 0.01046
B12 0.00297 -0.00207 0.00639
O1 0.00162 0.00338 0.00059
O2 0.01199 -0.02112 0.00847
O3 -0.00351 -0.00911 0.00231
O4 -0.00334 0.00123 0.00268
O5 -0.00601 -0.00249 -0.00533
O6 0.02426 0.10856 -0.03903
O7 -0.00240 0.00186 -0.00414
O8 -0.12746 0.29884 0.09101
O9 0.01030 0.00690 0.00392
O10 0.00624 -0.01228 -0.00101
O11 0.05549 0.41475 -0.09769
O12 -0.00183 -0.00028 -0.00248
O13 -0.00432 0.00255 -0.01180
O14 0.01998 0.00729 -0.01818
O15 0.01620 0.02277 -0.01224
O16 0.00648 -0.00472 -0.02715
O17 0.00042 0.00895 0.00446
O18 0.02051 -0.02364 -0.00262
O19 -0.00387 -0.02035 -0.01699
O20 -0.00243 0.00821 -0.00002
O21 0.00209 -0.00227 0.01168
Mg1 -0.00302 0.04262 -0.01191
Hg1 0.00032 0.00903 -0.00116
Hg2 -0.00115 -0.00103 -0.00273

B11 moved by 0.00219 -0.01484 -0.00001; energy -43415.844486
B1 0.00771 -0.00945 0.00570
B2 -0.00363 0.00475 0.00658
B3 0.04284 -0.10583 -0.01749
B4 -0.00651 0.00811 -0.00452
B5 -0.00368 0.02526 -0.00207
B6 0.00933 -0.01875 -0.00399
B7 -0.00255 0.01543 -0.00972
B8 0.06542 -0.01892 -0.04666
B9 -0.00762 -0.00408 -0.01492
B10 0.02145 0.03141 -0.02424
B11 -0.14633 0.89549 0.01890
B12 -0.00249 -0.00202 -0.00596
O1 -0.00019 -0.00338 0.00023
O2 -0.00938 0.02205 -0.00855
O3 0.00431 0.00802 -0.00600
O4 0.00079 -0.00081 -0.00146
O5 0.00466 0.00446 0.00493
O6 -0.02132 -0.10536 0.03549
O7 0.00478 -0.00039 0.00401
O8 0.14697 -0.32492 -0.10407
O9 -0.00636 -0.00453 -0.00414
O10 -0.00742 0.01358 0.00444
O11 -0.04599 -0.37423 0.08424
O12 0.00350 -0.00158 0.00457
O13 0.00352 -0.00394 0.01115
O14 -0.01989 -0.00732 0.01528
O15 -0.01761 -0.02558 0.01411
O16 -0.00420 0.00367 0.02772
O17 0.00220 -0.00791 -0.00120
O18 -0.01970 0.02141 0.00029
O19 0.00102 0.02083 0.01314
O20 0.00340 -0.00761 -0.00064
O21 -0.00272 0.00177 -0.01066
Mg1 0.00340 -0.04280 0.01366
Hg1 -0.00073 -0.00750 -0.00434
Hg2 0.00301 0.00060 0.00618

B11 moved by -0.00115 -0.00651 0.01347; energy -43415.846665
B1 0.00324 -0.00861 -0.00074
B2 0.00043 -0.00471 0.00948
B3 0.04605 -0.05127 -0.02997
B4 -0.00360 0.00904 0.01076
B5 -0.00507 0.00566 0.00411
B6 -0.00449 -0.00616 -0.00939
B7 -0.00152 0.00893 0.00637
B8 -0.00325 0.01579 0.00562
B9 -0.00457 0.01072 -0.01346
B10 -0.04968 0.06251 0.01123
B11 0.28943 0.41242 -0.46410
B12 0.00284 0.00351 0.00177
O1 0.00167 -0.00025 -0.00408
O2 -0.00655 0.01198 -0.00184
O3 0.00334 0.00702 0.00595
O4 -0.00115 0.00148 -0.00640
O5 0.00017 -0.00046 0.00125
O6 -0.18602 -0.10571 0.22900
O7 -0.00149 -0.00188 -0.00382
O8 -0.01876 -0.04139 0.06520
O9 -0.00184 0.00390 -0.00156
O10 -0.00272 0.00706 0.00443
O11 -0.07154 -0.26003 0.14587
O12 -0.00087 -0.00647 -0.00250
O13 0.00007 -0.01207 0.00306
O14 -0.01441 -0.03060 0.01949
O15 0.00173 -0.00892 0.00598
O16 -0.00007 -0.00371 0.00555
O17 0.00217 -0.00402 -0.00441
O18 0.00722 -0.00377 0.00004
O19 -0.00066 0.01475 0.01793
O20 0.01969 -0.00620 -0.01486
O21 -0.00271 0.00566 -0.00286
Mg1 0.00652 -0.01392 -0.00717
Hg1 -0.00094 0.00288 0.00503
Hg2 -0.00270 -0.01319 0.00904

B11 moved by 0.00115 0.00651 -0.01347; energy -43415.846669
B1 -0.00883 0.00568 0.00119
B2 -0.00207 0.00340 -0.01231
B3 -0.04470 0.05279 0.03497
B4 0.00279 -0.00569 -0.01136
B5 0.00153 -0.00723 -0.00731
B6 0.00751 0.00521 0.01099
B7 -0.00117 -0.00919 -0.00856
B8 0.00110 -0.01146 -0.00433
B9 0.00669 -0.00981 0.01598
B10 0.04694 -0.06283 -0.01086
B11 -0.27214 -0.43609 0.45091
B12 -0.00238 -0.00759 -0.00136
O1 -0.00025 0.00025 0.00488
O2 0.00918 -0.01115 0.00173
O3 -0.00263 -0.00815 -0.00949
O4 -0.00142 -0.00101 0.00754
O5 -0.00152 0.00240 -0.00160
O6 0.16674 0.10354 -0.21737
O7 0.00385 0.00339 0.00369
O8 0.01780 0.04577 -0.06299
O9 0.00578 -0.00157 0.00127
O10 0.00160 -0.00585 -0.00105
O11 0.07545 0.28244 -0.14799
O12 0.00252 0.00457 0.00456
O13 -0.00086 0.01047 -0.00363
O14 0.01451 0.02997 -0.02229
O15 -0.00268 0.00641 -0.00434
O16 0.00241 0.00266 -0.00527
O17 0.00038 0.00512 0.00767
O18 -0.00622 0.00138 -0.00243
O19 -0.00218 -0.01420 -0.02157
O20 -0.01861 0.00680 0.01423
O21 0.00204 -0.00605 0.00402
Mg1 -0.00620 0.01423 0.00855
Hg1 0.00051 -0.00123 -0.01040
Hg2 0.00451 0.01259 -0.00567

B12 moved by 0.01500 0.00000 0.00001; energy -43415.846439
B1 -0.00303 0.00419 0.00233
B2 0.00081 0.00190 -0.00673
B3 0.00829 0.00798 0.00864
B4 -0.00673 0.02646 -0.01075
B5 0.00678 -0.00032 0.00653
B6 0.00620 -0.00181 0.00703
B7 0.08891 0.01349 0.05437
B8 0.00278 0.00163 0.01283
B9 0.07471 0.02701 0.04712
B10 -0.00375 -0.00481 0.00129
B11 -0.00132 0.00101 0.00387
B12 -0.64746 -0.12697 -0.24674
O1 0.00326 0.00307 0.00370
O2 -0.00069 -0.00091 -0.00360
O3 0.00238 0.00105 -0.00942
O4 0.00045 -0.00328 0.00244
O5 0.20230 -0.07786 0.10081
O6 0.00078 0.00118 -0.00288
O7 0.26145 0.16412 0.07213
O8 0.00215 -0.00033 -0.00355
O9 -0.00087 -0.00472 -0.00308
O10 -0.00041 -0.00182 -0.00033
O11 -0.00057 -0.00249 -0.00349
O12 0.09217 0.01391 0.01893
O13 -0.00807 -0.02344 0.00378
O14 -0.00096 0.00045 0.00186
O15 -0.00273 0.00028 -0.00353
O16 -0.01785 0.01974 -0.02033
O17 -0.02629 -0.01228 -0.00877
O18 -0.00303 0.00345 -0.00632
O19 -0.02196 0.00022 -0.01801
O20 0.00352 -0.00168 -0.00300
O21 -0.00865 0.00143 0.00348
Mg1 0.00169 -0.00210 0.00200
Hg1 -0.00002 -0.00956 -0.00510
Hg2 -0.00425 -0.01822 0.00248

B12 moved by -0.01500 0.00000 -0.00001; energy -43415.846452
B1 -0.00253 -0.00717 -0.00192
B2 -0.00250 -0.00317 0.00378
B3 -0.00724 -0.00684 -0.00363
B4 0.00657 -0.02334 0.01012
B5 -0.01031 -0.00105 -0.00979
B6 -0.00302 0.00075 -0.00541
B7 -0.09080 -0.01246 -0.05567
B8 -0.00456 0.00288 -0.01200
B9 -0.07323 -0.02579 -0.04581
B10 0.00140 0.00460 -0.00094
B11 0.00089 -0.00418 -0.00428
B12 0.64381 0.08976 0.25264
O1 -0.00192 -0.00311 -0.00292
O2 0.00336 0.00179 0.00352
O3 -0.00170 -0.00217 0.00574
O4 -0.00301 0.00372 -0.00127
O5 -0.21727 0.09014 -0.11398
O6 -0.00015 0.00032 0.00136
O7 -0.24202 -0.14556 -0.06357
O8 -0.00126 0.00154 0.00497
O9 0.00474 0.00703 0.00283
O10 -0.00077 0.00309 0.00376
O11 0.00033 0.00367 0.00305
O12 -0.09030 -0.01117 -0.01753
O13 0.00719 0.02208 -0.00436
O14 0.00094 -0.00076 -0.00455
O15 0.00161 -0.00299 0.00529
O16 0.02008 -0.02072 0.02056
O17 0.02905 0.01329 0.01210
O18 0.00369 -0.00555 0.00387
O19 0.01901 0.00016 0.01411
O20 -0.00224 0.00208 0.00195
O21 0.00799 -0.00190 -0.00231
Mg1 -0.00143 0.00244 -0.00042
Hg1 -0.00048 0.01097 -0.00032
Hg2 0.00607 0.01756 0.00100

B12 moved by -0.00219 0.01484 0.00001; energy -43415.845229
B1 -0.00354 0.00536 0.00066
B2 -0.00029 0.01156 0.00555
B3 -0.00955 -0.00775 -0.00091
B4 0.05795 0.06969 0.04338
B5 0.00406 0.00032 0.01149
B6 0.00017 -0.00275 -0.00822
B7 0.02580 -0.01063 0.03443
B8 -0.00129 0.00167 0.00036
B9 -0.02325 -0.05564 -0.00926
B10 -0.01228 0.00095 0.01541
B11 -0.00260 -0.00237 0.00487
B12 -0.01031 -0.80949 0.11519
O1 -0.01371 -0.02029 -0.00202
O2 0.00325 0.00002 0.00239
O3 0.00119 -0.00257 0.00455
O4 -0.00021 -0.01301 -0.00553
O5 -0.12528 0.17190 -0.08808
O6 0.00548 -0.00092 -0.00489
O7 0.12012 0.18104 0.04373
O8 0.00180 -0.00022 -0.00089
O9 -0.00018 -0.00520 -0.00417
O10 -0.00031 -0.00100 0.00676
O11 0.00165 0.00265 -0.00197
O12 0.00833 0.40681 -0.07838
O13 -0.01252 0.02997 -0.01760
O14 0.00610 0.00616 -0.00884
O15 -0.00055 0.00268 -0.00309
O16 -0.00697 0.02373 -0.00991
O17 -0.00886 -0.00673 -0.01141
O18 0.00082 -0.00070 0.00014
O19 0.01328 0.00755 0.01300
O20 0.00305 -0.01569 -0.02196
O21 0.00133 -0.01070 -0.00362
Mg1 0.00041 0.00401 -0.00372
Hg1 -0.02213 0.00994 -0.01451
Hg2 -0.00099 0.02962 -0.00294

B12 moved by 0.00219 -0.01484 -0.00001; energy -43415.845083
B1 -0.00198 -0.00838 -0.00024
B2 -0.00138 -0.01292 -0.00854
B3 0.01068 0.00895 0.00601
B4 -0.05962 -0.06783 -0.04424
B5 -0.00777 -0.00177 -0.01485
B6 0.00292 0.00171 0.00985
B7 -0.02875 0.01083 -0.03694
B8 -0.00053 0.00284 0.00026
B9 0.02568 0.05713 0.01196
B10 0.01020 -0.00101 -0.01532
B11 0.00223 -0.00079 -0.00534
B12 0.01559 0.84795 -0.12343
O1 0.01505 0.02024 0.00280
O2 -0.00061 0.00087 -0.00250
O3 -0.00050 0.00148 -0.00817
O4 -0.00241 0.01338 0.00665
O5 0.11536 -0.16775 0.08098
O6 -0.00494 0.00239 0.00344
O7 -0.10948 -0.17740 -0.04107
O8 -0.00094 0.00145 0.00238
O9 0.00410 0.00756 0.00391
O10 -0.00088 0.00230 -0.00336
O11 -0.00191 -0.00150 0.00153
O12 -0.01079 -0.45501 0.09317
O13 0.01212 -0.03161 0.01730
O14 -0.00622 -0.00665 0.00614
O15 -0.00054 -0.00538 0.00492
O16 0.00933 -0.02490 0.01038
O17 0.01169 0.00792 0.01489
O18 -0.00011 -0.00144 -0.00254
O19 -0.01625 -0.00714 -0.01700
O20 -0.00183 0.01634 0.02137
O21 -0.00193 0.01031 0.00481
Mg1 -0.00012 -0.00374 0.00529
Hg1 0.02179 -0.00838 0.00920
Hg2 0.00276 -0.03009 0.00626

B12 moved by -0.00115 -0.00651 0.01347; energy -43415.847433
B1 -0.00059 -0.00221 0.00488
B2 0.00025 -0.00766 -0.00970
B3 0.00207 0.00473 0.01344
B4 -0.04518 -0.02682 -0.04039
B5 -0.00344 0.00422 -0.00439
B6 0.00597 -0.00091 0.01214
B7 0.01213 0.01827 0.00189
B8 -0.00111 0.00021 0.00896
B9 0.04576 0.04537 0.02766
B10 0.00800 0.01470 -0.00910
B11 -0.00124 0.00367 0.00089
B12 -0.11893 0.45947 -0.36217
O1 0.01022 0.01255 0.00377
O2 -0.00116 0.00192 -0.00643
O3 -0.00131 0.00268 -0.01054
O4 -0.00173 0.00794 0.00635
O5 0.11124 -0.11955 0.15578
O6 -0.00078 -0.00176 0.00014
O7 -0.02536 -0.05319 0.05615
O8 0.00172 -0.00051 -0.00238
O9 0.00111 -0.00031 -0.00104
O10 -0.00101 0.00094 -0.00372
O11 0.00143 -0.00469 -0.00275
O12 -0.00452 -0.27765 0.13232
O13 0.00705 -0.03084 0.01626
O14 0.00102 -0.00989 -0.00567
O15 0.00070 -0.00461 -0.00069
O16 0.00081 -0.00844 -0.00148
O17 0.00307 -0.00123 0.00400
O18 -0.00203 0.00216 -0.00576
O19 -0.01174 -0.00318 -0.01749
O20 -0.00171 0.00961 0.02235
O21 -0.00490 0.00802 0.00545
Mg1 -0.00090 -0.00621 0.00646
Hg1 0.01424 -0.01074 0.00236
Hg2 0.00082 -0.02610 0.00242

B12 moved by 0.00115 0.00651 -0.01347; energy -43415.847415
B1 -0.00492 -0.00090 -0.00454
B2 -0.00197 0.00633 0.00676
B3 -0.00083 -0.00352 -0.00846
B4 0.04441 0.02976 0.03982
B5 -0.00030 -0.00561 0.00087
B6 -0.00292 -0.00013 -0.01056
B7 -0.01509 -0.01804 -0.00478
B8 -0.00075 0.00431 -0.00839
B9 -0.04399 -0.04434 -0.02491
B10 -0.01028 -0.01502 0.00948
B11 0.00086 -0.00684 -0.00132
B12 0.13633 -0.44818 0.36859
O1 -0.00883 -0.01256 -0.00296
O2 0.00381 -0.00103 0.00638
O3 0.00201 -0.00385 0.00695
O4 -0.00086 -0.00751 -0.00523
O5 -0.12569 0.12772 -0.16191
O6 0.00135 0.00329 -0.00166
O7 0.02490 0.05201 -0.05663
O8 -0.00088 0.00173 0.00387
O9 0.00281 0.00272 0.00087
O10 -0.00017 0.00040 0.00714
O11 -0.00174 0.00588 0.00233
O12 0.00540 0.25646 -0.13003
O13 -0.00764 0.02939 -0.01672
O14 -0.00119 0.00967 0.00305
O15 -0.00175 0.00185 0.00254
O16 0.00163 0.00721 0.00220
O17 -0.00014 0.00241 -0.00046
O18 0.00278 -0.00433 0.00337
O19 0.00885 0.00363 0.01348
O20 0.00302 -0.00900 -0.02326
O21 0.00427 -0.00843 -0.00432
Mg1 0.00123 0.00656 -0.00487
Hg1 -0.01464 0.01231 -0.00787
Hg2 0.00092 0.02560 0.00117

O1 moved by 0.01500 0.00000 0.00001; energy -43415.848796
B1 -0.00544 -0.00244 -0.00203
B2 0.15123 0.09165 0.05746
B3 -0.00204 -0.00176 0.00446
B4 0.06393 0.03445 -0.01491
B5 0.00086 0.00069 0.00069
B6 0.00019 -0.00248 -0.00220
B7 -0.00434 0.00021 -0.00456
B8 0.00037 0.00346 0.00268
B9 0.00185 0.00025 0.00248
B10 -0.01706 -0.00203 0.00430
B11 -0.00118 -0.00082 0.00116
B12 0.00285 -0.01610 0.00420
O1 -0.33159 -0.23436 -0.01399
O2 0.00234 0.00230 -0.00170
O3 0.00101 0.00079 0.00256
O4 0.09878 0.05239 0.01671
O5 -0.00344 0.00567 -0.00238
O6 0.00601 -0.00201 -0.00213
O7 0.00519 0.00758 0.00180
O8 0.00111 -0.00084 -0.00010
O9 0.00199 -0.00062 0.00127
O10 -0.00127 0.00202 0.00589
O11 0.00028 0.00079 -0.00100
O12 0.02320 0.04939 -0.00369
O13 -0.01006 -0.02100 0.01204
O14 0.00488 0.00458 -0.00457
O15 -0.00156 -0.00224 -0.00059
O16 0.00280 -0.00497 -0.00066
O17 0.00047 0.00116 0.00083
O18 0.00001 -0.00120 -0.00086
O19 -0.00040 0.00083 -0.00143
O20 0.03691 0.01591 -0.05811
O21 -0.02191 0.01308 0.01402
Mg1 -0.00015 -0.00092 -0.00121
Hg1 0.00268 0.00259 -0.00738
Hg2 -0.00852 0.00399 -0.00905

O1 moved by -0.01500 0.00000 -0.00001; energy -43415.848731
B1 -0.00005 -0.00061 0.00242
B2 -0.15877 -0.10363 -0.06589
B3 0.00305 0.00286 0.00054
B4 -0.06407 -0.02878 0.01301
B5 -0.00449 -0.00211 -0.00402
B6 0.00297 0.00147 0.00389
B7 0.00159 -0.00027 0.00238
B8 -0.00220 0.00106 -0.00202
B9 0.00049 0.00093 0.00013
B10 0.01477 0.00185 -0.00406
B11 0.00074 -0.00236 -0.00156
B12 -0.00234 0.01221 -0.00378
O1 0.34161 0.24272 0.02134
O2 0.00033 -0.00141 0.00164
O3 -0.00036 -0.00192 -0.00624
O4 -0.10453 -0.05379 -0.01593
O5 0.00199 -0.00389 0.00196
O6 -0.00536 0.00352 0.00060
O7 -0.00280 -0.00614 -0.00194
O8 -0.00023 0.00206 0.00156
O9 0.00185 0.00297 -0.00150
O10 0.00004 -0.00073 -0.00254
O11 -0.00052 0.00042 0.00057
O12 -0.02141 -0.05051 0.00569
O13 0.00950 0.01865 -0.01213
O14 -0.00490 -0.00490 0.00184
O15 0.00047 -0.00048 0.00238
O16 -0.00048 0.00389 0.00113
O17 0.00216 -0.00015 0.00244
O18 0.00068 -0.00094 -0.00156
O19 -0.00237 -0.00041 -0.00227
O20 -0.03581 -0.01491 0.05635
O21 0.02159 -0.01282 -0.01245
Mg1 0.00039 0.00128 0.00276
Hg1 -0.00412 -0.00064 0.00241
Hg2 0.01057 -0.00450 0.01284

O1 moved by -0.00219 0.01484 0.00001; energy -43415.847983
B1 -0.00160 0.00283 0.00306
B2 0.05761 0.15380 0.05006
B3 0.00214 0.00024 0.00712
B4 0.02792 0.16262 -0.06946
B5 -0.00125 -0.00485 0.00205
B6 -0.00009 -0.00220 -0.00271
B7 -0.00649 -0.00934 -0.00300
B8 -0.00197 0.00229 -0.00550
B9 -0.00365 -0.02204 0.00422
B10 -0.00354 0.00051 0.00299
B11 -0.00017 0.00167 0.00091
B12 0.00294 -0.01975 0.00415
O1 -0.18461 -0.47401 0.02911
O2 0.00029 0.00070 -0.00146
O3 0.00210 0.00115 0.00185
O4 0.03932 -0.01369 0.00133
O5 0.00005 0.01333 -0.00097
O6 0.00225 -0.00213 -0.00139
O7 0.00698 0.00963 0.00236
O8 0.00075 -0.00131 0.00366
O9 0.00099 0.00160 -0.00495
O10 -0.00041 -0.00075 0.00388
O11 -0.00060 -0.00068 -0.00213
O12 0.03554 0.05268 -0.00520
O13 -0.01250 0.07140 -0.04957
O14 -0.00030 -0.00055 -0.00357
O15 -0.00058 0.00079 0.00020
O16 0.00120 0.00754 0.00421
O17 0.00502 0.00882 0.00031
O18 0.00081 -0.00141 0.00183
O19 -0.00626 0.01131 -0.00861
O20 0.01494 -0.01522 -0.01469
O21 0.02006 0.05485 0.06260
Mg1 -0.00038 -0.00554 -0.00881
Hg1 -0.00637 0.01705 0.00036
Hg2 0.00983 -0.00136 -0.00423

O1 moved by 0.00219 -0.01484 -0.00001; energy -43415.848024
B1 -0.00392 -0.00588 -0.00263
B2 -0.06802 -0.16197 -0.05829
B3 -0.00099 0.00093 -0.00203
B4 -0.02240 -0.14733 0.05904
B5 -0.00244 0.00344 -0.00545
B6 0.00317 0.00119 0.00435
B7 0.00379 0.00928 0.00081
B8 0.00013 0.00220 0.00613
B9 0.00573 0.02286 -0.00170
B10 0.00154 -0.00058 -0.00278
B11 -0.00019 -0.00482 -0.00136
B12 -0.00242 0.01573 -0.00373
O1 0.18903 0.46672 -0.01087
O2 0.00235 0.00019 0.00136
O3 -0.00144 -0.00225 -0.00544
O4 -0.04129 0.01496 -0.00012
O5 -0.00136 -0.01135 0.00061
O6 -0.00174 0.00362 -0.00006
O7 -0.00461 -0.00808 -0.00248
O8 0.00010 0.00256 -0.00219
O9 0.00293 0.00075 0.00473
O10 -0.00078 0.00203 -0.00052
O11 0.00032 0.00184 0.00168
O12 -0.03281 -0.05358 0.00713
O13 0.01133 -0.07141 0.04736
O14 0.00015 0.00007 0.00087
O15 -0.00049 -0.00349 0.00163
O16 0.00114 -0.00861 -0.00369
O17 -0.00242 -0.00792 0.00301
O18 -0.00008 -0.00072 -0.00425
O19 0.00338 -0.01071 0.00472
O20 -0.01439 0.01525 0.01476
O21 -0.02138 -0.05608 -0.06292
Mg1 0.00067 0.00586 0.01040
Hg1 0.00557 -0.01531 -0.00566
Hg2 -0.00816 0.00059 0.00755

O1 moved by -0.00115 -0.00651 0.01347; energy -43415.848486
B1 -0.00864 -0.00166 -0.00669
B2 -0.00254 -0.03353 0.07857
B3 -0.00056 0.00295 -0.00582
B4 -0.03513 -0.12535 0.13794
B5 -0.00137 0.00593 -0.00628
B6 0.00350 -0.00526 -0.00426
B7 0.00372 0.00330 0.00464
B8 0.00045 0.00121 -0.00240
B9 0.00697 0.01629 -0.00062
B10 0.01191 0.00357 -0.00605
B11 0.00118 -0.00274 -0.00507
B12 0.00166 0.00598 0.00069
O1 0.10851 0.24437 -0.28552
O2 0.00461 -0.00097 0.00468
O3 0.00099 0.00058 0.00043
O4 -0.03848 -0.00745 -0.02813
O5 -0.00476 -0.00664 -0.00210
O6 -0.00545 0.00356 0.00256
O7 -0.00325 -0.00359 -0.00357
O8 -0.00150 0.00271 0.00288
O9 0.00327 -0.00232 0.00594
O10 0.00102 0.00375 0.01282
O11 -0.00019 0.00032 0.00303
O12 -0.01449 -0.02084 -0.00779
O13 0.01402 -0.06606 0.03022
O14 -0.00364 -0.00548 0.00404
O15 -0.00061 -0.00350 0.00405
O16 -0.00087 0.00157 -0.00007
O17 -0.00116 -0.00559 0.00150
O18 -0.00116 0.00023 0.00028
O19 0.00075 -0.00588 0.00508
O20 -0.05589 -0.01550 0.05966
O21 0.00601 0.02301 -0.00949
Mg1 -0.00110 0.00147 -0.00160
Hg1 0.00626 -0.00638 0.00393
Hg2 0.00596 -0.00210 0.01249

O1 moved by 0.00115 0.00651 -0.01347; energy -43415.848374
B1 0.00309 -0.00139 0.00715
B2 0.00268 0.03409 -0.07974
B3 0.00163 -0.00185 0.01093
B4 0.04185 0.14659 -0.14910
B5 -0.00226 -0.00733 0.00296
B6 -0.00037 0.00418 0.00586
B7 -0.00644 -0.00338 -0.00683
B8 -0.00227 0.00331 0.00306
B9 -0.00492 -0.01552 0.00324
B10 -0.01413 -0.00377 0.00630
B11 -0.00161 -0.00038 0.00471
B12 -0.00120 -0.01006 -0.00028
O1 -0.11869 -0.26760 0.29697
O2 -0.00194 0.00189 -0.00481
O3 -0.00030 -0.00167 -0.00402
O4 0.03635 0.00830 0.02900
O5 0.00347 0.00868 0.00175
O6 0.00616 -0.00212 -0.00411
O7 0.00565 0.00512 0.00344
O8 0.00239 -0.00154 -0.00142
O9 0.00066 0.00461 -0.00612
O10 -0.00214 -0.00239 -0.00920
O11 -0.00007 0.00086 -0.00350
O12 0.01643 0.01912 0.01018
O13 -0.01539 0.06637 -0.03159
O14 0.00360 0.00516 -0.00681
O15 -0.00049 0.00078 -0.00228
O16 0.00320 -0.00267 0.00053
O17 0.00374 0.00652 0.00178
O18 0.00186 -0.00236 -0.00267
O19 -0.00359 0.00652 -0.00895
O20 0.05890 0.01661 -0.06235
O21 -0.00650 -0.02307 0.01131
Mg1 0.00136 -0.00120 0.00306
Hg1 -0.00666 0.00808 -0.00930
Hg2 -0.00406 0.00150 -0.00916

O2 moved by 0.01500 0.00000 0.00001; energy -43415.847534
B1 0.28219 0.05923 0.09798
B2 -0.00273 -0.00153 -0.00341
B3 0.06463 0.00709 0.00861
B4 -0.00338 0.00493 -0.00315
B5 -0.01745 -0.02062 -0.00151
B6 -0.01194 0.02471 0.02260
B7 -0.00291 -0.00374 -0.00201
B8 -0.00591 -0.00120 0.00251
B9 -0.00844 0.00781 -0.00848
B10 -0.00107 -0.00532 -0.00087
B11 0.00677 0.01015 -0.00264
B12 -0.00179 -0.00037 -0.00192
O1 0.00173 -0.00088 0.00367
O2 -0.49724 -0.05529 -0.21061
O3 0.00355 -0.01095 -0.01503
O4 -0.00098 -0.00141 -0.00128
O5 0.00578 0.00199 0.00502
O6 -0.00469 -0.00021 0.00232
O7 0.00275 0.00170 0.00189
O8 0.00246 -0.00442 -0.00081
O9 0.02632 0.05441 0.02689
O10 0.08521 -0.03040 0.01844
O11 0.00895 -0.04546 0.01177
O12 0.00143 -0.00215 0.00247
O13 0.00229 -0.00651 0.00415
O14 -0.00774 0.01915 -0.02343
O15 0.00338 0.00746 -0.00239
O16 0.00177 0.00206 -0.00012
O17 0.00825 0.00606 0.00499
O18 0.01854 0.00224 -0.00398
O19 0.02954 -0.01092 0.06484
O20 0.00205 0.00033 -0.00009
O21 0.00062 0.00142 0.00220
Mg1 0.00936 -0.00889 -0.00262
Hg1 -0.00083 -0.00062 0.00042
Hg2 -0.00049 0.00010 0.00357

O2 moved by -0.01500 0.00000 -0.00001; energy -43415.847351
B1 -0.31414 -0.07213 -0.11329
B2 0.00110 0.00028 0.00051
B3 -0.06297 -0.00736 -0.00228
B4 0.00247 -0.00165 0.00267
B5 0.01407 0.01944 -0.00173
B6 0.01496 -0.02630 -0.02159
B7 0.00021 0.00372 -0.00017
B8 0.00423 0.00567 -0.00182
B9 0.01066 -0.00700 0.01127
B10 -0.00119 0.00490 0.00112
B11 -0.00724 -0.01353 0.00223
B12 0.00227 -0.00368 0.00237
O1 -0.00028 0.00091 -0.00294
O2 0.52847 0.06689 0.22561
O3 -0.00268 0.00993 0.01164
O4 -0.00164 0.00190 0.00246
O5 -0.00714 -0.00007 -0.00544
O6 0.00527 0.00177 -0.00383
O7 -0.00040 -0.00023 -0.00205
O8 -0.00166 0.00569 0.00230
O9 -0.02246 -0.05293 -0.02767
O10 -0.08946 0.03287 -0.01579
O11 -0.00940 0.04652 -0.01208
O12 0.00024 0.00026 -0.00045
O13 -0.00306 0.00500 -0.00477
O14 0.00803 -0.01899 0.02038
O15 -0.00453 -0.01028 0.00422
O16 0.00053 -0.00322 0.00057
O17 -0.00573 -0.00510 -0.00176
O18 -0.01794 -0.00408 0.00168
O19 -0.03254 0.01146 -0.06779
O20 -0.00070 0.00026 -0.00083
O21 -0.00123 -0.00188 -0.00106
Mg1 -0.00897 0.00946 0.00436
Hg1 0.00052 0.00220 -0.00592
Hg2 0.00231 -0.00072 -0.00011

O2 moved by -0.00219 0.01484 0.00001; energy -43415.849064
B1 0.02216 0.10767 0.01230
B2 -0.00306 -0.00156 -0.00213
B3 -0.00443 0.09651 -0.02178
B4 -0.00170 0.00102 0.00503
B5 -0.00727 -0.01469 0.00035
B6 0.00353 -0.00490 -0.00462
B7 -0.00107 -0.00733 0.00060
B8 0.00050 -0.01194 0.00011
B9 0.00365 -0.00029 0.00478
B10 -0.00521 -0.01641 0.00276
B11 -0.00605 -0.02558 0.00168
B12 -0.00080 -0.00290 0.00172
O1 0.00241 0.00067 -0.00124
O2 0.01363 -0.29716 0.04341
O3 -0.01279 0.00933 0.01414
O4 -0.00038 -0.00135 -0.00175
O5 -0.00222 -0.00084 -0.00119
O6 0.00249 0.00860 -0.00386
O7 0.00151 0.00181 -0.00007
O8 -0.00308 0.01572 0.00422
O9 0.04829 0.03598 0.02856
O10 -0.04546 -0.00969 -0.00215
O11 -0.02785 0.06246 -0.02153
O12 0.00078 -0.00026 -0.00144
O13 -0.00077 -0.00058 -0.00331
O14 0.01635 0.02927 -0.04096
O15 0.00147 0.00748 -0.00016
O16 0.00076 0.00763 -0.00106
O17 0.00675 0.00767 0.00556
O18 0.00440 0.01045 -0.00119
O19 -0.00660 -0.01040 -0.00967
O20 0.00541 0.00654 -0.00530
O21 0.00039 0.00051 0.00188
Mg1 -0.00600 0.00187 -0.00806
Hg1 -0.00282 -0.00129 0.00658
Hg2 0.00306 -0.00404 -0.00228

O2 moved by 0.00219 -0.01484 -0.00001; energy -43415.849031
B1 -0.02562 -0.10880 -0.01063
B2 0.00137 0.00026 -0.00085
B3 0.00832 -0.10114 0.03487
B4 0.00082 0.00231 -0.00562
B5 0.00347 0.01310 -0.00375
B6 -0.00057 0.00410 0.00645
B7 -0.00166 0.00718 -0.00277
B8 -0.00244 0.01641 0.00057
B9 -0.00148 0.00112 -0.00213
B10 0.00296 0.01616 -0.00250
B11 0.00578 0.02249 -0.00213
B12 0.00127 -0.00117 -0.00132
O1 -0.00095 -0.00064 0.00206
O2 -0.01562 0.30259 -0.05450
O3 0.01321 -0.01038 -0.01760
O4 -0.00220 0.00181 0.00291
O5 0.00088 0.00278 0.00082
O6 -0.00195 -0.00710 0.00240
O7 0.00087 -0.00032 -0.00006
O8 0.00398 -0.01456 -0.00279
O9 -0.04507 -0.03367 -0.02959
O10 0.04414 0.01052 0.00568
O11 0.02873 -0.06276 0.02182
O12 0.00087 -0.00164 0.00350
O13 0.00002 -0.00094 0.00273
O14 -0.01665 -0.02954 0.03878
O15 -0.00250 -0.01009 0.00191
O16 0.00159 -0.00863 0.00150
O17 -0.00412 -0.00661 -0.00228
O18 -0.00349 -0.01258 -0.00122
O19 0.00365 0.01111 0.00575
O20 -0.00414 -0.00604 0.00445
O21 -0.00100 -0.00095 -0.00069
Mg1 0.00647 -0.00068 0.01042
Hg1 0.00232 0.00282 -0.01190
Hg2 -0.00125 0.00344 0.00571

O2 moved by -0.00115 -0.00651 0.01347; energy -43415.848845
B1 0.03884 -0.03377 0.09112
B2 0.00623 -0.00114 -0.00544
B3 0.00463 -0.06756 0.10683
B4 0.00043 0.00458 -0.00961
B5 -0.00558 -0.00677 -0.00224
B6 0.00260 0.00973 0.01994
B7 -0.00553 0.00303 -0.00671
B8 -0.00386 0.00825 0.00523
B9 -0.00689 0.00997 -0.01397
B10 0.00346 0.02607 -0.00067
B11 0.00083 0.01489 0.00119
B12 -0.00222 -0.00016 -0.00600
O1 -0.00165 -0.00166 0.00456
O2 -0.13298 0.16352 -0.29895
O3 -0.00738 0.00379 -0.00891
O4 -0.00410 0.00455 0.00932
O5 0.00605 0.00240 0.00788
O6 0.00237 -0.00853 -0.00048
O7 0.00438 0.00141 0.00396
O8 0.00507 -0.00926 -0.00384
O9 0.01613 0.02633 -0.00712
O10 0.04123 0.00022 -0.01822
O11 0.01784 -0.03801 -0.00166
O12 0.00225 -0.00273 0.00547
O13 0.00094 -0.00767 0.00785
O14 -0.02677 -0.06780 0.05863
O15 0.00010 -0.00028 -0.00236
O16 0.00214 -0.00813 0.00084
O17 0.00245 0.00024 0.00307
O18 -0.00131 -0.00740 -0.00656
O19 0.04703 -0.00823 0.06132
O20 -0.00623 -0.00921 0.00652
O21 -0.00368 0.00280 0.00438
Mg1 0.00100 -0.00842 0.01285
Hg1 0.00346 0.00519 -0.01596
Hg2 -0.00129 -0.00026 -0.00227

O2 moved by 0.00115 0.00651 -0.01347; energy -43415.848965
B1 -0.04266 0.03046 -0.08931
B2 -0.00802 -0.00013 0.00249
B3 0.00222 0.05629 -0.08886
B4 -0.00131 -0.00123 0.00904
B5 0.00178 0.00505 -0.00107
B6 0.00040 -0.01060 -0.01814
B7 0.00280 -0.00325 0.00454
B8 0.00194 -0.00374 -0.00470
B9 0.00912 -0.00912 0.01660
B10 -0.00579 -0.02622 0.00105
B11 -0.00133 -0.01816 -0.00156
B12 0.00269 -0.00395 0.00639
O1 0.00311 0.00167 -0.00373
O2 0.12695 -0.14830 0.28059
O3 0.00816 -0.00500 0.00502
O4 0.00158 -0.00423 -0.00834
O5 -0.00736 -0.00042 -0.00820
O6 -0.00170 0.00998 -0.00109
O7 -0.00198 0.00010 -0.00406
O8 -0.00418 0.01048 0.00532
O9 -0.01183 -0.02345 0.00724
O10 -0.04204 0.00078 0.02229
O11 -0.01797 0.03926 0.00093
O12 -0.00060 0.00084 -0.00341
O13 -0.00170 0.00615 -0.00845
O14 0.02592 0.06565 -0.05950
O15 -0.00114 -0.00234 0.00415
O16 0.00023 0.00726 -0.00034
O17 0.00028 0.00092 0.00026
O18 0.00205 0.00518 0.00417
O19 -0.04870 0.00874 -0.06396
O20 0.00745 0.00961 -0.00737
O21 0.00312 -0.00328 -0.00326
Mg1 -0.00061 0.00886 -0.01111
Hg1 -0.00400 -0.00364 0.01054
Hg2 0.00310 -0.00028 0.00583

O3 moved by 0.01500 0.00000 0.00001; energy -43415.848029
B1 0.01732 -0.00739 0.00562
B2 -0.00011 -0.00136 -0.00274
B3 -0.00354 0.00335 0.00058
B4 -0.00076 0.00090 -0.00129
B5 -0.00309 -0.00056 -0.00305
B6 0.24887 0.03622 0.19967
B7 -0.00312 0.00241 -0.00275
B8 -0.01556 0.03233 -0.00460
B9 -0.00068 -0.00069 0.00047
B10 0.00308 0.00021 -0.00147
B11 -0.00072 -0.00566 0.00109
B12 0.00230 -0.00086 -0.00091
O1 0.00140 0.00191 0.00211
O2 0.00445 -0.01234 -0.01468
O3 -0.43496 -0.02237 -0.24344
O4 0.00196 0.00094 0.00169
O5 -0.00103 0.00283 -0.00236
O6 -0.00231 0.00594 -0.00005
O7 0.00220 -0.00030 0.00221
O8 0.01538 0.00335 -0.00587
O9 -0.00080 0.00277 0.00059
O10 -0.02412 0.01778 0.02571
O11 0.00100 0.00108 -0.00048
O12 0.00066 -0.00088 0.00172
O13 -0.00015 -0.00047 0.00053
O14 -0.00081 -0.00150 -0.00117
O15 -0.00002 -0.00650 0.00180
O16 0.00486 -0.00544 0.00707
O17 0.00207 -0.00018 0.00257
O18 0.08006 -0.03396 0.04957
O19 0.00620 -0.00006 -0.00153
O20 -0.00066 -0.00027 0.00001
O21 0.01407 0.00215 0.00586
Mg1 0.07558 0.00442 0.00593
Hg1 -0.00151 -0.00162 -0.00546
Hg2 0.01249 -0.01619 -0.02296

O3 moved by -0.01500 0.00000 -0.00001; energy -43415.848022
B1 -0.02259 0.00423 -0.00519
B2 -0.00153 0.00002 -0.00029
B3 0.00464 -0.00214 0.00451
B4 -0.00014 0.00245 0.00071
B5 -0.00056 -0.00090 -0.00026
B6 -0.25349 -0.04049 -0.21499
B7 0.00039 -0.00254 0.00056
B8 0.01366 -0.02806 0.00532
B9 0.00275 0.00156 0.00204
B10 -0.00533 -0.00031 0.00173
B11 0.00042 0.00241 -0.00157
B12 -0.00178 -0.00318 0.00133
O1 0.00003 -0.00188 -0.00127
O2 -0.00178 0.01299 0.01435
O3 0.43507 0.02298 0.25756
O4 -0.00464 -0.00052 -0.00059
O5 -0.00028 -0.00086 0.00199
O6 0.00280 -0.00455 -0.00145
O7 0.00015 0.00178 -0.00234
O8 -0.01447 -0.00190 0.00728
O9 0.00465 -0.00039 -0.00084
O10 0.02333 -0.01622 -0.02179
O11 -0.00128 0.00011 0.00005
O12 0.00100 -0.00104 0.00034
O13 -0.00059 -0.00108 -0.00109
O14 0.00071 0.00109 -0.00156
O15 -0.00102 0.00387 -0.00003
O16 -0.00256 0.00439 -0.00674
O17 0.00055 0.00122 0.00070
O18 -0.08099 0.03262 -0.05380
O19 -0.00896 0.00047 -0.00223
O20 0.00195 0.00076 -0.00086
O21 -0.01451 -0.00254 -0.00458
Mg1 -0.06626 -0.00361 -0.00432
Hg1 0.00109 0.00324 0.00008
Hg2 -0.01045 0.01596 0.02723

O3 moved by -0.00219 0.01484 0.00001; energy -43415.850313
B1 0.00490 -0.01596 -0.00426
B2 -0.00199 -0.00330 -0.00426
B3 0.00454 -0.00881 0.00400
B4 0.00156 -0.00051 -0.00297
B5 -0.00434 -0.00787 -0.00030
B6 -0.00003 0.08057 0.02517
B7 -0.00054 -0.00123 0.00054
B8 -0.00093 -0.00361 0.00746
B9 0.00075 -0.00404 0.00567
B10 0.00163 -0.01183 0.00086
B11 -0.00391 -0.01009 0.00330
B12 0.00150 -0.00397 0.00320
O1 0.00198 0.00164 0.00244
O2 -0.00939 0.01059 0.00991
O3 0.04046 -0.12500 -0.08582
O4 -0.00087 0.00277 0.00506
O5 0.00101 0.00132 -0.00572
O6 0.00258 0.01944 0.00077
O7 0.00005 0.00073 -0.00158
O8 0.00468 0.00599 -0.00173
O9 0.00363 0.00989 0.00225
O10 0.01020 0.01134 0.04818
O11 -0.00060 0.00873 -0.00160
O12 0.00045 0.00071 0.00141
O13 -0.00124 0.00241 -0.00110
O14 -0.00092 0.01197 -0.00405
O15 0.00058 0.00331 -0.00194
O16 0.00046 0.00008 -0.00356
O17 0.00166 0.00164 0.00151
O18 -0.03287 -0.01429 -0.02242
O19 -0.00210 0.00231 -0.00405
O20 -0.00106 0.00557 0.00098
O21 -0.00249 -0.00001 0.00410
Mg1 -0.00484 0.01053 -0.00040
Hg1 -0.00007 0.00141 -0.00481
Hg2 -0.01446 0.01755 0.02373

O3 moved by 0.00219 -0.01484 -0.00001; energy -43415.850336
B1 -0.01019 0.01270 0.00463
B2 0.00028 0.00199 0.00127
B3 -0.00350 0.00987 0.00116
B4 -0.00243 0.00383 0.00234
B5 0.00067 0.00641 -0.00305
B6 0.00570 -0.08044 -0.01994
B7 -0.00223 0.00117 -0.00278
B8 -0.00098 0.00837 -0.00688
B9 0.00146 0.00490 -0.00302
B10 -0.00380 0.01163 -0.00059
B11 0.00338 0.00696 -0.00358
B12 -0.00107 -0.00005 -0.00285
O1 -0.00050 -0.00161 -0.00161
O2 0.01220 -0.00978 -0.01030
O3 -0.04180 0.12253 0.07803
O4 -0.00167 -0.00225 -0.00381
O5 -0.00242 0.00052 0.00545
O6 -0.00180 -0.01749 -0.00227
O7 0.00236 0.00074 0.00150
O8 -0.00367 -0.00484 0.00312
O9 0.00023 -0.00745 -0.00245
O10 -0.01162 -0.00968 -0.04518
O11 0.00037 -0.00752 0.00110
O12 0.00123 -0.00263 0.00067
O13 0.00047 -0.00393 0.00051
O14 0.00090 -0.01242 0.00128
O15 -0.00167 -0.00605 0.00375
O16 0.00190 -0.00121 0.00409
O17 0.00098 -0.00061 0.00179
O18 0.03374 0.01167 0.02000
O19 -0.00075 -0.00177 0.00019
O20 0.00230 -0.00499 -0.00182
O21 0.00186 -0.00043 -0.00291
Mg1 0.00455 -0.01002 0.00219
Hg1 -0.00036 0.00011 -0.00068
Hg2 0.01589 -0.01826 -0.01933

O3 moved by -0.00115 -0.00651 0.01347; energy -43415.849178
B1 0.01548 -0.02057 0.00004
B2 -0.00283 -0.00589 -0.00697
B3 0.00022 -0.00052 0.01614
B4 -0.00047 0.00193 -0.00183
B5 -0.00673 -0.00236 -0.00774
B6 0.13361 0.00381 0.25799
B7 -0.00617 0.00204 -0.00843
B8 -0.00691 0.01783 -0.01195
B9 0.00886 0.00620 0.00701
B10 -0.00484 0.00167 0.00389
B11 -0.00516 0.00551 0.00659
B12 -0.00745 0.00346 -0.00800
O1 0.00406 0.00292 0.00372
O2 -0.00637 0.01041 -0.00423
O3 -0.17415 -0.04783 -0.34916
O4 0.00108 0.00856 0.01095
O5 -0.00604 -0.01346 0.01031
O6 0.00488 -0.00331 -0.00915
O7 0.00644 0.00027 0.00608
O8 0.00043 -0.01027 -0.00148
O9 0.00077 0.00997 0.00454
O10 0.01104 0.04911 0.03625
O11 0.00131 -0.00103 -0.00356
O12 0.00242 -0.00434 0.00409
O13 -0.00237 -0.00444 -0.00066
O14 0.00229 -0.00355 -0.00564
O15 -0.00039 -0.00615 0.00409
O16 0.00374 -0.00294 0.00853
O17 0.00477 0.00138 0.00672
O18 0.05688 -0.00579 0.00770
O19 -0.00407 -0.00144 -0.00947
O20 0.00158 0.00311 -0.00170
O21 -0.00397 0.00628 0.00469
Mg1 -0.00985 -0.00397 0.02247
Hg1 -0.00092 -0.00333 -0.01195
Hg2 -0.01120 0.00669 0.02011

O3 moved by 0.00115 0.00651 -0.01347; energy -43415.849203
B1 -0.02106 0.01747 0.00032
B2 0.00112 0.00459 0.00400
B3 0.00089 0.00159 -0.01106
B4 -0.00043 0.00143 0.00128
B5 0.00308 0.00091 0.00440
B6 -0.14242 -0.01009 -0.26603
B7 0.00342 -0.00213 0.00621
B8 0.00508 -0.01325 0.01259
B9 -0.00663 -0.00532 -0.00431
B10 0.00260 -0.00184 -0.00362
B11 0.00477 -0.00868 -0.00701
B12 0.00786 -0.00747 0.00837
O1 -0.00256 -0.00291 -0.00291
O2 0.00898 -0.00948 0.00431
O3 0.18915 0.05214 0.35319
O4 -0.00361 -0.00800 -0.00968
O5 0.00450 0.01511 -0.01043
O6 -0.00428 0.00480 0.00764
O7 -0.00404 0.00120 -0.00619
O8 0.00050 0.01156 0.00296
O9 0.00315 -0.00761 -0.00480
O10 -0.01261 -0.04863 -0.03284
O11 -0.00157 0.00223 0.00311
O12 -0.00074 0.00239 -0.00204
O13 0.00160 0.00288 0.00006
O14 -0.00235 0.00316 0.00288
O15 -0.00071 0.00346 -0.00229
O16 -0.00139 0.00182 -0.00803
O17 -0.00215 -0.00034 -0.00344
O18 -0.05672 0.00335 -0.00979
O19 0.00123 0.00197 0.00562
O20 -0.00030 -0.00264 0.00086
O21 0.00330 -0.00668 -0.00350
Mg1 0.00958 0.00432 -0.02075
Hg1 0.00050 0.00489 0.00651
Hg2 0.01224 -0.00624 -0.01562

O4 moved by 0.01500 0.00000 0.00001; energy -43415.847600
B1 -0.00631 -0.00087 0.00009
B2 0.30141 0.00878 -0.06397
B3 0.00300 0.00036 0.00464
B4 -0.01247 -0.02545 0.02005
B5 -0.00629 -0.00257 -0.00531
B6 -0.00129 -0.00005 -0.00034
B7 0.00095 0.00504 -0.00088
B8 -0.00122 0.00225 0.00256
B9 -0.00143 -0.00022 0.00047
B10 -0.00008 0.00133 -0.00273
B11 0.00241 -0.00330 -0.00066
B12 0.00196 -0.00061 0.00051
O1 0.10381 0.05672 -0.00561
O2 0.00168 0.00144 -0.00276
O3 0.00361 0.00033 0.00150
O4 -0.49647 -0.01553 0.08453
O5 0.00233 0.00195 0.00189
O6 -0.00236 -0.00022 0.00265
O7 -0.00109 0.00067 -0.00037
O8 -0.00023 0.00176 -0.00072
O9 0.00538 0.00229 -0.00062
O10 0.00072 0.00061 0.00377
O11 -0.00113 0.00058 -0.00016
O12 0.00865 0.00148 0.00281
O13 -0.00105 0.00445 -0.00309
O14 -0.00075 -0.00042 -0.00168
O15 0.00006 -0.00190 0.00178
O16 -0.00316 -0.00107 -0.00065
O17 0.00407 -0.00548 0.00565
O18 0.00138 -0.00131 -0.00244
O19 -0.00172 -0.00099 -0.00366
O20 0.01163 -0.00518 -0.00374
O21 0.04566 -0.03415 -0.04499
Mg1 0.00359 0.00357 0.00771
Hg1 0.02452 -0.00607 -0.00769
Hg2 0.01022 0.01175 0.01144

O4 moved by -0.01500 0.00000 -0.00001; energy -43415.847810
B1 0.00070 -0.00224 0.00024
B2 -0.27021 -0.01214 0.04871
B3 -0.00191 0.00072 0.00048
B4 0.01165 0.02844 -0.02060
B5 0.00268 0.00118 0.00197
B6 0.00442 -0.00097 0.00200
B7 -0.00367 -0.00507 -0.00133
B8 -0.00061 0.00228 -0.00186
B9 0.00360 0.00116 0.00214
B10 -0.00229 -0.00153 0.00306
B11 -0.00278 0.00011 0.00026
B12 -0.00149 -0.00333 -0.00014
O1 -0.09951 -0.05487 0.00655
O2 0.00103 -0.00049 0.00257
O3 -0.00298 -0.00146 -0.00515
O4 0.45962 0.01862 -0.06837
O5 -0.00368 -0.00015 -0.00226
O6 0.00302 0.00169 -0.00408
O7 0.00346 0.00080 0.00026
O8 0.00110 -0.00053 0.00214
O9 -0.00152 0.00005 0.00046
O10 -0.00190 0.00069 -0.00036
O11 0.00086 0.00062 -0.00030
O12 -0.00683 -0.00339 -0.00064
O13 0.00018 -0.00599 0.00255
O14 0.00072 0.00009 -0.00110
O15 -0.00114 -0.00082 0.00002
O16 0.00558 0.00026 0.00117
O17 -0.00149 0.00646 -0.00234
O18 -0.00068 -0.00084 0.00000
O19 -0.00110 0.00148 -0.00018
O20 -0.01040 0.00594 0.00273
O21 -0.04596 0.03311 0.04523
Mg1 -0.00330 -0.00318 -0.00602
Hg1 -0.02503 0.00677 0.00182
Hg2 -0.01015 -0.01349 -0.00961

O4 moved by -0.00219 0.01484 0.00001; energy -43415.849750
B1 0.00041 0.00148 0.00111
B2 -0.03794 0.07780 0.02259
B3 -0.00158 0.00188 0.00126
B4 -0.00233 -0.00091 0.00797
B5 0.00126 0.00035 0.00273
B6 -0.00299 -0.00320 -0.00567
B7 -0.00036 -0.00859 0.00201
B8 -0.00187 0.00255 -0.00294
B9 -0.00044 -0.00830 0.00208
B10 -0.00113 -0.00037 0.00300
B11 -0.00184 -0.00049 0.00150
B12 -0.00346 -0.01596 0.00177
O1 0.03818 -0.01504 -0.00611
O2 -0.00038 -0.00155 0.00424
O3 0.00060 0.00193 0.00818
O4 0.05222 -0.20143 -0.11247
O5 0.00025 0.01088 -0.00073
O6 0.00082 -0.00029 -0.00495
O7 0.00254 0.01036 -0.00018
O8 0.00095 -0.00071 0.00191
O9 0.00107 -0.00132 -0.00172
O10 -0.00023 0.00247 0.00506
O11 0.00036 0.00002 -0.00098
O12 -0.00461 0.01136 -0.00350
O13 0.00237 0.00586 -0.00567
O14 0.00013 -0.00040 -0.00123
O15 -0.00097 -0.00008 -0.00053
O16 -0.00097 -0.01045 0.00072
O17 -0.00368 0.00571 -0.00314
O18 0.00157 -0.00085 0.00182
O19 -0.00138 0.00321 -0.00170
O20 0.00188 -0.00354 -0.00589
O21 -0.05179 0.00575 0.03345
Mg1 -0.00009 -0.00280 -0.00471
Hg1 -0.00120 0.12390 0.05636
Hg2 0.01460 0.01074 0.00434

O4 moved by 0.00219 -0.01484 -0.00001; energy -43415.849778
B1 -0.00587 -0.00447 -0.00071
B2 0.03537 -0.07804 -0.02522
B3 0.00262 -0.00070 0.00374
B4 0.00153 0.00456 -0.00864
B5 -0.00488 -0.00177 -0.00604
B6 0.00608 0.00213 0.00722
B7 -0.00237 0.00837 -0.00414
B8 0.00003 0.00196 0.00345
B9 0.00261 0.00910 0.00053
B10 -0.00108 0.00027 -0.00272
B11 0.00147 -0.00266 -0.00196
B12 0.00397 0.01186 -0.00132
O1 -0.03711 0.01439 0.00691
O2 0.00300 0.00239 -0.00419
O3 0.00013 -0.00304 -0.01177
O4 -0.05378 0.19383 0.10843
O5 -0.00162 -0.00890 0.00035
O6 -0.00022 0.00172 0.00347
O7 -0.00017 -0.00905 0.00004
O8 -0.00011 0.00193 -0.00038
O9 0.00279 0.00363 0.00146
O10 -0.00094 -0.00117 -0.00162
O11 -0.00062 0.00114 0.00055
O12 0.00606 -0.01325 0.00546
O13 -0.00302 -0.00738 0.00503
O14 -0.00022 -0.00003 -0.00148
O15 -0.00011 -0.00260 0.00236
O16 0.00330 0.00942 -0.00004
O17 0.00639 -0.00469 0.00645
O18 -0.00086 -0.00128 -0.00416
O19 -0.00144 -0.00266 -0.00208
O20 -0.00070 0.00396 0.00504
O21 0.05136 -0.00580 -0.03253
Mg1 0.00034 0.00306 0.00615
Hg1 0.00088 -0.11520 -0.05669
Hg2 -0.01283 -0.01108 -0.00095

O4 moved by -0.00115 -0.00651 0.01347; energy -43415.850488
B1 0.00082 -0.00386 -0.00203
B2 -0.08211 -0.02426 0.08531
B3 -0.00067 0.00395 -0.00256
B4 0.00184 0.00632 0.00385
B5 -0.00267 0.00220 -0.00551
B6 -0.00212 -0.00259 -0.00505
B7 -0.00019 0.00436 -0.00004
B8 0.00076 0.00229 -0.00293
B9 0.00119 0.00203 0.00096
B10 -0.00273 0.00631 -0.00159
B11 0.00545 0.00086 -0.00611
B12 0.00329 -0.00139 0.00286
O1 -0.01570 0.00128 -0.02170
O2 0.00034 -0.00118 0.00604
O3 0.00080 0.00239 0.00576
O4 0.11031 0.00045 -0.11011
O5 -0.00238 0.00194 -0.00176
O6 -0.00002 -0.00417 0.01106
O7 -0.00012 -0.00275 -0.00236
O8 -0.00175 0.00116 0.00354
O9 -0.00021 0.00100 0.00241
O10 -0.00096 0.00378 0.00438
O11 -0.00120 -0.00253 0.00240
O12 -0.00192 -0.00126 -0.00185
O13 -0.00012 -0.00333 -0.00070
O14 -0.00103 -0.00433 0.00104
O15 -0.00060 -0.00367 0.00397
O16 0.00017 -0.00482 -0.00339
O17 0.00578 -0.00490 0.00346
O18 0.00115 -0.00079 0.00143
O19 -0.00083 0.00048 -0.00003
O20 0.00317 -0.00492 -0.00066
O21 -0.03467 0.02179 0.00858
Mg1 0.00028 -0.00261 -0.00367
Hg1 -0.00395 0.00431 0.01247
Hg2 0.02061 0.00641 0.01252

O4 moved by 0.00115 0.00651 -0.01347; energy -43415.850480
B1 -0.00633 0.00080 0.00242
B2 0.08252 0.02176 -0.08749
B3 0.00174 -0.00284 0.00757
B4 -0.00268 -0.00279 -0.00461
B5 -0.00093 -0.00359 0.00221
B6 0.00524 0.00154 0.00665
B7 -0.00248 -0.00450 -0.00206
B8 -0.00260 0.00221 0.00354
B9 0.00097 -0.00119 0.00163
B10 0.00059 -0.00649 0.00181
B11 -0.00593 -0.00401 0.00573
B12 -0.00281 -0.00264 -0.00246
O1 0.01657 -0.00163 0.02279
O2 0.00232 0.00209 -0.00610
O3 -0.00011 -0.00352 -0.00940
O4 -0.11438 0.00232 0.11059
O5 0.00104 0.00002 0.00140
O6 0.00057 0.00578 -0.01293
O7 0.00248 0.00423 0.00218
O8 0.00264 0.00003 -0.00207
O9 0.00404 0.00132 -0.00263
O10 -0.00022 -0.00247 -0.00096
O11 0.00096 0.00373 -0.00284
O12 0.00356 -0.00070 0.00391
O13 -0.00059 0.00180 0.00014
O14 0.00095 0.00397 -0.00376
O15 -0.00050 0.00096 -0.00218
O16 0.00218 0.00402 0.00384
O17 -0.00311 0.00588 -0.00022
O18 -0.00044 -0.00135 -0.00380
O19 -0.00198 0.00006 -0.00374
O20 -0.00200 0.00541 -0.00012
O21 0.03417 -0.02241 -0.00703
Mg1 -0.00003 0.00291 0.00516
Hg1 0.00339 -0.00362 -0.01829
Hg2 -0.01883 -0.00714 -0.00891

O5 moved by 0.01500 0.00000 0.00001; energy -43415.847254
B1 -0.00624 -0.00377 -0.00212
B2 -0.00444 -0.00107 0.00401
B3 -0.01803 -0.01583 -0.01142
B4 0.03209 0.00338 0.02123
B5 -0.00363 -0.00224 -0.00545
B6 0.00553 0.00217 -0.00018
B7 -0.02968 -0.00113 -0.01830
B8 -0.00123 0.00262 -0.00629
B9 0.17705 0.08931 0.08209
B10 -0.00280 0.00080 0.00082
B11 -0.00066 -0.00703 -0.00195
B12 0.21656 -0.09804 0.11287
O1 -0.00199 0.00031 -0.00425
O2 0.00777 -0.00015 0.00765
O3 -0.00007 0.00112 -0.00684
O4 0.00170 0.00161 -0.00041
O5 -0.53802 -0.03628 -0.33700
O6 0.00183 0.00170 0.00012
O7 0.09842 0.00865 0.06671
O8 -0.00097 0.00269 0.00313
O9 0.00372 0.00439 0.00191
O10 -0.00040 -0.00058 0.00276
O11 0.00143 0.00766 0.00364
O12 -0.00672 -0.04765 0.01947
O13 -0.00002 0.06676 0.00043
O14 0.00847 0.00146 -0.00512
O15 -0.00034 -0.00125 0.00337
O16 0.00861 -0.00625 0.00896
O17 0.01232 0.00573 0.00520
O18 -0.00049 -0.00389 0.00185
O19 0.04634 0.01812 0.05980
O20 -0.00421 0.00005 -0.00455
O21 0.00358 -0.00584 -0.00226
Mg1 -0.00492 0.00708 -0.00183
Hg1 -0.00601 0.00423 -0.00175
Hg2 0.00545 0.00113 0.00368

O5 moved by -0.01500 0.00000 -0.00001; energy -43415.847301
B1 0.00074 0.00072 0.00253
B2 0.00277 -0.00021 -0.00694
B3 0.01921 0.01705 0.01647
B4 -0.03299 -0.00012 -0.02189
B5 -0.00006 0.00082 0.00209
B6 -0.00252 -0.00324 0.00172
B7 0.02683 0.00106 0.01595
B8 -0.00062 0.00188 0.00690
B9 -0.18431 -0.09916 -0.08934
B10 0.00057 -0.00092 -0.00056
B11 0.00027 0.00389 0.00152
B12 -0.20303 0.08355 -0.09924
O1 0.00343 -0.00031 0.00507
O2 -0.00516 0.00107 -0.00779
O3 0.00069 -0.00223 0.00334
O4 -0.00432 -0.00117 0.00155
O5 0.53140 0.05996 0.33286
O6 -0.00124 -0.00024 -0.00162
O7 -0.09374 -0.00704 -0.06488
O8 0.00183 -0.00148 -0.00165
O9 0.00018 -0.00203 -0.00216
O10 -0.00078 0.00190 0.00068
O11 -0.00170 -0.00653 -0.00409
O12 0.00770 0.04584 -0.01741
O13 -0.00016 -0.06876 -0.00104
O14 -0.00857 -0.00188 0.00237
O15 -0.00074 -0.00146 -0.00155
O16 -0.00621 0.00504 -0.00840
O17 -0.00956 -0.00460 -0.00183
O18 0.00123 0.00175 -0.00424
O19 -0.04970 -0.01797 -0.06505
O20 0.00551 0.00043 0.00370
O21 -0.00411 0.00547 0.00341
Mg1 0.00525 -0.00683 0.00342
Hg1 0.00562 -0.00259 -0.00365
Hg2 -0.00374 -0.00169 -0.00027

O5 moved by -0.00219 0.01484 0.00001; energy -43415.848095
B1 -0.00385 -0.00085 0.00001
B2 -0.00087 -0.01232 -0.01072
B3 0.00310 0.00568 -0.00079
B4 0.00238 -0.02445 -0.00259
B5 -0.00254 -0.00045 -0.00519
B6 0.00920 0.00193 0.00867
B7 0.00498 0.00466 -0.00246
B8 0.00037 0.00074 0.00369
B9 0.06233 0.17298 0.04546
B10 0.00100 -0.00267 -0.00358
B11 0.00039 -0.00421 -0.00311
B12 -0.10930 0.16814 -0.07915
O1 0.00588 0.01305 -0.00066
O2 0.00143 -0.00114 -0.00030
O3 0.00227 -0.00015 -0.01647
O4 -0.00067 0.01011 0.00676
O5 0.02854 -0.42663 0.07377
O6 -0.00059 0.00368 0.00145
O7 0.00903 -0.01642 0.00237
O8 -0.00013 0.00262 0.00021
O9 0.00226 0.00133 0.00075
O10 -0.00091 -0.00199 -0.00189
O11 -0.00033 0.00008 0.00146
O12 -0.03595 0.05593 -0.03864
O13 0.04581 0.06281 0.01060
O14 -0.00320 -0.00099 0.00289
O15 -0.00052 -0.00202 0.00143
O16 0.00003 -0.00476 -0.00161
O17 -0.00193 -0.00055 0.00504
O18 -0.00224 0.00029 -0.00349
O19 -0.00786 -0.02268 -0.01095
O20 -0.00264 0.00482 0.00431
O21 -0.01331 0.01047 0.00367
Mg1 -0.00159 0.00162 0.00407
Hg1 0.00491 -0.00567 0.00212
Hg2 0.00450 0.00698 0.00286

O5 moved by 0.00219 -0.01484 -0.00001; energy -43415.848043
B1 -0.00172 -0.00214 0.00038
B2 -0.00084 0.01095 0.00765
B3 -0.00213 -0.00466 0.00566
B4 -0.00321 0.02744 0.00218
B5 -0.00106 -0.00095 0.00187
B6 -0.00596 -0.00295 -0.00699
B7 -0.00757 -0.00475 0.00042
B8 -0.00219 0.00374 -0.00301
B9 -0.06557 -0.17291 -0.04650
B10 -0.00319 0.00246 0.00384
B11 -0.00079 0.00099 0.00272
B12 0.11790 -0.17350 0.08586
O1 -0.00438 -0.01293 0.00145
O2 0.00128 0.00200 0.00028
O3 -0.00151 -0.00102 0.01255
O4 -0.00187 -0.00956 -0.00553
O5 -0.03228 0.43219 -0.07762
O6 0.00115 -0.00216 -0.00296
O7 -0.00697 0.01788 -0.00281
O8 0.00100 -0.00137 0.00124
O9 0.00161 0.00099 -0.00099
O10 -0.00028 0.00323 0.00528
O11 0.00008 0.00116 -0.00188
O12 0.03859 -0.05933 0.04212
O13 -0.04815 -0.06573 -0.01138
O14 0.00316 0.00066 -0.00561
O15 -0.00057 -0.00067 0.00036
O16 0.00229 0.00374 0.00205
O17 0.00447 0.00155 -0.00177
O18 0.00291 -0.00241 0.00107
O19 0.00544 0.02320 0.00736
O20 0.00391 -0.00433 -0.00515
O21 0.01236 -0.01077 -0.00253
Mg1 0.00182 -0.00121 -0.00247
Hg1 -0.00539 0.00717 -0.00759
Hg2 -0.00237 -0.00601 0.00045

O5 moved by -0.00115 -0.00651 0.01347; energy -43415.848748
B1 -0.00420 -0.00610 -0.00405
B2 -0.00203 0.00464 0.00597
B3 -0.00653 -0.01377 -0.01031
B4 0.01046 0.01623 0.01428
B5 -0.00528 -0.00399 -0.00772
B6 -0.00508 -0.00085 -0.00924
B7 -0.00940 -0.00171 -0.01205
B8 -0.00190 0.00560 -0.00842
B9 0.01897 -0.03026 0.08898
B10 -0.00494 -0.00618 0.00561
B11 0.00011 -0.00428 0.00056
B12 0.12322 -0.12938 0.16104
O1 -0.00311 -0.00671 -0.00108
O2 0.00510 0.00099 0.00735
O3 -0.00231 -0.00626 0.01272
O4 -0.00012 -0.00450 -0.00352
O5 -0.24663 0.22294 -0.29105
O6 0.00066 0.00135 -0.00228
O7 0.04042 0.00949 0.00904
O8 -0.00088 0.00051 0.00325
O9 0.00400 0.00579 0.00267
O10 -0.00040 0.00324 0.00623
O11 -0.00103 0.00641 0.00187
O12 0.03699 -0.06787 0.01398
O13 -0.01437 -0.02052 -0.03021
O14 0.00294 0.00771 -0.00169
O15 -0.00033 -0.00182 0.00389
O16 0.00416 -0.00170 0.00771
O17 0.00470 0.00492 0.00711
O18 0.00350 -0.00532 0.00318
O19 0.05113 0.02284 0.04012
O20 0.00315 -0.00193 -0.00814
O21 0.00666 -0.00718 -0.00472
Mg1 0.00012 0.00634 -0.00171
Hg1 -0.00607 0.00745 -0.00642
Hg2 -0.00171 -0.00613 0.00705

O5 moved by 0.00115 0.00651 -0.01347; energy -43415.848794
B1 -0.00136 0.00308 0.00444
B2 0.00033 -0.00599 -0.00894
B3 0.00748 0.01484 0.01523
B4 -0.01095 -0.01309 -0.01461
B5 0.00165 0.00256 0.00436
B6 0.00830 -0.00014 0.01088
B7 0.00668 0.00163 0.00985
B8 0.00008 -0.00110 0.00905
B9 -0.01591 0.03239 -0.08513
B10 0.00269 0.00601 -0.00534
B11 -0.00051 0.00107 -0.00100
B12 -0.11021 0.12018 -0.15527
O1 0.00452 0.00679 0.00184
O2 -0.00240 -0.00011 -0.00740
O3 0.00316 0.00532 -0.01667
O4 -0.00247 0.00495 0.00465
O5 0.23080 -0.21631 0.28498
O6 -0.00007 0.00016 0.00079
O7 -0.03758 -0.00791 -0.00937
O8 0.00173 0.00073 -0.00177
O9 -0.00011 -0.00344 -0.00291
O10 -0.00079 -0.00198 -0.00282
O11 0.00077 -0.00520 -0.00228
O12 -0.03434 0.06433 -0.01186
O13 0.01377 0.01948 0.02924
O14 -0.00299 -0.00808 -0.00103
O15 -0.00077 -0.00088 -0.00208
O16 -0.00183 0.00061 -0.00721
O17 -0.00210 -0.00387 -0.00381
O18 -0.00282 0.00317 -0.00557
O19 -0.05479 -0.02265 -0.04418
O20 -0.00193 0.00240 0.00724
O21 -0.00732 0.00677 0.00589
Mg1 0.00011 -0.00597 0.00327
Hg1 0.00555 -0.00586 0.00100
Hg2 0.00359 0.00609 -0.00348

O6 moved by 0.01500 0.00000 0.00001; energy -43415.846696
B1 -0.00156 -0.00071 -0.00212
B2 -0.00241 -0.00309 -0.00716
B3 0.03199 -0.01439 -0.01708
B4 -0.02080 0.01256 0.02170
B5 -0.00390 0.00087 -0.00103
B6 -0.00413 0.00104 -0.00291
B7 0.00051 -0.00177 0.00374
B8 -0.02992 0.00564 0.01387
B9 -0.00033 0.00082 -0.00082
B10 0.20304 -0.14267 -0.04723
B11 0.23607 0.05811 -0.15828
B12 0.00070 0.00329 0.00165
O1 0.00637 0.00285 -0.00417
O2 -0.00367 0.00196 0.00254
O3 -0.00217 0.00134 0.00397
O4 -0.00400 0.00037 0.00003
O5 0.00086 0.00032 0.00003
O6 -0.61309 0.13831 0.35333
O7 -0.00189 -0.00059 -0.00277
O8 0.07316 -0.04176 -0.06536
O9 0.00146 0.00189 0.00027
O10 0.00038 0.00045 0.00205
O11 0.00685 0.05573 -0.03360
O12 0.00054 -0.00774 -0.00483
O13 0.01064 -0.00152 0.00297
O14 -0.01562 -0.04509 0.00429
O15 0.01257 0.00234 0.00759
O16 0.00360 -0.00276 -0.00953
O17 0.00235 -0.00040 0.00088
O18 0.00917 -0.00720 -0.00056
O19 -0.00472 0.00186 0.00312
O20 0.09717 -0.02438 -0.06945
O21 0.00631 -0.00097 0.00578
Mg1 0.00023 0.01143 -0.00435
Hg1 0.00055 0.00338 0.00095
Hg2 0.00365 -0.00956 0.00247

O6 moved by -0.01500 0.00000 -0.00001; energy -43415.846695
B1 -0.00396 -0.00231 0.00250
B2 0.00085 0.00182 0.00417
B3 -0.03073 0.01557 0.02200
B4 0.02001 -0.00933 -0.02236
B5 0.00025 -0.00230 -0.00230
B6 0.00715 -0.00207 0.00445
B7 -0.00324 0.00164 -0.00591
B8 0.02794 -0.00116 -0.01315
B9 0.00248 -0.00001 0.00345
B10 -0.21682 0.15853 0.05357
B11 -0.22201 -0.05596 0.14038
B12 -0.00023 -0.00738 -0.00121
O1 -0.00500 -0.00287 0.00503
O2 0.00629 -0.00105 -0.00260
O3 0.00294 -0.00232 -0.00756
O4 0.00137 0.00012 0.00101
O5 -0.00220 0.00163 -0.00042
O6 0.61198 -0.15844 -0.34285
O7 0.00426 0.00209 0.00263
O8 -0.07120 0.04206 0.06501
O9 0.00243 0.00045 -0.00052
O10 -0.00155 0.00084 0.00140
O11 -0.00760 -0.05399 0.03265
O12 0.00113 0.00591 0.00693
O13 -0.01148 0.00013 -0.00350
O14 0.01622 0.04420 -0.00698
O15 -0.01361 -0.00501 -0.00593
O16 -0.00125 0.00163 0.00989
O17 0.00026 0.00143 0.00239
O18 -0.00837 0.00500 -0.00184
O19 0.00188 -0.00133 -0.00694
O20 -0.09842 0.02592 0.07048
O21 -0.00690 0.00045 -0.00456
Mg1 0.00009 -0.01103 0.00590
Hg1 -0.00096 -0.00176 -0.00637
Hg2 -0.00200 0.00887 0.00113

O6 moved by -0.00219 0.01484 0.00001; energy -43415.847385
B1 0.00137 -0.00542 0.00726
B2 0.00191 0.00158 0.00349
B3 -0.01765 -0.01551 0.01469
B4 0.00518 0.00186 -0.00908
B5 -0.00127 0.00583 -0.00163
B6 -0.00159 -0.00656 -0.00658
B7 -0.00276 0.00224 -0.00415
B8 0.01270 -0.00019 -0.00964
B9 -0.00118 -0.00139 -0.00310
B10 -0.18268 0.27974 0.04907
B11 0.01855 0.10390 -0.03240
B12 0.00060 -0.00442 -0.00355
O1 -0.00286 -0.00368 0.00241
O2 0.00114 0.00793 -0.00702
O3 0.00582 0.01819 0.00253
O4 -0.00184 -0.00093 -0.00543
O5 0.00005 0.00413 0.00202
O6 0.24856 -0.49326 -0.05159
O7 0.00293 0.00166 0.00216
O8 -0.06337 0.01364 0.05178
O9 0.00029 -0.00117 -0.00265
O10 -0.00288 0.00625 0.00467
O11 0.03619 0.01410 -0.03257
O12 0.00153 0.00023 0.00429
O13 0.00150 -0.00026 0.00365
O14 -0.03061 0.09118 -0.00740
O15 -0.00382 -0.00889 0.00399
O16 0.00048 0.00067 0.00715
O17 0.00156 -0.00069 0.00148
O18 -0.00230 0.00353 -0.00031
O19 0.00414 0.00559 0.00006
O20 -0.02753 -0.01472 0.01836
O21 -0.00560 0.00178 -0.00384
Mg1 0.00356 -0.01310 0.00195
Hg1 -0.00112 0.00096 -0.00284
Hg2 0.00098 0.00516 0.00275

O6 moved by 0.00219 -0.01484 -0.00001; energy -43415.847461
B1 -0.00694 0.00242 -0.00671
B2 -0.00358 -0.00285 -0.00646
B3 0.01813 0.01706 -0.00932
B4 -0.00597 0.00140 0.00848
B5 -0.00234 -0.00716 -0.00175
B6 0.00482 0.00542 0.00830
B7 0.00000 -0.00233 0.00190
B8 -0.01426 0.00456 0.01011
B9 0.00337 0.00230 0.00569
B10 0.16042 -0.26474 -0.04147
B11 -0.02096 -0.10910 0.03417
B12 -0.00012 0.00033 0.00389
O1 0.00428 0.00370 -0.00157
O2 0.00162 -0.00704 0.00684
O3 -0.00530 -0.01974 -0.00631
O4 -0.00074 0.00140 0.00664
O5 -0.00142 -0.00219 -0.00235
O6 -0.22490 0.47880 0.04135
O7 -0.00053 -0.00016 -0.00224
O8 0.06467 -0.01214 -0.05088
O9 0.00358 0.00343 0.00237
O10 0.00170 -0.00496 -0.00131
O11 -0.03583 -0.01317 0.03163
O12 0.00012 -0.00212 -0.00220
O13 -0.00229 -0.00129 -0.00425
O14 0.02928 -0.08804 0.00438
O15 0.00279 0.00618 -0.00211
O16 0.00185 -0.00173 -0.00662
O17 0.00106 0.00170 0.00183
O18 0.00289 -0.00555 -0.00211
O19 -0.00687 -0.00511 -0.00392
O20 0.02834 0.01492 -0.01901
O21 0.00509 -0.00230 0.00504
Mg1 -0.00332 0.01331 -0.00028
Hg1 0.00070 0.00057 -0.00261
Hg2 0.00065 -0.00584 0.00087

O6 moved by -0.00115 -0.00651 0.01347; energy -43415.848214
B1 -0.00543 0.00223 -0.00145
B2 -0.00592 0.00307 -0.00300
B3 -0.01079 0.02566 0.01487
B4 0.00366 -0.00563 -0.01352
B5 -0.00164 0.00253 -0.00936
B6 0.00909 -0.00098 0.00749
B7 -0.00326 -0.00119 -0.00524
B8 0.00891 -0.00693 -0.01090
B9 0.00388 -0.00601 0.01022
B10 -0.00191 -0.06303 0.07113
B11 -0.16123 -0.10784 0.21580
B12 -0.00189 -0.00578 0.00043
O1 0.00030 0.00047 0.00300
O2 0.00487 -0.00549 0.00204
O3 -0.00109 -0.00768 -0.01224
O4 0.00240 -0.00270 0.01414
O5 -0.00043 0.00179 -0.00162
O6 0.28388 0.19687 -0.33365
O7 0.00374 0.00155 0.00207
O8 -0.03977 0.03055 0.01752
O9 0.00193 -0.00151 0.00169
O10 -0.00052 -0.00238 0.00027
O11 -0.04461 -0.05855 0.02435
O12 0.00232 0.00382 0.00372
O13 -0.00258 0.01033 -0.00102
O14 0.01711 -0.02826 -0.02714
O15 0.00386 -0.00068 0.00843
O16 0.00135 0.00288 0.00610
O17 0.00311 0.00099 0.00657
O18 -0.00614 0.00483 -0.00274
O19 -0.00404 -0.00363 -0.01046
O20 -0.05809 0.02467 0.02002
O21 0.00153 -0.00440 -0.00035
Mg1 -0.00172 -0.00034 0.00780
Hg1 0.00024 -0.00489 -0.01018
Hg2 -0.00114 0.00562 0.00518

O6 moved by 0.00115 0.00651 -0.01347; energy -43415.848177
B1 -0.00012 -0.00522 0.00179
B2 0.00417 -0.00436 0.00010
B3 0.01240 -0.02453 -0.01023
B4 -0.00469 0.00900 0.01313
B5 -0.00202 -0.00391 0.00604
B6 -0.00597 -0.00005 -0.00589
B7 0.00054 0.00110 0.00309
B8 -0.01084 0.01140 0.01164
B9 -0.00173 0.00691 -0.00764
B10 0.00166 0.05981 -0.07103
B11 0.17980 0.10776 -0.22851
B12 0.00237 0.00176 0.00001
O1 0.00123 -0.00039 -0.00226
O2 -0.00227 0.00635 -0.00204
O3 0.00181 0.00652 0.00853
O4 -0.00488 0.00308 -0.01253
O5 -0.00092 0.00014 0.00124
O6 -0.30610 -0.19635 0.34481
O7 -0.00139 -0.00009 -0.00223
O8 0.04119 -0.02984 -0.01619
O9 0.00196 0.00384 -0.00192
O10 -0.00065 0.00365 0.00315
O11 0.04589 0.06151 -0.02525
O12 -0.00067 -0.00577 -0.00172
O13 0.00181 -0.01188 0.00039
O14 -0.01716 0.02762 0.02500
O15 -0.00500 -0.00204 -0.00666
O16 0.00098 -0.00398 -0.00569
O17 -0.00048 0.00002 -0.00331
O18 0.00691 -0.00701 0.00033
O19 0.00116 0.00417 0.00674
O20 0.05898 -0.02375 -0.02142
O21 -0.00206 0.00392 0.00154
Mg1 0.00202 0.00072 -0.00627
Hg1 -0.00065 0.00641 0.00476
Hg2 0.00269 -0.00657 -0.00152

O7 moved by 0.01500 0.00000 0.00001; energy -43415.846150
B1 -0.00310 -0.00846 -0.00321
B2 -0.00030 -0.00713 0.00088
B3 0.00008 -0.00253 -0.00433
B4 -0.01417 -0.01386 -0.00900
B5 -0.02681 -0.00195 -0.02207
B6 -0.00430 0.00142 -0.00347
B7 0.26842 -0.01760 0.19831
B8 -0.00538 0.00151 -0.01948
B9 -0.02307 -0.01718 -0.00980
B10 0.00250 -0.00180 -0.00446
B11 0.00316 -0.00471 -0.00440
B12 0.24357 0.14241 0.06333
O1 0.00473 0.00648 -0.00109
O2 0.00290 0.00100 0.00390
O3 0.00137 -0.00157 0.00363
O4 -0.00357 0.00122 -0.00056
O5 0.09425 0.02295 0.06130
O6 -0.00278 0.00203 0.00247
O7 -0.68597 -0.21473 -0.42067
O8 -0.00393 0.00345 0.00692
O9 0.01103 0.01088 0.00477
O10 -0.00043 0.00286 0.00281
O11 -0.00182 0.00341 0.00330
O12 0.01454 0.05723 0.00527
O13 0.00675 0.00806 -0.00032
O14 -0.00150 0.00080 0.00227
O15 0.00471 -0.00563 0.00959
O16 0.02338 -0.03517 0.05012
O17 0.07368 0.04351 0.06388
O18 0.00482 -0.00681 0.00534
O19 0.00866 0.00084 0.00805
O20 -0.00110 0.00543 0.00680
O21 0.00382 0.00242 -0.00160
Mg1 0.00096 0.00285 -0.00184
Hg1 0.00491 0.00962 0.00457
Hg2 -0.00003 0.00868 -0.00121

O7 moved by -0.01500 0.00000 -0.00001; energy -43415.846110
B1 -0.00244 0.00542 0.00362
B2 -0.00134 0.00584 -0.00384
B3 0.00103 0.00370 0.00940
B4 0.01319 0.01713 0.00824
B5 0.02310 0.00060 0.01868
B6 0.00742 -0.00248 0.00509
B7 -0.25427 0.01624 -0.17957
B8 0.00354 0.00300 0.02023
B9 0.02529 0.01820 0.01244
B10 -0.00473 0.00164 0.00472
B11 -0.00356 0.00156 0.00401
B12 -0.25994 -0.16444 -0.07185
O1 -0.00326 -0.00642 0.00191
O2 -0.00024 -0.00011 -0.00399
O3 -0.00068 0.00047 -0.00724
O4 0.00099 -0.00085 0.00173
O5 -0.09791 -0.02158 -0.06348
O6 0.00337 -0.00055 -0.00397
O7 0.68940 0.23522 0.40837
O8 0.00478 -0.00222 -0.00545
O9 -0.00707 -0.00849 -0.00500
O10 -0.00075 -0.00156 0.00061
O11 0.00155 -0.00225 -0.00375
O12 -0.01223 -0.05910 -0.00309
O13 -0.00745 -0.00972 -0.00021
O14 0.00143 -0.00116 -0.00497
O15 -0.00579 0.00285 -0.00778
O16 -0.02136 0.03385 -0.04915
O17 -0.07009 -0.04149 -0.05913
O18 -0.00411 0.00468 -0.00775
O19 -0.01161 -0.00033 -0.01197
O20 0.00239 -0.00495 -0.00765
O21 -0.00447 -0.00285 0.00276
Mg1 -0.00066 -0.00253 0.00339
Hg1 -0.00531 -0.00803 -0.00998
Hg2 0.00178 -0.00932 0.00463

O7 moved by -0.00219 0.01484 0.00001; energy -43415.849136
B1 -0.00292 -0.00699 -0.00198
B2 -0.00353 -0.00622 -0.00198
B3 0.00166 0.00051 0.00064
B4 -0.01096 -0.01213 -0.01514
B5 -0.00600 0.00153 -0.01389
B6 0.00408 -0.00135 0.00189
B7 -0.05616 0.07926 -0.04667
B8 0.00266 0.01031 0.01289
B9 0.00176 0.00544 -0.00094
B10 0.00077 -0.00100 -0.00269
B11 -0.00045 0.00005 -0.00189
B12 0.11243 0.17689 0.04146
O1 0.00690 0.00888 0.00117
O2 0.00206 0.00157 0.00076
O3 -0.00084 -0.00056 -0.00329
O4 -0.00102 0.00986 0.00159
O5 -0.00693 -0.01822 -0.00676
O6 -0.00057 0.00126 -0.00011
O7 -0.11530 -0.30801 0.01297
O8 0.00136 -0.00126 -0.00120
O9 0.00399 0.00643 0.00428
O10 -0.00160 0.00278 0.00141
O11 -0.00054 0.00051 0.00147
O12 0.04992 0.06060 0.01632
O13 0.00195 -0.00273 0.00347
O14 -0.00076 -0.00024 0.00095
O15 -0.00181 -0.00825 0.00421
O16 -0.02774 0.00125 -0.04475
O17 0.04411 0.00465 0.03294
O18 -0.00203 0.00082 -0.00512
O19 -0.00139 -0.00102 -0.00133
O20 -0.00072 0.00451 0.00417
O21 0.00238 0.00375 -0.00059
Mg1 -0.00071 0.00010 0.00311
Hg1 0.00374 -0.00922 -0.00261
Hg2 0.00220 -0.00379 0.00522

O7 moved by 0.00219 -0.01484 -0.00001; energy -43415.849128
B1 -0.00262 0.00401 0.00241
B2 0.00185 0.00501 -0.00100
B3 -0.00061 0.00063 0.00444
B4 0.01012 0.01550 0.01471
B5 0.00258 -0.00291 0.01077
B6 -0.00092 0.00029 -0.00025
B7 0.05116 -0.07665 0.04223
B8 -0.00445 -0.00582 -0.01211
B9 0.00037 -0.00466 0.00353
B10 -0.00302 0.00086 0.00299
B11 0.00002 -0.00319 0.00152
B12 -0.11997 -0.18199 -0.04417
O1 -0.00550 -0.00895 -0.00036
O2 0.00060 -0.00068 -0.00086
O3 0.00151 -0.00055 -0.00036
O4 -0.00155 -0.00923 -0.00041
O5 0.00559 0.02029 0.00645
O6 0.00119 0.00021 -0.00143
O7 0.12884 0.30928 -0.00835
O8 -0.00047 0.00246 0.00262
O9 -0.00016 -0.00416 -0.00456
O10 0.00043 -0.00150 0.00200
O11 0.00029 0.00066 -0.00194
O12 -0.04983 -0.06425 -0.01451
O13 -0.00273 0.00123 -0.00410
O14 0.00070 -0.00013 -0.00372
O15 0.00070 0.00557 -0.00247
O16 0.03041 -0.00217 0.04580
O17 -0.04126 -0.00377 -0.02959
O18 0.00271 -0.00293 0.00268
O19 -0.00143 0.00155 -0.00248
O20 0.00201 -0.00405 -0.00507
O21 -0.00296 -0.00419 0.00174
Mg1 0.00098 0.00021 -0.00152
Hg1 -0.00421 0.01072 -0.00290
Hg2 -0.00041 0.00324 -0.00178

O7 moved by -0.00115 -0.00651 0.01347; energy -43415.849061
B1 -0.00354 -0.00424 -0.00220
B2 -0.00109 0.00228 0.00316
B3 0.00006 -0.00241 -0.00423
B4 0.00649 0.00300 0.00518
B5 -0.00639 -0.00549 -0.00853
B6 -0.00401 0.00115 -0.00444
B7 0.15628 -0.04635 0.21528
B8 -0.00270 -0.00123 -0.01971
B9 -0.00089 -0.01124 -0.00524
B10 -0.00178 -0.00446 -0.00032
B11 0.00218 -0.00516 -0.00399
B12 -0.02404 -0.05328 0.05641
O1 -0.00084 -0.00232 -0.00190
O2 0.00256 0.00013 0.00334
O3 0.00274 -0.00151 0.00385
O4 -0.00137 -0.00421 -0.00204
O5 0.04752 0.01731 0.01372
O6 -0.00132 0.00197 0.00125
O7 -0.22873 0.12034 -0.29211
O8 -0.00228 0.00264 0.00575
O9 0.00441 0.00597 0.00198
O10 -0.00011 0.00135 0.00347
O11 -0.00125 0.00370 0.00218
O12 -0.01901 -0.02354 -0.02554
O13 -0.00156 0.00652 -0.00285
O14 -0.00006 0.00307 0.00213
O15 0.00096 0.00149 0.00506
O16 0.05146 -0.03318 0.04441
O17 0.02216 0.01584 -0.00051
O18 0.00429 -0.00620 0.00621
O19 -0.00005 0.00249 0.00506
O20 0.00057 -0.00059 -0.00234
O21 -0.00275 -0.00644 0.00055
Mg1 0.00180 0.00406 -0.00622
Hg1 -0.00014 0.01180 0.00331
Hg2 0.00038 0.00668 -0.00013

O7 moved by 0.00115 0.00651 -0.01347; energy -43415.849088
B1 -0.00200 0.00122 0.00262
B2 -0.00059 -0.00359 -0.00614
B3 0.00101 0.00354 0.00926
B4 -0.00753 0.00011 -0.00597
B5 0.00275 0.00406 0.00523
B6 0.00711 -0.00217 0.00606
B7 -0.14671 0.04829 -0.21168
B8 0.00087 0.00565 0.02024
B9 0.00285 0.01201 0.00773
B10 -0.00041 0.00431 0.00054
B11 -0.00257 0.00197 0.00355
B12 0.02699 0.05239 -0.05609
O1 0.00236 0.00242 0.00271
O2 0.00010 0.00076 -0.00341
O3 -0.00208 0.00040 -0.00747
O4 -0.00122 0.00473 0.00324
O5 -0.04909 -0.01548 -0.01372
O6 0.00189 -0.00048 -0.00274
O7 0.21474 -0.12339 0.28553
O8 0.00313 -0.00140 -0.00426
O9 -0.00052 -0.00362 -0.00223
O10 -0.00106 -0.00007 -0.00006
O11 0.00099 -0.00250 -0.00262
O12 0.02082 0.02190 0.02735
O13 0.00087 -0.00802 0.00230
O14 -0.00003 -0.00346 -0.00487
O15 -0.00203 -0.00415 -0.00326
O16 -0.04754 0.03107 -0.04297
O17 -0.01949 -0.01464 0.00361
O18 -0.00356 0.00403 -0.00854
O19 -0.00269 -0.00199 -0.00883
O20 0.00069 0.00114 0.00157
O21 0.00223 0.00607 0.00062
Mg1 -0.00154 -0.00374 0.00780
Hg1 -0.00019 -0.01016 -0.00865
Hg2 0.00143 -0.00724 0.00354

O8 moved by 0.01500 0.00000 0.00001; energy -43415.847483
B1 -0.00694 -0.00333 -0.00418
B2 0.00034 -0.00285 0.00064
B3 -0.00551 0.01474 0.00096
B4 -0.00114 0.00282 0.00517
B5 0.00403 -0.02197 0.01033
B6 -0.02437 0.00677 -0.01253
B7 0.00503 -0.00571 0.00169
B8 0.17757 -0.01939 -0.05914
B9 0.00245 0.00248 0.00354
B10 -0.02383 0.01671 0.00136
B11 0.14250 -0.11498 -0.06346
B12 0.00195 -0.00038 0.00260
O1 0.00139 0.00043 -0.00151
O2 0.00343 -0.00285 0.00373
O3 0.01530 0.00583 0.00258
O4 -0.00195 0.00067 -0.00172
O5 -0.00209 0.00019 -0.00215
O6 0.07215 -0.05274 -0.06497
O7 -0.00320 0.00102 -0.00335
O8 -0.51103 0.25538 0.26331
O9 0.00662 0.01012 0.00063
O10 0.00619 -0.00514 0.00129
O11 -0.01032 -0.02460 -0.00010
O12 -0.00059 -0.00217 -0.00116
O13 -0.00079 -0.00254 -0.00305
O14 0.00309 -0.00970 0.00079
O15 0.05963 0.03339 -0.03773
O16 -0.00294 -0.00523 -0.03079
O17 -0.00325 0.00254 -0.00204
O18 0.07508 -0.07600 -0.00489
O19 -0.00241 -0.00514 -0.00359
O20 0.01266 0.00088 -0.00577
O21 -0.00180 0.00057 0.00157
Mg1 0.01432 -0.00138 -0.00285
Hg1 0.00094 0.00589 0.00113
Hg2 -0.00254 -0.00436 0.00361

O8 moved by -0.01500 0.00000 -0.00001; energy -43415.847561
B1 0.00131 0.00027 0.00453
B2 -0.00207 0.00161 -0.00350
B3 0.00638 -0.01333 0.00423
B4 0.00028 0.00053 -0.00568
B5 -0.00751 0.02027 -0.01356
B6 0.02732 -0.00780 0.01410
B7 -0.00773 0.00557 -0.00383
B8 -0.16248 0.01876 0.04785
B9 -0.00025 -0.00160 -0.00088
B10 0.02147 -0.01678 -0.00099
B11 -0.14429 0.11936 0.06609
B12 -0.00145 -0.00365 -0.00215
O1 0.00005 -0.00043 0.00229
O2 -0.00068 0.00367 -0.00376
O3 -0.01455 -0.00702 -0.00609
O4 -0.00062 -0.00021 0.00286
O5 0.00071 0.00175 0.00175
O6 -0.07221 0.05526 0.06514
O7 0.00551 0.00046 0.00316
O8 0.49370 -0.25553 -0.25301
O9 -0.00267 -0.00762 -0.00086
O10 -0.00726 0.00636 0.00209
O11 0.01056 0.02501 -0.00039
O12 0.00223 0.00024 0.00319
O13 0.00003 0.00101 0.00242
O14 -0.00308 0.00931 -0.00358
O15 -0.05904 -0.03519 0.03843
O16 0.00499 0.00414 0.03101
O17 0.00580 -0.00150 0.00524
O18 -0.07286 0.07166 0.00221
O19 -0.00043 0.00560 -0.00026
O20 -0.01141 -0.00039 0.00490
O21 0.00116 -0.00098 -0.00058
Mg1 -0.01392 0.00167 0.00433
Hg1 -0.00135 -0.00426 -0.00654
Hg2 0.00438 0.00374 -0.00018

O8 moved by -0.00219 0.01484 0.00001; energy -43415.846704
B1 0.00322 -0.01027 0.00150
B2 -0.00330 0.00460 0.00058
B3 0.01936 -0.03458 -0.00744
B4 0.00041 0.00116 -0.00812
B5 -0.00197 -0.00085 0.00368
B6 0.02072 -0.01646 0.00384
B7 -0.00512 0.01631 -0.00217
B8 -0.04563 0.09314 0.00987
B9 -0.00192 -0.00319 -0.00342
B10 0.01541 -0.01196 -0.00681
B11 -0.14319 0.32383 0.10145
B12 -0.00097 -0.00325 -0.00197
O1 -0.00081 -0.00220 0.00188
O2 -0.00403 0.01541 -0.00498
O3 0.00077 0.00433 -0.01144
O4 -0.00006 -0.00099 0.00109
O5 0.00162 0.00339 0.00131
O6 -0.05215 0.01535 0.04222
O7 0.00467 -0.00075 0.00222
O8 0.33506 -0.57351 -0.19837
O9 0.00019 0.00510 -0.00027
O10 -0.01002 0.01396 0.00563
O11 -0.03057 0.10231 0.01577
O12 0.00216 0.00041 0.00418
O13 0.00035 0.00097 0.00410
O14 -0.00640 0.00836 0.00133
O15 0.01653 -0.01563 -0.00689
O16 -0.00672 -0.00969 0.04110
O17 0.00019 -0.00482 -0.00195
O18 -0.09736 0.06590 0.00749
O19 -0.00019 0.01278 0.00357
O20 -0.00761 -0.00175 0.00775
O21 -0.00082 -0.00228 -0.00930
Mg1 -0.00390 0.00361 0.00609
Hg1 -0.00076 -0.00530 -0.00825
Hg2 0.00282 0.00653 0.00475

O8 moved by 0.00219 -0.01484 -0.00001; energy -43415.846822
B1 -0.00864 0.00732 -0.00096
B2 0.00159 -0.00583 -0.00353
B3 -0.01797 0.03537 0.01231
B4 -0.00132 0.00216 0.00746
B5 -0.00174 -0.00005 -0.00722
B6 -0.01738 0.01527 -0.00221
B7 0.00231 -0.01621 -0.00016
B8 0.04601 -0.08947 -0.01068
B9 0.00399 0.00405 0.00587
B10 -0.01741 0.01177 0.00706
B11 0.12433 -0.30098 -0.08804
B12 0.00139 -0.00083 0.00229
O1 0.00225 0.00222 -0.00105
O2 0.00657 -0.01436 0.00478
O3 -0.00007 -0.00540 0.00784
O4 -0.00251 0.00145 0.00009
O5 -0.00291 -0.00143 -0.00160
O6 0.05198 -0.01397 -0.04285
O7 -0.00223 0.00222 -0.00227
O8 -0.31802 0.54999 0.18431
O9 0.00358 -0.00301 -0.00003
O10 0.00881 -0.01266 -0.00224
O11 0.02949 -0.09793 -0.01576
O12 -0.00045 -0.00230 -0.00207
O13 -0.00108 -0.00251 -0.00459
O14 0.00620 -0.00869 -0.00401
O15 -0.01844 0.01230 0.00925
O16 0.00893 0.00914 -0.04009
O17 0.00250 0.00577 0.00527
O18 0.10047 -0.06917 -0.01028
O19 -0.00259 -0.01209 -0.00721
O20 0.00872 0.00220 -0.00852
O21 0.00020 0.00187 0.01043
Mg1 0.00407 -0.00585 -0.00308
Hg1 0.00032 0.00670 0.00281
Hg2 -0.00096 -0.00709 -0.00133

O8 moved by -0.00115 -0.00651 0.01347; energy -43415.849560
B1 -0.00367 0.00417 0.00316
B2 0.00342 -0.00594 -0.01045
B3 -0.00828 0.00694 0.00637
B4 0.00041 -0.00317 -0.00495
B5 -0.00040 0.01161 -0.00795
B6 0.00138 0.00343 0.00583
B7 -0.00566 0.00998 -0.01025
B8 -0.06284 -0.03107 0.08597
B9 0.00108 0.00044 0.00042
B10 0.00434 -0.01128 0.00095
B11 -0.01908 -0.04419 0.06504
B12 -0.00330 -0.00377 -0.00362
O1 0.00057 0.00347 0.00334
O2 0.00199 -0.00269 -0.00167
O3 -0.00787 -0.00669 -0.00241
O4 -0.00304 0.00155 0.00379
O5 0.00067 -0.00013 0.00206
O6 -0.04575 0.04004 0.01987
O7 0.00582 0.00044 0.00443
O8 0.15695 0.07625 -0.20756
O9 -0.00050 -0.00684 -0.00140
O10 0.00239 -0.00486 -0.00172
O11 0.01610 -0.03330 -0.02214
O12 0.00271 0.00144 0.00372
O13 -0.00138 0.00077 0.00102
O14 0.00178 0.00518 -0.00427
O15 -0.03871 -0.00999 0.00942
O16 -0.01859 0.02381 0.05550
O17 0.00100 -0.00208 0.00417
O18 0.02384 -0.01142 -0.02047
O19 -0.00049 -0.00444 -0.00390
O20 -0.00249 0.00367 0.00394
O21 0.00141 -0.00211 0.01878
Mg1 -0.00194 -0.00241 0.01297
Hg1 -0.00090 -0.00852 -0.00468
Hg2 -0.00099 0.00164 -0.00333

O8 moved by 0.00115 0.00651 -0.01347; energy -43415.849565
B1 -0.00189 -0.00717 -0.00277
B2 -0.00506 0.00458 0.00747
B3 0.00917 -0.00551 -0.00118
B4 -0.00132 0.00649 0.00445
B5 -0.00330 -0.01304 0.00452
B6 0.00177 -0.00448 -0.00417
B7 0.00296 -0.01010 0.00809
B8 0.06439 0.03334 -0.08557
B9 0.00111 0.00042 0.00225
B10 -0.00681 0.01129 -0.00058
B11 0.02006 0.03732 -0.06569
B12 0.00379 -0.00028 0.00406
O1 0.00091 -0.00342 -0.00254
O2 0.00071 0.00350 0.00162
O3 0.00849 0.00553 -0.00123
O4 0.00042 -0.00109 -0.00263
O5 -0.00203 0.00206 -0.00245
O6 0.04592 -0.03811 -0.02151
O7 -0.00348 0.00104 -0.00457
O8 -0.16139 -0.06637 0.20913
O9 0.00441 0.00918 0.00117
O10 -0.00356 0.00612 0.00515
O11 -0.01629 0.03416 0.02186
O12 -0.00106 -0.00335 -0.00169
O13 0.00062 -0.00229 -0.00167
O14 -0.00180 -0.00561 0.00150
O15 0.03821 0.00725 -0.00736
O16 0.02147 -0.02579 -0.05630
O17 0.00168 0.00312 -0.00089
O18 -0.02318 0.00928 0.01803
O19 -0.00235 0.00488 0.00003
O20 0.00385 -0.00315 -0.00485
O21 -0.00195 0.00157 -0.01727
Mg1 0.00221 0.00069 -0.01046
Hg1 0.00053 0.01017 -0.00077
Hg2 0.00276 -0.00227 0.00682

O9 moved by 0.01500 0.00000 0.00001; energy -43415.849039
B1 0.05865 0.01379 -0.00171
B2 -0.00422 0.00235 -0.00359
B3 -0.00599 0.01132 -0.01241
B4 -0.00092 0.00113 -0.00124
B5 0.18518 0.17117 0.00242
B6 0.00251 -0.00404 0.00598
B7 -0.01545 -0.01704 -0.00241
B8 -0.01351 -0.00948 0.00478
B9 -0.00102 0.00048 -0.00264
B10 0.00087 0.00441 0.00034
B11 -0.00137 0.00668 -0.00058
B12 -0.00254 -0.00456 -0.00220
O1 0.00081 -0.00096 0.00140
O2 0.02571 0.05156 0.04241
O3 -0.00241 0.00072 -0.00280
O4 0.00216 -0.00011 -0.00168
O5 0.00108 0.00156 0.00251
O6 -0.00020 -0.00098 -0.00165
O7 0.01015 0.00413 0.00506
O8 0.00507 -0.00043 -0.00209
O9 -0.30096 -0.28148 -0.05722
O10 -0.00772 -0.03117 -0.00884
O11 0.00824 -0.00588 0.00509
O12 0.00181 0.00088 0.00196
O13 0.00033 -0.00133 0.00117
O14 -0.00181 -0.00382 0.00351
O15 0.00042 0.03695 -0.01435
O16 0.00340 0.00986 -0.00066
O17 0.04803 0.05314 0.03899
O18 0.00296 0.00512 -0.00483
O19 0.00291 -0.00068 0.00426
O20 -0.00032 -0.00044 -0.00024
O21 0.00021 -0.00093 0.00162
Mg1 -0.00127 -0.00659 -0.00314
Hg1 -0.00293 -0.00578 -0.00038
Hg2 0.00214 0.00043 0.00314

O9 moved by -0.01500 0.00000 -0.00001; energy -43415.848953
B1 -0.06421 -0.01984 0.00069
B2 0.00253 -0.00369 0.00066
B3 0.00722 -0.01036 0.01762
B4 0.00004 0.00222 0.00067
B5 -0.19408 -0.18762 -0.00682
B6 0.00058 0.00330 -0.00404
B7 0.01290 0.01726 0.00019
B8 0.01171 0.01417 -0.00420
B9 0.00321 0.00037 0.00532
B10 -0.00312 -0.00467 -0.00006
B11 0.00101 -0.00981 0.00014
B12 0.00307 0.00059 0.00266
O1 0.00067 0.00099 -0.00058
O2 -0.02307 -0.05000 -0.04198
O3 0.00304 -0.00191 -0.00096
O4 -0.00474 0.00061 0.00282
O5 -0.00246 0.00037 -0.00294
O6 0.00077 0.00248 0.00015
O7 -0.00794 -0.00274 -0.00530
O8 -0.00422 0.00161 0.00358
O9 0.31033 0.30298 0.05992
O10 0.00695 0.03211 0.01198
O11 -0.00843 0.00710 -0.00537
O12 -0.00017 -0.00284 0.00009
O13 -0.00110 -0.00019 -0.00177
O14 0.00171 0.00352 -0.00635
O15 -0.00117 -0.03989 0.01633
O16 -0.00106 -0.01113 0.00120
O17 -0.04659 -0.05360 -0.03690
O18 -0.00216 -0.00743 0.00242
O19 -0.00577 0.00123 -0.00814
O20 0.00162 0.00095 -0.00062
O21 -0.00080 0.00049 -0.00048
Mg1 0.00157 0.00699 0.00479
Hg1 0.00250 0.00739 -0.00510
Hg2 -0.00034 -0.00103 0.00037

O9 moved by -0.00219 0.01484 0.00001; energy -43415.845263
B1 0.00673 0.36607 0.15537
B2 -0.00095 0.00456 -0.00245
B3 -0.00891 0.02797 -0.01322
B4 -0.00292 -0.00118 0.00137
B5 0.13733 0.26377 0.01178
B6 0.01026 -0.03098 -0.02721
B7 -0.01011 -0.02301 -0.00713
B8 -0.02107 -0.03485 0.00450
B9 -0.00228 0.00155 -0.00530
B10 -0.00003 0.00725 0.00510
B11 -0.00071 0.00274 0.00551
B12 -0.00518 -0.00891 -0.00510
O1 -0.00105 0.00030 -0.00363
O2 0.05124 0.03567 0.04678
O3 0.00233 0.00817 0.01251
O4 -0.00069 -0.00204 -0.00027
O5 0.00225 0.00152 0.00509
O6 0.00108 -0.00117 -0.00457
O7 0.00948 0.00697 0.00853
O8 0.00848 0.00614 -0.00434
O9 -0.23508 -0.85134 -0.22705
O10 -0.04473 0.10085 0.04923
O11 0.00107 -0.01080 -0.00423
O12 0.00311 0.00324 0.00121
O13 0.00035 -0.00127 0.00056
O14 -0.00110 -0.00922 0.00208
O15 0.05011 0.09818 -0.03173
O16 0.00382 0.01515 0.00146
O17 0.05155 0.02395 0.02514
O18 -0.00908 0.02386 -0.00285
O19 0.00372 -0.00333 0.00746
O20 0.00095 0.00002 -0.00245
O21 -0.00012 -0.00113 0.00228
Mg1 -0.00264 -0.01021 -0.00543
Hg1 -0.00027 -0.00734 0.00390
Hg2 0.00306 -0.00119 -0.00292

O9 moved by 0.00219 -0.01484 -0.00001; energy -43415.845341
B1 -0.00809 -0.33535 -0.13592
B2 -0.00075 -0.00585 -0.00057
B3 0.01003 -0.02654 0.01826
B4 0.00204 0.00452 -0.00193
B5 -0.15795 -0.28154 -0.01692
B6 -0.00724 0.02977 0.02863
B7 0.00728 0.02275 0.00499
B8 0.01925 0.03920 -0.00366
B9 0.00443 -0.00067 0.00789
B10 -0.00222 -0.00754 -0.00479
B11 0.00032 -0.00607 -0.00592
B12 0.00561 0.00482 0.00551
O1 0.00251 -0.00031 0.00443
O2 -0.04780 -0.03480 -0.04603
O3 -0.00158 -0.00923 -0.01599
O4 -0.00190 0.00248 0.00146
O5 -0.00358 0.00042 -0.00543
O6 -0.00048 0.00271 0.00307
O7 -0.00704 -0.00545 -0.00865
O8 -0.00772 -0.00486 0.00582
O9 0.25385 0.83487 0.20630
O10 0.04233 -0.09722 -0.04453
O11 -0.00131 0.01201 0.00371
O12 -0.00144 -0.00514 0.00083
O13 -0.00111 -0.00027 -0.00114
O14 0.00094 0.00885 -0.00501
O15 -0.05243 -0.10253 0.03441
O16 -0.00149 -0.01613 -0.00107
O17 -0.04901 -0.02203 -0.02160
O18 0.00965 -0.02589 0.00049
O19 -0.00652 0.00380 -0.01119
O20 0.00034 0.00050 0.00160
O21 -0.00047 0.00069 -0.00107
Mg1 0.00291 0.01053 0.00697
Hg1 -0.00016 0.00890 -0.00924
Hg2 -0.00122 0.00055 0.00628

O9 moved by -0.00115 -0.00651 0.01347; energy -43415.850090
B1 -0.01285 -0.02439 0.04542
B2 -0.00172 -0.00362 -0.00526
B3 -0.00192 -0.00931 0.00581
B4 0.00235 0.00570 -0.00514
B5 -0.09325 -0.13799 0.04942
B6 -0.00136 0.00633 0.00158
B7 0.00208 -0.00233 0.00058
B8 0.01429 0.01601 0.00152
B9 0.00015 -0.00004 -0.00045
B10 0.00073 0.00525 -0.00644
B11 -0.00035 -0.00110 -0.00238
B12 0.00033 -0.00273 -0.00027
O1 0.00270 -0.00415 0.00608
O2 0.00047 0.00765 -0.01698
O3 0.00050 -0.00236 -0.00219
O4 -0.00251 -0.00024 0.00301
O5 -0.00038 0.00170 0.00058
O6 0.00038 -0.00039 0.00179
O7 0.00071 0.00221 0.00019
O8 -0.00311 -0.00168 0.00212
O9 0.10042 0.21129 -0.06632
O10 0.00867 -0.00984 -0.02062
O11 0.00103 0.00277 0.00137
O12 0.00046 -0.00170 0.00152
O13 0.00029 -0.00223 0.00165
O14 0.00438 0.00033 0.00871
O15 -0.03275 -0.07305 0.00662
O16 -0.00201 -0.00267 -0.00492
O17 0.01323 0.02098 -0.00626
O18 0.00153 -0.00978 0.00108
O19 -0.00141 0.00187 -0.00210
O20 -0.00220 -0.00189 0.00401
O21 -0.00067 0.00124 0.00331
Mg1 0.00092 0.00190 -0.00094
Hg1 -0.00019 0.00620 -0.00201
Hg2 0.00102 0.00001 -0.00412

O9 moved by 0.00115 0.00651 -0.01347; energy -43415.850108
B1 0.00742 0.01815 -0.04712
B2 0.00005 0.00240 0.00234
B3 0.00308 0.01029 -0.00055
B4 -0.00326 -0.00245 0.00460
B5 0.08804 0.13501 -0.05575
B6 0.00443 -0.00718 0.00028
B7 -0.00487 0.00211 -0.00275
B8 -0.01607 -0.01147 -0.00089
B9 0.00203 0.00086 0.00309
B10 -0.00296 -0.00539 0.00672
B11 -0.00007 -0.00208 0.00200
B12 0.00012 -0.00135 0.00067
O1 -0.00133 0.00427 -0.00539
O2 0.00179 -0.00717 0.01678
O3 0.00016 0.00119 -0.00156
O4 -0.00004 0.00071 -0.00188
O5 -0.00097 0.00024 -0.00095
O6 0.00022 0.00187 -0.00333
O7 0.00173 -0.00070 -0.00029
O8 0.00396 0.00288 -0.00066
O9 -0.09468 -0.20193 0.07063
O10 -0.00964 0.01055 0.02393
O11 -0.00126 -0.00153 -0.00182
O12 0.00121 -0.00018 0.00055
O13 -0.00105 0.00075 -0.00226
O14 -0.00435 -0.00062 -0.01120
O15 0.03106 0.06861 -0.00485
O16 0.00432 0.00158 0.00535
O17 -0.01033 -0.01956 0.00981
O18 -0.00080 0.00752 -0.00349
O19 -0.00144 -0.00132 -0.00177
O20 0.00348 0.00240 -0.00488
O21 0.00008 -0.00172 -0.00218
Mg1 -0.00063 -0.00150 0.00260
Hg1 -0.00025 -0.00468 -0.00350
Hg2 0.00078 -0.00057 0.00768

O10 moved by 0.01500 0.00000 0.00001; energy -43415.847744
B1 0.29071 -0.16375 0.00813
B2 -0.00208 -0.00063 -0.00075
B3 -0.00738 0.01690 -0.01849
B4 0.00007 0.00243 -0.00092
B5 0.01201 0.01602 -0.00133
B6 0.08288 -0.02210 -0.01843
B7 -0.00101 0.00458 -0.00203
B8 -0.00739 0.02329 -0.01359
B9 0.00100 0.00043 0.00222
B10 -0.00075 0.00422 -0.00087
B11 -0.00087 0.00529 0.00060
B12 0.00043 -0.00171 -0.00009
O1 0.00008 0.00010 0.00217
O2 0.09018 -0.03254 0.03871
O3 -0.02358 0.00670 0.01254
O4 0.00002 0.00075 0.00050
O5 -0.00047 0.00071 -0.00009
O6 0.00126 -0.00147 -0.00164
O7 0.00133 -0.00027 -0.00003
O8 0.00715 -0.00796 0.00050
O9 -0.00551 -0.04432 -0.01242
O10 -0.47559 0.30760 0.01443
O11 0.00404 -0.00758 0.00176
O12 0.00109 -0.00125 0.00131
O13 -0.00031 -0.00088 -0.00002
O14 -0.00157 -0.00406 0.00312
O15 -0.00447 -0.01491 0.00593
O16 0.00286 -0.00388 0.00445
O17 -0.00276 -0.00382 -0.00040
O18 0.04511 -0.07004 -0.02706
O19 0.00525 0.00173 0.00251
O20 -0.00039 -0.00102 0.00030
O21 -0.00023 -0.00036 -0.00118
Mg1 -0.00576 -0.00730 0.00000
Hg1 -0.00724 -0.00077 -0.00359
Hg2 0.00188 -0.00017 0.00374

O10 moved by -0.01500 0.00000 -0.00001; energy -43415.847866
B1 -0.27777 0.14087 -0.00836
B2 0.00036 -0.00062 -0.00214
B3 0.00846 -0.01547 0.02321
B4 -0.00098 0.00090 0.00035
B5 -0.01545 -0.01720 -0.00197
B6 -0.07958 0.02012 0.01871
B7 -0.00167 -0.00462 -0.00012
B8 0.00553 -0.01858 0.01416
B9 0.00109 0.00042 0.00032
B10 -0.00149 -0.00429 0.00111
B11 0.00049 -0.00831 -0.00105
B12 0.00007 -0.00235 0.00051
O1 0.00139 -0.00009 -0.00135
O2 -0.08447 0.03228 -0.03758
O3 0.02387 -0.00835 -0.01707
O4 -0.00261 -0.00035 0.00056
O5 -0.00084 0.00129 -0.00028
O6 -0.00068 0.00286 0.00015
O7 0.00101 0.00174 -0.00014
O8 -0.00630 0.00908 0.00097
O9 0.00916 0.04578 0.01200
O10 0.45343 -0.28436 -0.00993
O11 -0.00427 0.00857 -0.00215
O12 0.00056 -0.00065 0.00076
O13 -0.00042 -0.00065 -0.00055
O14 0.00144 0.00362 -0.00578
O15 0.00334 0.01205 -0.00408
O16 -0.00053 0.00279 -0.00396
O17 0.00530 0.00478 0.00361
O18 -0.04462 0.06911 0.02527
O19 -0.00798 -0.00119 -0.00611
O20 0.00167 0.00147 -0.00114
O21 -0.00034 -0.00012 0.00229
Mg1 0.00617 0.00750 0.00152
Hg1 0.00679 0.00227 -0.00172
Hg2 -0.00016 -0.00031 -0.00004

O10 moved by -0.00219 0.01484 0.00001; energy -43415.846819
B1 -0.18470 0.20720 0.00002
B2 -0.00063 -0.00371 -0.00704
B3 0.00823 -0.00556 0.01685
B4 0.00086 0.00319 0.00046
B5 -0.03136 -0.04245 -0.00294
B6 -0.04068 0.20647 0.14561
B7 -0.00486 -0.01116 -0.00152
B8 0.00422 -0.02996 0.01663
B9 0.00289 0.00164 0.00372
B10 -0.00179 -0.00888 0.00378
B11 0.00104 -0.01537 0.00070
B12 -0.00221 -0.00405 -0.00062
O1 0.00219 -0.00118 0.00314
O2 -0.04286 -0.00922 -0.01582
O3 0.02065 0.01099 0.05768
O4 -0.00151 0.00198 0.00491
O5 -0.00194 -0.00179 0.00121
O6 -0.00004 0.00664 -0.00126
O7 0.00333 0.00333 0.00207
O8 -0.00629 0.01436 0.00027
O9 -0.02765 0.10088 0.03286
O10 0.35157 -0.55044 -0.25545
O11 -0.00068 0.00944 -0.00403
O12 0.00159 -0.00041 -0.00093
O13 -0.00121 -0.00150 -0.00112
O14 -0.00159 0.00477 -0.00859
O15 0.00670 0.02289 -0.00822
O16 -0.00021 0.00634 -0.00576
O17 0.01081 0.01080 0.00799
O18 -0.06674 0.06571 0.03338
O19 -0.00528 -0.00338 -0.00694
O20 0.00136 0.00341 -0.00153
O21 -0.00195 0.00255 0.00622
Mg1 0.00087 0.00864 -0.00048
Hg1 0.00311 0.00509 -0.00261
Hg2 0.00473 -0.00726 -0.01264

O10 moved by 0.00219 -0.01484 -0.00001; energy -43415.846779
B1 0.20054 -0.22257 -0.00013
B2 -0.00107 0.00235 0.00407
B3 -0.00726 0.00653 -0.01166
B4 -0.00172 0.00018 -0.00107
B5 0.02815 0.04126 -0.00036
B6 0.04023 -0.19500 -0.12739
B7 0.00216 0.01113 -0.00065
B8 -0.00591 0.03440 -0.01587
B9 -0.00069 -0.00080 -0.00105
B10 -0.00043 0.00871 -0.00355
B11 -0.00143 0.01214 -0.00115
B12 0.00270 0.00005 0.00105
O1 -0.00071 0.00123 -0.00220
O2 0.04521 0.01075 0.01553
O3 -0.01990 -0.01278 -0.06115
O4 -0.00105 -0.00149 -0.00373
O5 0.00057 0.00371 -0.00160
O6 0.00062 -0.00516 -0.00023
O7 -0.00100 -0.00188 -0.00224
O8 0.00705 -0.01307 0.00121
O9 0.03286 -0.10113 -0.03418
O10 -0.37013 0.55290 0.24239
O11 0.00040 -0.00813 0.00359
O12 0.00006 -0.00154 0.00299
O13 0.00045 -0.00002 0.00053
O14 0.00155 -0.00512 0.00585
O15 -0.00785 -0.02572 0.01008
O16 0.00252 -0.00749 0.00617
O17 -0.00831 -0.00983 -0.00479
O18 0.06570 -0.06663 -0.03452
O19 0.00247 0.00391 0.00305
O20 -0.00011 -0.00291 0.00071
O21 0.00134 -0.00296 -0.00503
Mg1 -0.00053 -0.00824 0.00204
Hg1 -0.00357 -0.00347 -0.00285
Hg2 -0.00293 0.00664 0.01614

O10 moved by -0.00115 -0.00651 0.01347; energy -43415.850129
B1 0.04949 -0.07638 0.06959
B2 -0.00362 -0.00590 -0.00480
B3 -0.00014 0.00151 0.00228
B4 0.00023 0.00403 -0.00754
B5 -0.00159 0.00226 -0.00079
B6 -0.01615 0.03945 0.14235
B7 -0.00160 0.00250 -0.00245
B8 -0.00123 0.00373 0.00499
B9 -0.00016 0.00311 -0.00352
B10 0.00141 0.00334 -0.00240
B11 -0.00154 0.00090 0.00070
B12 -0.00055 0.00311 -0.00288
O1 0.00393 0.00303 0.01142
O2 0.02370 0.00828 -0.01831
O3 0.01623 0.03901 0.02846
O4 0.00047 0.00269 0.00311
O5 0.00078 -0.00088 0.00227
O6 0.00061 0.00122 -0.00050
O7 0.00122 -0.00037 0.00078
O8 0.00209 -0.00071 -0.00079
O9 0.00685 0.00449 -0.01624
O10 -0.08152 -0.02566 -0.19210
O11 -0.00044 -0.00181 -0.00038
O12 0.00020 -0.00435 0.00544
O13 0.00046 -0.00350 0.00254
O14 0.00137 -0.00297 0.00088
O15 0.00022 -0.00136 -0.00045
O16 0.00137 -0.00273 -0.00050
O17 0.00031 -0.00052 0.00114
O18 0.00429 0.00687 -0.02203
O19 -0.00217 -0.00042 0.00089
O20 -0.00190 0.00014 0.00306
O21 -0.00064 0.00304 0.00382
Mg1 -0.00420 -0.00204 0.00206
Hg1 -0.00182 0.00023 -0.00437
Hg2 0.00402 -0.00336 -0.00574

O10 moved by 0.00115 0.00651 -0.01347; energy -43415.850067
B1 -0.05659 0.07506 -0.07112
B2 0.00197 0.00468 0.00187
B3 0.00117 -0.00048 0.00297
B4 -0.00111 -0.00072 0.00704
B5 -0.00216 -0.00381 -0.00255
B6 0.01882 -0.03760 -0.14097
B7 -0.00114 -0.00264 0.00026
B8 -0.00065 0.00087 -0.00448
B9 0.00233 -0.00228 0.00613
B10 -0.00365 -0.00346 0.00268
B11 0.00110 -0.00406 -0.00107
B12 0.00101 -0.00725 0.00330
O1 -0.00254 -0.00310 -0.01088
O2 -0.02115 -0.00704 0.01780
O3 -0.01526 -0.03944 -0.03198
O4 -0.00307 -0.00225 -0.00196
O5 -0.00213 0.00286 -0.00266
O6 0.00001 0.00026 -0.00104
O7 0.00118 0.00188 -0.00090
O8 -0.00116 0.00189 0.00226
O9 -0.00305 -0.00189 0.01609
O10 0.08216 0.02152 0.19820
O11 0.00016 0.00302 -0.00011
O12 0.00149 0.00250 -0.00346
O13 -0.00123 0.00200 -0.00315
O14 -0.00136 0.00257 -0.00360
O15 -0.00130 -0.00131 0.00225
O16 0.00097 0.00168 0.00100
O17 0.00234 0.00159 0.00216
O18 -0.00334 -0.00937 0.01947
O19 -0.00072 0.00096 -0.00471
O20 0.00319 0.00035 -0.00394
O21 0.00005 -0.00353 -0.00269
Mg1 0.00448 0.00238 -0.00043
Hg1 0.00137 0.00133 -0.00105
Hg2 -0.00222 0.00282 0.00926

O11 moved by 0.01500 0.00000 0.00001; energy -43415.849351
B1 -0.01305 -0.00316 -0.00455
B2 0.00054 -0.00133 -0.00092
B3 0.12311 -0.04941 -0.03494
B4 -0.00440 0.00347 0.00000
B5 -0.01215 -0.00364 0.00429
B6 -0.00146 0.00030 -0.00076
B7 0.00106 0.00228 0.00152
B8 -0.00630 0.00882 0.00448
B9 -0.00086 -0.00226 -0.00153
B10 -0.01430 -0.01232 0.00707
B11 0.10636 0.06601 -0.04117
B12 -0.00021 -0.00031 0.00274
O1 0.00113 -0.00040 0.00017
O2 0.01048 -0.02658 0.00748
O3 0.00148 -0.00086 -0.00027
O4 -0.00229 0.00058 -0.00054
O5 0.00088 0.00100 -0.00103
O6 0.00768 0.03793 -0.03217
O7 -0.00050 0.00008 -0.00177
O8 -0.01021 -0.03120 0.00245
O9 0.01023 0.00361 0.00299
O10 0.00355 0.00074 0.00177
O11 -0.25802 0.01980 0.12299
O12 0.00152 -0.00150 -0.00004
O13 -0.00007 -0.00031 0.00488
O14 0.04595 -0.01482 -0.03898
O15 0.00475 -0.00414 -0.00213
O16 0.00104 -0.00249 -0.00153
O17 0.00278 -0.00104 -0.00198
O18 0.00295 -0.00410 -0.00057
O19 -0.01295 0.00786 0.00301
O20 0.00951 0.00302 -0.00254
O21 -0.00040 0.00051 0.00094
Mg1 0.00217 0.00381 0.00019
Hg1 0.00078 0.00278 -0.00284
Hg2 -0.00080 -0.00279 0.00326

O11 moved by -0.01500 0.00000 -0.00001; energy -43415.849350
B1 0.00752 0.00009 0.00497
B2 -0.00222 0.00005 -0.00202
B3 -0.12416 0.05714 0.04265
B4 0.00353 -0.00015 -0.00059
B5 0.00846 0.00234 -0.00752
B6 0.00462 -0.00140 0.00236
B7 -0.00376 -0.00232 -0.00374
B8 0.00471 -0.00433 -0.00398
B9 0.00308 0.00309 0.00413
B10 0.01176 0.01252 -0.00667
B11 -0.10401 -0.06721 0.04004
B12 0.00069 -0.00377 -0.00238
O1 0.00032 0.00042 0.00063
O2 -0.00788 0.02790 -0.00763
O3 -0.00080 -0.00022 -0.00336
O4 -0.00030 -0.00011 0.00170
O5 -0.00225 0.00095 0.00067
O6 -0.00678 -0.03702 0.03113
O7 0.00288 0.00141 0.00165
O8 0.01067 0.03256 -0.00100
O9 -0.00644 -0.00125 -0.00334
O10 -0.00475 0.00061 0.00166
O11 0.25874 -0.02750 -0.12698
O12 0.00013 -0.00042 0.00211
O13 -0.00073 -0.00123 -0.00546
O14 -0.04733 0.01489 0.03760
O15 -0.00577 0.00126 0.00391
O16 0.00128 0.00139 0.00205
O17 -0.00018 0.00201 0.00516
O18 -0.00233 0.00204 -0.00182
O19 0.01017 -0.00758 -0.00687
O20 -0.00818 -0.00260 0.00168
O21 -0.00020 -0.00096 0.00019
Mg1 -0.00192 -0.00358 0.00141
Hg1 -0.00120 -0.00123 -0.00259
Hg2 0.00262 0.00218 0.00021

O11 moved by -0.00219 0.01484 0.00001; energy -43415.845545
B1 0.01782 0.01025 0.01272
B2 -0.00063 0.00006 0.00120
B3 -0.07567 0.14808 0.05217
B4 -0.00460 0.00622 0.00267
B5 0.00431 0.01558 -0.00797
B6 0.00500 -0.01391 -0.00348
B7 -0.00301 0.00158 -0.00815
B8 0.02936 -0.01291 -0.02163
B9 -0.01348 0.01494 -0.02160
B10 -0.01813 0.04508 0.00304
B11 0.04969 0.37401 -0.08500
B12 -0.00276 -0.00065 -0.00546
O1 0.00086 -0.00115 -0.00044
O2 -0.04616 0.06114 -0.02088
O3 0.00064 0.00767 0.00019
O4 -0.00117 -0.00038 -0.00297
O5 0.00616 0.00144 0.00720
O6 0.05329 0.01713 -0.04700
O7 0.00424 0.00118 0.00401
O8 -0.02235 0.10022 0.00777
O9 -0.00567 -0.01161 -0.00473
O10 -0.00921 0.00820 0.00202
O11 0.07268 -0.76090 0.02665
O12 0.00178 -0.00312 0.00191
O13 0.00237 -0.01107 0.00422
O14 -0.03269 -0.01665 0.02487
O15 -0.00745 -0.00623 0.00886
O16 -0.00010 0.00330 0.01029
O17 0.00002 -0.00147 0.00472
O18 -0.01146 0.01455 -0.00151
O19 0.00203 0.04931 0.05203
O20 0.00618 -0.00684 -0.00590
O21 -0.00159 0.00369 -0.00208
Mg1 0.00181 -0.02599 0.00550
Hg1 -0.00136 -0.00368 0.00139
Hg2 -0.00077 -0.00715 0.00538

O11 moved by 0.00219 -0.01484 -0.00001; energy -43415.845426
B1 -0.02321 -0.01294 -0.01222
B2 -0.00104 -0.00137 -0.00421
B3 0.06439 -0.13136 -0.03854
B4 0.00374 -0.00294 -0.00319
B5 -0.00784 -0.01719 0.00457
B6 -0.00192 0.01291 0.00510
B7 0.00026 -0.00183 0.00597
B8 -0.03163 0.01734 0.02263
B9 0.01549 -0.01380 0.02415
B10 0.01587 -0.04548 -0.00266
B11 -0.06006 -0.41621 0.09791
B12 0.00320 -0.00340 0.00588
O1 0.00060 0.00120 0.00124
O2 0.04751 -0.05859 0.02021
O3 0.00002 -0.00880 -0.00376
O4 -0.00142 0.00084 0.00414
O5 -0.00743 0.00046 -0.00752
O6 -0.05315 -0.01524 0.04581
O7 -0.00186 0.00032 -0.00413
O8 0.02369 -0.10210 -0.00646
O9 0.00960 0.01382 0.00450
O10 0.00798 -0.00699 0.00136
O11 -0.04963 0.78586 -0.04993
O12 -0.00013 0.00121 0.00013
O13 -0.00314 0.00946 -0.00497
O14 0.03294 0.01587 -0.02781
O15 0.00645 0.00370 -0.00713
O16 0.00246 -0.00435 -0.00997
O17 0.00257 0.00260 -0.00137
O18 0.01234 -0.01677 -0.00093
O19 -0.00472 -0.04772 -0.05442
O20 -0.00493 0.00740 0.00502
O21 0.00099 -0.00410 0.00332
Mg1 -0.00151 0.02638 -0.00403
Hg1 0.00093 0.00526 -0.00675
Hg2 0.00257 0.00651 -0.00197

O11 moved by -0.00115 -0.00651 0.01347; energy -43415.848330
B1 -0.01419 -0.00206 -0.00211
B2 -0.00029 0.00074 -0.00528
B3 -0.02035 -0.01983 0.08182
B4 -0.00037 0.00203 -0.00691
B5 0.00009 -0.01227 -0.00125
B6 0.00178 0.00634 0.00794
B7 -0.00355 -0.00755 -0.00321
B8 -0.01204 0.00346 0.00865
B9 0.00202 -0.00778 0.00553
B10 0.01662 -0.01729 -0.00400
B11 -0.07605 -0.28206 0.14776
B12 -0.00132 -0.00490 -0.00141
O1 -0.00009 -0.00124 0.00312
O2 0.03115 -0.03986 -0.00113
O3 -0.00019 -0.00541 -0.00687
O4 -0.00114 -0.00023 0.00461
O5 -0.00042 0.00278 0.00003
O6 -0.05472 -0.04592 0.03044
O7 0.00324 0.00266 0.00202
O8 0.01217 -0.02515 -0.01785
O9 0.00880 0.00352 0.00205
O10 0.00437 -0.00590 0.00002
O11 0.12392 0.39931 -0.23723
O12 0.00238 0.00097 0.00323
O13 0.00095 0.00454 0.00740
O14 -0.02147 0.01921 -0.00258
O15 0.00076 0.00534 -0.00387
O16 0.00223 0.00073 -0.00307
O17 0.00002 0.00667 0.00693
O18 0.00325 -0.00548 -0.00281
O19 -0.00333 0.00799 -0.01412
O20 -0.00617 0.00107 0.00640
O21 -0.00048 -0.00138 0.00265
Mg1 0.00002 0.00847 0.00377
Hg1 0.00035 0.00309 -0.00836
Hg2 0.00206 0.00536 -0.00233

O11 moved by 0.00115 0.00651 -0.01347; energy -43415.848396
B1 0.00851 -0.00101 0.00244
B2 -0.00141 -0.00201 0.00232
B3 0.02272 0.02038 -0.07778
B4 -0.00051 0.00126 0.00633
B5 -0.00375 0.01084 -0.00206
B6 0.00136 -0.00734 -0.00630
B7 0.00085 0.00748 0.00104
B8 0.01013 0.00107 -0.00794
B9 0.00024 0.00856 -0.00270
B10 -0.01884 0.01660 0.00434
B11 0.07194 0.25849 -0.14697
B12 0.00181 0.00084 0.00187
O1 0.00154 0.00128 -0.00232
O2 -0.02878 0.04116 0.00122
O3 0.00087 0.00424 0.00322
O4 -0.00144 0.00070 -0.00341
O5 -0.00096 -0.00084 -0.00045
O6 0.05352 0.04591 -0.03129
O7 -0.00089 -0.00118 -0.00218
O8 -0.01123 0.02596 0.01900
O9 -0.00494 -0.00113 -0.00228
O10 -0.00550 0.00718 0.00339
O11 -0.11969 -0.37517 0.23655
O12 -0.00071 -0.00285 -0.00118
O13 -0.00169 -0.00594 -0.00784
O14 0.02145 -0.01940 -0.00055
O15 -0.00184 -0.00802 0.00563
O16 0.00010 -0.00185 0.00349
O17 0.00262 -0.00569 -0.00373
O18 -0.00253 0.00331 0.00041
O19 0.00045 -0.00784 0.00999
O20 0.00741 -0.00047 -0.00719
O21 -0.00011 0.00090 -0.00149
Mg1 0.00022 -0.00803 -0.00221
Hg1 -0.00075 -0.00153 0.00291
Hg2 -0.00020 -0.00588 0.00574

O12 moved by 0.01500 0.00000 0.00001; energy -43415.849441
B1 -0.00180 -0.00360 0.00000
B2 -0.01482 -0.00877 -0.00281
B3 -0.00404 -0.00074 -0.00165
B4 0.08646 0.00757 0.02585
B5 -0.00452 -0.00232 -0.00445
B6 0.00005 0.00046 -0.00023
B7 -0.01660 -0.00238 -0.01087
B8 -0.00231 0.00320 -0.00771
B9 0.00002 0.01725 -0.00810
B10 -0.00063 0.00286 -0.00024
B11 0.00048 -0.00418 -0.00328
B12 0.09154 0.01897 0.01415
O1 0.02292 0.03753 0.00331
O2 0.00193 0.00048 0.00163
O3 0.00017 -0.00098 -0.00025
O4 0.00647 -0.00411 -0.00392
O5 -0.00762 -0.03774 0.02023
O6 -0.00002 0.00141 0.00121
O7 0.01436 0.05348 0.00416
O8 -0.00098 0.00173 0.00326
O9 0.00293 0.00360 0.00071
O10 -0.00032 0.00146 0.00142
O11 0.00056 0.00166 0.00207
O12 -0.24646 -0.09070 -0.10812
O13 0.05329 -0.00190 0.04702
O14 0.00183 -0.00113 -0.00317
O15 0.00098 -0.00062 0.00338
O16 0.00855 0.00468 0.00963
O17 0.00787 0.00525 0.00473
O18 0.00166 -0.00278 0.00089
O19 0.00327 -0.00413 0.00414
O20 -0.01252 0.00077 -0.00002
O21 0.00401 0.00211 0.00139
Mg1 -0.00039 0.00130 -0.00051
Hg1 -0.00017 -0.00152 0.00321
Hg2 0.00384 0.00179 0.00293

O12 moved by -0.01500 0.00000 -0.00001; energy -43415.849398
B1 -0.00373 0.00061 0.00040
B2 0.01306 0.00749 -0.00008
B3 0.00510 0.00186 0.00668
B4 -0.09031 -0.00955 -0.03071
B5 0.00090 0.00092 0.00118
B6 0.00306 -0.00152 0.00181
B7 0.01412 0.00217 0.00898
B8 0.00046 0.00129 0.00827
B9 0.00175 -0.01680 0.01049
B10 -0.00150 -0.00299 0.00050
B11 -0.00088 0.00101 0.00289
B12 -0.09094 -0.02705 -0.01271
O1 -0.02169 -0.03814 -0.00261
O2 0.00074 0.00040 -0.00169
O3 0.00051 -0.00014 -0.00334
O4 -0.00901 0.00439 0.00498
O5 0.00680 0.03977 -0.02050
O6 0.00058 0.00007 -0.00272
O7 -0.01241 -0.05131 -0.00438
O8 0.00184 -0.00050 -0.00178
O9 0.00094 -0.00130 -0.00098
O10 -0.00085 -0.00017 0.00203
O11 -0.00082 -0.00047 -0.00252
O12 0.25184 0.09809 0.11441
O13 -0.05553 0.00048 -0.04919
O14 -0.00192 0.00078 0.00040
O15 -0.00204 -0.00205 -0.00158
O16 -0.00612 -0.00542 -0.00902
O17 -0.00531 -0.00424 -0.00154
O18 -0.00095 0.00065 -0.00328
O19 -0.00603 0.00473 -0.00788
O20 0.01381 0.00012 -0.00050
O21 -0.00456 -0.00262 -0.00028
Mg1 0.00067 -0.00096 0.00207
Hg1 0.00039 0.00265 -0.00837
Hg2 -0.00199 -0.00229 0.00055

O12 moved by -0.00219 0.01484 0.00001; energy -43415.845919
B1 -0.00175 -0.00506 0.00139
B2 -0.00325 -0.01469 -0.01224
B3 0.00494 0.00437 0.00661
B4 -0.00343 0.08284 0.01069
B5 -0.00612 -0.00293 -0.00892
B6 0.00190 0.00149 0.00512
B7 -0.03216 0.00461 -0.03235
B8 -0.00050 0.00202 -0.00309
B9 0.02374 0.02957 0.01683
B10 0.01731 0.01280 -0.01267
B11 0.00221 -0.00019 -0.00515
B12 0.00146 0.44998 -0.09229
O1 0.04638 0.05450 0.01128
O2 0.00005 0.00095 -0.00210
O3 0.00044 0.00120 -0.00497
O4 -0.00003 0.01351 0.00723
O5 -0.04645 0.05815 -0.05620
O6 -0.00643 0.00083 0.00378
O7 0.05763 0.06491 0.01348
O8 -0.00056 0.00163 0.00347
O9 0.00364 0.00529 0.00124
O10 -0.00093 0.00105 -0.00180
O11 -0.00077 -0.00181 0.00043
O12 -0.05636 -0.73851 0.06770
O13 -0.00081 -0.02545 0.00109
O14 -0.00369 -0.00805 -0.00020
O15 -0.00077 -0.00248 0.00469
O16 0.00698 -0.01550 0.00690
O17 0.01123 0.00631 0.01096
O18 0.00036 -0.00166 -0.00097
O19 -0.00948 -0.00314 -0.01092
O20 -0.00154 0.02737 0.06258
O21 -0.00266 0.01120 0.00671
Mg1 0.00015 -0.00323 0.00207
Hg1 -0.00212 0.01018 -0.00179
Hg2 0.00134 -0.02209 0.00140

O12 moved by 0.00219 -0.01484 -0.00001; energy -43415.846168
B1 -0.00379 0.00200 -0.00100
B2 0.00144 0.01318 0.00923
B3 -0.00383 -0.00315 -0.00156
B4 -0.00172 -0.08351 -0.01499
B5 0.00244 0.00153 0.00548
B6 0.00125 -0.00253 -0.00342
B7 0.02894 -0.00450 0.02964
B8 -0.00132 0.00247 0.00380
B9 -0.02125 -0.02794 -0.01419
B10 -0.01948 -0.01297 0.01274
B11 -0.00260 -0.00299 0.00469
B12 0.00307 -0.40879 0.08029
O1 -0.04590 -0.05527 -0.01063
O2 0.00261 -0.00007 0.00201
O3 0.00024 -0.00229 0.00126
O4 -0.00257 -0.01304 -0.00609
O5 0.04389 -0.05478 0.05419
O6 0.00700 0.00067 -0.00524
O7 -0.05356 -0.06162 -0.01352
O8 0.00142 -0.00040 -0.00201
O9 0.00026 -0.00292 -0.00146
O10 -0.00026 0.00025 0.00520
O11 0.00050 0.00298 -0.00085
O12 0.05783 0.69277 -0.04758
O13 0.00094 0.02371 -0.00096
O14 0.00359 0.00763 -0.00245
O15 -0.00032 -0.00028 -0.00288
O16 -0.00462 0.01413 -0.00644
O17 -0.00846 -0.00522 -0.00754
O18 0.00032 -0.00046 -0.00146
O19 0.00657 0.00353 0.00705
O20 0.00261 -0.02670 -0.06412
O21 0.00205 -0.01153 -0.00552
Mg1 0.00011 0.00354 -0.00044
Hg1 0.00213 -0.00872 -0.00337
Hg2 0.00048 0.02125 0.00213

O12 moved by -0.00115 -0.00651 0.01347; energy -43415.848665
B1 -0.00581 0.00292 -0.00298
B2 -0.00094 0.00609 0.00680
B3 0.00055 0.00185 -0.00453
B4 0.01830 -0.02147 0.08266
B5 -0.00021 -0.00130 0.00064
B6 0.00059 -0.00193 -0.00682
B7 0.01252 -0.00864 0.01597
B8 -0.00048 0.00109 -0.00585
B9 -0.01236 -0.00977 -0.00988
B10 0.00220 -0.00414 -0.00169
B11 0.00112 -0.00467 -0.00233
B12 0.00451 -0.25956 0.13246
O1 -0.02689 -0.03561 -0.01722
O2 0.00313 -0.00184 0.00420
O3 0.00094 -0.00083 0.00266
O4 -0.00135 -0.00886 -0.00635
O5 0.03616 -0.05187 0.01892
O6 -0.00203 0.00278 0.00033
O7 -0.02121 -0.01970 -0.02560
O8 -0.00089 0.00257 0.00296
O9 0.00190 -0.00069 -0.00014
O10 -0.00024 -0.00141 0.00694
O11 -0.00091 0.00215 0.00163
O12 -0.03889 0.35410 -0.22179
O13 0.02429 0.01162 0.00448
O14 -0.00185 0.00106 0.00435
O15 -0.00047 0.00121 0.00217
O16 0.00079 0.01268 0.00080
O17 -0.00246 0.00005 -0.00249
O18 0.00041 -0.00126 0.00128
O19 0.00302 -0.00016 0.00552
O20 0.00270 0.03116 0.01604
O21 0.00421 -0.00707 -0.00516
Mg1 0.00001 0.00255 -0.00179
Hg1 -0.00319 -0.00058 -0.00053
Hg2 0.00281 0.00744 0.00432

O12 moved by 0.00115 0.00651 -0.01347; energy -43415.848590
B1 0.00026 -0.00590 0.00339
B2 -0.00088 -0.00754 -0.00987
B3 0.00049 -0.00069 0.00955
B4 -0.01905 0.02418 -0.08290
B5 -0.00343 -0.00011 -0.00399
B6 0.00255 0.00087 0.00842
B7 -0.01529 0.00853 -0.01816
B8 -0.00134 0.00338 0.00647
B9 0.01458 0.01105 0.01246
B10 -0.00426 0.00408 0.00179
B11 -0.00151 0.00150 0.00187
B12 -0.00329 0.27391 -0.13173
O1 0.02827 0.03560 0.01792
O2 -0.00045 0.00272 -0.00427
O3 -0.00026 -0.00027 -0.00629
O4 -0.00116 0.00927 0.00746
O5 -0.03863 0.05516 -0.01938
O6 0.00256 -0.00129 -0.00180
O7 0.02380 0.02141 0.02564
O8 0.00175 -0.00132 -0.00147
O9 0.00198 0.00301 -0.00011
O10 -0.00095 0.00266 -0.00348
O11 0.00066 -0.00098 -0.00206
O12 0.04065 -0.37501 0.22292
O13 -0.02507 -0.01339 -0.00467
O14 0.00180 -0.00151 -0.00714
O15 -0.00062 -0.00391 -0.00036
O16 0.00158 -0.01368 -0.00031
O17 0.00510 0.00100 0.00577
O18 0.00028 -0.00086 -0.00368
O19 -0.00584 0.00061 -0.00931
O20 -0.00154 -0.03095 -0.01669
O21 -0.00482 0.00669 0.00635
Mg1 0.00026 -0.00223 0.00336
Hg1 0.00277 0.00213 -0.00489
Hg2 -0.00098 -0.00817 -0.00085

O13 moved by 0.01500 0.00000 0.00001; energy -43415.848876
B1 -0.00510 -0.00186 -0.00145
B2 0.00458 0.00079 0.00026
B3 -0.00528 -0.00254 -0.00688
B4 0.13919 -0.03173 0.03086
B5 -0.00195 -0.00123 -0.00276
B6 0.00444 0.00039 0.00139
B7 -0.00479 0.00287 -0.00173
B8 0.00011 0.00310 0.00123
B9 0.10261 0.04235 -0.00307
B10 -0.02092 -0.01241 0.01037
B11 0.00089 -0.00544 -0.00142
B12 -0.00721 -0.01572 0.00132
O1 -0.00916 -0.01346 0.00945
O2 0.00403 0.00044 0.00170
O3 0.00056 -0.00140 -0.00441
O4 -0.00188 0.00282 0.00204
O5 -0.00087 0.04867 0.00719
O6 0.01139 0.00426 -0.00061
O7 0.00824 0.00419 0.00081
O8 0.00002 0.00128 -0.00009
O9 0.00266 0.00201 0.00109
O10 -0.00054 -0.00019 0.00226
O11 0.00023 0.00346 0.00267
O12 0.05593 0.00630 0.03727
O13 -0.32325 0.03149 -0.09802
O14 0.00900 0.00460 0.00054
O15 -0.00060 -0.00159 0.00102
O16 0.00273 -0.00188 -0.00095
O17 0.00150 0.00035 0.00269
O18 -0.00080 -0.00243 -0.00080
O19 -0.01286 -0.03125 0.02478
O20 0.05819 -0.03865 -0.01842
O21 -0.00349 -0.00174 -0.00079
Mg1 -0.00213 0.00425 0.00180
Hg1 -0.00454 -0.00171 -0.00192
Hg2 -0.00096 0.00156 0.00256

O13 moved by -0.01500 0.00000 -0.00001; energy -43415.848946
B1 -0.00045 -0.00117 0.00186
B2 -0.00636 -0.00210 -0.00320
B3 0.00608 0.00353 0.01179
B4 -0.12890 0.02617 -0.02577
B5 -0.00169 -0.00021 -0.00057
B6 -0.00130 -0.00142 0.00021
B7 0.00207 -0.00304 -0.00046
B8 -0.00196 0.00141 -0.00064
B9 -0.10237 -0.04557 0.00724
B10 0.01866 0.01224 -0.01002
B11 -0.00135 0.00217 0.00103
B12 0.00805 0.01146 -0.00062
O1 0.01040 0.01356 -0.00860
O2 -0.00131 0.00045 -0.00170
O3 0.00012 0.00026 0.00078
O4 -0.00065 -0.00244 -0.00092
O5 -0.00100 -0.04631 -0.00737
O6 -0.01074 -0.00285 -0.00104
O7 -0.00596 -0.00265 -0.00100
O8 0.00085 -0.00004 0.00157
O9 0.00123 0.00033 -0.00134
O10 -0.00064 0.00148 0.00117
O11 -0.00042 -0.00220 -0.00307
O12 -0.05290 -0.00798 -0.03390
O13 0.31077 -0.01908 0.08924
O14 -0.00916 -0.00486 -0.00347
O15 -0.00048 -0.00109 0.00078
O16 -0.00038 0.00090 0.00151
O17 0.00112 0.00069 0.00057
O18 0.00150 0.00027 -0.00158
O19 0.01064 0.03148 -0.02865
O20 -0.05561 0.03783 0.01712
O21 0.00290 0.00126 0.00193
Mg1 0.00235 -0.00381 -0.00026
Hg1 0.00406 0.00334 -0.00355
Hg2 0.00279 -0.00204 0.00090

O13 moved by -0.00219 0.01484 0.00001; energy -43415.845888
B1 0.00015 0.00072 0.00456
B2 -0.01434 -0.02270 -0.01417
B3 0.01907 0.02213 0.02374
B4 -0.03852 0.08683 -0.01517
B5 -0.00236 -0.00099 -0.00316
B6 -0.00044 -0.00167 0.00532
B7 -0.00490 -0.00014 -0.00972
B8 0.00079 -0.00131 0.00016
B9 0.03424 0.43064 -0.10628
B10 0.01078 0.02283 -0.01396
B11 0.00314 0.00271 -0.01035
B12 -0.02122 0.02774 -0.02190
O1 -0.01706 0.06985 -0.04174
O2 -0.00479 -0.00022 -0.00876
O3 0.00061 0.00280 -0.00391
O4 0.00395 0.00726 0.00157
O5 0.06725 0.06895 0.01844
O6 -0.00217 0.00062 0.01157
O7 0.00898 -0.00048 0.00829
O8 -0.00127 0.00200 0.00309
O9 0.00126 0.00044 -0.00227
O10 -0.00071 0.00001 -0.00179
O11 0.00030 -0.01006 0.00030
O12 -0.00879 -0.02680 -0.00273
O13 0.06173 -0.72415 0.20655
O14 -0.00935 -0.01399 -0.00047
O15 -0.00045 -0.00105 0.00213
O16 0.00229 -0.00477 0.00167
O17 0.00264 0.00277 0.00385
O18 0.00003 0.00302 -0.00381
O19 -0.02575 0.05411 -0.06838
O20 -0.06443 0.02050 0.01984
O21 -0.00150 0.01276 0.00985
Mg1 0.00463 -0.01341 0.00274
Hg1 -0.00567 0.00522 0.00526
Hg2 0.00185 -0.02218 -0.00034

O13 moved by 0.00219 -0.01484 -0.00001; energy -43415.846078
B1 -0.00567 -0.00370 -0.00413
B2 0.01273 0.02128 0.01121
B3 -0.01775 -0.02059 -0.01849
B4 0.04658 -0.08880 0.01890
B5 -0.00126 -0.00039 -0.00018
B6 0.00355 0.00059 -0.00362
B7 0.00215 0.00016 0.00745
B8 -0.00257 0.00576 0.00060
B9 -0.02534 -0.38946 0.09346
B10 -0.01294 -0.02292 0.01410
B11 -0.00350 -0.00591 0.00990
B12 0.02156 -0.03117 0.02201
O1 0.01927 -0.07109 0.04391
O2 0.00737 0.00110 0.00855
O3 0.00006 -0.00388 0.00024
O4 -0.00655 -0.00673 -0.00035
O5 -0.06680 -0.06551 -0.01842
O6 0.00270 0.00088 -0.01307
O7 -0.00653 0.00188 -0.00831
O8 0.00213 -0.00076 -0.00165
O9 0.00260 0.00185 0.00202
O10 -0.00047 0.00128 0.00517
O11 -0.00052 0.01115 -0.00065
O12 0.00943 0.02479 0.00424
O13 -0.08031 0.68572 -0.19513
O14 0.00923 0.01349 -0.00221
O15 -0.00064 -0.00167 -0.00034
O16 0.00004 0.00357 -0.00128
O17 -0.00005 -0.00178 -0.00057
O18 0.00065 -0.00507 0.00133
O19 0.02255 -0.05227 0.06266
O20 0.06645 -0.01987 -0.02085
O21 0.00087 -0.01313 -0.00864
Mg1 -0.00431 0.01359 -0.00110
Hg1 0.00532 -0.00376 -0.01059
Hg2 -0.00005 0.02135 0.00381

O13 moved by -0.00115 -0.00651 0.01347; energy -43415.847999
B1 -0.00600 -0.00239 -0.00574
B2 0.01024 0.01815 0.01316
B3 -0.02084 -0.01147 -0.01854
B4 0.02617 -0.04908 0.07193
B5 -0.00287 -0.00136 -0.00452
B6 0.00354 0.00091 -0.00408
B7 0.00117 -0.00564 0.00391
B8 -0.00263 0.00323 -0.00810
B9 -0.02996 -0.25993 0.13725
B10 -0.00603 -0.01114 0.00726
B11 -0.00229 -0.01340 0.00255
B12 0.01438 -0.02831 0.01912
O1 0.02136 -0.07230 0.02964
O2 0.00760 -0.00143 0.01094
O3 0.00091 -0.00251 -0.00112
O4 -0.00606 -0.00848 -0.00324
O5 -0.02959 -0.02538 -0.03385
O6 0.00271 0.00432 -0.00463
O7 -0.00328 0.00419 -0.00478
O8 -0.00123 0.00350 0.00269
O9 0.00344 0.00230 0.00318
O10 -0.00030 0.00033 0.00568
O11 0.00425 0.00963 0.00943
O12 0.04045 0.01674 0.00919
O13 -0.07408 0.46453 -0.26825
O14 0.00728 0.00730 -0.00149
O15 0.00014 -0.00063 0.00302
O16 0.00042 0.00693 0.00630
O17 0.00228 0.00115 0.00214
O18 0.00041 -0.00472 0.00291
O19 0.03154 -0.06942 0.05046
O20 0.00599 0.01210 -0.01835
O21 0.00173 -0.01189 -0.01099
Mg1 -0.00431 0.01298 -0.00136
Hg1 0.00239 0.00170 -0.01006
Hg2 0.00105 0.00946 0.00834

O13 moved by 0.00115 0.00651 -0.01347; energy -43415.847940
B1 0.00050 -0.00060 0.00615
B2 -0.01183 -0.01947 -0.01604
B3 0.02211 0.01291 0.02369
B4 -0.02240 0.04918 -0.07147
B5 -0.00075 -0.00001 0.00120
B6 -0.00048 -0.00200 0.00571
B7 -0.00386 0.00557 -0.00600
B8 0.00082 0.00123 0.00875
B9 0.03446 0.28365 -0.13784
B10 0.00386 0.01117 -0.00716
B11 0.00192 0.01028 -0.00314
B12 -0.01383 0.02432 -0.01867
O1 -0.01904 0.07053 -0.02809
O2 -0.00499 0.00229 -0.01108
O3 -0.00024 0.00143 -0.00246
O4 0.00344 0.00885 0.00436
O5 0.02789 0.02676 0.03397
O6 -0.00212 -0.00282 0.00328
O7 0.00562 -0.00274 0.00460
O8 0.00207 -0.00226 -0.00120
O9 0.00042 -0.00001 -0.00344
O10 -0.00087 0.00097 -0.00227
O11 -0.00457 -0.00858 -0.01006
O12 -0.03862 -0.01850 -0.00743
O13 0.06710 -0.48633 0.26992
O14 -0.00742 -0.00781 -0.00117
O15 -0.00123 -0.00207 -0.00121
O16 0.00187 -0.00792 -0.00581
O17 0.00032 -0.00015 0.00111
O18 0.00030 0.00265 -0.00535
O19 -0.03522 0.07222 -0.05555
O20 -0.00543 -0.01111 0.01759
O21 -0.00231 0.01145 0.01212
Mg1 0.00463 -0.01278 0.00295
Hg1 -0.00290 -0.00024 0.00487
Hg2 0.00075 -0.01010 -0.00485

O14 moved by 0.01500 0.00000 0.00001; energy -43415.848743
B1 0.00875 0.00735 -0.00360
B2 -0.00252 -0.00218 -0.00228
B3 0.14307 0.00120 -0.03733
B4 -0.01620 0.01065 0.01102
B5 -0.00527 -0.00111 -0.00255
B6 -0.00158 0.00000 0.00128
B7 -0.00054 0.00025 0.00009
B8 -0.00457 0.00121 0.00279
B9 -0.01665 0.00953 -0.01603
B10 0.09424 0.04106 -0.02392
B11 0.00344 0.01922 -0.00625
B12 -0.00076 0.00409 0.00427
O1 0.00563 0.00052 -0.00299
O2 -0.00669 0.01608 -0.02276
O3 -0.00041 -0.00157 0.00022
O4 -0.00202 0.00030 -0.00057
O5 0.00786 -0.00096 0.00298
O6 -0.01591 -0.03168 0.00126
O7 -0.00027 -0.00022 -0.00067
O8 0.00347 -0.00531 0.00018
O9 0.00018 -0.00016 0.00397
O10 -0.00211 -0.00115 0.00222
O11 0.04706 -0.02609 -0.03344
O12 0.00272 -0.00439 -0.00250
O13 0.00876 -0.00889 0.00483
O14 -0.34219 -0.11443 0.14273
O15 0.00128 0.00038 0.00192
O16 0.00144 -0.00045 -0.00103
O17 0.00236 0.00006 0.00062
O18 0.00253 0.00024 -0.00231
O19 0.05658 0.03885 0.00892
O20 0.02056 0.05585 -0.03452
O21 0.00267 0.00274 0.00222
Mg1 0.00245 -0.00482 -0.00062
Hg1 -0.00038 0.00115 0.00061
Hg2 0.00300 -0.00736 0.00119

O14 moved by -0.01500 0.00000 -0.00001; energy -43415.848828
B1 -0.01417 -0.01029 0.00402
B2 0.00084 0.00086 -0.00066
B3 -0.12875 0.00536 0.03358
B4 0.01511 -0.00720 -0.01141
B5 0.00160 -0.00026 -0.00076
B6 0.00466 -0.00110 0.00033
B7 -0.00217 -0.00033 -0.00227
B8 0.00277 0.00325 -0.00215
B9 0.01879 -0.00854 0.01833
B10 -0.09563 -0.03813 0.02314
B11 -0.00336 -0.02208 0.00541
B12 0.00115 -0.00807 -0.00391
O1 -0.00414 -0.00048 0.00376
O2 0.00909 -0.01494 0.02222
O3 0.00111 0.00050 -0.00382
O4 -0.00056 0.00017 0.00170
O5 -0.00917 0.00295 -0.00318
O6 0.01593 0.03353 -0.00266
O7 0.00265 0.00169 0.00053
O8 -0.00270 0.00652 0.00138
O9 0.00370 0.00243 -0.00421
O10 0.00090 0.00247 0.00120
O11 -0.04621 0.02643 0.03185
O12 -0.00103 0.00241 0.00453
O13 -0.00939 0.00721 -0.00531
O14 0.32545 0.10481 -0.13459
O15 -0.00235 -0.00312 -0.00012
O16 0.00089 -0.00063 0.00149
O17 0.00026 0.00094 0.00263
O18 -0.00182 -0.00232 -0.00011
O19 -0.05782 -0.03696 -0.01251
O20 -0.01896 -0.05602 0.03408
O21 -0.00329 -0.00313 -0.00105
Mg1 -0.00214 0.00499 0.00220
Hg1 -0.00004 0.00040 -0.00596
Hg2 -0.00121 0.00664 0.00230

O14 moved by -0.00219 0.01484 0.00001; energy -43415.846561
B1 0.00899 0.00313 0.01791
B2 -0.00169 -0.00322 0.00073
B3 -0.01149 0.07832 0.00381
B4 -0.01349 0.01426 0.01593
B5 0.00123 0.00761 -0.00543
B6 0.00297 -0.00759 -0.00042
B7 -0.00353 -0.00035 -0.00427
B8 0.00331 -0.00543 -0.00434
B9 -0.00383 0.01614 -0.01528
B10 0.00833 0.40212 -0.07662
B11 0.02485 0.00613 -0.02488
B12 0.00098 0.00355 -0.00795
O1 0.00467 0.00033 -0.00434
O2 0.02162 0.03037 -0.05337
O3 -0.00087 0.01162 -0.00017
O4 -0.00143 0.00000 -0.00393
O5 -0.00030 0.00067 0.00789
O6 -0.04076 0.08694 0.00447
O7 0.00238 0.00097 0.00375
O8 -0.00935 0.00862 0.00934
O9 -0.00139 -0.00821 -0.00507
O10 -0.00414 0.00528 0.00035
O11 -0.02185 -0.01369 0.01571
O12 -0.00039 -0.00838 -0.00097
O13 0.00291 -0.01254 0.00134
O14 -0.05599 -0.63831 0.13447
O15 -0.00009 -0.00204 0.00568
O16 0.00165 0.00157 0.00289
O17 0.00155 0.00046 0.00300
O18 -0.00251 0.00544 -0.00137
O19 0.04756 0.01190 0.00676
O20 0.04084 0.03001 -0.03442
O21 0.00056 0.00439 0.00010
Mg1 -0.00009 -0.01543 -0.00065
Hg1 -0.00219 0.00041 0.00484
Hg2 0.00093 -0.01510 0.00448

O14 moved by 0.00219 -0.01484 -0.00001; energy -43415.846353
B1 -0.01477 -0.00610 -0.01752
B2 0.00000 0.00196 -0.00374
B3 0.01287 -0.07661 0.00102
B4 0.01285 -0.01120 -0.01671
B5 -0.00491 -0.00918 0.00207
B6 0.00021 0.00664 0.00211
B7 0.00080 0.00021 0.00209
B8 -0.00518 0.00993 0.00504
B9 0.00618 -0.01538 0.01813
B10 -0.01882 -0.44285 0.09030
B11 -0.02569 -0.01007 0.02501
B12 -0.00050 -0.00765 0.00843
O1 -0.00328 -0.00030 0.00522
O2 -0.01845 -0.02949 0.05267
O3 0.00148 -0.01269 -0.00357
O4 -0.00114 0.00045 0.00514
O5 -0.00111 0.00126 -0.00833
O6 0.04295 -0.08874 -0.00611
O7 0.00001 0.00052 -0.00387
O8 0.01036 -0.00737 -0.00802
O9 0.00535 0.01055 0.00494
O10 0.00301 -0.00401 0.00301
O11 0.02121 0.01548 -0.01605
O12 0.00205 0.00659 0.00304
O13 -0.00380 0.01120 -0.00201
O14 0.06340 0.68230 -0.15089
O15 -0.00099 -0.00059 -0.00393
O16 0.00069 -0.00262 -0.00245
O17 0.00108 0.00060 0.00030
O18 0.00319 -0.00763 -0.00104
O19 -0.05022 -0.01180 -0.01064
O20 -0.04062 -0.03027 0.03436
O21 -0.00117 -0.00492 0.00107
Mg1 0.00028 0.01594 0.00230
Hg1 0.00177 0.00110 -0.01029
Hg2 0.00091 0.01469 -0.00109

O14 moved by -0.00115 -0.00651 0.01347; energy -43415.847817
B1 -0.02046 -0.00025 -0.01761
B2 0.00190 0.00210 -0.00362
B3 -0.04024 -0.03312 0.09085
B4 0.01642 -0.00451 -0.01913
B5 -0.00855 -0.01247 -0.00482
B6 0.00199 0.00680 0.00711
B7 -0.00525 -0.00227 -0.00518
B8 -0.00378 0.00452 0.00068
B9 0.00745 -0.01270 0.01577
B10 -0.04267 -0.27921 0.13039
B11 -0.01978 -0.02451 0.02381
B12 0.00293 -0.01177 -0.00395
O1 -0.00459 -0.00263 0.00698
O2 -0.02538 -0.05304 0.06391
O3 0.00114 -0.00812 -0.00823
O4 -0.00138 0.00038 0.00511
O5 -0.00542 0.00474 -0.00319
O6 0.02592 -0.03762 -0.03158
O7 0.00412 0.00338 0.00337
O8 0.00627 0.00068 -0.00439
O9 0.00805 0.00926 0.01351
O10 0.00516 -0.00707 0.00192
O11 -0.03163 0.02946 0.00275
O12 -0.00054 0.00360 0.00842
O13 -0.00131 0.00666 -0.00127
O14 0.19477 0.46149 -0.27540
O15 0.00026 0.00299 -0.00120
O16 0.00221 -0.00148 0.00220
O17 0.00486 0.00373 0.00518
O18 0.00079 -0.00548 -0.00237
O19 -0.02640 -0.00494 -0.02316
O20 -0.04350 -0.06087 0.02949
O21 -0.00362 -0.00370 0.00033
Mg1 0.00062 0.01058 0.00803
Hg1 0.00119 0.00351 -0.01521
Hg2 -0.00156 0.01185 0.00046

O14 moved by 0.00115 0.00651 -0.01347; energy -43415.847870
B1 0.01494 -0.00286 0.01815
B2 -0.00359 -0.00338 0.00069
B3 0.05014 0.03727 -0.08976
B4 -0.01722 0.00777 0.01856
B5 0.00501 0.01119 0.00140
B6 0.00114 -0.00786 -0.00557
B7 0.00254 0.00215 0.00301
B8 0.00195 -0.00010 -0.00006
B9 -0.00524 0.01353 -0.01302
B10 0.03710 0.25824 -0.12806
B11 0.01949 0.02116 -0.02428
B12 -0.00244 0.00760 0.00440
O1 0.00603 0.00267 -0.00617
O2 0.02937 0.05585 -0.06592
O3 -0.00045 0.00703 0.00463
O4 -0.00118 0.00005 -0.00401
O5 0.00406 -0.00279 0.00277
O6 -0.02541 0.03942 0.02934
O7 -0.00175 -0.00189 -0.00352
O8 -0.00544 0.00060 0.00588
O9 -0.00426 -0.00707 -0.01413
O10 -0.00638 0.00843 0.00150
O11 0.03133 -0.02836 -0.00280
O12 0.00213 -0.00549 -0.00629
O13 0.00058 -0.00812 0.00063
O14 -0.20040 -0.44414 0.27658
O15 -0.00133 -0.00566 0.00307
O16 0.00013 0.00048 -0.00172
O17 -0.00227 -0.00272 -0.00190
O18 -0.00008 0.00338 -0.00001
O19 0.02342 0.00514 0.01959
O20 0.04379 0.05990 -0.03024
O21 0.00297 0.00322 0.00081
Mg1 -0.00036 -0.01027 -0.00650
Hg1 -0.00168 -0.00201 0.00989
Hg2 0.00333 -0.01240 0.00304

O15 moved by 0.01500 0.00000 0.00001; energy -43415.848901
B1 -0.00589 -0.01512 -0.00995
B2 -0.00130 0.00177 -0.00169
B3 -0.00331 0.00193 0.00175
B4 0.00032 0.00132 -0.00079
B5 0.08811 -0.03038 0.03360
B6 0.00531 -0.00199 -0.00306
B7 -0.00853 0.00061 -0.00585
B8 0.16910 0.08910 0.00023
B9 0.00130 0.00073 0.00071
B10 0.00010 -0.00109 -0.00680
B11 -0.01879 0.01259 0.00754
B12 -0.00196 -0.00237 0.00123
O1 -0.00029 -0.00019 0.00017
O2 0.00526 0.00301 0.00221
O3 0.00083 0.00064 -0.00100
O4 -0.00069 -0.00012 0.00043
O5 -0.00047 0.00103 0.00011
O6 0.01340 -0.00064 0.00475
O7 0.00648 0.00029 0.00184
O8 0.05885 0.02658 -0.02380
O9 0.00248 0.05308 -0.01049
O10 -0.00446 0.00735 0.00547
O11 0.00512 -0.00558 -0.00135
O12 0.00234 -0.00095 0.00123
O13 -0.00043 -0.00067 0.00051
O14 0.00177 0.00056 0.00001
O15 -0.31660 -0.15062 -0.06378
O16 0.01790 0.02592 0.02761
O17 -0.00241 -0.01474 0.04119
O18 -0.01281 0.00881 -0.00238
O19 -0.00061 0.00042 -0.00127
O20 -0.00089 -0.00055 0.00039
O21 -0.00072 -0.00081 0.00039
Mg1 -0.00016 -0.00521 0.00254
Hg1 -0.00017 -0.00496 -0.00304
Hg2 0.00181 0.00022 0.00131

O15 moved by -0.01500 0.00000 -0.00001; energy -43415.848881
B1 0.00039 0.01248 0.01053
B2 -0.00039 -0.00304 -0.00133
B3 0.00441 -0.00083 0.00333
B4 -0.00121 0.00201 0.00020
B5 -0.08963 0.02619 -0.03453
B6 -0.00225 0.00103 0.00474
B7 0.00558 -0.00106 0.00355
B8 -0.17843 -0.09642 0.00140
B9 0.00085 0.00011 0.00189
B10 -0.00225 0.00089 0.00708
B11 0.01842 -0.01606 -0.00806
B12 0.00239 -0.00172 -0.00081
O1 0.00175 0.00020 0.00065
O2 -0.00265 -0.00217 -0.00235
O3 -0.00017 -0.00178 -0.00262
O4 -0.00189 0.00057 0.00077
O5 -0.00087 0.00092 -0.00047
O6 -0.01279 0.00218 -0.00599
O7 -0.00402 0.00126 -0.00192
O8 -0.05982 -0.02635 0.02622
O9 0.00089 -0.05078 0.01024
O10 0.00335 -0.00619 -0.00210
O11 -0.00540 0.00690 0.00091
O12 -0.00068 -0.00095 0.00081
O13 -0.00032 -0.00085 -0.00110
O14 -0.00186 -0.00089 -0.00277
O15 0.32273 0.16420 0.06198
O16 -0.01567 -0.02749 -0.02779
O17 0.00552 0.01591 -0.03823
O18 0.01376 -0.01120 0.00001
O19 -0.00221 0.00010 -0.00253
O20 0.00216 0.00104 -0.00125
O21 0.00012 0.00036 0.00084
Mg1 0.00042 0.00563 -0.00100
Hg1 -0.00025 0.00658 -0.00241
Hg2 0.00001 -0.00082 0.00209

O15 moved by -0.00219 0.01484 0.00001; energy -43415.846956
B1 -0.00488 -0.04356 -0.02224
B2 0.00001 -0.00178 0.00314
B3 -0.00325 -0.00342 -0.00235
B4 -0.00136 -0.00081 -0.00041
B5 -0.04782 0.28748 -0.19557
B6 0.02655 -0.02390 -0.00128
B7 0.01119 0.04149 -0.00393
B8 0.05575 0.14865 -0.01152
B9 0.00173 0.00104 0.00142
B10 -0.00354 0.00768 -0.00464
B11 -0.00360 0.01966 0.00097
B12 0.00216 0.00228 -0.00132
O1 0.00000 0.00205 -0.00103
O2 0.00957 0.01015 0.00643
O3 -0.00483 0.00321 -0.00573
O4 -0.00190 0.00145 -0.00143
O5 -0.00059 0.00030 -0.00104
O6 0.00199 -0.00607 -0.00393
O7 -0.00378 -0.00670 -0.00122
O8 0.02581 -0.01192 -0.00665
O9 0.04037 0.10055 -0.02279
O10 -0.01337 0.02201 0.01080
O11 -0.00359 -0.00390 0.00449
O12 0.00132 -0.00195 0.00339
O13 -0.00061 -0.00051 0.00049
O14 0.00144 -0.00078 0.00314
O15 -0.10333 -0.60050 0.28482
O16 0.03564 0.00850 0.03868
O17 -0.02972 -0.01151 -0.05042
O18 0.01659 0.07292 -0.02377
O19 0.00048 0.00355 -0.00196
O20 0.00073 -0.00115 0.00005
O21 -0.00007 -0.00050 -0.00452
Mg1 -0.00525 -0.00512 0.00663
Hg1 -0.00034 -0.00896 -0.00528
Hg2 0.00047 0.00001 0.00859

O15 moved by 0.00219 -0.01484 -0.00001; energy -43415.847062
B1 -0.00070 0.04032 0.02242
B2 -0.00170 0.00052 -0.00610
B3 0.00428 0.00468 0.00737
B4 0.00044 0.00413 -0.00012
B5 0.04175 -0.26850 0.17091
B6 -0.02367 0.02284 0.00283
B7 -0.01399 -0.04166 0.00164
B8 -0.06771 -0.15265 0.01327
B9 0.00041 -0.00016 0.00114
B10 0.00132 -0.00768 0.00499
B11 0.00318 -0.02267 -0.00131
B12 -0.00170 -0.00635 0.00169
O1 0.00145 -0.00202 0.00181
O2 -0.00681 -0.00925 -0.00641
O3 0.00558 -0.00428 0.00218
O4 -0.00067 -0.00100 0.00257
O5 -0.00074 0.00163 0.00070
O6 -0.00147 0.00751 0.00228
O7 0.00613 0.00821 0.00110
O8 -0.02462 0.01372 0.00791
O9 -0.03544 -0.09619 0.02136
O10 0.01216 -0.02065 -0.00736
O11 0.00330 0.00499 -0.00492
O12 0.00035 0.00004 -0.00135
O13 -0.00013 -0.00103 -0.00108
O14 -0.00149 0.00036 -0.00583
O15 0.11474 0.58583 -0.26141
O16 -0.03367 -0.00937 -0.03850
O17 0.03252 0.01188 0.05348
O18 -0.01669 -0.07704 0.02213
O19 -0.00329 -0.00309 -0.00179
O20 0.00057 0.00164 -0.00098
O21 -0.00053 0.00006 0.00569
Mg1 0.00558 0.00536 -0.00507
Hg1 -0.00009 0.01047 -0.00013
Hg2 0.00135 -0.00065 -0.00515

O15 moved by -0.00115 -0.00651 0.01347; energy -43415.846689
B1 0.00066 0.03073 0.02028
B2 -0.00072 0.00239 -0.00936
B3 0.00317 -0.00309 0.00639
B4 0.00264 -0.00009 -0.00755
B5 0.04182 -0.25710 0.27585
B6 -0.01905 0.01857 0.00494
B7 -0.02010 -0.03678 -0.00383
B8 -0.05067 -0.07658 0.07137
B9 -0.00143 -0.00162 -0.00302
B10 -0.00155 -0.01104 -0.00529
B11 0.00694 -0.02430 -0.00190
B12 -0.00425 -0.00806 -0.00328
O1 -0.00015 -0.00168 0.00369
O2 -0.00574 -0.00552 -0.00730
O3 0.00337 -0.00481 0.00188
O4 -0.00033 -0.00144 0.00404
O5 0.00147 0.00205 0.00372
O6 0.00384 0.00759 0.00968
O7 0.01037 0.00819 0.00701
O8 -0.05335 -0.00980 0.00675
O9 -0.02829 -0.08043 0.00003
O10 0.01001 -0.01721 -0.00744
O11 -0.00204 0.01022 -0.00380
O12 0.00264 0.00324 0.00325
O13 -0.00016 0.00024 0.00193
O14 -0.00002 0.00443 -0.00342
O15 0.04062 0.50526 -0.43067
O16 0.00822 0.02259 -0.00897
O17 0.06005 -0.02059 0.06442
O18 -0.00957 -0.06789 0.00791
O19 -0.00112 -0.00089 0.00052
O20 -0.00206 0.00206 0.00952
O21 -0.00117 -0.00056 0.00828
Mg1 0.00371 0.00772 -0.00579
Hg1 0.00097 0.00134 -0.00176
Hg2 0.00124 0.00284 -0.00810

O15 moved by 0.00115 0.00651 -0.01347; energy -43415.846469
B1 -0.00624 -0.03406 -0.02008
B2 -0.00094 -0.00373 0.00648
B3 -0.00213 0.00432 -0.00139
B4 -0.00353 0.00336 0.00698
B5 -0.05067 0.28793 -0.30158
B6 0.02221 -0.01976 -0.00334
B7 0.01751 0.03742 0.00150
B8 0.04569 0.07757 -0.07189
B9 0.00359 0.00252 0.00563
B10 -0.00071 0.01093 0.00568
B11 -0.00744 0.02129 0.00156
B12 0.00475 0.00408 0.00366
O1 0.00160 0.00175 -0.00290
O2 0.00850 0.00648 0.00732
O3 -0.00270 0.00374 -0.00550
O4 -0.00229 0.00194 -0.00290
O5 -0.00282 -0.00014 -0.00410
O6 -0.00310 -0.00609 -0.01121
O7 -0.00809 -0.00685 -0.00717
O8 0.05383 0.01115 -0.00567
O9 0.03273 0.08456 -0.00039
O10 -0.01128 0.01868 0.01091
O11 0.00184 -0.00915 0.00335
O12 -0.00096 -0.00516 -0.00115
O13 -0.00060 -0.00177 -0.00251
O14 -0.00005 -0.00486 0.00067
O15 -0.03186 -0.53908 0.45770
O16 -0.00538 -0.02341 0.01008
O17 -0.05939 0.02242 -0.06286
O18 0.00993 0.06475 -0.01045
O19 -0.00170 0.00140 -0.00432
O20 0.00335 -0.00153 -0.01027
O21 0.00057 0.00013 -0.00717
Mg1 -0.00345 -0.00748 0.00742
Hg1 -0.00138 0.00005 -0.00368
Hg2 0.00056 -0.00345 0.01159

O16 moved by 0.01500 0.00000 0.00001; energy -43415.850142
B1 -0.00428 -0.00254 -0.00091
B2 0.00014 0.00141 -0.00013
B3 0.00001 0.00094 0.00108
B4 -0.00355 -0.00361 -0.00146
B5 0.00150 -0.01020 0.00979
B6 -0.00784 0.00381 -0.00094
B7 0.08618 -0.03568 0.03846
B8 0.04615 0.00126 -0.00777
B9 -0.00066 -0.00175 -0.00086
B10 -0.00180 -0.00076 -0.00244
B11 -0.00398 0.00331 0.00046
B12 -0.01876 -0.01314 -0.00721
O1 0.00237 0.00027 -0.00159
O2 0.00194 0.00011 0.00091
O3 0.00404 -0.00073 0.00127
O4 -0.00564 -0.00270 -0.00235
O5 0.00674 0.00093 0.00376
O6 0.00275 0.00039 -0.00053
O7 0.02355 -0.02509 0.04404
O8 -0.00341 -0.00788 -0.02608
O9 0.00413 0.00413 -0.00203
O10 0.00111 -0.00050 0.00154
O11 -0.00024 -0.00074 0.00031
O12 0.00813 0.00600 0.00450
O13 0.00117 0.00061 -0.00032
O14 0.00025 0.00034 0.00006
O15 0.01629 0.03647 0.02825
O16 -0.15420 0.03256 -0.11437
O17 -0.01935 0.01534 -0.00290
O18 0.00541 -0.01377 0.02612
O19 -0.00082 -0.00027 0.00051
O20 0.00039 0.00134 0.00103
O21 -0.00113 -0.00119 0.00101
Mg1 0.00258 -0.00026 -0.00109
Hg1 0.01016 0.00995 0.01016
Hg2 0.00066 0.00158 -0.00028

O16 moved by -0.01500 0.00000 -0.00001; energy -43415.850114
B1 -0.00125 -0.00037 0.00136
B2 -0.00192 -0.00265 -0.00282
B3 0.00105 0.00023 0.00399
B4 0.00268 0.00699 0.00095
B5 -0.00490 0.00895 -0.01290
B6 0.01100 -0.00488 0.00253
B7 -0.08774 0.03546 -0.04091
B8 -0.04802 0.00305 0.00984
B9 0.00283 0.00258 0.00349
B10 -0.00046 0.00063 0.00275
B11 0.00351 -0.00636 -0.00082
B12 0.01918 0.00894 0.00761
O1 -0.00091 -0.00028 0.00240
O2 0.00071 0.00076 -0.00100
O3 -0.00337 -0.00037 -0.00491
O4 0.00310 0.00291 0.00334
O5 -0.00809 0.00104 -0.00413
O6 -0.00209 0.00106 -0.00104
O7 -0.02120 0.02717 -0.04481
O8 0.00452 0.00906 0.02736
O9 -0.00033 -0.00191 0.00173
O10 -0.00228 0.00176 0.00189
O11 0.00000 0.00187 -0.00078
O12 -0.00655 -0.00791 -0.00259
O13 -0.00193 -0.00212 -0.00030
O14 -0.00030 -0.00072 -0.00282
O15 -0.01728 -0.03856 -0.02602
O16 0.15509 -0.03472 0.11368
O17 0.02174 -0.01479 0.00614
O18 -0.00482 0.01165 -0.02824
O19 -0.00201 0.00079 -0.00433
O20 0.00090 -0.00085 -0.00192
O21 0.00056 0.00071 0.00013
Mg1 -0.00231 0.00055 0.00268
Hg1 -0.01031 -0.00752 -0.01529
Hg2 0.00119 -0.00218 0.00377

O16 moved by -0.00219 0.01484 0.00001; energy -43415.847183
B1 -0.00596 -0.01796 -0.00589
B2 0.00138 -0.01070 -0.00038
B3 0.00351 -0.00685 0.00413
B4 0.00240 0.00122 -0.00599
B5 -0.02834 -0.01082 -0.02549
B6 0.01264 -0.00600 0.00153
B7 -0.05094 0.27671 -0.09821
B8 -0.00450 0.08832 -0.00581
B9 0.00308 0.00892 0.00268
B10 0.00054 -0.00127 -0.00491
B11 0.00289 -0.00591 -0.00539
B12 0.02310 0.02692 0.00756
O1 -0.00382 0.00738 0.00619
O2 0.00384 0.00897 -0.00425
O3 -0.00509 -0.00058 -0.00537
O4 -0.00133 -0.00936 -0.00883
O5 -0.00737 -0.00410 -0.00498
O6 -0.00216 0.00163 0.00317
O7 -0.03647 0.00116 -0.04673
O8 -0.00348 -0.00855 0.02637
O9 0.01200 0.01787 0.00704
O10 -0.00415 0.00727 0.00217
O11 -0.00201 0.00424 0.00267
O12 0.00470 -0.01602 0.00865
O13 -0.00198 -0.00534 0.00564
O14 0.00002 0.00181 -0.00163
O15 0.02348 0.00565 0.03077
O16 0.06034 -0.54686 0.12846
O17 0.03073 0.09382 -0.00892
O18 -0.01871 0.00668 -0.04302
O19 -0.00148 0.00077 -0.00340
O20 -0.00188 -0.00030 0.00372
O21 -0.00031 0.00346 -0.00023
Mg1 -0.00255 0.00252 0.00477
Hg1 -0.00267 0.08881 0.03042
Hg2 0.00054 -0.00354 0.00351

O16 moved by 0.00219 -0.01484 -0.00001; energy -43415.847295
B1 0.00048 0.01497 0.00629
B2 -0.00318 0.00941 -0.00244
B3 -0.00249 0.00809 0.00092
B4 -0.00330 0.00204 0.00551
B5 0.02445 0.00994 0.02157
B6 -0.00930 0.00476 0.00006
B7 0.04132 -0.25430 0.07927
B8 0.00293 -0.08386 0.00769
B9 -0.00089 -0.00802 -0.00003
B10 -0.00281 0.00121 0.00526
B11 -0.00350 0.00314 0.00505
B12 -0.02244 -0.03084 -0.00712
O1 0.00542 -0.00739 -0.00550
O2 -0.00120 -0.00815 0.00431
O3 0.00572 -0.00049 0.00168
O4 -0.00130 0.00988 0.00989
O5 0.00595 0.00603 0.00457
O6 0.00290 -0.00023 -0.00480
O7 0.03828 0.00019 0.04603
O8 0.00469 0.00915 -0.02561
O9 -0.00811 -0.01559 -0.00719
O10 0.00293 -0.00591 0.00132
O11 0.00180 -0.00323 -0.00312
O12 -0.00315 0.01416 -0.00661
O13 0.00124 0.00382 -0.00627
O14 -0.00008 -0.00225 -0.00111
O15 -0.02444 -0.00906 -0.02889
O16 -0.05146 0.52857 -0.10757
O17 -0.02690 -0.08989 0.01166
O18 0.01944 -0.00851 0.04094
O19 -0.00134 -0.00026 -0.00044
O20 0.00319 0.00081 -0.00465
O21 -0.00024 -0.00394 0.00127
Mg1 0.00278 -0.00232 -0.00310
Hg1 0.00129 -0.09492 -0.03892
Hg2 0.00130 0.00293 0.00009

O16 moved by -0.00115 -0.00651 0.01347; energy -43415.847827
B1 -0.00223 0.00795 0.00472
B2 -0.00027 0.00237 -0.00708
B3 0.00015 0.00040 -0.00302
B4 -0.00040 -0.00571 -0.00436
B5 0.02114 -0.00809 0.03201
B6 -0.02055 0.01410 0.00230
B7 0.04499 -0.17985 0.17135
B8 -0.01461 -0.03781 0.02396
B9 -0.00334 -0.00103 -0.00883
B10 0.00229 -0.00433 -0.00351
B11 0.01125 -0.02330 -0.00267
B12 -0.02529 -0.02482 -0.01110
O1 0.00170 0.00023 -0.00055
O2 -0.00017 -0.00445 0.00166
O3 0.00842 -0.00307 0.00688
O4 -0.00150 0.00501 0.00141
O5 0.00895 0.00265 0.00919
O6 -0.00767 0.00533 0.00500
O7 0.05814 -0.02990 0.04442
O8 -0.02518 0.03878 0.06294
O9 -0.00359 -0.00555 -0.00767
O10 0.00451 -0.00695 -0.00125
O11 -0.00089 0.00808 -0.00066
O12 0.00649 0.01187 0.00205
O13 -0.00099 0.00217 0.00364
O14 -0.00123 0.00109 0.00149
O15 0.01126 0.02862 -0.00492
O16 -0.10138 0.31026 -0.37130
O17 -0.01907 -0.06322 -0.02015
O18 0.03892 -0.03526 0.05799
O19 0.00134 -0.00155 0.00561
O20 -0.00224 0.00254 0.00404
O21 -0.00067 -0.00167 0.00750
Mg1 0.00411 0.00657 -0.00957
Hg1 0.00681 -0.01490 0.01586
Hg2 0.00076 0.00338 -0.00741

O16 moved by 0.00115 0.00651 -0.01347; energy -43415.847765
B1 -0.00334 -0.01101 -0.00432
B2 -0.00140 -0.00373 0.00410
B3 0.00095 0.00073 0.00811
B4 -0.00050 0.00902 0.00373
B5 -0.02502 0.00686 -0.03567
B6 0.02360 -0.01510 -0.00059
B7 -0.05498 0.20100 -0.18382
B8 0.01568 0.04354 -0.01510
B9 0.00551 0.00200 0.01148
B10 -0.00451 0.00421 0.00378
B11 -0.01167 0.02024 0.00232
B12 0.02606 0.02125 0.01159
O1 -0.00028 -0.00014 0.00140
O2 0.00284 0.00538 -0.00179
O3 -0.00768 0.00196 -0.01050
O4 -0.00111 -0.00466 -0.00045
O5 -0.01039 -0.00079 -0.00964
O6 0.00824 -0.00386 -0.00653
O7 -0.05750 0.03224 -0.04538
O8 0.02567 -0.03679 -0.06050
O9 0.00753 0.00792 0.00747
O10 -0.00568 0.00823 0.00463
O11 0.00063 -0.00691 0.00021
O12 -0.00474 -0.01399 0.00016
O13 0.00026 -0.00380 -0.00419
O14 0.00115 -0.00148 -0.00424
O15 -0.01273 -0.03178 0.00629
O16 0.10900 -0.33615 0.37161
O17 0.02207 0.06532 0.02402
O18 -0.03726 0.03242 -0.05876
O19 -0.00418 0.00204 -0.00944
O20 0.00351 -0.00205 -0.00487
O21 0.00006 0.00127 -0.00633
Mg1 -0.00383 -0.00628 0.01117
Hg1 -0.00704 0.01693 -0.02083
Hg2 0.00107 -0.00407 0.01087

O17 moved by 0.01500 0.00000 0.00001; energy -43415.847912
B1 -0.00403 -0.03114 -0.00962
B2 0.00405 0.00111 -0.00295
B3 -0.00339 0.00166 -0.00317
B4 -0.00239 -0.00381 -0.00438
B5 0.19765 0.00075 0.15279
B6 0.00035 -0.00246 -0.00396
B7 0.15269 0.13917 0.02961
B8 0.02301 0.02122 0.01470
B9 -0.00001 -0.00056 -0.00293
B10 -0.00100 -0.00059 -0.00533
B11 -0.00140 -0.00265 0.00016
B12 -0.02742 -0.01648 -0.00737
O1 -0.00013 0.00363 -0.00063
O2 0.00836 0.00701 0.00493
O3 0.00109 -0.00009 0.00233
O4 0.00149 -0.00443 0.00349
O5 0.01022 -0.00065 0.00373
O6 0.00134 0.00114 0.00153
O7 0.07260 0.05386 0.05459
O8 -0.00410 -0.00125 -0.00093
O9 0.04975 0.05954 0.04556
O10 -0.00464 0.00976 0.00463
O11 0.00137 -0.00048 -0.00205
O12 0.00741 0.00994 0.00267
O13 -0.00019 0.00062 0.00149
O14 0.00102 0.00020 0.00289
O15 -0.00482 -0.03358 0.05181
O16 -0.01918 0.02589 -0.01194
O17 -0.45244 -0.22984 -0.32460
O18 -0.00226 -0.00358 -0.00164
O19 0.00047 0.00011 0.00238
O20 -0.00089 0.00105 0.00379
O21 -0.00274 -0.00086 0.00179
Mg1 0.00021 0.00025 -0.00228
Hg1 -0.00085 -0.00553 -0.00064
Hg2 -0.00122 0.00107 -0.00046

O17 moved by -0.01500 0.00000 -0.00001; energy -43415.847906
B1 -0.00156 0.02794 0.00999
B2 -0.00577 -0.00228 -0.00011
B3 0.00443 -0.00051 0.00821
B4 0.00153 0.00716 0.00379
B5 -0.19173 -0.00044 -0.14051
B6 0.00280 0.00138 0.00556
B7 -0.15805 -0.14967 -0.03449
B8 -0.02476 -0.01664 -0.01382
B9 0.00220 0.00143 0.00551
B10 -0.00123 0.00047 0.00558
B11 0.00099 -0.00050 -0.00059
B12 0.02792 0.01247 0.00775
O1 0.00156 -0.00364 0.00145
O2 -0.00563 -0.00605 -0.00499
O3 -0.00042 -0.00100 -0.00594
O4 -0.00407 0.00494 -0.00236
O5 -0.01165 0.00258 -0.00415
O6 -0.00074 0.00033 -0.00304
O7 -0.07118 -0.05367 -0.05604
O8 0.00494 0.00242 0.00237
O9 -0.04486 -0.05609 -0.04464
O10 0.00342 -0.00838 -0.00119
O11 -0.00160 0.00165 0.00162
O12 -0.00576 -0.01192 -0.00059
O13 -0.00057 -0.00216 -0.00206
O14 -0.00108 -0.00059 -0.00561
O15 0.00313 0.03061 -0.04956
O16 0.02190 -0.02627 0.01217
O17 0.44836 0.23932 0.31483
O18 0.00293 0.00147 -0.00079
O19 -0.00329 0.00041 -0.00618
O20 0.00215 -0.00058 -0.00462
O21 0.00213 0.00038 -0.00050
Mg1 0.00005 0.00005 0.00385
Hg1 0.00042 0.00702 -0.00484
Hg2 0.00306 -0.00170 0.00392

O17 moved by -0.00219 0.01484 0.00001; energy -43415.847932
B1 -0.00331 -0.02322 -0.00924
B2 0.00274 -0.00686 0.00828
B3 0.00067 -0.00200 -0.00263
B4 -0.00330 -0.00553 -0.00122
B5 -0.03231 0.08751 -0.03260
B6 0.00507 -0.00625 -0.00169
B7 0.11230 0.30150 0.04018
B8 0.00105 0.00581 0.01910
B9 -0.00096 -0.00034 -0.00303
B10 -0.00001 0.00152 -0.00031
B11 -0.00094 0.00687 -0.00133
B12 -0.00833 -0.00910 -0.00620
O1 0.00153 0.00800 -0.00201
O2 0.00580 0.00740 0.00316
O3 -0.00047 0.00040 -0.00105
O4 -0.00766 0.00527 -0.00426
O5 0.00280 0.00093 0.00436
O6 -0.00076 -0.00065 -0.00130
O7 0.03247 0.00334 0.01715
O8 0.00313 -0.00407 -0.00413
O9 0.04802 0.02325 0.03501
O10 -0.00424 0.00895 0.00443
O11 -0.00185 -0.00153 0.00562
O12 0.00453 0.00390 0.00377
O13 -0.00057 0.00130 0.00121
O14 -0.00062 -0.00039 0.00144
O15 -0.01510 -0.01029 -0.03812
O16 0.01871 0.08813 -0.02167
O17 -0.15530 -0.47284 0.00009
O18 -0.00321 0.00294 -0.00523
O19 0.00026 0.00071 0.00120
O20 0.00030 0.00171 -0.00010
O21 -0.00060 -0.00024 -0.00642
Mg1 -0.00037 -0.00060 0.00220
Hg1 0.00075 -0.01705 -0.00874
Hg2 -0.00024 0.00151 0.00410

O17 moved by 0.00219 -0.01484 -0.00001; energy -43415.847838
B1 -0.00218 0.02055 0.00979
B2 -0.00443 0.00560 -0.01114
B3 0.00040 0.00321 0.00774
B4 0.00240 0.00887 0.00073
B5 0.02666 -0.08758 0.02675
B6 -0.00192 0.00520 0.00336
B7 -0.13156 -0.31997 -0.04852
B8 -0.00328 -0.00191 -0.01860
B9 0.00312 0.00117 0.00569
B10 -0.00224 -0.00166 0.00067
B11 0.00052 -0.01004 0.00100
B12 0.00887 0.00506 0.00665
O1 -0.00002 -0.00787 0.00273
O2 -0.00320 -0.00660 -0.00326
O3 0.00114 -0.00151 -0.00261
O4 0.00496 -0.00476 0.00530
O5 -0.00421 0.00104 -0.00477
O6 0.00136 0.00213 -0.00027
O7 -0.03062 -0.00180 -0.01750
O8 -0.00219 0.00538 0.00561
O9 -0.04373 -0.02141 -0.03522
O10 0.00310 -0.00778 -0.00104
O11 0.00161 0.00267 -0.00611
O12 -0.00293 -0.00582 -0.00175
O13 -0.00018 -0.00280 -0.00185
O14 0.00056 0.00000 -0.00422
O15 0.01398 0.00821 0.04005
O16 -0.01714 -0.09237 0.02302
O17 0.17767 0.49382 0.01104
O18 0.00397 -0.00497 0.00285
O19 -0.00310 -0.00019 -0.00506
O20 0.00102 -0.00122 -0.00082
O21 0.00002 -0.00025 0.00752
Mg1 0.00064 0.00090 -0.00060
Hg1 -0.00117 0.01878 0.00344
Hg2 0.00208 -0.00211 -0.00061

O17 moved by -0.00115 -0.00651 0.01347; energy -43415.848581
B1 -0.00375 -0.00426 -0.00164
B2 -0.00568 0.01061 -0.00650
B3 0.00054 -0.00365 -0.00097
B4 0.00108 0.00269 -0.00307
B5 0.11849 -0.04262 0.21870
B6 -0.00271 0.00230 -0.00219
B7 -0.04793 -0.11648 0.05794
B8 0.01430 0.02084 -0.00170
B9 -0.00182 -0.00392 -0.00376
B10 0.00034 -0.00189 -0.00522
B11 0.00115 -0.00244 -0.00439
B12 -0.00161 -0.01030 -0.00097
O1 -0.00020 -0.00526 0.00073
O2 0.00140 0.00045 0.00144
O3 0.00142 -0.00105 0.00241
O4 0.00461 -0.00509 0.00255
O5 -0.00054 0.00476 0.00472
O6 -0.00005 0.00103 0.00391
O7 0.03249 0.02862 0.00507
O8 -0.00336 -0.00083 0.00350
O9 0.00922 0.00947 -0.01442
O10 -0.00021 0.00123 0.00211
O11 -0.00280 0.00396 0.00364
O12 0.00111 0.00424 -0.00003
O13 0.00064 0.00031 0.00042
O14 -0.00083 0.00094 0.00079
O15 0.04292 -0.03525 0.05824
O16 -0.00786 -0.05409 -0.01576
O17 -0.15571 0.19636 -0.32233
O18 0.00079 -0.00720 0.00207
O19 0.00033 0.00158 0.00220
O20 -0.00153 -0.00080 0.00348
O21 0.00049 -0.00632 0.01473
Mg1 0.00012 0.00083 -0.00532
Hg1 0.00057 0.00841 0.00367
Hg2 0.00458 0.00278 -0.00407

O17 moved by 0.00115 0.00651 -0.01347; energy -43415.848562
B1 -0.00182 0.00131 0.00206
B2 0.00406 -0.01197 0.00357
B3 0.00053 0.00477 0.00603
B4 -0.00199 0.00057 0.00247
B5 -0.11175 0.04423 -0.21467
B6 0.00585 -0.00333 0.00383
B7 0.04584 0.11878 -0.06229
B8 -0.01589 -0.01630 0.00272
B9 0.00396 0.00476 0.00634
B10 -0.00257 0.00170 0.00546
B11 -0.00159 -0.00073 0.00401
B12 0.00180 0.00606 0.00128
O1 0.00168 0.00539 0.00005
O2 0.00125 0.00042 -0.00154
O3 -0.00075 -0.00007 -0.00604
O4 -0.00733 0.00564 -0.00142
O5 -0.00070 -0.00285 -0.00506
O6 0.00068 0.00046 -0.00541
O7 -0.03006 -0.02707 -0.00477
O8 0.00424 0.00203 -0.00211
O9 -0.00536 -0.00718 0.01398
O10 -0.00096 0.00006 0.00130
O11 0.00252 -0.00275 -0.00406
O12 0.00060 -0.00605 0.00211
O13 -0.00139 -0.00180 -0.00100
O14 0.00076 -0.00130 -0.00352
O15 -0.04227 0.03145 -0.05468
O16 0.01018 0.05225 0.01571
O17 0.14564 -0.19907 0.31917
O18 -0.00013 0.00506 -0.00452
O19 -0.00314 -0.00106 -0.00599
O20 0.00280 0.00133 -0.00430
O21 -0.00110 0.00601 -0.01401
Mg1 0.00015 -0.00047 0.00692
Hg1 -0.00096 -0.00692 -0.00911
Hg2 -0.00280 -0.00336 0.00752

O18 moved by 0.01500 0.00000 0.00001; energy -43415.847248
B1 -0.02963 0.01313 -0.00194
B2 -0.00124 0.00062 -0.00061
B3 -0.00336 0.00445 0.00533
B4 -0.00002 0.00053 0.00068
B5 0.00264 0.00679 0.00034
B6 0.26595 -0.10802 0.01886
B7 -0.00366 0.01064 -0.00494
B8 0.08400 -0.03991 0.01024
B9 0.00431 0.00290 0.00215
B10 -0.00320 0.00310 0.00042
B11 -0.01305 0.01697 0.01517
B12 -0.00316 -0.00205 -0.00282
O1 0.00039 0.00042 -0.00112
O2 0.01960 0.00702 0.00289
O3 0.08192 -0.02270 0.05875
O4 -0.00026 0.00162 0.00224
O5 -0.00154 -0.00179 0.00198
O6 0.00908 -0.00058 -0.00794
O7 0.00570 -0.00101 0.00391
O8 0.07392 -0.08745 -0.00983
O9 0.00446 -0.00814 -0.00304
O10 0.04458 -0.06032 -0.01972
O11 0.00253 -0.01106 -0.00241
O12 0.00216 -0.00074 0.00132
O13 -0.00154 -0.00125 -0.00056
O14 0.00215 -0.00278 -0.00193
O15 -0.01390 0.01295 -0.00365
O16 0.00646 -0.01914 0.03422
O17 -0.00126 -0.00353 0.00003
O18 -0.54266 0.30611 -0.07222
O19 -0.00281 0.00176 -0.00470
O20 0.00095 0.00136 -0.00155
O21 -0.00065 -0.00051 -0.00405
Mg1 0.00216 -0.00569 0.00168
Hg1 0.00044 -0.00599 -0.00733
Hg2 0.00855 -0.00773 -0.00987

O18 moved by -0.01500 0.00000 -0.00001; energy -43415.847343
B1 0.02379 -0.01579 0.00241
B2 -0.00045 -0.00188 -0.00236
B3 0.00436 -0.00325 -0.00032
B4 -0.00087 0.00277 -0.00125
B5 -0.00626 -0.00781 -0.00391
B6 -0.23995 0.08985 -0.01358
B7 0.00090 -0.01057 0.00263
B8 -0.08656 0.04638 -0.01066
B9 -0.00209 -0.00200 0.00045
B10 0.00101 -0.00319 -0.00012
B11 0.01252 -0.01987 -0.01544
B12 0.00356 -0.00201 0.00314
O1 0.00106 -0.00039 0.00191
O2 -0.01687 -0.00635 -0.00294
O3 -0.07912 0.02092 -0.06044
O4 -0.00231 -0.00114 -0.00104
O5 0.00018 0.00368 -0.00228
O6 -0.00846 0.00206 0.00638
O7 -0.00323 0.00247 -0.00393
O8 -0.07403 0.09064 0.01133
O9 -0.00066 0.01004 0.00272
O10 -0.04514 0.06023 0.02244
O11 -0.00276 0.01221 0.00195
O12 -0.00046 -0.00116 0.00075
O13 0.00076 -0.00028 -0.00002
O14 -0.00220 0.00234 -0.00079
O15 0.01267 -0.01673 0.00597
O16 -0.00376 0.01798 -0.03359
O17 0.00392 0.00449 0.00333
O18 0.52223 -0.29150 0.06365
O19 0.00003 -0.00113 0.00084
O20 0.00031 -0.00085 0.00069
O21 0.00007 0.00007 0.00519
Mg1 -0.00474 0.00534 0.00192
Hg1 -0.00089 0.00741 0.00185
Hg2 -0.00657 0.00698 0.01315

O18 moved by -0.00219 0.01484 0.00001; energy -43415.846725
B1 0.01121 -0.02904 -0.00324
B2 -0.00063 -0.00188 -0.00152
B3 0.00082 -0.01644 0.00230
B4 0.00206 0.00227 -0.00197
B5 -0.00513 -0.02637 0.01326
B6 -0.12849 0.14448 -0.02371
B7 0.00155 -0.00889 0.00432
B8 -0.05358 0.20904 -0.06445
B9 0.00576 -0.00468 0.00996
B10 0.00043 -0.00860 -0.00316
B11 0.00887 -0.02575 -0.01506
B12 0.00517 -0.00101 0.00510
O1 0.00064 -0.00042 0.00185
O2 0.00180 0.01149 -0.00130
O3 -0.04455 -0.01488 -0.02710
O4 -0.00167 0.00020 0.00071
O5 -0.00333 0.00232 -0.00496
O6 -0.00705 0.00459 0.00812
O7 -0.00516 0.00203 -0.00626
O8 -0.08458 0.07108 0.01208
O9 0.00779 0.02833 0.00375
O10 -0.07514 0.06495 0.03443
O11 -0.00356 0.01755 0.00236
O12 -0.00106 -0.00183 0.00021
O13 -0.00154 0.00316 -0.00257
O14 0.00091 0.00693 -0.00281
O15 0.01149 0.07378 -0.03411
O16 -0.01212 0.00768 -0.04039
O17 -0.00086 0.00467 -0.00340
O18 0.37180 -0.56257 0.14738
O19 0.00110 0.01437 -0.01287
O20 -0.00061 0.00028 0.00260
O21 0.00011 -0.00213 0.00099
Mg1 0.00187 0.01780 -0.00258
Hg1 -0.00196 0.01080 -0.00642
Hg2 -0.00241 0.00669 0.00847

O18 moved by 0.00219 -0.01484 -0.00001; energy -43415.846859
B1 -0.01677 0.02598 0.00351
B2 -0.00107 0.00065 -0.00138
B3 0.00028 0.01748 0.00273
B4 -0.00294 0.00106 0.00139
B5 0.00162 0.02493 -0.01652
B6 0.14497 -0.15004 0.02697
B7 -0.00424 0.00887 -0.00650
B8 0.04278 -0.18153 0.05322
B9 -0.00360 0.00551 -0.00734
B10 -0.00264 0.00842 0.00337
B11 -0.00931 0.02254 0.01461
B12 -0.00470 -0.00307 -0.00467
O1 0.00080 0.00042 -0.00107
O2 0.00089 -0.01051 0.00131
O3 0.04478 0.01444 0.02325
O4 -0.00091 0.00024 0.00043
O5 0.00199 -0.00035 0.00458
O6 0.00758 -0.00309 -0.00952
O7 0.00750 -0.00055 0.00611
O8 0.08315 -0.06844 -0.01062
O9 -0.00386 -0.02591 -0.00402
O10 0.07571 -0.06467 -0.03205
O11 0.00329 -0.01627 -0.00278
O12 0.00272 -0.00007 0.00184
O13 0.00079 -0.00467 0.00198
O14 -0.00098 -0.00726 0.00008
O15 -0.01222 -0.07479 0.03505
O16 0.01446 -0.00921 0.04061
O17 0.00339 -0.00368 0.00658
O18 -0.37488 0.53943 -0.13712
O19 -0.00403 -0.01391 0.00922
O20 0.00187 0.00020 -0.00341
O21 -0.00070 0.00162 0.00006
Mg1 -0.00150 -0.01730 0.00408
Hg1 0.00153 -0.00924 0.00093
Hg2 0.00424 -0.00723 -0.00492

O18 moved by -0.00115 -0.00651 0.01347; energy -43415.848824
B1 0.00111 0.01087 0.00309
B2 0.00175 -0.00550 -0.00783
B3 0.00434 0.01039 0.00816
B4 -0.00216 -0.00050 -0.00340
B5 -0.00065 0.01363 -0.01279
B6 0.04861 -0.07267 0.07831
B7 -0.00392 0.01530 -0.00780
B8 0.01101 -0.12872 0.09485
B9 -0.00493 0.00572 -0.00908
B10 -0.00152 0.00221 0.00232
B11 -0.00278 0.00511 0.00476
B12 -0.00601 -0.00192 -0.00619
O1 0.00112 0.00294 0.00284
O2 -0.00400 -0.00564 -0.00565
O3 0.05530 -0.00333 0.00732
O4 -0.00238 0.00260 0.00404
O5 0.00335 -0.00089 0.00540
O6 0.00286 0.00013 -0.00468
O7 0.00917 -0.00222 0.00863
O8 0.02381 -0.01010 -0.01846
O9 -0.00422 -0.01135 -0.00036
O10 0.00229 0.00842 -0.01935
O11 0.00156 -0.00540 -0.00270
O12 0.00334 -0.00011 0.00421
O13 0.00065 -0.00471 0.00380
O14 -0.00174 -0.00323 -0.00207
O15 -0.00493 -0.05654 0.01575
O16 0.03011 -0.03567 0.05612
O17 0.00224 -0.00444 0.00554
O18 -0.14509 0.31027 -0.22555
O19 -0.00396 -0.01707 0.00846
O20 0.00087 0.00215 -0.00031
O21 -0.00357 0.00603 0.01203
Mg1 -0.00910 -0.00953 0.01721
Hg1 -0.00216 -0.01063 -0.00816
Hg2 -0.00040 -0.00565 -0.00847

O18 moved by 0.00115 0.00651 -0.01347; energy -43415.848788
B1 -0.00649 -0.01404 -0.00270
B2 -0.00343 0.00418 0.00487
B3 -0.00322 -0.00925 -0.00299
B4 0.00126 0.00385 0.00286
B5 -0.00304 -0.01512 0.00947
B6 -0.04571 0.07198 -0.07707
B7 0.00115 -0.01556 0.00556
B8 -0.01867 0.14750 -0.09833
B9 0.00705 -0.00486 0.01168
B10 -0.00074 -0.00235 -0.00203
B11 0.00232 -0.00815 -0.00504
B12 0.00652 -0.00212 0.00664
O1 0.00034 -0.00293 -0.00202
O2 0.00660 0.00660 0.00553
O3 -0.05407 0.00247 -0.01143
O4 -0.00024 -0.00214 -0.00289
O5 -0.00469 0.00285 -0.00579
O6 -0.00224 0.00133 0.00314
O7 -0.00689 0.00377 -0.00886
O8 -0.02260 0.01087 0.02023
O9 0.00813 0.01388 0.00015
O10 -0.00428 -0.00633 0.02295
O11 -0.00182 0.00653 0.00223
O12 -0.00170 -0.00182 -0.00218
O13 -0.00139 0.00316 -0.00439
O14 0.00167 0.00286 -0.00070
O15 0.00388 0.05477 -0.01382
O16 -0.02891 0.03559 -0.05744
O17 0.00041 0.00554 -0.00224
O18 0.15458 -0.32933 0.22816
O19 0.00099 0.01726 -0.01211
O20 0.00043 -0.00166 -0.00056
O21 0.00291 -0.00643 -0.01075
Mg1 0.00797 0.00966 -0.01488
Hg1 0.00174 0.01233 0.00270
Hg2 0.00216 0.00506 0.01205

O19 moved by 0.01500 0.00000 0.00001; energy -43415.848677
B1 -0.01956 -0.00439 -0.00363
B2 -0.00083 0.00112 -0.00017
B3 0.07568 0.01706 0.02066
B4 -0.01170 0.01309 0.00116
B5 -0.00488 -0.00396 -0.00553
B6 -0.00145 -0.00284 0.00611
B7 -0.00312 -0.00113 -0.00458
B8 -0.00031 0.00081 -0.00276
B9 0.16404 -0.07305 0.14494
B10 -0.00114 -0.02145 0.01162
B11 0.00109 -0.00395 -0.00027
B12 -0.02028 0.00993 -0.00727
O1 0.00170 -0.00471 0.00060
O2 0.03237 -0.00015 0.05516
O3 0.00792 -0.00007 -0.00395
O4 -0.00159 0.00022 0.00119
O5 0.04768 0.00136 0.06389
O6 -0.00295 0.00581 -0.00150
O7 0.01137 0.00226 0.00303
O8 -0.00056 0.00172 0.00220
O9 0.00628 0.00697 0.00307
O10 0.00603 -0.00229 0.00003
O11 -0.01162 0.00262 -0.00232
O12 0.00546 -0.00842 0.00277
O13 -0.01248 -0.02677 0.02317
O14 0.05646 0.05696 0.00355
O15 0.00025 0.00066 0.00227
O16 0.00176 -0.00054 0.00338
O17 0.00318 0.00250 0.00469
O18 -0.00112 0.00131 -0.00291
O19 -0.34635 0.03650 -0.30772
O20 0.00837 0.00362 -0.00908
O21 -0.00308 -0.00258 -0.00267
Mg1 0.01267 -0.00392 0.00468
Hg1 0.00121 0.00381 -0.00804
Hg2 -0.00053 -0.00815 0.00422

O19 moved by -0.01500 0.00000 -0.00001; energy -43415.848710
B1 0.01398 0.00139 0.00405
B2 -0.00090 -0.00242 -0.00276
B3 -0.07715 -0.01967 -0.02011
B4 0.01103 -0.00984 -0.00170
B5 0.00128 0.00256 0.00221
B6 0.00465 0.00175 -0.00439
B7 0.00036 0.00104 0.00236
B8 -0.00150 0.00369 0.00340
B9 -0.15968 0.06947 -0.13329
B10 -0.00118 0.02138 -0.01142
B11 -0.00155 0.00061 0.00000
B12 0.02069 -0.01389 0.00765
O1 -0.00026 0.00476 0.00016
O2 -0.02973 0.00108 -0.05620
O3 -0.00724 -0.00095 0.00026
O4 -0.00097 0.00025 -0.00002
O5 -0.04837 0.00069 -0.06265
O6 0.00364 -0.00434 -0.00005
O7 -0.00891 -0.00077 -0.00312
O8 0.00141 -0.00043 -0.00074
O9 -0.00240 -0.00467 -0.00333
O10 -0.00720 0.00359 0.00336
O11 0.01149 -0.00082 0.00221
O12 -0.00384 0.00644 -0.00072
O13 0.01102 0.02559 -0.02390
O14 -0.05793 -0.05883 -0.00663
O15 -0.00135 -0.00338 -0.00048
O16 0.00057 -0.00057 -0.00290
O17 -0.00058 -0.00146 -0.00142
O18 0.00173 -0.00345 0.00053
O19 0.34542 -0.02783 0.29909
O20 -0.00717 -0.00316 0.00831
O21 0.00252 0.00201 0.00377
Mg1 -0.01263 0.00493 -0.00337
Hg1 -0.00164 -0.00225 0.00262
Hg2 0.00239 0.00748 -0.00079

O19 moved by -0.00219 0.01484 0.00001; energy -43415.848325
B1 0.00184 0.00447 -0.00007
B2 0.00136 -0.00887 -0.00902
B3 0.00797 0.10837 0.01758
B4 0.01847 -0.01130 0.00622
B5 -0.00058 -0.00011 -0.00311
B6 -0.00528 0.00176 0.00668
B7 -0.00187 0.00037 -0.00295
B8 0.00531 -0.00827 0.00302
B9 -0.09169 0.17199 -0.12272
B10 -0.00212 -0.00732 0.00215
B11 -0.00128 -0.02201 0.00566
B12 0.00333 0.00351 0.00114
O1 0.00121 0.01179 -0.00102
O2 -0.01414 -0.01188 -0.02439
O3 -0.00105 0.00138 -0.00246
O4 -0.00248 0.00299 0.00196
O5 0.01010 -0.01939 0.00714
O6 0.00234 0.00562 -0.00212
O7 0.00025 -0.00068 0.00141
O8 -0.00473 0.01212 0.00056
O9 0.00037 -0.00339 -0.00070
O10 -0.00010 -0.00238 -0.00034
O11 0.00911 0.04956 0.03289
O12 -0.00422 -0.00382 -0.00195
O13 -0.02944 0.05109 -0.05999
O14 0.02906 0.00898 0.00388
O15 -0.00050 0.00172 0.00106
O16 0.00055 -0.00010 -0.00204
O17 0.00088 0.00065 0.00284
O18 0.00203 0.01303 -0.01291
O19 0.08155 -0.38808 0.13907
O20 -0.00152 0.00623 -0.00189
O21 -0.00189 0.01906 0.01389
Mg1 -0.00872 0.02087 -0.00063
Hg1 -0.00155 -0.00153 0.00290
Hg2 -0.00262 -0.00648 -0.00176

O19 moved by 0.00219 -0.01484 -0.00001; energy -43415.848317
B1 -0.00744 -0.00751 0.00044
B2 -0.00301 0.00757 0.00603
B3 -0.01012 -0.10911 -0.01604
B4 -0.01944 0.01458 -0.00669
B5 -0.00306 -0.00132 -0.00022
B6 0.00836 -0.00273 -0.00500
B7 -0.00083 -0.00047 0.00080
B8 -0.00712 0.01270 -0.00233
B9 0.09725 -0.17035 0.13194
B10 -0.00009 0.00696 -0.00179
B11 0.00091 0.01879 -0.00611
B12 -0.00270 -0.00771 -0.00063
O1 0.00027 -0.01179 0.00186
O2 0.01700 0.01271 0.02437
O3 0.00169 -0.00249 -0.00119
O4 -0.00013 -0.00252 -0.00078
O5 -0.01159 0.02133 -0.00794
O6 -0.00179 -0.00407 0.00061
O7 0.00205 0.00216 -0.00158
O8 0.00560 -0.01087 0.00090
O9 0.00352 0.00571 0.00046
O10 -0.00106 0.00363 0.00376
O11 -0.00953 -0.04925 -0.03452
O12 0.00590 0.00198 0.00399
O13 0.02912 -0.05377 0.06120
O14 -0.02919 -0.00888 -0.00669
O15 -0.00058 -0.00438 0.00073
O16 0.00176 -0.00097 0.00248
O17 0.00173 0.00037 0.00042
O18 -0.00125 -0.01497 0.01028
O19 -0.08294 0.38760 -0.14514
O20 0.00284 -0.00565 0.00098
O21 0.00126 -0.01916 -0.01251
Mg1 0.00703 -0.01713 0.00106
Hg1 0.00117 0.00310 -0.00836
Hg2 0.00440 0.00588 0.00519

O19 moved by -0.00115 -0.00651 0.01347; energy -43415.847129
B1 -0.01813 -0.01410 -0.00349
B2 0.00157 0.00431 0.00005
B3 -0.00586 -0.03855 0.07062
B4 -0.02454 0.02084 -0.00856
B5 -0.00647 -0.00565 -0.00744
B6 0.01243 0.00528 0.00273
B7 -0.00610 -0.00152 -0.00993
B8 -0.00547 0.01024 -0.00849
B9 0.15801 -0.16908 0.30366
B10 -0.00543 0.00051 0.00540
B11 -0.00322 -0.00666 0.00996
B12 -0.01268 0.00536 -0.01033
O1 0.00077 -0.01057 0.00517
O2 0.06272 0.00761 0.07070
O3 0.00021 -0.00335 -0.00967
O4 -0.00230 -0.00105 0.00158
O5 0.04436 0.00992 0.03479
O6 0.00439 0.00043 -0.00712
O7 0.00919 0.00301 0.00749
O8 0.00131 0.00016 0.00078
O9 0.00759 0.01162 0.00449
O10 0.00215 -0.00159 0.00405
O11 0.00186 0.02800 -0.00248
O12 0.00783 -0.00602 0.00642
O13 0.03869 -0.07709 0.05163
O14 -0.01094 -0.00258 -0.02052
O15 -0.00011 -0.00295 0.00311
O16 0.00352 -0.00175 0.00803
O17 0.00508 0.00360 0.00677
O18 -0.00262 -0.01778 0.00910
O19 -0.27108 0.26104 -0.51728
O20 0.01006 -0.00449 -0.00573
O21 -0.00216 -0.00163 -0.00530
Mg1 0.00458 -0.00825 0.01612
Hg1 0.00166 0.00532 -0.01486
Hg2 -0.00089 -0.00262 0.00856

O19 moved by 0.00115 0.00651 -0.01347; energy -43415.847299
B1 0.01241 0.01111 0.00375
B2 -0.00325 -0.00552 -0.00294
B3 0.00595 0.03890 -0.06641
B4 0.02336 -0.01737 0.00793
B5 0.00282 0.00421 0.00404
B6 -0.00934 -0.00633 -0.00118
B7 0.00335 0.00138 0.00766
B8 0.00371 -0.00580 0.00906
B9 -0.13608 0.15808 -0.27806
B10 0.00314 -0.00098 -0.00492
B11 0.00280 0.00315 -0.01016
B12 0.01304 -0.00935 0.01067
O1 0.00071 0.01044 -0.00433
O2 -0.06126 -0.00689 -0.07221
O3 0.00050 0.00221 0.00603
O4 -0.00029 0.00149 -0.00043
O5 -0.04470 -0.00775 -0.03462
O6 -0.00376 0.00115 0.00551
O7 -0.00671 -0.00150 -0.00755
O8 -0.00051 0.00120 0.00071
O9 -0.00370 -0.00930 -0.00470
O10 -0.00330 0.00287 -0.00064
O11 -0.00208 -0.02607 0.00248
O12 -0.00609 0.00406 -0.00433
O13 -0.03827 0.07345 -0.05095
O14 0.01143 0.00286 0.01765
O15 -0.00098 0.00029 -0.00129
O16 -0.00118 0.00069 -0.00749
O17 -0.00245 -0.00254 -0.00345
O18 0.00339 0.01597 -0.01166
O19 0.24884 -0.24849 0.49116
O20 -0.00856 0.00499 0.00470
O21 0.00156 0.00106 0.00634
Mg1 -0.00516 0.01005 -0.01469
Hg1 -0.00206 -0.00371 0.00935
Hg2 0.00271 0.00194 -0.00502

O20 moved by 0.01500 0.00000 0.00001; energy -43415.847207
B1 0.00009 -0.00379 0.00602
B2 -0.01731 -0.01119 -0.00637
B3 -0.01855 -0.01172 0.00556
B4 0.07463 -0.01069 -0.04678
B5 0.00038 -0.00151 0.00308
B6 0.00302 0.00036 0.00272
B7 -0.00071 0.00156 0.00137
B8 -0.00216 0.00460 0.00505
B9 0.00591 0.02308 -0.01427
B10 0.29082 0.09819 -0.15412
B11 -0.02845 -0.00875 0.01540
B12 0.00312 0.00099 -0.00088
O1 0.03708 0.02011 -0.05021
O2 0.00270 0.00550 -0.00513
O3 -0.00098 -0.00244 -0.00178
O4 0.00972 0.00315 0.00582
O5 -0.00546 -0.00307 0.00033
O6 0.09949 -0.01329 -0.06536
O7 -0.00060 -0.00092 -0.00107
O8 0.01257 -0.00594 -0.00498
O9 0.00096 0.00132 -0.00331
O10 -0.00162 0.00125 -0.00093
O11 0.00872 0.00759 -0.00373
O12 -0.01230 -0.00536 -0.00001
O13 0.05592 -0.05782 -0.01668
O14 0.01950 0.04408 -0.02709
O15 -0.00207 -0.00149 -0.00229
O16 0.00091 -0.00315 -0.00427
O17 -0.00022 -0.00009 -0.00120
O18 0.00068 -0.00227 -0.00151
O19 0.00636 -0.00078 0.00860
O20 -0.54792 -0.06833 0.36230
O21 0.00373 0.00749 0.00245
Mg1 -0.00272 0.00089 -0.00258
Hg1 -0.00578 -0.00025 0.00017
Hg2 0.01052 -0.00736 -0.00434

O20 moved by -0.01500 0.00000 -0.00001; energy -43415.847276
B1 -0.00561 0.00075 -0.00555
B2 0.01558 0.00990 0.00339
B3 0.01968 0.01274 -0.00054
B4 -0.07900 0.01685 0.05329
B5 -0.00400 0.00013 -0.00637
B6 0.00010 -0.00141 -0.00110
B7 -0.00197 -0.00165 -0.00352
B8 0.00022 -0.00009 -0.00432
B9 -0.00392 -0.02231 0.01693
B10 -0.27318 -0.08722 0.13711
B11 0.02788 0.00549 -0.01558
B12 -0.00264 -0.00477 0.00109
O1 -0.03564 -0.02032 0.05185
O2 -0.00005 -0.00456 0.00500
O3 0.00163 0.00133 -0.00183
O4 -0.01230 -0.00271 -0.00465
O5 0.00426 0.00499 -0.00060
O6 -0.09610 0.01420 0.06172
O7 0.00289 0.00235 0.00094
O8 -0.01151 0.00700 0.00628
O9 0.00290 0.00099 0.00302
O10 0.00044 0.00006 0.00434
O11 -0.00897 -0.00625 0.00320
O12 0.01403 0.00267 0.00137
O13 -0.05788 0.05763 0.01675
O14 -0.02002 -0.04409 0.02413
O15 0.00098 -0.00121 0.00413
O16 0.00142 0.00204 0.00468
O17 0.00282 0.00109 0.00444
O18 0.00005 0.00013 -0.00089
O19 -0.00917 0.00135 -0.01244
O20 0.53165 0.05497 -0.35144
O21 -0.00423 -0.00803 -0.00122
Mg1 0.00298 -0.00055 0.00412
Hg1 0.00542 0.00182 -0.00555
Hg2 -0.00878 0.00666 0.00780

O20 moved by -0.00219 0.01484 0.00001; energy -43415.849320
B1 0.00017 -0.00350 0.00482
B2 -0.00005 0.00613 0.00337
B3 -0.01405 -0.00336 0.01457
B4 -0.02432 0.09197 0.03183
B5 -0.00139 0.00053 -0.00093
B6 -0.00219 -0.00362 -0.00455
B7 -0.00475 -0.00241 -0.00480
B8 -0.00040 0.00318 -0.00452
B9 -0.00178 -0.01464 0.00645
B10 0.03488 0.10511 -0.02240
B11 0.00356 0.00734 -0.00594
B12 -0.00204 -0.01873 0.00259
O1 0.01065 -0.01592 -0.01469
O2 0.00117 0.00599 -0.00662
O3 0.00003 0.00488 0.00378
O4 -0.00830 -0.00471 -0.00845
O5 -0.00014 0.00614 -0.00046
O6 -0.03880 -0.01561 0.02419
O7 0.00656 0.00601 0.00199
O8 -0.00074 -0.00030 0.00447
O9 0.00139 0.00078 -0.00224
O10 -0.00167 0.00352 0.00330
O11 0.00136 -0.00715 -0.00187
O12 0.00312 0.02673 0.04891
O13 -0.04699 0.02226 0.01894
O14 0.05275 0.03184 -0.04123
O15 -0.00110 -0.00284 0.00256
O16 0.00228 -0.00054 0.00333
O17 0.00234 0.00218 0.00172
O18 0.00138 -0.00067 0.00112
O19 0.00080 0.00683 -0.00526
O20 0.01960 -0.26148 -0.04685
O21 0.01696 0.00419 -0.00343
Mg1 0.00111 -0.00636 -0.00362
Hg1 -0.00391 0.00967 -0.00239
Hg2 -0.00751 0.01651 0.00226

O20 moved by 0.00219 -0.01484 -0.00001; energy -43415.849285
B1 -0.00571 0.00052 -0.00441
B2 -0.00169 -0.00755 -0.00636
B3 0.01522 0.00458 -0.00964
B4 0.02132 -0.08969 -0.02921
B5 -0.00225 -0.00192 -0.00243
B6 0.00537 0.00258 0.00623
B7 0.00204 0.00232 0.00262
B8 -0.00142 0.00126 0.00516
B9 0.00391 0.01554 -0.00386
B10 -0.03731 -0.10857 0.02304
B11 -0.00379 -0.01044 0.00542
B12 0.00253 0.01471 -0.00215
O1 -0.00916 0.01596 0.01564
O2 0.00150 -0.00513 0.00655
O3 0.00068 -0.00608 -0.00750
O4 0.00592 0.00528 0.00981
O5 -0.00118 -0.00414 0.00009
O6 0.03963 0.01737 -0.02564
O7 -0.00422 -0.00455 -0.00214
O8 0.00154 0.00157 -0.00298
O9 0.00249 0.00152 0.00200
O10 0.00049 -0.00226 0.00010
O11 -0.00162 0.00829 0.00143
O12 -0.00134 -0.02863 -0.04601
O13 0.04534 -0.02381 -0.01919
O14 -0.05213 -0.03190 0.03785
O15 0.00002 0.00015 -0.00074
O16 0.00005 -0.00052 -0.00285
O17 0.00028 -0.00116 0.00156
O18 -0.00070 -0.00143 -0.00355
O19 -0.00363 -0.00636 0.00148
O20 -0.01699 0.26830 0.04118
O21 -0.01800 -0.00469 0.00464
Mg1 -0.00085 0.00670 0.00525
Hg1 0.00351 -0.00816 -0.00304
Hg2 0.01013 -0.01970 0.00167

O20 moved by -0.00115 -0.00651 0.01347; energy -43415.847829
B1 -0.00656 0.00309 -0.00829
B2 0.00871 0.01162 0.01029
B3 0.01981 0.01546 -0.01120
B4 -0.04626 -0.00637 0.12049
B5 -0.00465 0.00350 -0.01181
B6 0.00390 -0.00110 0.00087
B7 -0.00401 -0.00151 -0.00393
B8 -0.00108 -0.00505 -0.00858
B9 0.00425 -0.00130 0.01206
B10 -0.17578 -0.10460 0.16898
B11 0.00956 -0.00308 -0.01315
B12 -0.00137 -0.01501 0.01222
O1 -0.06101 -0.01699 0.06162
O2 0.00155 -0.00706 0.00839
O3 0.00104 -0.00135 -0.00486
O4 -0.00261 -0.00341 0.00073
O5 -0.00394 0.00301 -0.00631
O6 -0.05886 0.01742 0.01665
O7 0.00554 0.00379 0.00025
O8 -0.00556 0.00859 0.00710
O9 0.00248 -0.00051 0.00482
O10 0.00068 -0.00161 0.00448
O11 -0.00393 -0.00225 0.00509
O12 0.00188 0.04512 0.02438
O13 -0.00371 0.01306 -0.01797
O14 -0.05596 -0.05554 0.02941
O15 0.00065 -0.00013 0.01080
O16 0.00202 0.00382 0.00599
O17 0.00483 0.00073 0.00662
O18 -0.00116 0.00152 -0.00089
O19 -0.01121 -0.00493 -0.00891
O20 0.38254 0.12811 -0.41786
O21 -0.00994 -0.00815 -0.00608
Mg1 0.00096 0.00162 0.00641
Hg1 0.00323 -0.00504 -0.00975
Hg2 0.00397 -0.01550 0.01192

O20 moved by 0.00115 0.00651 -0.01347; energy -43415.847821
B1 0.00104 -0.00616 0.00876
B2 -0.01048 -0.01290 -0.01317
B3 -0.01883 -0.01431 0.01634
B4 0.03944 0.01346 -0.11453
B5 0.00103 -0.00492 0.00855
B6 -0.00080 0.00004 0.00072
B7 0.00131 0.00144 0.00178
B8 -0.00070 0.00958 0.00924
B9 -0.00202 0.00240 -0.00967
B10 0.19147 0.11016 -0.17672
B11 -0.00988 -0.00004 0.01274
B12 0.00188 0.01113 -0.01187
O1 0.06074 0.01670 -0.05903
O2 0.00112 0.00799 -0.00852
O3 -0.00039 0.00026 0.00131
O4 0.00005 0.00381 0.00043
O5 0.00256 -0.00111 0.00597
O6 0.05983 -0.01623 -0.01750
O7 -0.00319 -0.00233 -0.00040
O8 0.00641 -0.00739 -0.00564
O9 0.00139 0.00284 -0.00510
O10 -0.00185 0.00294 -0.00106
O11 0.00365 0.00339 -0.00554
O12 -0.00026 -0.04673 -0.02255
O13 0.00367 -0.01517 0.01715
O14 0.05722 0.05637 -0.03240
O15 -0.00174 -0.00262 -0.00912
O16 0.00029 -0.00490 -0.00555
O17 -0.00224 0.00028 -0.00339
O18 0.00186 -0.00365 -0.00151
O19 0.00853 0.00547 0.00522
O20 -0.39423 -0.13684 0.41685
O21 0.00926 0.00768 0.00725
Mg1 -0.00069 -0.00131 -0.00484
Hg1 -0.00358 0.00653 0.00437
Hg2 -0.00190 0.01412 -0.00858

O21 moved by 0.01500 0.00000 0.00001; energy -43415.849810
B1 -0.00486 -0.00145 0.00127
B2 0.10772 -0.06636 -0.06613
B3 0.00102 0.00024 0.00554
B4 0.00374 -0.00023 -0.00701
B5 -0.00116 -0.00067 -0.00162
B6 0.00418 0.00130 0.00489
B7 -0.00026 0.00030 -0.00093
B8 0.00157 0.00048 0.00306
B9 0.00549 0.00338 0.00435
B10 -0.01289 0.00040 0.00680
B11 0.00058 0.00100 -0.00154
B12 -0.00813 -0.00160 -0.00544
O1 -0.02114 0.01744 0.01385
O2 0.00226 0.00128 -0.00333
O3 0.01467 -0.00068 -0.00481
O4 0.04438 -0.04481 -0.05535
O5 0.00318 -0.01158 0.00195
O6 0.00692 -0.00368 -0.00035
O7 0.00536 0.00405 -0.00087
O8 -0.00104 -0.00014 0.00217
O9 0.00243 0.00141 -0.00039
O10 -0.00054 -0.00102 0.00051
O11 -0.00022 -0.00074 -0.00108
O12 0.00509 -0.00273 0.00559
O13 -0.00359 -0.00248 0.00090
O14 0.00296 0.00113 -0.00416
O15 -0.00097 -0.00117 -0.00003
O16 0.00032 -0.00066 -0.00031
O17 -0.00113 -0.00013 0.00194
O18 -0.00002 -0.00069 -0.00469
O19 -0.00424 -0.00174 -0.00518
O20 0.00458 0.01870 -0.00196
O21 -0.19800 0.07640 0.09090
Mg1 0.01033 0.00310 0.01035
Hg1 0.00457 0.01008 -0.00005
Hg2 0.02681 0.00187 0.01115

O21 moved by -0.01500 0.00000 -0.00001; energy -43415.849851
B1 -0.00066 -0.00153 -0.00083
B2 -0.10744 0.06670 0.06516
B3 0.00002 0.00090 -0.00050
B4 -0.00438 0.00383 0.00617
B5 -0.00241 -0.00072 -0.00166
B6 -0.00098 -0.00232 -0.00318
B7 -0.00249 -0.00048 -0.00125
B8 -0.00336 0.00396 -0.00242
B9 -0.00324 -0.00247 -0.00170
B10 0.01058 -0.00054 -0.00649
B11 -0.00104 -0.00411 0.00114
B12 0.00850 -0.00244 0.00578
O1 0.02235 -0.01805 -0.01353
O2 0.00040 -0.00041 0.00327
O3 -0.01392 -0.00052 0.00093
O4 -0.04725 0.04584 0.05737
O5 -0.00451 0.01323 -0.00229
O6 -0.00630 0.00518 -0.00119
O7 -0.00293 -0.00257 0.00077
O8 0.00191 0.00133 -0.00063
O9 0.00142 0.00090 0.00012
O10 -0.00065 0.00227 0.00285
O11 -0.00002 0.00190 0.00062
O12 -0.00348 0.00076 -0.00351
O13 0.00281 0.00086 -0.00144
O14 -0.00300 -0.00150 0.00141
O15 -0.00013 -0.00151 0.00180
O16 0.00202 -0.00034 0.00079
O17 0.00373 0.00122 0.00123
O18 0.00070 -0.00141 0.00223
O19 0.00136 0.00225 0.00138
O20 -0.00339 -0.01782 0.00111
O21 0.19086 -0.07900 -0.09217
Mg1 -0.00967 -0.00282 -0.00881
Hg1 -0.00514 -0.00849 -0.00528
Hg2 -0.02031 -0.00212 -0.00728

O21 moved by -0.00219 0.01484 0.00001; energy -43415.848565
B1 -0.00328 -0.00229 -0.00306
B2 -0.09251 0.25713 0.19657
B3 -0.00591 -0.00544 -0.00390
B4 -0.01029 -0.02203 0.01348
B5 0.00070 0.00114 0.00030
B6 0.00079 -0.00470 -0.00701
B7 0.00005 -0.00463 0.00560
B8 -0.00364 0.00624 -0.00251
B9 0.00327 -0.01598 0.00678
B10 -0.00267 -0.00556 0.00339
B11 -0.00200 -0.00418 0.00522
B12 0.00309 -0.01236 0.00526
O1 0.01696 0.05520 0.05341
O2 0.00282 0.00130 0.00440
O3 0.00057 0.00001 0.00622
O4 -0.04148 0.00758 0.03097
O5 -0.00676 0.01254 -0.00390
O6 -0.00138 0.00333 -0.00454
O7 0.00318 0.00461 -0.00449
O8 0.00142 -0.00128 -0.00235
O9 0.00116 0.00010 0.00100
O10 -0.00072 0.00363 0.00683
O11 0.00062 0.00476 0.00064
O12 0.00256 0.01102 -0.00136
O13 -0.00139 0.01221 -0.00731
O14 0.00242 0.00469 -0.00208
O15 -0.00107 -0.00175 0.00043
O16 0.00035 0.00305 0.00034
O17 0.00105 0.00055 -0.00530
O18 0.00011 -0.00303 0.00522
O19 -0.00325 0.01916 0.00587
O20 0.00779 0.00314 -0.00560
O21 0.10918 -0.35274 -0.31500
Mg1 0.00407 0.01848 0.02104
Hg1 0.00398 -0.00947 -0.00882
Hg2 0.01018 0.01550 0.00429

O21 moved by 0.00219 -0.01484 -0.00001; energy -43415.848634
B1 -0.00225 -0.00072 0.00347
B2 0.08300 -0.24695 -0.18096
B3 0.00702 0.00661 0.00900
B4 0.00928 0.02526 -0.01392
B5 -0.00430 -0.00252 -0.00360
B6 0.00231 0.00362 0.00858
B7 -0.00279 0.00450 -0.00782
B8 0.00185 -0.00176 0.00313
B9 -0.00115 0.01689 -0.00421
B10 0.00048 0.00545 -0.00314
B11 0.00156 0.00109 -0.00560
B12 -0.00264 0.00829 -0.00488
O1 -0.01500 -0.05434 -0.05103
O2 -0.00017 -0.00040 -0.00449
O3 0.00012 -0.00110 -0.00983
O4 0.03852 -0.00739 -0.02941
O5 0.00555 -0.01068 0.00358
O6 0.00194 -0.00184 0.00299
O7 -0.00082 -0.00313 0.00440
O8 -0.00054 0.00244 0.00387
O9 0.00271 0.00220 -0.00125
O10 -0.00046 -0.00232 -0.00338
O11 -0.00087 -0.00363 -0.00111
O12 -0.00087 -0.01292 0.00341
O13 0.00064 -0.01375 0.00671
O14 -0.00251 -0.00509 -0.00066
O15 -0.00004 -0.00096 0.00136
O16 0.00198 -0.00411 0.00014
O17 0.00156 0.00052 0.00855
O18 0.00059 0.00092 -0.00763
O19 0.00047 -0.01898 -0.00988
O20 -0.00641 -0.00268 0.00472
O21 -0.10193 0.34056 0.29669
Mg1 -0.00402 -0.01803 -0.02034
Hg1 -0.00436 0.01102 0.00339
Hg2 -0.00848 -0.01613 -0.00086

O21 moved by -0.00115 -0.00651 0.01347; energy -43415.849959
B1 -0.00244 -0.00478 -0.00327
B2 -0.04792 0.07010 0.16342
B3 -0.00005 0.00200 0.00206
B4 -0.00671 -0.00066 0.01488
B5 -0.00801 0.00028 -0.01059
B6 0.00372 -0.00547 -0.00411
B7 0.00073 0.00815 -0.00420
B8 0.00428 0.00575 -0.01272
B9 0.00329 0.00036 0.00672
B10 -0.00161 0.00318 0.00070
B11 -0.00372 0.00867 -0.00161
B12 0.00275 -0.00098 0.00221
O1 0.00864 0.03209 -0.00575
O2 0.00200 0.00134 0.00308
O3 0.00292 0.00308 0.00146
O4 -0.03071 0.02737 0.01107
O5 -0.00104 0.00004 -0.00319
O6 0.00471 -0.00309 -0.00132
O7 -0.00227 -0.00281 0.00115
O8 0.00113 -0.00721 0.01557
O9 0.00316 0.00327 0.00304
O10 -0.00209 0.00443 0.00510
O11 -0.00011 -0.00344 0.00046
O12 0.00022 -0.00033 -0.00151
O13 -0.00070 0.00197 -0.00506
O14 -0.00007 -0.00274 -0.00089
O15 -0.00045 -0.00587 0.00668
O16 0.00204 -0.00275 0.00689
O17 0.00277 -0.00566 0.01626
O18 -0.00361 -0.00047 0.00734
O19 -0.00310 0.00374 -0.00536
O20 -0.00136 -0.00698 -0.00607
O21 0.06435 -0.12541 -0.25266
Mg1 0.01027 0.01033 0.04545
Hg1 -0.00076 -0.00412 -0.00847
Hg2 -0.00028 -0.00343 0.01322

O21 moved by 0.00115 0.00651 -0.01347; energy -43415.849921
B1 -0.00309 0.00173 0.00370
B2 0.04507 -0.06729 -0.16627
B3 0.00112 -0.00090 0.00298
B4 0.00592 0.00418 -0.01559
B5 0.00432 -0.00175 0.00725
B6 -0.00067 0.00449 0.00573
B7 -0.00342 -0.00817 0.00204
B8 -0.00616 -0.00124 0.01349
B9 -0.00113 0.00053 -0.00413
B10 -0.00058 -0.00334 -0.00046
B11 0.00340 -0.01195 0.00116
B12 -0.00227 -0.00304 -0.00180
O1 -0.00722 -0.03227 0.00592
O2 0.00066 -0.00044 -0.00318
O3 -0.00223 -0.00420 -0.00504
O4 0.02808 -0.02669 -0.01017
O5 -0.00027 0.00186 0.00282
O6 -0.00418 0.00461 -0.00017
O7 0.00456 0.00422 -0.00127
O8 -0.00034 0.00859 -0.01446
O9 0.00074 -0.00090 -0.00330
O10 0.00093 -0.00316 -0.00171
O11 -0.00016 0.00468 -0.00089
O12 0.00142 -0.00164 0.00358
O13 -0.00005 -0.00354 0.00451
O14 0.00000 0.00237 -0.00185
O15 -0.00061 0.00317 -0.00489
O16 0.00030 0.00160 -0.00647
O17 -0.00018 0.00653 -0.01266
O18 0.00439 -0.00171 -0.00988
O19 0.00026 -0.00320 0.00160
O20 0.00268 0.00753 0.00532
O21 -0.06240 0.12246 0.25697
Mg1 -0.01080 -0.01166 -0.04616
Hg1 0.00028 0.00580 0.00310
Hg2 0.00162 0.00271 -0.00985

Mg1 moved by 0.01500 0.00000 0.00001; energy -43415.849961
B1 -0.00026 0.00615 0.00580
B2 -0.00461 0.00173 0.00086
B3 -0.01544 -0.00266 -0.00700
B4 0.00209 0.00101 -0.00042
B5 -0.00072 0.00172 -0.00212
B6 0.05999 -0.00700 0.01971
B7 -0.00305 0.00111 -0.00204
B8 -0.00778 0.02690 -0.01502
B9 0.01106 -0.00580 0.01205
B10 0.00333 -0.00070 -0.00177
B11 -0.00526 -0.00564 0.00447
B12 0.00181 -0.00154 -0.00060
O1 0.00046 -0.00053 -0.00124
O2 0.01042 -0.00448 -0.00076
O3 0.06671 0.00486 -0.00397
O4 0.00212 0.00051 0.00118
O5 -0.00574 -0.00149 -0.00181
O6 0.00034 0.00421 -0.00113
O7 0.00199 0.00000 0.00150
O8 0.01456 -0.00141 -0.00129
O9 0.00050 -0.00186 -0.00085
O10 -0.00657 0.00053 -0.00366
O11 0.00191 0.00258 0.00080
O12 0.00030 -0.00101 0.00082
O13 -0.00261 0.00341 -0.00342
O14 0.00225 -0.00004 -0.00054
O15 -0.00082 -0.00688 0.00219
O16 0.00362 -0.00289 0.00373
O17 0.00139 0.00000 0.00138
O18 0.00509 0.00141 -0.01020
O19 0.01139 -0.00614 0.00179
O20 -0.00221 0.00081 0.00053
O21 0.00955 0.00534 0.01587
Mg1 -0.17595 -0.00753 -0.00411
Hg1 -0.00164 -0.00123 -0.00372
Hg2 0.02177 -0.00349 -0.00703

Mg1 moved by -0.01500 0.00000 -0.00001; energy -43415.849921
B1 -0.00507 -0.00926 -0.00539
B2 0.00304 -0.00309 -0.00391
B3 0.01653 0.00403 0.01207
B4 -0.00302 0.00230 -0.00015
B5 -0.00292 -0.00313 -0.00121
B6 -0.05718 0.00597 -0.01835
B7 0.00033 -0.00120 -0.00014
B8 0.00566 -0.02225 0.01561
B9 -0.00901 0.00658 -0.00955
B10 -0.00558 0.00057 0.00204
B11 0.00501 0.00238 -0.00494
B12 -0.00131 -0.00253 0.00103
O1 0.00100 0.00061 0.00209
O2 -0.00791 0.00543 0.00068
O3 -0.07515 -0.00660 0.00009
O4 -0.00477 -0.00006 -0.00003
O5 0.00443 0.00346 0.00145
O6 0.00020 -0.00277 -0.00036
O7 0.00036 0.00147 -0.00164
O8 -0.01369 0.00247 0.00280
O9 0.00334 0.00417 0.00059
O10 0.00536 0.00086 0.00718
O11 -0.00219 -0.00138 -0.00124
O12 0.00136 -0.00089 0.00124
O13 0.00187 -0.00496 0.00288
O14 -0.00234 -0.00034 -0.00218
O15 -0.00024 0.00415 -0.00039
O16 -0.00127 0.00176 -0.00327
O17 0.00123 0.00101 0.00189
O18 -0.00183 -0.00304 0.00609
O19 -0.01391 0.00600 -0.00535
O20 0.00350 -0.00033 -0.00139
O21 -0.01044 -0.00579 -0.01470
Mg1 0.18340 0.00852 0.00736
Hg1 0.00121 0.00280 -0.00170
Hg2 -0.02004 0.00304 0.01077

Mg1 moved by -0.00219 0.01484 0.00001; energy -43415.850374
B1 0.01696 0.00622 0.01109
B2 -0.00348 0.00827 0.01130
B3 0.00385 0.05224 0.01531
B4 -0.00479 0.00928 -0.00041
B5 0.00098 0.00914 -0.00440
B6 -0.00357 -0.01374 -0.00233
B7 -0.00370 0.00141 -0.00741
B8 0.02764 -0.00219 -0.02381
B9 -0.01699 0.01610 -0.02545
B10 -0.00512 0.01884 -0.00011
B11 -0.01148 0.04010 0.00223
B12 -0.00224 0.00145 -0.00518
O1 -0.00031 -0.00572 -0.00081
O2 -0.00911 0.00068 -0.01046
O3 -0.00573 0.00940 -0.00048
O4 0.00153 -0.00223 -0.00343
O5 0.00691 0.00373 0.00857
O6 0.01147 -0.01138 -0.00595
O7 0.00373 0.00118 0.00438
O8 -0.00314 0.00661 0.00081
O9 -0.00457 -0.00977 -0.00421
O10 -0.00700 0.00795 0.00297
O11 0.00322 -0.02533 -0.00334
O12 0.00203 -0.00416 0.00221
O13 0.00392 -0.01428 0.00844
O14 -0.00519 -0.01659 0.00166
O15 -0.00587 -0.00656 0.00572
O16 0.00039 0.00217 0.00790
O17 0.00139 -0.00015 0.00205
O18 -0.00576 0.01536 -0.00292
O19 -0.00674 0.01783 -0.00346
O20 0.00180 -0.00623 -0.00203
O21 0.00128 0.01761 0.02004
Mg1 0.01714 -0.12034 -0.00544
Hg1 -0.00158 -0.00076 0.00118
Hg2 0.00209 -0.00619 0.00576

Mg1 moved by 0.00219 -0.01484 -0.00001; energy -43415.850354
B1 -0.02263 -0.00920 -0.01074
B2 0.00188 -0.00967 -0.01422
B3 -0.00278 -0.05184 -0.01050
B4 0.00389 -0.00599 -0.00007
B5 -0.00462 -0.01055 0.00104
B6 0.00668 0.01291 0.00411
B7 0.00098 -0.00150 0.00521
B8 -0.02923 0.00635 0.02436
B9 0.01929 -0.01542 0.02814
B10 0.00274 -0.01901 0.00048
B11 0.01112 -0.04291 -0.00286
B12 0.00270 -0.00550 0.00560
O1 0.00179 0.00584 0.00162
O2 0.01172 -0.00064 0.00995
O3 0.00705 -0.01064 -0.00313
O4 -0.00415 0.00273 0.00462
O5 -0.00832 -0.00185 -0.00899
O6 -0.01072 0.01276 0.00438
O7 -0.00136 0.00029 -0.00452
O8 0.00400 -0.00298 -0.00048
O9 0.00846 0.01208 0.00397
O10 0.00590 -0.00681 0.00039
O11 -0.00350 0.02653 0.00293
O12 -0.00037 0.00226 -0.00018
O13 -0.00471 0.01277 -0.00905
O14 0.00519 0.01627 -0.00440
O15 0.00477 0.00390 -0.00390
O16 0.00191 -0.00322 -0.00743
O17 0.00122 0.00117 0.00124
O18 0.00618 -0.01747 0.00058
O19 0.00575 -0.02065 0.00078
O20 -0.00047 0.00679 0.00110
O21 -0.00165 -0.01813 -0.01831
Mg1 -0.01956 0.12352 0.00724
Hg1 0.00117 0.00232 -0.00658
Hg2 -0.00034 0.00545 -0.00238

Mg1 moved by -0.00115 -0.00651 0.01347; energy -43415.850305
B1 0.00076 0.00322 0.00281
B2 -0.00772 0.00918 0.01284
B3 -0.00586 -0.01510 -0.02742
B4 0.00348 0.00240 -0.00038
B5 0.00090 -0.00560 0.00584
B6 -0.01586 0.01301 -0.01212
B7 0.00449 -0.00654 0.01137
B8 -0.02495 -0.01912 0.02970
B9 0.01152 -0.01418 0.01503
B10 0.00385 -0.00775 -0.00319
B11 0.01603 -0.02919 -0.01376
B12 0.00213 -0.00759 0.00653
O1 -0.00056 -0.00631 -0.00565
O2 0.00145 -0.00806 0.01189
O3 -0.00192 -0.00621 0.01962
O4 0.00314 -0.00273 -0.00356
O5 -0.00564 0.00271 -0.00521
O6 -0.00918 0.00588 0.00835
O7 -0.00237 0.00242 -0.00864
O8 -0.00316 0.00338 0.01344
O9 0.00141 0.00018 -0.00330
O10 0.00239 -0.00383 0.00245
O11 -0.00243 0.01590 0.00601
O12 -0.00076 0.00146 -0.00166
O13 -0.00103 0.00646 -0.00483
O14 0.00065 0.00549 0.00362
O15 0.00341 0.00725 -0.00519
O16 -0.00056 0.00192 -0.01253
O17 -0.00152 0.00171 -0.00446
O18 0.00299 -0.01144 0.01484
O19 0.00352 -0.00814 0.01432
O20 -0.00247 -0.00143 0.00334
O21 0.00662 0.01193 0.04739
Mg1 0.01019 0.04680 -0.12299
Hg1 -0.00116 0.00606 0.00822
Hg2 0.00819 0.00582 -0.00277

Mg1 moved by 0.00115 0.00651 -0.01347; energy -43415.850280
B1 -0.00620 -0.00618 -0.00232
B2 0.00616 -0.01041 -0.01577
B3 0.00693 0.01645 0.03234
B4 -0.00440 0.00087 -0.00021
B5 -0.00449 0.00425 -0.00913
B6 0.01901 -0.01405 0.01391
B7 -0.00716 0.00652 -0.01351
B8 0.02363 0.02396 -0.02921
B9 -0.00930 0.01487 -0.01254
B10 -0.00607 0.00756 0.00346
B11 -0.01649 0.02616 0.01342
B12 -0.00177 0.00346 -0.00615
O1 0.00200 0.00641 0.00647
O2 0.00116 0.00885 -0.01214
O3 0.00318 0.00520 -0.02331
O4 -0.00573 0.00320 0.00474
O5 0.00433 -0.00078 0.00489
O6 0.00979 -0.00438 -0.00991
O7 0.00479 -0.00091 0.00844
O8 0.00413 -0.00033 -0.01302
O9 0.00241 0.00205 0.00301
O10 -0.00358 0.00509 0.00089
O11 0.00219 -0.01477 -0.00645
O12 0.00246 -0.00331 0.00374
O13 0.00028 -0.00799 0.00429
O14 -0.00072 -0.00582 -0.00633
O15 -0.00452 -0.00997 0.00698
O16 0.00284 -0.00302 0.01300
O17 0.00408 -0.00075 0.00769
O18 -0.00108 0.00968 -0.01812
O19 -0.00561 0.00747 -0.01774
O20 0.00374 0.00196 -0.00418
O21 -0.00647 -0.01089 -0.04394
Mg1 -0.01393 -0.04946 0.12429
Hg1 0.00077 -0.00459 -0.01369
Hg2 -0.00639 -0.00640 0.00607

Hg1 moved by 0.01500 0.00000 0.00001; energy -43415.850862
B1 0.01056 -0.00052 -0.00335
B2 -0.01560 -0.03455 -0.02283
B3 -0.00397 0.00380 -0.00084
B4 0.03334 0.02704 -0.00576
B5 0.00025 -0.00072 -0.00028
B6 0.00507 0.00033 0.00478
B7 -0.00643 -0.00016 -0.00900
B8 -0.00140 0.00798 0.00035
B9 0.00445 0.00819 0.00106
B10 -0.00156 0.00189 0.00290
B11 -0.00052 -0.00115 -0.00082
B12 0.00056 -0.02380 0.00556
O1 0.00463 -0.00556 0.00518
O2 0.00061 -0.00223 0.00274
O3 -0.00097 -0.00064 -0.00281
O4 0.02366 0.00273 -0.00033
O5 -0.00646 0.00520 -0.00501
O6 0.00102 -0.00003 -0.00059
O7 0.00615 0.00542 0.00261
O8 0.00155 0.00026 -0.00009
O9 -0.00077 0.00077 -0.00053
O10 -0.00762 0.00299 0.00037
O11 0.00086 -0.00038 0.00000
O12 0.00028 -0.00317 -0.00335
O13 -0.00459 -0.00701 -0.00068
O14 -0.00022 -0.00220 -0.00075
O15 -0.00045 -0.00142 0.00219
O16 0.01135 -0.00078 0.00863
O17 0.00072 0.00150 0.00284
O18 0.00108 -0.00279 -0.00409
O19 0.00003 -0.00092 -0.00024
O20 -0.00505 -0.00428 0.00080
O21 0.00471 0.00476 0.00279
Mg1 -0.00128 -0.00140 -0.00119
Hg1 -0.05674 0.02083 0.01791
Hg2 0.00271 -0.00002 0.00179

Hg1 moved by -0.01500 0.00000 -0.00001; energy -43415.850871
B1 -0.01590 -0.00273 0.00383
B2 0.01273 0.03251 0.01959
B3 0.00507 -0.00272 0.00584
B4 -0.03416 -0.02366 0.00438
B5 -0.00401 -0.00085 -0.00310
B6 -0.00203 -0.00114 -0.00292
B7 0.00404 -0.00032 0.00729
B8 -0.00064 -0.00347 -0.00022
B9 -0.00233 -0.00721 0.00147
B10 -0.00052 -0.00211 -0.00272
B11 0.00013 -0.00211 0.00037
B12 0.00011 0.02054 -0.00522
O1 -0.00215 0.00552 -0.00443
O2 0.00196 0.00315 -0.00284
O3 0.00163 -0.00055 -0.00095
O4 -0.02588 -0.00252 0.00108
O5 0.00517 -0.00351 0.00472
O6 -0.00049 0.00158 -0.00092
O7 -0.00408 -0.00412 -0.00294
O8 -0.00074 0.00101 0.00168
O9 0.00466 0.00168 0.00031
O10 0.00641 -0.00168 0.00286
O11 -0.00113 0.00163 -0.00042
O12 0.00083 0.00121 0.00545
O13 0.00401 0.00537 0.00015
O14 0.00012 0.00185 -0.00195
O15 -0.00052 -0.00117 -0.00031
O16 -0.00912 0.00021 -0.00807
O17 0.00199 -0.00024 0.00039
O18 -0.00024 0.00054 0.00176
O19 -0.00282 0.00140 -0.00350
O20 0.00615 0.00489 -0.00140
O21 -0.00501 -0.00511 -0.00164
Mg1 0.00156 0.00179 0.00274
Hg1 0.05584 -0.01910 -0.02220
Hg2 -0.00065 -0.00057 0.00184

Hg1 moved by -0.00219 0.01484 0.00001; energy -43415.849187
B1 0.00335 0.00132 -0.00119
B2 -0.03436 0.02650 0.02501
B3 -0.00233 0.00521 -0.00428
B4 -0.00866 -0.02993 -0.00076
B5 0.00559 0.01449 -0.00067
B6 0.01022 -0.00868 0.00148
B7 -0.00527 0.04816 -0.01416
B8 0.01033 0.00698 0.04109
B9 0.00057 0.00490 -0.00594
B10 -0.00216 -0.00336 0.00173
B11 -0.00614 0.00574 0.00524
B12 -0.01009 0.00880 -0.01051
O1 0.00202 0.01711 -0.00033
O2 0.00003 -0.00143 0.00324
O3 -0.00188 -0.00025 -0.00629
O4 -0.01121 0.11482 0.05902
O5 0.00357 -0.00556 0.00531
O6 0.00275 0.00143 -0.00652
O7 0.00923 -0.00866 0.00822
O8 0.00530 -0.00460 -0.01158
O9 -0.00418 -0.00789 0.00096
O10 -0.00107 0.00434 0.00313
O11 0.00171 -0.00344 0.00042
O12 -0.00141 0.00862 0.00428
O13 -0.00224 0.00429 0.00257
O14 0.00036 -0.00018 0.00147
O15 -0.00625 -0.01189 -0.00419
O16 0.00885 0.09667 0.02890
O17 -0.00483 -0.01843 0.00023
O18 -0.00639 0.00827 -0.00964
O19 0.00138 -0.00143 0.00218
O20 0.00045 0.00968 -0.00283
O21 0.00817 -0.00982 -0.00872
Mg1 -0.00165 -0.00145 0.00589
Hg1 0.02701 -0.28012 -0.12925
Hg2 0.00923 0.00975 0.01647

Hg1 moved by 0.00219 -0.01484 -0.00001; energy -43415.849166
B1 -0.00884 -0.00419 0.00161
B2 0.03316 -0.02822 -0.02866
B3 0.00336 -0.00402 0.00933
B4 0.00768 0.03324 0.00029
B5 -0.00917 -0.01588 -0.00259
B6 -0.00707 0.00760 0.00012
B7 0.00267 -0.04769 0.01223
B8 -0.01206 -0.00237 -0.04016
B9 0.00159 -0.00414 0.00852
B10 -0.00009 0.00322 -0.00142
B11 0.00571 -0.00888 -0.00560
B12 0.01029 -0.01300 0.01079
O1 -0.00019 -0.01735 0.00084
O2 0.00263 0.00229 -0.00324
O3 0.00256 -0.00086 0.00264
O4 0.00879 -0.12162 -0.06360
O5 -0.00488 0.00755 -0.00563
O6 -0.00212 0.00004 0.00499
O7 -0.00674 0.01011 -0.00826
O8 -0.00442 0.00579 0.01298
O9 0.00805 0.01014 -0.00126
O10 -0.00011 -0.00309 0.00030
O11 -0.00196 0.00461 -0.00090
O12 0.00262 -0.01032 -0.00251
O13 0.00150 -0.00576 -0.00325
O14 -0.00043 -0.00020 -0.00420
O15 0.00517 0.00919 0.00594
O16 -0.00546 -0.08977 -0.02514
O17 0.00740 0.01950 0.00296
O18 0.00706 -0.01030 0.00720
O19 -0.00420 0.00196 -0.00598
O20 0.00085 -0.00918 0.00195
O21 -0.00879 0.00939 0.00990
Mg1 0.00192 0.00175 -0.00432
Hg1 -0.02903 0.28080 0.12721
Hg2 -0.00748 -0.01038 -0.01309

Hg1 moved by -0.00115 -0.00651 0.01347; energy -43415.850894
B1 -0.01996 -0.01533 -0.00303
B2 -0.00425 0.01503 0.00539
B3 0.00767 -0.01350 0.02318
B4 -0.00892 0.01338 0.00604
B5 -0.00701 -0.00927 -0.00440
B6 0.00635 0.00449 0.01139
B7 -0.00859 -0.01358 -0.00970
B8 -0.00607 0.01617 -0.01194
B9 0.00242 -0.01726 0.01404
B10 -0.00320 -0.00447 0.00909
B11 -0.00295 -0.00430 0.00507
B12 0.00255 -0.01471 0.00375
O1 -0.00456 -0.00462 0.00723
O2 0.00490 0.01052 -0.01058
O3 -0.00099 -0.00295 -0.01034
O4 -0.00467 -0.00135 0.01313
O5 -0.00091 0.00771 -0.00339
O6 0.00242 0.00098 -0.00527
O7 0.00342 0.00527 0.00291
O8 0.00157 -0.00155 0.00245
O9 0.00719 0.01158 0.00347
O10 -0.00020 -0.00137 -0.00046
O11 -0.00120 0.00627 -0.00441
O12 0.00687 -0.00330 0.00348
O13 0.00180 0.00524 -0.00552
O14 0.00281 0.00749 -0.01152
O15 0.00172 0.00096 0.00279
O16 0.00797 -0.00795 0.02245
O17 0.00602 0.00359 0.00608
O18 -0.00092 -0.00895 -0.00476
O19 -0.00765 0.00556 -0.01435
O20 0.00409 -0.00249 -0.00609
O21 -0.00225 -0.00194 -0.00383
Mg1 0.00020 0.00457 0.01145
Hg1 0.01346 0.00702 -0.05082
Hg2 0.00084 0.00303 0.00705

Hg1 moved by 0.00115 0.00651 -0.01347; energy -43415.850975
B1 0.01389 0.01202 0.00321
B2 0.00211 -0.01634 -0.00806
B3 -0.00644 0.01432 -0.01784
B4 0.00828 -0.01036 -0.00643
B5 0.00320 0.00766 0.00094
B6 -0.00314 -0.00543 -0.00963
B7 0.00606 0.01319 0.00802
B8 0.00413 -0.01153 0.01203
B9 -0.00013 0.01838 -0.01141
B10 0.00088 0.00413 -0.00883
B11 0.00255 0.00097 -0.00549
B12 -0.00202 0.01079 -0.00323
O1 0.00614 0.00479 -0.00643
O2 -0.00213 -0.00950 0.01054
O3 0.00167 0.00177 0.00654
O4 0.00209 0.00186 -0.01229
O5 -0.00055 -0.00589 0.00293
O6 -0.00182 0.00059 0.00374
O7 -0.00119 -0.00380 -0.00321
O8 -0.00073 0.00281 -0.00089
O9 -0.00318 -0.00902 -0.00359
O10 -0.00092 0.00258 0.00390
O11 0.00091 -0.00491 0.00396
O12 -0.00536 0.00142 -0.00146
O13 -0.00251 -0.00670 0.00467
O14 -0.00281 -0.00768 0.00867
O15 -0.00272 -0.00357 -0.00088
O16 -0.00572 0.00743 -0.02218
O17 -0.00329 -0.00231 -0.00280
O18 0.00161 0.00661 0.00240
O19 0.00477 -0.00507 0.01045
O20 -0.00281 0.00315 0.00516
O21 0.00185 0.00140 0.00482
Mg1 0.00006 -0.00405 -0.00967
Hg1 -0.01385 -0.00616 0.04561
Hg2 0.00110 -0.00355 -0.00331

Hg2 moved by 0.01500 0.00000 0.00001; energy -43415.850447
B1 -0.00170 -0.00557 -0.00117
B2 0.06164 -0.02962 -0.03876
B3 0.00339 0.00162 0.00688
B4 0.00020 -0.01013 -0.00346
B5 -0.00399 -0.00170 -0.00455
B6 -0.01687 -0.00080 -0.01008
B7 0.00274 0.00312 -0.00078
B8 -0.00071 0.00248 0.00294
B9 0.00048 0.00558 0.00131
B10 -0.01665 0.00489 0.00561
B11 0.00798 -0.00242 -0.00393
B12 -0.00505 -0.00466 -0.00166
O1 -0.00894 0.00760 0.00888
O2 -0.00006 0.00243 -0.00167
O3 0.01165 -0.01428 -0.02071
O4 0.00962 0.01607 0.03164
O5 0.00396 0.00499 -0.00074
O6 0.00324 0.00141 -0.00248
O7 0.00036 0.00193 -0.00011
O8 -0.00301 0.00199 -0.00095
O9 0.00317 0.00350 0.00123
O10 0.00043 0.00466 0.00720
O11 -0.00183 -0.00136 -0.00007
O12 0.00377 -0.00013 0.00386
O13 -0.00231 -0.00013 0.00007
O14 0.00212 0.00017 -0.00379
O15 0.00034 -0.00165 0.00118
O16 0.00091 -0.00096 -0.00016
O17 -0.00084 -0.00095 0.00481
O18 0.00787 -0.00330 -0.00307
O19 -0.00290 -0.00346 -0.00586
O20 0.01031 -0.00698 0.00004
O21 0.02064 0.01265 0.00778
Mg1 0.02098 0.00437 0.01259
Hg1 0.00145 0.00954 0.00152
Hg2 -0.11240 -0.00093 0.00646

Hg2 moved by -0.01500 0.00000 -0.00001; energy -43415.850397
B1 -0.00384 0.00255 0.00162
B2 -0.06378 0.02882 0.03638
B3 -0.00238 -0.00052 -0.00178
B4 -0.00082 0.01365 0.00257
B5 0.00042 0.00030 0.00127
B6 0.02004 -0.00021 0.01185
B7 -0.00552 -0.00328 -0.00143
B8 -0.00107 0.00202 -0.00230
B9 0.00193 -0.00471 0.00147
B10 0.01410 -0.00514 -0.00516
B11 -0.00845 -0.00064 0.00355
B12 0.00526 0.00066 0.00190
O1 0.01015 -0.00774 -0.00808
O2 0.00273 -0.00152 0.00155
O3 -0.01129 0.01296 0.01659
O4 -0.01074 -0.01466 -0.02892
O5 -0.00523 -0.00330 0.00037
O6 -0.00241 0.00023 0.00073
O7 0.00218 -0.00044 0.00007
O8 0.00390 -0.00082 0.00247
O9 0.00069 -0.00118 -0.00150
O10 -0.00162 -0.00338 -0.00381
O11 0.00159 0.00253 -0.00041
O12 -0.00206 -0.00186 -0.00169
O13 0.00144 -0.00149 -0.00061
O14 -0.00209 -0.00048 0.00098
O15 -0.00145 -0.00104 0.00058
O16 0.00143 -0.00011 0.00064
O17 0.00344 0.00202 -0.00160
O18 -0.00724 0.00118 0.00067
O19 0.00002 0.00406 0.00202
O20 -0.00897 0.00798 -0.00091
O21 -0.02648 -0.01316 -0.00659
Mg1 -0.02082 -0.00425 -0.01137
Hg1 -0.00190 -0.00785 -0.00688
Hg2 0.11879 -0.00120 -0.00425

Hg2 moved by -0.00219 0.01484 0.00001; energy -43415.850368
B1 -0.00634 0.00392 0.00214
B2 -0.00700 -0.01104 -0.00530
B3 0.00625 0.01185 0.00449
B4 -0.02052 0.03279 0.02047
B5 -0.00252 0.00045 -0.00700
B6 0.01699 0.00408 0.02394
B7 -0.00824 0.00095 -0.01036
B8 0.00181 -0.00532 -0.00246
B9 0.02032 0.02688 0.01177
B10 0.01980 0.03321 -0.02257
B11 0.00999 -0.00061 -0.01251
B12 -0.01654 0.02543 -0.01620
O1 0.00643 -0.00126 -0.00265
O2 0.00196 -0.00357 -0.00151
O3 -0.01702 0.01689 0.01355
O4 0.00986 0.01076 0.01103
O5 -0.00004 0.00627 -0.00329
O6 -0.00927 0.00496 0.00740
O7 0.01011 -0.00169 0.00724
O8 -0.00309 0.00667 0.00579
O9 0.00247 0.00003 -0.00031
O10 -0.00067 -0.00694 -0.00591
O11 -0.00234 -0.00631 0.00228
O12 0.00240 -0.02241 -0.00101
O13 0.00174 -0.02230 0.00017
O14 -0.00732 -0.01620 0.00412
O15 -0.00016 -0.00089 0.00457
O16 0.00304 -0.00342 0.00307
O17 0.00297 0.00270 0.00562
O18 -0.00807 0.00518 -0.00465
O19 -0.00886 -0.00654 -0.00795
O20 -0.00811 0.01976 -0.00950
O21 -0.00185 0.01405 0.00415
Mg1 -0.00617 -0.00669 0.00251
Hg1 -0.00015 0.00951 0.00522
Hg2 0.01812 -0.12119 -0.02635

Hg2 moved by 0.00219 -0.01484 -0.00001; energy -43415.850388
B1 0.00077 -0.00686 -0.00175
B2 0.00504 0.00931 0.00211
B3 -0.00517 -0.01065 0.00040
B4 0.01920 -0.02927 -0.02063
B5 -0.00108 -0.00180 0.00367
B6 -0.01364 -0.00503 -0.02218
B7 0.00565 -0.00099 0.00833
B8 -0.00361 0.00969 0.00321
B9 -0.01852 -0.02630 -0.00942
B10 -0.02162 -0.03282 0.02236
B11 -0.01032 -0.00262 0.01202
B12 0.01734 -0.02984 0.01692
O1 -0.00475 0.00171 0.00342
O2 0.00074 0.00437 0.00150
O3 0.01819 -0.01822 -0.01852
O4 -0.01212 -0.01025 -0.00952
O5 -0.00150 -0.00594 0.00331
O6 0.00980 -0.00317 -0.00897
O7 -0.00796 0.00306 -0.00750
O8 0.00392 -0.00535 -0.00434
O9 0.00139 0.00224 0.00008
O10 -0.00052 0.00813 0.00923
O11 0.00207 0.00750 -0.00268
O12 -0.00079 0.02059 0.00292
O13 -0.00238 0.02090 -0.00081
O14 0.00715 0.01574 -0.00673
O15 -0.00092 -0.00180 -0.00275
O16 -0.00076 0.00237 -0.00269
O17 -0.00039 -0.00176 -0.00238
O18 0.00870 -0.00725 0.00215
O19 0.00617 0.00700 0.00431
O20 0.00861 -0.01659 0.00797
O21 0.00108 -0.01439 -0.00290
Mg1 0.00642 0.00717 -0.00080
Hg1 -0.00019 -0.00816 -0.01063
Hg2 -0.01601 0.11923 0.03131

Hg2 moved by -0.00115 -0.00651 0.01347; energy -43415.850841
B1 -0.00615 0.00835 0.00785
B2 0.00269 -0.00011 -0.01037
B3 -0.00324 -0.00523 0.00123
B4 0.01386 -0.00224 -0.02578
B5 0.00057 -0.00630 0.01158
B6 0.01445 0.01307 0.02960
B7 0.00338 -0.00489 0.00707
B8 0.00125 -0.00349 0.01669
B9 -0.01371 -0.01004 -0.01447
B10 -0.00440 -0.02626 0.00577
B11 -0.01108 -0.00671 0.01022
B12 0.00908 -0.01797 0.00644
O1 -0.01016 -0.00714 0.00724
O2 0.00291 -0.00150 -0.00469
O3 -0.01581 0.00942 0.01700
O4 0.00189 -0.00264 0.00524
O5 0.00014 -0.00110 0.00742
O6 0.00481 0.00003 -0.00041
O7 -0.00530 0.00440 -0.00399
O8 0.00414 0.00081 -0.00472
O9 0.00278 -0.00271 -0.00799
O10 0.00100 -0.00946 -0.00931
O11 0.00245 0.00740 -0.00354
O12 0.00079 0.00823 0.00407
O13 -0.00026 0.00686 0.00522
O14 0.00235 0.00919 -0.00355
O15 -0.00117 0.00468 -0.00762
O16 -0.00145 0.00211 -0.00965
O17 -0.00108 0.00159 -0.00564
O18 -0.00738 0.00110 -0.00845
O19 0.00435 0.00091 0.00697
O20 -0.00254 -0.00694 0.01287
O21 0.00542 -0.00470 0.01204
Mg1 -0.00801 0.00510 -0.00542
Hg1 -0.00047 0.00901 0.00484
Hg2 0.01387 0.02711 -0.05378

Hg2 moved by 0.00115 0.00651 -0.01347; energy -43415.850786
B1 0.00061 -0.01123 -0.00741
B2 -0.00443 -0.00135 0.00722
B3 0.00432 0.00646 0.00383
B4 -0.01482 0.00540 0.02537
B5 -0.00423 0.00492 -0.01488
B6 -0.01111 -0.01432 -0.02805
B7 -0.00607 0.00474 -0.00921
B8 -0.00312 0.00792 -0.01608
B9 0.01576 0.01087 0.01696
B10 0.00217 0.02658 -0.00551
B11 0.01081 0.00359 -0.01072
B12 -0.00856 0.01368 -0.00600
O1 0.01172 0.00733 -0.00645
O2 -0.00025 0.00233 0.00462
O3 0.01707 -0.01141 -0.02173
O4 -0.00447 0.00331 -0.00396
O5 -0.00148 0.00270 -0.00776
O6 -0.00395 0.00189 -0.00141
O7 0.00762 -0.00292 0.00387
O8 -0.00330 0.00046 0.00619
O9 0.00110 0.00495 0.00768
O10 -0.00218 0.01067 0.01269
O11 -0.00272 -0.00629 0.00310
O12 0.00087 -0.01004 -0.00206
O13 -0.00047 -0.00834 -0.00585
O14 -0.00242 -0.00965 0.00083
O15 0.00011 -0.00738 0.00945
O16 0.00377 -0.00313 0.01011
O17 0.00372 -0.00057 0.00891
O18 0.00805 -0.00319 0.00591
O19 -0.00715 -0.00044 -0.01076
O20 0.00376 0.00796 -0.01371
O21 -0.00579 0.00430 -0.01077
Mg1 0.00832 -0.00479 0.00717
Hg1 0.00008 -0.00760 -0.01034
Hg2 -0.01334 -0.02742 0.05873
```

The force constants are Φ(iα, jβ) = −ΔF(jβ)/Δu(iα), with the forces at rest taken off. In the first cell the force on B1 changes by -0.72230 eV/Å along its shift, so its spring that way is 0.72230/0.015 = 48.153 eV/Å² from this one sense. The two senses are averaged, and symmetry supplies the other atoms.

An exact Φ is symmetric, and each row sums to zero over the atoms, since moving the whole crystal costs nothing. The raw one is asymmetric by 0.0021 eV/Å² in root mean square and 0.026 at most, and its sums miss zero by up to 0.00068. Both faults were taken out. That repair, weighted by the masses and applied to a mode's eigenvector, measures the mode's noise, which is taken as no less than the root-mean-square asymmetry divided by the mode's mean mass, weighted by the squared displacements. For the lowest mode its size is 0.000193 eV/Å²/amu, which is worth 521.47 × √0.000193 = 7.2 cm⁻¹. A mode whose frequency is under its own noise can't be told from zero.

Each site's own block of Φ gives the springs that hold it when all other atoms stand still, and the frequencies at which it would rattle alone:

| Site | Atoms | Principal springs (eV/Å²) | Lone frequencies (cm⁻¹) |
| --- | --- | --- | --- |
| B1 | 1 | 14.87 50.68 56.94 | 612 1129 1197 |
| B2 | 1 | 14.71 40.81 55.23 | 608 1013 1179 |
| B3 | 1 | 28.27 29.46 35.41 | 843 861 944 |
| B4 | 1 | 27.29 29.78 37.31 | 829 866 969 |
| B5 | 1 | 14.44 51.09 61.21 | 603 1134 1241 |
| B6 | 1 | 15.66 47.12 57.75 | 628 1089 1205 |
| B7 | 1 | 14.80 48.37 61.14 | 610 1103 1240 |
| B8 | 1 | 18.42 34.54 43.46 | 681 932 1046 |
| B9 | 1 | 15.15 50.48 62.30 | 617 1127 1252 |
| B10 | 1 | 13.98 53.16 61.24 | 593 1156 1241 |
| B11 | 1 | 14.08 53.44 60.90 | 595 1159 1238 |
| B12 | 1 | 14.01 51.69 60.10 | 594 1140 1230 |
| O1 | 1 | 11.05 21.42 45.18 | 433 603 876 |
| O2 | 1 | 11.34 21.62 44.23 | 439 606 867 |
| O3 | 1 | 5.16 15.64 48.11 | 296 516 904 |
| O4 | 1 | 4.64 18.66 33.06 | 281 563 750 |
| O5 | 1 | 5.28 29.79 52.40 | 300 712 944 |
| O6 | 1 | 5.68 30.37 59.16 | 311 718 1003 |
| O7 | 1 | 4.02 20.77 69.47 | 262 594 1087 |
| O8 | 1 | 7.54 19.68 60.62 | 358 578 1015 |
| O9 | 1 | 7.73 13.30 71.79 | 362 475 1105 |
| O10 | 1 | 4.81 25.41 57.47 | 286 657 988 |
| O11 | 1 | 7.38 24.48 52.29 | 354 645 943 |
| O12 | 1 | 7.79 23.37 50.39 | 364 630 925 |
| O13 | 1 | 7.90 22.93 51.97 | 367 624 940 |
| O14 | 1 | 7.44 22.46 52.35 | 356 618 943 |
| O15 | 1 | 7.11 26.23 54.24 | 348 668 960 |
| O16 | 1 | 7.06 23.89 40.19 | 346 637 827 |
| O17 | 1 | 4.76 28.92 58.54 | 284 701 998 |
| O18 | 1 | 9.12 16.67 56.82 | 394 532 983 |
| O19 | 1 | 8.00 24.46 52.39 | 369 645 944 |
| O20 | 1 | 7.78 18.62 56.74 | 364 563 982 |
| O21 | 1 | 5.38 11.08 47.01 | 303 434 894 |
| Mg1 | 1 | 8.08 9.51 12.13 | 301 326 368 |
| Hg1 | 1 | 2.68 3.92 23.40 | 60 73 178 |
| Hg2 | 1 | 4.13 7.71 9.02 | 75 102 111 |

### The modes

Dividing Φ by the square roots of the two masses gives the dynamical matrix, whose eigenvalues are the squared frequencies. Three are the crystal's rigid translations, which leaves 105 optical modes. The matrix was first split by the point group's representations, so that each mode has a label however close two frequencies lie. By symmetry the optical modes are 105A, allowed in both Raman and infrared spectra.

For the highest mode the eigenvalue is 8.3330 eV/Å²/amu, and 521.47 × √8.3330 = 1505.3 cm⁻¹. These are transverse frequencies, without the field of a long polar wave. The number of atoms that take part is the inverse of the sum of the squares of their shares of the kinetic energy.

| Mode | cm⁻¹ | THz | Symmetry | Allowed in | Atoms taking part | Kinetic energy and motion |
| --- | --- | --- | --- | --- | --- | --- |
| 1 | 51.7 | 1.55 | A | Raman and infrared | 2.4 | Hg 88% |
| 2 | 56.4 | 1.69 | A | Raman and infrared | 4.4 | Hg 59%, O 30% |
| 3 | 69.1 | 2.07 | A | Raman and infrared | 4.4 | Hg 66%, O 25% |
| 4 | 77.5 | 2.32 | A | Raman and infrared | 8.6 | O 58%, Hg 27%, B 15% |
| 5 | 82.7 | 2.48 | A | Raman and infrared | 7.2 | O 48%, Hg 37% |
| 6 | 89.5 | 2.68 | A | Raman and infrared | 7.1 | O 55%, Hg 30% |
| 7 | 100.2 | 3.00 | A | Raman and infrared | 6.8 | Hg 48%, O 41% |
| 8 | 101.9 | 3.06 | A | Raman and infrared | 13.2 | O 64%, Hg 21% |
| 9 | 126.0 | 3.78 | A | Raman and infrared | 11.4 | O 55%, Hg 27% |
| 10 | 133.5 | 4.00 | A | Raman and infrared | 10.2 | O 81% |
| 11 | 134.7 | 4.04 | A | Raman and infrared | 17.8 | O 79% |
| 12 | 139.2 | 4.17 | A | Raman and infrared | 10.9 | O 77%, B 16% |
| 13 | 151.7 | 4.55 | A | Raman and infrared | 16.7 | O 78% |
| 14 | 158.8 | 4.76 | A | Raman and infrared | 8.0 | O 90% |
| 15 | 172.6 | 5.17 | A | Raman and infrared | 11.5 | O 85% |
| 16 | 183.1 | 5.49 | A | Raman and infrared | 7.9 | O 88% |
| 17 | 188.1 | 5.64 | A | Raman and infrared | 16.4 | O 85% |
| 18 | 193.6 | 5.80 | A | Raman and infrared | 17.3 | O 73%, B 16% |
| 19 | 196.5 | 5.89 | A | Raman and infrared | 11.8 | O 81% |
| 20 | 213.6 | 6.40 | A | Raman and infrared | 8.8 | O 76%, B 16% |
| 21 | 221.1 | 6.63 | A | Raman and infrared | 7.9 | O 75% |
| 22 | 235.0 | 7.05 | A | Raman and infrared | 10.7 | O 88% |
| 23 | 239.1 | 7.17 | A | Raman and infrared | 9.5 | O 82% |
| 24 | 246.2 | 7.38 | A | Raman and infrared | 6.1 | O 81% |
| 25 | 267.1 | 8.01 | A | Raman and infrared | 16.0 | O 72% |
| 26 | 279.3 | 8.37 | A | Raman and infrared | 5.5 | O 51%, Mg 39% |
| 27 | 286.2 | 8.58 | A | Raman and infrared | 9.3 | O 63%, Mg 26% |
| 28 | 301.5 | 9.04 | A | Raman and infrared | 7.5 | O 57%, Mg 32% |
| 29 | 311.1 | 9.33 | A | Raman and infrared | 14.7 | O 82% |
| 30 | 320.4 | 9.61 | A | Raman and infrared | 16.1 | O 82% |
| 31 | 330.7 | 9.91 | A | Raman and infrared | 17.2 | O 73%, B 15% |
| 32 | 348.0 | 10.43 | A | Raman and infrared | 17.0 | O 81%, B 16% |
| 33 | 349.3 | 10.47 | A | Raman and infrared | 13.2 | O 86% |
| 34 | 354.3 | 10.62 | A | Raman and infrared | 18.1 | O 73%, B 16% |
| 35 | 376.9 | 11.30 | A | Raman and infrared | 13.6 | O 73%, Mg 17% |
| 36 | 393.3 | 11.79 | A | Raman and infrared | 12.1 | O 68%, Mg 20% |
| 37 | 407.1 | 12.21 | A | Raman and infrared | 15.5 | O 77% |
| 38 | 420.6 | 12.61 | A | Raman and infrared | 8.5 | O 76% |
| 39 | 425.3 | 12.75 | A | Raman and infrared | 15.1 | O 74% |
| 40 | 429.1 | 12.86 | A | Raman and infrared | 12.3 | O 85%, B 15% |
| 41 | 457.9 | 13.73 | A | Raman and infrared | 15.9 | O 77%, B 21% |
| 42 | 465.6 | 13.96 | A | Raman and infrared | 17.6 | O 77%, B 22% |
| 43 | 480.0 | 14.39 | A | Raman and infrared | 17.0 | O 79%, B 20% |
| 44 | 497.0 | 14.90 | A | Raman and infrared | 20.2 | O 68%, B 27% |
| 45 | 505.6 | 15.16 | A | Raman and infrared | 15.4 | O 75%, B 25% |
| 46 | 523.2 | 15.69 | A | Raman and infrared | 17.7 | O 79%, B 20% |
| 47 | 527.8 | 15.82 | A | Raman and infrared | 17.2 | O 70%, B 29% |
| 48 | 550.3 | 16.50 | A | Raman and infrared | 19.9 | O 76%, B 23% |
| 49 | 564.0 | 16.91 | A | Raman and infrared | 23.0 | O 61%, B 37% |
| 50 | 574.2 | 17.21 | A | Raman and infrared | 17.9 | O 69%, B 30% |
| 51 | 594.6 | 17.82 | A | Raman and infrared | 15.9 | O 69%, B 29% |
| 52 | 599.9 | 17.98 | A | Raman and infrared | 20.1 | O 72%, B 28% |
| 53 | 608.9 | 18.25 | A | Raman and infrared | 22.9 | O 68%, B 31% |
| 54 | 622.5 | 18.66 | A | Raman and infrared | 14.7 | B 61%, O 39% |
| 55 | 637.6 | 19.11 | A | Raman and infrared | 14.6 | B 56%, O 44% |
| 56 | 647.0 | 19.40 | A | Raman and infrared | 8.4 | B 63%, O 36% |
| 57 | 653.2 | 19.58 | A | Raman and infrared | 12.8 | B 60%, O 40% |
| 58 | 663.7 | 19.90 | A | Raman and infrared | 12.7 | O 55%, B 44% |
| 59 | 668.3 | 20.04 | A | Raman and infrared | 10.0 | B 64%, O 36% |
| 60 | 676.3 | 20.27 | A | Raman and infrared | 14.2 | B 52%, O 48% |
| 61 | 680.2 | 20.39 | A | Raman and infrared | 15.1 | B 55%, O 45% |
| 62 | 688.6 | 20.64 | A | Raman and infrared | 9.8 | B 61%, O 39% |
| 63 | 702.9 | 21.07 | A | Raman and infrared | 13.3 | O 54%, B 46% |
| 64 | 708.3 | 21.23 | A | Raman and infrared | 17.7 | B 53%, O 46% |
| 65 | 723.0 | 21.68 | A | Raman and infrared | 12.9 | B 54%, O 45% |
| 66 | 725.6 | 21.75 | A | Raman and infrared | 16.4 | O 57%, B 43% |
| 67 | 739.4 | 22.17 | A | Raman and infrared | 11.5 | O 70%, B 30% |
| 68 | 763.8 | 22.90 | A | Raman and infrared | 4.4 | O 92% |
| 69 | 775.4 | 23.24 | A | Raman and infrared | 5.7 | O 86% |
| 70 | 806.3 | 24.17 | A | Raman and infrared | 16.7 | O 67%, B 33% |
| 71 | 827.1 | 24.80 | A | Raman and infrared | 15.0 | O 78%, B 22% |
| 72 | 831.5 | 24.93 | A | Raman and infrared | 7.2 | O 84%, B 15% |
| 73 | 856.5 | 25.68 | A | Raman and infrared | 17.4 | O 67%, B 33% |
| 74 | 875.4 | 26.25 | A | Raman and infrared | 13.9 | O 62%, B 38% |
| 75 | 897.9 | 26.92 | A | Raman and infrared | 5.2 | B 57%, O 42%; stretches B–O |
| 76 | 914.2 | 27.41 | A | Raman and infrared | 16.5 | O 68%, B 32%; stretches B–O |
| 77 | 921.0 | 27.61 | A | Raman and infrared | 5.2 | B 53%, O 47%; stretches B–O |
| 78 | 930.7 | 27.90 | A | Raman and infrared | 9.8 | O 58%, B 42%; stretches B–O |
| 79 | 959.0 | 28.75 | A | Raman and infrared | 8.4 | O 56%, B 44%; stretches B–O |
| 80 | 1001.6 | 30.03 | A | Raman and infrared | 14.3 | O 62%, B 38%; stretches B–O |
| 81 | 1012.8 | 30.36 | A | Raman and infrared | 7.7 | B 55%, O 45%; stretches B–O |
| 82 | 1042.5 | 31.25 | A | Raman and infrared | 16.6 | O 63%, B 37%; stretches B–O |
| 83 | 1073.3 | 32.18 | A | Raman and infrared | 14.5 | O 64%, B 36%; stretches B–O |
| 84 | 1087.2 | 32.59 | A | Raman and infrared | 7.0 | O 58%, B 42%; stretches B–O |
| 85 | 1098.6 | 32.93 | A | Raman and infrared | 16.4 | O 68%, B 32%; stretches B–O |
| 86 | 1134.3 | 34.01 | A | Raman and infrared | 7.3 | O 57%, B 43%; stretches B–O |
| 87 | 1163.0 | 34.87 | A | Raman and infrared | 4.6 | B 62%, O 38%; stretches B–O |
| 88 | 1174.0 | 35.20 | A | Raman and infrared | 3.7 | B 70%, O 30%; stretches B–O |
| 89 | 1241.0 | 37.20 | A | Raman and infrared | 5.2 | B 68%, O 32%; stretches B–O |
| 90 | 1273.2 | 38.17 | A | Raman and infrared | 7.3 | B 67%, O 33%; stretches B–O |
| 91 | 1278.4 | 38.32 | A | Raman and infrared | 5.9 | B 72%, O 28%; stretches B–O |
| 92 | 1311.2 | 39.31 | A | Raman and infrared | 5.4 | B 74%, O 26%; stretches B–O |
| 93 | 1322.6 | 39.65 | A | Raman and infrared | 7.9 | B 64%, O 36%; stretches B–O |
| 94 | 1339.7 | 40.16 | A | Raman and infrared | 7.0 | B 70%, O 30%; stretches B–O |
| 95 | 1348.7 | 40.43 | A | Raman and infrared | 12.8 | B 69%, O 31%; stretches B–O |
| 96 | 1371.2 | 41.11 | A | Raman and infrared | 9.9 | B 75%, O 25%; stretches B–O |
| 97 | 1381.9 | 41.43 | A | Raman and infrared | 8.7 | B 69%, O 31%; stretches B–O |
| 98 | 1395.6 | 41.84 | A | Raman and infrared | 9.5 | B 71%, O 29%; stretches B–O |
| 99 | 1402.4 | 42.04 | A | Raman and infrared | 9.0 | B 70%, O 30%; stretches B–O |
| 100 | 1406.6 | 42.17 | A | Raman and infrared | 9.7 | B 72%, O 28%; stretches B–O |
| 101 | 1428.2 | 42.82 | A | Raman and infrared | 6.8 | B 67%, O 33%; stretches B–O |
| 102 | 1445.1 | 43.32 | A | Raman and infrared | 8.6 | B 67%, O 33%; stretches B–O |
| 103 | 1464.3 | 43.90 | A | Raman and infrared | 11.4 | B 71%, O 29%; stretches B–O |
| 104 | 1489.7 | 44.66 | A | Raman and infrared | 10.8 | B 63%, O 37%; stretches B–O |
| 105 | 1505.3 | 45.13 | A | Raman and infrared | 10.3 | B 67%, O 33%; stretches B–O |

The eigenvectors of the lowest and highest modes follow, weighted by mass and of unit length, with one partner of any degenerate set:

| Atom | 52 cm⁻¹ (A) | 56 cm⁻¹ (A) | 69 cm⁻¹ (A) | 1490 cm⁻¹ (A) | 1505 cm⁻¹ (A) |
| --- | --- | --- | --- | --- | --- |
| B1 | -0.010 -0.029 -0.003 | 0.067 -0.077 0.046 | 0.034 -0.032 0.016 | -0.092 0.237 0.062 | 0.047 0.119 0.087 |
| B2 | -0.014 0.027 -0.008 | 0.030 0.018 0.046 | -0.041 -0.021 0.010 | -0.008 0.096 0.061 | -0.008 -0.037 -0.027 |
| B3 | 0.016 0.023 -0.013 | 0.072 -0.012 0.042 | 0.009 -0.031 0.048 | -0.029 0.024 -0.030 | -0.008 0.028 0.012 |
| B4 | -0.014 0.042 0.006 | 0.022 0.019 0.083 | -0.009 -0.022 0.036 | 0.020 0.049 0.016 | -0.005 -0.008 0.017 |
| B5 | 0.036 -0.034 -0.028 | 0.066 -0.062 0.053 | -0.021 -0.017 0.078 | 0.219 0.261 0.065 | 0.154 0.322 -0.039 |
| B6 | -0.018 -0.018 -0.026 | 0.035 -0.075 -0.001 | 0.006 -0.048 -0.001 | -0.016 -0.090 -0.137 | 0.040 -0.103 -0.061 |
| B7 | 0.043 -0.033 -0.043 | -0.012 0.019 0.088 | -0.085 0.030 0.124 | -0.238 -0.180 -0.173 | -0.150 -0.025 -0.139 |
| B8 | -0.009 -0.004 -0.016 | 0.043 -0.059 0.030 | 0.004 -0.032 0.048 | -0.032 -0.114 0.031 | 0.000 -0.081 0.017 |
| B9 | 0.024 0.034 -0.023 | 0.037 0.013 0.050 | -0.035 -0.017 0.077 | 0.099 -0.221 0.190 | -0.109 0.273 -0.236 |
| B10 | 0.006 0.041 0.002 | 0.071 0.012 0.079 | -0.015 -0.013 0.027 | -0.120 -0.114 0.114 | 0.125 0.354 -0.144 |
| B11 | 0.011 0.021 0.004 | 0.069 -0.020 0.068 | 0.003 -0.034 0.058 | -0.026 -0.077 0.047 | -0.014 0.348 -0.035 |
| B12 | 0.043 0.009 -0.047 | -0.014 0.047 0.100 | -0.076 -0.002 0.113 | -0.114 -0.330 0.009 | 0.034 0.146 -0.026 |
| O1 | -0.029 0.044 -0.007 | 0.018 0.021 0.072 | 0.011 -0.064 0.010 | -0.037 -0.062 0.002 | 0.019 0.034 -0.015 |
| O2 | -0.004 0.012 -0.037 | 0.073 -0.050 0.040 | 0.026 -0.046 0.049 | 0.049 -0.010 0.047 | -0.022 0.025 -0.036 |
| O3 | 0.006 0.039 -0.067 | 0.054 -0.034 -0.014 | -0.010 -0.078 0.022 | 0.049 0.018 0.067 | 0.013 0.022 0.025 |
| O4 | -0.010 -0.027 0.019 | 0.017 0.006 0.011 | -0.045 0.055 -0.026 | 0.011 -0.016 -0.007 | 0.002 0.005 -0.002 |
| O5 | 0.076 0.029 -0.078 | 0.006 0.036 0.082 | -0.093 -0.005 0.135 | -0.056 0.045 -0.045 | 0.014 -0.032 0.025 |
| O6 | 0.007 0.045 0.010 | 0.054 -0.010 0.060 | -0.037 -0.036 0.029 | 0.034 0.007 -0.037 | 0.005 -0.077 0.018 |
| O7 | 0.099 -0.028 -0.097 | -0.030 0.065 0.125 | -0.155 0.040 0.214 | 0.249 0.113 0.159 | 0.055 -0.015 0.061 |
| O8 | 0.013 0.021 0.019 | 0.102 -0.029 0.117 | 0.022 -0.044 0.097 | 0.003 0.024 -0.004 | 0.067 -0.088 -0.042 |
| O9 | 0.032 -0.032 -0.009 | 0.126 -0.111 0.083 | 0.028 -0.062 0.073 | -0.140 -0.342 -0.090 | -0.124 -0.275 -0.071 |
| O10 | -0.044 -0.077 0.018 | 0.053 -0.133 0.051 | 0.046 -0.024 -0.019 | 0.033 -0.001 0.039 | -0.026 0.054 0.027 |
| O11 | 0.013 0.022 -0.009 | 0.098 -0.027 0.088 | 0.022 -0.043 0.087 | 0.010 0.035 -0.012 | 0.000 -0.197 0.026 |
| O12 | -0.005 0.028 0.007 | -0.027 0.057 0.137 | -0.023 -0.028 0.045 | 0.020 0.133 -0.017 | -0.022 -0.095 0.004 |
| O13 | -0.003 0.057 -0.001 | 0.049 0.012 0.049 | -0.037 -0.030 0.077 | -0.020 0.127 -0.051 | 0.017 -0.158 0.057 |
| O14 | 0.013 0.044 -0.016 | 0.094 0.004 0.081 | 0.007 -0.020 0.054 | 0.034 0.070 -0.029 | -0.057 -0.198 0.068 |
| O15 | 0.012 -0.026 -0.011 | 0.095 -0.116 0.014 | 0.015 -0.052 0.056 | 0.012 0.026 -0.011 | -0.003 -0.070 0.049 |
| O16 | -0.028 -0.020 0.018 | -0.047 -0.012 0.059 | -0.022 0.007 0.073 | 0.006 0.067 0.004 | 0.016 -0.001 0.040 |
| O17 | 0.089 -0.055 -0.069 | 0.022 -0.003 0.114 | -0.123 0.041 0.177 | 0.024 0.076 -0.005 | 0.027 0.020 0.018 |
| O18 | -0.024 -0.028 -0.038 | 0.037 -0.101 -0.018 | 0.004 -0.064 0.015 | -0.029 0.046 -0.002 | -0.056 0.083 -0.022 |
| O19 | 0.020 0.038 -0.033 | 0.075 0.006 0.040 | -0.003 -0.031 0.063 | -0.063 0.047 -0.088 | 0.093 -0.050 0.132 |
| O20 | -0.004 0.058 -0.006 | 0.105 0.037 0.140 | -0.042 0.001 0.008 | 0.082 0.005 -0.077 | -0.101 -0.037 0.073 |
| O21 | -0.008 0.061 -0.033 | 0.041 0.016 0.057 | -0.071 -0.060 0.032 | 0.008 -0.044 -0.035 | -0.002 0.026 0.018 |
| Mg1 | -0.005 0.030 -0.008 | 0.069 -0.029 0.066 | -0.015 -0.083 0.030 | -0.003 0.003 -0.007 | 0.000 -0.031 0.001 |
| Hg1 | -0.048 -0.400 0.632 | -0.612 0.098 -0.242 | 0.532 0.179 -0.043 | -0.001 -0.001 -0.003 | -0.001 -0.004 0.004 |
| Hg2 | -0.039 0.314 -0.466 | 0.188 0.057 -0.332 | -0.340 0.059 -0.474 | 0.001 0.004 0.001 | 0.001 -0.006 0.000 |

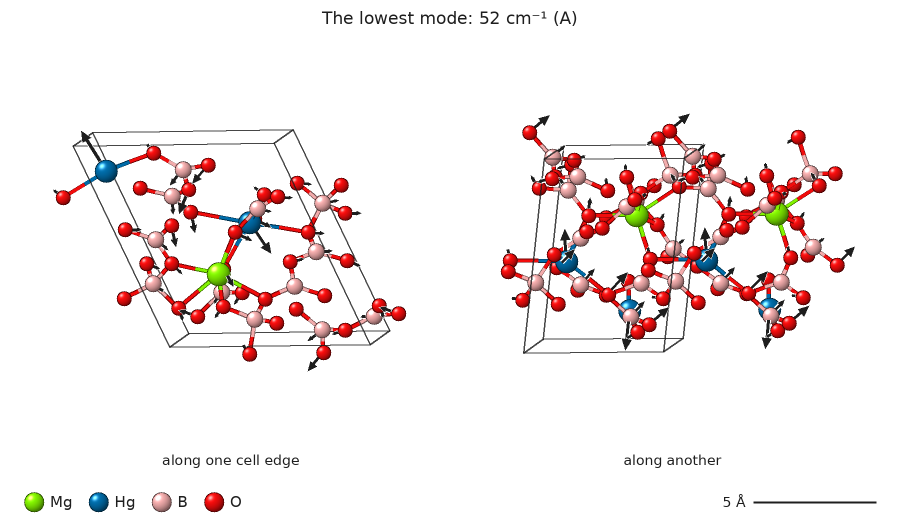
The lowest mode of polymorph F1 of MgHg2B12O21, at 52 cm⁻¹ (A). Its kinetic energy and motion: Hg 88%. The arrows give the atoms' displacements, much enlarged and seen along two edges of the cell. Those under 15% of the largest are left out.

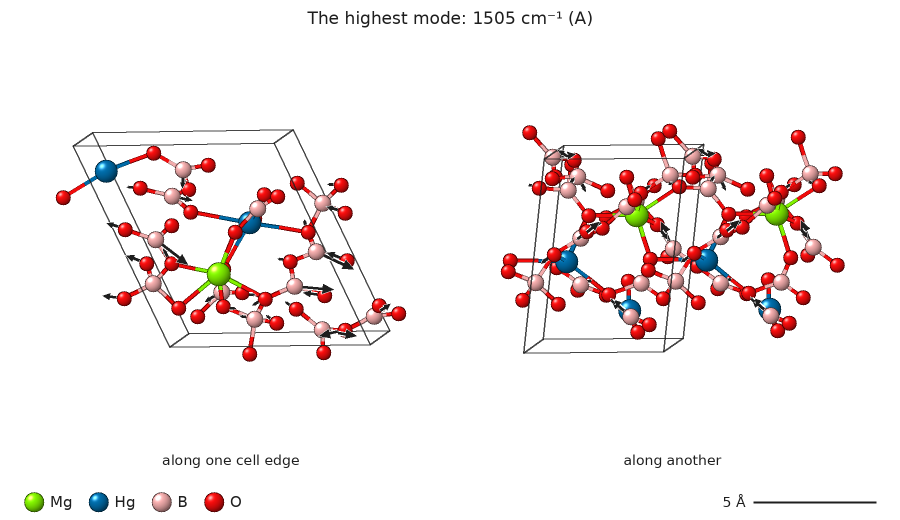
The highest mode of polymorph F1 of MgHg2B12O21, at 1505 cm⁻¹ (A). Its kinetic energy and motion: B 67%, O 33%; stretches B–O. The arrows give the atoms' displacements, much enlarged and seen along two edges of the cell. Those under 15% of the largest are left out.

### Convergence and error bars

To test the settings, a mode was frozen in, by 0.03 Å for the atom that moves most, in both senses. The table has its normal coordinate Q in Å √amu, and the returned forces projected on it, in eV/(Å √amu). The frequency is 521.47 times the root of (F₋ − F₊)/2Q.

| Mode | k-mesh | Cutoff (eV) | Q | F₊ | F₋ | cm⁻¹ |
| --- | --- | --- | --- | --- | --- | --- |
| 56 cm⁻¹ (A) | 4×3×3 | 500 | 0.63886 | -0.007475 | 0.007524 | 56.50 |
| 56 cm⁻¹ (A) | 6×5×4 | 500 | 0.63886 | -0.007474 | 0.007524 | 56.50 |
| 56 cm⁻¹ (A) | 4×3×3 | 650 | 0.63886 | -0.007480 | 0.007525 | 56.51 |
| 1505 cm⁻¹ (A) | 4×3×3 | 500 | 0.24498 | -2.125210 | 1.976766 | 1508.85 |
| 1505 cm⁻¹ (A) | 6×5×4 | 500 | 0.24498 | -2.125210 | 1.976765 | 1508.85 |
| 1505 cm⁻¹ (A) | 4×3×3 | 650 | 0.24498 | -2.125368 | 1.976937 | 1508.91 |

So the mode at 56 cm⁻¹ (A) moves by 0.00 for the finer mesh, 0.01 for the higher cutoff, 0.11 for freezing the mode in place of single atoms and 0.41 for the noise in the force constants, which add in quadrature to ±0.5 cm⁻¹.

So the mode at 1505 cm⁻¹ (A) moves by 0.00 for the finer mesh, 0.06 for the higher cutoff, 3.52 for freezing the mode in place of single atoms and 0.11 for the noise in the force constants, which add in quadrature to ±3.6 cm⁻¹.

A frozen mode moves its atoms further than the force constants' step does, so in a stiff bond the change from freezing it is largely that longer step's anharmonicity, and overstates the error.

The error bars are numerical, and rounded up. They leave out the functional's own error, which is usually the larger, and all effects of temperature.

### Against the learned potential

The search for structures calculated the same modes in its learned interatomic potential, which is neither PET-MAD nor PET-OMat, and returned the frequencies in the last column.

| Place | DFT (cm⁻¹) | Potential (cm⁻¹) |
| --- | --- | --- |
| 1 | 52 | 53 |
| 2 | 56 | 59 |
| 3 | 69 | 69 |
| 4 | 77 | 79 |
| 5 | 83 | 84 |
| 6 | 89 | 91 |
| 7 | 100 | 102 |
| 8 | 102 | 104 |
| 9 | 126 | 127 |
| 10 | 134 | 128 |
| 11 | 135 | 140 |
| 12 | 139 | 141 |
| 13 | 152 | 153 |
| 14 | 159 | 158 |
| 15 | 173 | 175 |
| 16 | 183 | 184 |
| 17 | 188 | 190 |
| 18 | 194 | 196 |
| 19 | 197 | 198 |
| 20 | 214 | 217 |
| 21 | 221 | 225 |
| 22 | 235 | 238 |
| 23 | 239 | 242 |
| 24 | 246 | 252 |
| 25 | 267 | 271 |
| 26 | 279 | 281 |
| 27 | 286 | 289 |
| 28 | 301 | 303 |
| 29 | 311 | 316 |
| 30 | 320 | 326 |
| 31 | 331 | 336 |
| 32 | 348 | 352 |
| 33 | 349 | 352 |
| 34 | 354 | 359 |
| 35 | 377 | 376 |
| 36 | 393 | 394 |
| 37 | 407 | 410 |
| 38 | 421 | 421 |
| 39 | 425 | 428 |
| 40 | 429 | 436 |
| 41 | 458 | 465 |
| 42 | 466 | 473 |
| 43 | 480 | 488 |
| 44 | 497 | 501 |
| 45 | 506 | 512 |
| 46 | 523 | 531 |
| 47 | 528 | 532 |
| 48 | 550 | 558 |
| 49 | 564 | 571 |
| 50 | 574 | 584 |
| 51 | 595 | 603 |
| 52 | 600 | 609 |
| 53 | 609 | 618 |
| 54 | 622 | 633 |
| 55 | 638 | 649 |
| 56 | 647 | 660 |
| 57 | 653 | 667 |
| 58 | 664 | 678 |
| 59 | 668 | 683 |
| 60 | 676 | 691 |
| 61 | 680 | 694 |
| 62 | 689 | 703 |
| 63 | 703 | 718 |
| 64 | 708 | 724 |
| 65 | 723 | 738 |
| 66 | 726 | 740 |
| 67 | 739 | 753 |
| 68 | 764 | 775 |
| 69 | 775 | 789 |
| 70 | 806 | 818 |
| 71 | 827 | 836 |
| 72 | 831 | 841 |
| 73 | 857 | 868 |
| 74 | 875 | 886 |
| 75 | 898 | 919 |
| 76 | 914 | 927 |
| 77 | 921 | 950 |
| 78 | 931 | 955 |
| 79 | 959 | 979 |
| 80 | 1002 | 1018 |
| 81 | 1013 | 1033 |
| 82 | 1042 | 1060 |
| 83 | 1073 | 1090 |
| 84 | 1087 | 1105 |
| 85 | 1099 | 1114 |
| 86 | 1134 | 1154 |
| 87 | 1163 | 1178 |
| 88 | 1174 | 1189 |
| 89 | 1241 | 1258 |
| 90 | 1273 | 1291 |
| 91 | 1278 | 1296 |
| 92 | 1311 | 1332 |
| 93 | 1323 | 1340 |
| 94 | 1340 | 1352 |
| 95 | 1349 | 1366 |
| 96 | 1371 | 1391 |
| 97 | 1382 | 1398 |
| 98 | 1396 | 1410 |
| 99 | 1402 | 1422 |
| 100 | 1407 | 1425 |
| 101 | 1428 | 1448 |
| 102 | 1445 | 1462 |
| 103 | 1464 | 1486 |
| 104 | 1490 | 1509 |
| 105 | 1505 | 1529 |

Paired in order of frequency, the learned potential's 105 optical modes differ from DFT's by 12 cm⁻¹ in root mean square, and by 29 at most. Above 100 cm⁻¹ the potential is 1.4% higher at the median. Its lowest is 53 cm⁻¹ and its highest 1529. Each method is on its own relaxed cell.

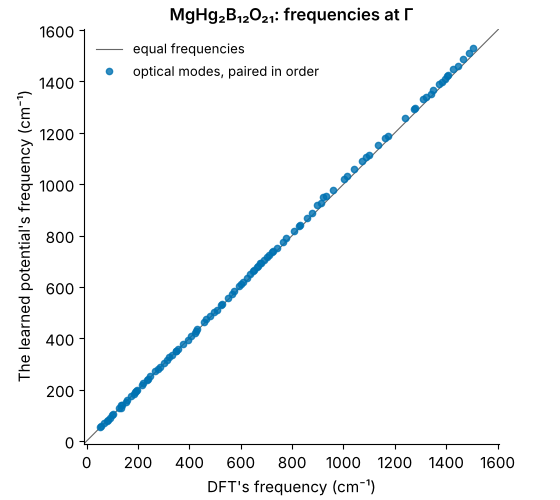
The optical frequencies at Γ of polymorph F1 of MgHg2B12O21, in the learned potential against DFT, paired in order of frequency and not by symmetry. An imaginary frequency is drawn as negative.


```
Our DFT code, r²SCAN+rVV10, a relaxation of the cell and the atoms: 36 atoms (P1 at rest), 4×3×3 k-points, 500 eV, 7 s on one NVIDIA H100 GPU
Our DFT code, r²SCAN+rVV10, the forces and stress at rest: 36 atoms (P1 at rest), 4×3×3 k-points, 500 eV, 4 s on one NVIDIA H100 GPU
Our DFT code, r²SCAN+rVV10, the forces of a displaced cell: 36 atoms (P1 at rest), 4×3×3 k-points, 500 eV, 4 s (median of 216 runs) on one NVIDIA H100 GPU
Our DFT code, r²SCAN+rVV10, the forces of a frozen mode: 36 atoms (P1 at rest), 4×3×3 k-points, 500 eV, 4 s (median of 4 runs) on one NVIDIA H100 GPU
Our DFT code, r²SCAN+rVV10, the forces of a frozen mode: 36 atoms (P1 at rest), 6×5×4 k-points, 500 eV, 4 s (median of 4 runs) on one NVIDIA H100 GPU
Our DFT code, r²SCAN+rVV10, the forces of a frozen mode: 36 atoms (P1 at rest), 4×3×3 k-points, 650 eV, 4 s (median of 4 runs) on one NVIDIA H100 GPU
```

### Limits

Only Γ was calculated, so these modes say nothing of distortions that enlarge the cell. They are harmonic, at 0 K.

## The vibrations under pressure: polymorph F1 of MgHg2B12O21

The state of this polymorph that was run is F1-1.

The modes are from r²SCAN+rVV10, in our DFT code.

Pressure shortens bonds and usually raises their frequencies, and a mode that falls instead may point to a coming distortion. The elastic constants and the atoms' shifts under strain, from strained cells, gave the cell and the atoms for a small pressure of each sign. Each of those cells then had its force constants calculated as the relaxed one had, by displacements of 0.015 Å in r²SCAN+rVV10, in our DFT code.

### The squeezed cell

Its vectors, as rows in Å, are:

```
 5.7123  -0.0040   0.0167
-1.2015   8.1036   0.0210
-0.6707  -3.9339   8.1098
```

It returned this stress in GPa, positive in tension:

```
-0.5112  -0.0052   0.0066
-0.0052  -0.5130   0.0018
 0.0066   0.0018  -0.5285
```

So its pressure is +0.5174 GPa from the relaxed cell's 0.0002, at a volume -1.20% from it. The largest force left on an atom is 14.6 meV/Å. Its displaced cells returned these forces in eV/Å, with the shifts in Å:

```
at rest
B1 -0.01401 -0.00414 -0.00028
B2 -0.00262 -0.00133 -0.00127
B3 0.00331 -0.00354 0.00801
B4 -0.00118 0.00099 -0.00005
B5 -0.00442 -0.00348 -0.00300
B6 0.00126 -0.00033 0.00072
B7 -0.00166 -0.00342 0.00114
B8 -0.00110 0.00213 -0.00125
B9 0.00154 -0.00053 0.00208
B10 -0.00015 -0.00349 0.00014
B11 -0.00060 -0.00272 0.00053
B12 0.00053 -0.00128 0.00074
O1 0.00033 0.00162 -0.00201
O2 -0.00267 0.00040 0.00297
O3 -0.00012 -0.00195 -0.00429
O4 0.00288 -0.00146 -0.00424
O5 0.00002 -0.00080 0.00022
O6 -0.00204 0.00356 -0.00041
O7 0.00206 -0.00106 0.00167
O8 0.00058 0.00131 0.00105
O9 0.00016 0.00548 0.00352
O10 0.00838 -0.00422 0.00452
O11 -0.00183 0.00312 0.00029
O12 0.00089 -0.00016 0.00014
O13 0.00074 -0.00029 -0.00220
O14 0.00269 0.00131 -0.00413
O15 -0.00152 0.00200 -0.00231
O16 -0.00044 0.00423 -0.00585
O17 0.00592 -0.00074 0.01017
O18 0.00244 -0.00193 -0.00160
O19 -0.00268 -0.00099 -0.00340
O20 0.00185 0.00169 -0.00162
O21 0.00085 0.00087 -0.00276
Mg1 0.00019 0.00262 0.00368
Hg1 0.00181 0.00632 -0.00286
Hg2 -0.00135 0.00026 0.00196

B1 moved by 0.01500 -0.00001 0.00004
B1 -0.74028 0.06561 -0.13513
B2 0.00517 0.00106 0.00068
B3 0.04522 -0.05330 0.07554
B4 -0.00109 -0.00268 0.00514
B5 0.01256 0.02295 0.00697
B6 0.02261 -0.06111 -0.05841
B7 -0.00047 -0.00043 0.00078
B8 0.00793 -0.00255 0.00251
B9 0.00679 -0.00201 0.00727
B10 -0.00227 -0.01055 0.00009
B11 -0.00324 -0.01350 0.00171
B12 0.00023 -0.00210 0.00260
O1 -0.00270 0.00233 -0.00859
O2 0.30732 0.07388 0.11227
O3 0.01992 0.00898 0.02285
O4 -0.00084 0.00163 0.00142
O5 -0.00339 -0.00235 -0.00230
O6 -0.00085 0.00775 -0.00109
O7 0.00187 -0.00124 0.00083
O8 -0.00350 0.00669 0.00216
O9 0.06137 0.02108 0.00513
O10 0.28907 -0.14794 0.01037
O11 -0.01216 0.02208 -0.00404
O12 0.00200 0.00104 -0.00261
O13 -0.00157 0.00220 -0.00458
O14 0.01428 0.01447 -0.01568
O15 -0.00463 -0.00059 -0.00008
O16 -0.00199 0.00024 -0.00707
O17 0.00478 -0.00154 0.00860
O18 -0.02455 0.00871 0.00526
O19 -0.01910 0.00116 -0.02054
O20 0.00464 0.00492 -0.00387
O21 -0.00144 0.00013 -0.00282
Mg1 0.00246 0.02245 0.01759
Hg1 0.01631 0.01582 -0.01934
Hg2 -0.00044 -0.00326 -0.00359

B1 moved by -0.01500 0.00001 -0.00004
B1 0.70412 -0.10901 0.11572
B2 -0.01038 -0.00373 -0.00320
B3 -0.03818 0.04572 -0.05822
B4 -0.00123 0.00465 -0.00520
B5 -0.02055 -0.02977 -0.01288
B6 -0.02062 0.06119 0.05999
B7 -0.00280 -0.00630 0.00153
B8 -0.00999 0.00700 -0.00508
B9 -0.00365 0.00093 -0.00297
B10 0.00194 0.00360 0.00014
B11 0.00197 0.00783 -0.00062
B12 0.00087 -0.00044 -0.00107
O1 0.00333 0.00092 0.00457
O2 -0.28508 -0.06314 -0.09125
O3 -0.02008 -0.01310 -0.03178
O4 0.00660 -0.00456 -0.00993
O5 0.00339 0.00074 0.00268
O6 -0.00317 -0.00061 0.00024
O7 0.00220 -0.00092 0.00246
O8 0.00457 -0.00403 -0.00002
O9 -0.06063 -0.00623 0.00356
O10 -0.29264 0.16019 -0.00063
O11 0.00846 -0.01545 0.00450
O12 -0.00024 -0.00137 0.00285
O13 0.00302 -0.00276 0.00016
O14 -0.00870 -0.01164 0.00729
O15 0.00138 0.00415 -0.00438
O16 0.00111 0.00817 -0.00462
O17 0.00676 -0.00004 0.01165
O18 0.02930 -0.01257 -0.00826
O19 0.01376 -0.00315 0.01380
O20 -0.00093 -0.00154 0.00062
O21 0.00313 0.00161 -0.00275
Mg1 -0.00197 -0.01702 -0.01004
Hg1 -0.01275 -0.00310 0.01352
Hg2 -0.00230 0.00381 0.00763

B1 moved by -0.00220 0.01484 0.00004
B1 0.19200 -0.75408 -0.18385
B2 -0.00248 -0.00425 0.00305
B3 -0.02240 -0.04097 0.00544
B4 -0.00010 0.00022 -0.00491
B5 0.04807 0.08913 0.01001
B6 -0.03760 0.07871 0.05418
B7 0.00555 0.01917 0.00292
B8 0.00739 0.03320 -0.00810
B9 0.00365 -0.00397 0.00715
B10 0.00105 0.00608 -0.00977
B11 -0.00347 0.00606 -0.00403
B12 0.00608 0.00671 0.00377
O1 -0.00024 0.00616 0.00083
O2 0.01867 0.10726 0.01519
O3 -0.00874 -0.01881 -0.03699
O4 0.00433 0.00153 -0.00604
O5 -0.00163 -0.00041 -0.00448
O6 -0.00127 -0.00087 0.00189
O7 -0.00462 -0.00756 -0.00482
O8 -0.00059 -0.00841 0.00252
O9 0.00339 0.33807 0.14558
O10 -0.19653 0.21501 0.00459
O11 -0.00190 0.01198 0.00547
O12 -0.00134 -0.00421 0.00361
O13 0.00071 0.00157 -0.00180
O14 0.00991 0.00504 0.00315
O15 -0.01443 -0.04119 0.01051
O16 -0.00123 -0.01186 -0.00336
O17 -0.02315 -0.02647 -0.00742
O18 0.02032 -0.02832 0.00013
O19 -0.00290 0.00437 -0.01247
O20 -0.00094 -0.00104 0.00261
O21 0.00115 0.00024 -0.00678
Mg1 0.00740 0.00860 0.01178
Hg1 0.00144 0.00784 -0.01542
Hg2 -0.00555 0.00551 0.01590

B1 moved by 0.00220 -0.01484 -0.00004
B1 -0.19199 0.76878 0.20349
B2 -0.00281 0.00159 -0.00557
B3 0.02877 0.03459 0.01053
B4 -0.00229 0.00174 0.00482
B5 -0.05715 -0.09722 -0.01704
B6 0.03876 -0.07881 -0.05211
B7 -0.00889 -0.02604 -0.00064
B8 -0.00966 -0.02906 0.00562
B9 -0.00059 0.00294 -0.00303
B10 -0.00140 -0.01313 0.01016
B11 0.00228 -0.01154 0.00513
B12 -0.00503 -0.00924 -0.00231
O1 0.00090 -0.00290 -0.00486
O2 -0.02589 -0.10789 -0.01061
O3 0.00851 0.01484 0.02820
O4 0.00146 -0.00450 -0.00249
O5 0.00169 -0.00120 0.00495
O6 -0.00281 0.00798 -0.00274
O7 0.00873 0.00544 0.00817
O8 0.00171 0.01103 -0.00044
O9 -0.00667 -0.36113 -0.15841
O10 0.19259 -0.21105 0.00541
O11 -0.00177 -0.00579 -0.00496
O12 0.00311 0.00388 -0.00332
O13 0.00077 -0.00217 -0.00259
O14 -0.00464 -0.00253 -0.01152
O15 0.01152 0.04538 -0.01507
O16 0.00038 0.02040 -0.00831
O17 0.03495 0.02512 0.02788
O18 -0.01547 0.02478 -0.00326
O19 -0.00235 -0.00641 0.00589
O20 0.00468 0.00444 -0.00589
O21 0.00056 0.00149 0.00123
Mg1 -0.00691 -0.00345 -0.00434
Hg1 0.00211 0.00464 0.00990
Hg2 0.00283 -0.00497 -0.01187

B1 moved by -0.00111 -0.00653 0.01346
B1 -0.11035 0.12597 -0.21939
B2 -0.00221 0.00280 0.00288
B3 0.04876 0.00636 0.02268
B4 -0.00367 -0.00297 0.01008
B5 -0.00415 -0.01391 -0.00222
B6 -0.00490 -0.01131 -0.01450
B7 -0.00075 -0.00535 0.00200
B8 0.00050 -0.00117 -0.00282
B9 0.00287 -0.00061 0.00704
B10 -0.00648 -0.02931 0.00904
B11 0.00236 -0.00991 -0.00107
B12 -0.00002 -0.00382 0.00441
O1 -0.00103 0.00197 -0.00831
O2 0.03774 -0.03219 0.09023
O3 0.00560 0.00044 0.00454
O4 0.00275 -0.00215 -0.00596
O5 -0.00080 -0.00131 -0.00204
O6 -0.00488 0.01134 -0.00010
O7 0.00193 -0.00073 0.00075
O8 -0.00234 0.00540 0.00316
O9 -0.01273 -0.01421 0.05019
O10 0.05756 -0.07298 0.07549
O11 -0.00469 0.00697 0.00139
O12 0.00157 0.00248 -0.00371
O13 -0.00042 0.00225 -0.00635
O14 -0.00631 0.01437 -0.01728
O15 -0.00466 -0.00068 0.00099
O16 -0.00089 0.00586 -0.00503
O17 0.00950 0.00040 0.01057
O18 -0.00335 0.00476 -0.00239
O19 -0.00369 -0.00464 -0.00084
O20 0.00817 0.00768 -0.00910
O21 0.00199 -0.00153 -0.00583
Mg1 0.00169 0.00743 0.00607
Hg1 -0.00369 0.00231 0.00014
Hg2 -0.00096 0.00001 0.00530

B1 moved by 0.00111 0.00653 -0.01346
B1 0.08154 -0.13680 0.21860
B2 -0.00308 -0.00563 -0.00542
B3 -0.04092 -0.01293 -0.00745
B4 0.00124 0.00501 -0.01011
B5 -0.00428 0.00750 -0.00406
B6 0.00731 0.01039 0.01534
B7 -0.00244 -0.00133 0.00037
B8 -0.00256 0.00536 0.00041
B9 0.00019 -0.00033 -0.00286
B10 0.00594 0.02122 -0.00861
B11 -0.00335 0.00441 0.00189
B12 0.00111 0.00143 -0.00281
O1 0.00178 0.00138 0.00431
O2 -0.04378 0.03349 -0.08583
O3 -0.00578 -0.00429 -0.01276
O4 0.00304 -0.00074 -0.00259
O5 0.00084 -0.00038 0.00244
O6 0.00059 -0.00394 -0.00055
O7 0.00207 -0.00148 0.00248
O8 0.00335 -0.00269 -0.00099
O9 0.01318 0.02828 -0.04153
O10 -0.03973 0.06307 -0.06499
O11 0.00095 -0.00084 -0.00057
O12 0.00017 -0.00289 0.00391
O13 0.00188 -0.00291 0.00196
O14 0.01110 -0.01102 0.00830
O15 0.00152 0.00443 -0.00543
O16 0.00000 0.00255 -0.00673
O17 0.00204 -0.00210 0.00958
O18 0.00810 -0.00830 -0.00070
O19 -0.00171 0.00249 -0.00571
O20 -0.00429 -0.00410 0.00573
O21 -0.00028 0.00334 0.00035
Mg1 -0.00129 -0.00228 0.00104
Hg1 0.00730 0.01023 -0.00556
Hg2 -0.00172 0.00039 -0.00142

B2 moved by 0.01500 -0.00001 0.00004
B1 -0.00625 -0.00281 0.00151
B2 -0.60373 -0.01897 0.10841
B3 0.00009 -0.00290 0.00211
B4 0.03213 0.05128 -0.01954
B5 -0.00188 -0.00430 0.00043
B6 0.00347 -0.00033 0.00102
B7 -0.00540 -0.00799 0.00169
B8 -0.00119 0.00174 -0.00646
B9 0.00500 0.00008 0.00358
B10 0.00992 -0.00562 -0.00111
B11 -0.00625 -0.00062 0.00249
B12 0.00207 -0.00047 0.00234
O1 0.15739 0.09256 0.05306
O2 -0.00485 -0.00249 0.01021
O3 0.00055 -0.00303 -0.00707
O4 0.27525 0.00455 -0.06306
O5 -0.00353 -0.00139 -0.00160
O6 -0.00367 0.00615 -0.00503
O7 0.00287 -0.00368 0.00032
O8 0.00188 -0.00107 0.00463
O9 -0.00374 0.00468 0.00193
O10 0.00689 -0.00415 0.00110
O11 -0.00038 0.00340 0.00122
O12 -0.01285 -0.00441 -0.00321
O13 0.00634 -0.01310 0.00430
O14 0.00090 0.00004 -0.00163
O15 -0.00211 0.00276 -0.00200
O16 0.00061 0.00637 -0.00393
O17 0.01096 0.00399 0.00701
O18 0.00199 -0.00170 0.00119
O19 -0.00259 0.00119 0.00045
O20 -0.01456 0.00009 0.00702
O21 0.10833 -0.07331 -0.08280
Mg1 -0.00369 -0.00064 -0.00584
Hg1 -0.01260 -0.02928 -0.02588
Hg2 0.06262 0.00341 0.01312

B2 moved by -0.01500 0.00001 -0.00004
B1 -0.02180 -0.00547 -0.00206
B2 0.62860 0.00489 -0.12751
B3 0.00659 -0.00417 0.01392
B4 -0.03441 -0.04855 0.01945
B5 -0.00704 -0.00272 -0.00648
B6 -0.00104 -0.00030 0.00038
B7 0.00217 0.00116 0.00063
B8 -0.00105 0.00251 0.00392
B9 -0.00194 -0.00107 0.00057
B10 -0.01013 -0.00129 0.00131
B11 0.00516 -0.00488 -0.00146
B12 -0.00095 -0.00200 -0.00085
O1 -0.15127 -0.07953 -0.05166
O2 -0.00050 0.00328 -0.00429
O3 -0.00078 -0.00086 -0.00145
O4 -0.30350 -0.00554 0.06702
O5 0.00359 -0.00026 0.00204
O6 -0.00050 0.00096 0.00432
O7 0.00117 0.00158 0.00300
O8 -0.00076 0.00374 -0.00256
O9 0.00407 0.00631 0.00511
O10 0.00990 -0.00430 0.00796
O11 -0.00330 0.00284 -0.00062
O12 0.01476 0.00416 0.00346
O13 -0.00484 0.01236 -0.00863
O14 0.00444 0.00252 -0.00662
O15 -0.00090 0.00125 -0.00259
O16 -0.00146 0.00240 -0.00769
O17 0.00093 -0.00541 0.01335
O18 0.00295 -0.00218 -0.00440
O19 -0.00277 -0.00326 -0.00727
O20 0.01814 0.00327 -0.01006
O21 -0.10856 0.07362 0.07555
Mg1 0.00417 0.00595 0.01324
Hg1 0.01621 0.04232 0.02054
Hg2 -0.06531 -0.00332 -0.00953

B2 moved by -0.00220 0.01484 0.00004
B1 -0.01279 -0.00686 0.00305
B2 0.06763 -0.54587 -0.29099
B3 0.00539 -0.00158 0.00849
B4 0.03720 0.05805 -0.01756
B5 -0.01557 -0.00964 -0.01289
B6 0.00114 0.00656 0.00939
B7 0.00345 0.01409 -0.00287
B8 -0.00070 0.00213 0.00392
B9 0.00310 0.01828 -0.00172
B10 0.00010 0.00000 -0.00411
B11 0.00447 -0.00776 -0.00631
B12 0.00292 0.01136 -0.00076
O1 0.07855 0.16443 0.04826
O2 -0.00325 -0.00018 0.00085
O3 -0.00094 -0.00464 -0.01106
O4 -0.02898 0.07666 0.01968
O5 0.00002 -0.01251 0.00050
O6 -0.00421 0.00501 0.00509
O7 -0.00475 -0.00737 0.00125
O8 -0.00186 0.00659 -0.00304
O9 0.00388 0.01168 0.00333
O10 0.00849 -0.00733 -0.00244
O11 -0.00277 0.00377 0.00198
O12 -0.00514 -0.01469 0.00002
O13 0.00143 -0.02030 0.00713
O14 0.00141 -0.00133 -0.00297
O15 0.00111 0.00095 0.00107
O16 0.00145 -0.00637 -0.00723
O17 0.00720 -0.00788 0.02072
O18 0.00382 -0.00319 -0.00781
O19 -0.00099 -0.00925 -0.00227
O20 -0.00623 0.00722 0.01235
O21 -0.07856 0.24749 0.18852
Mg1 0.00313 0.01234 0.02047
Hg1 -0.02967 0.03459 0.02634
Hg2 -0.03945 -0.01444 -0.00837

B2 moved by 0.00220 -0.01484 -0.00004
B1 -0.01523 -0.00134 -0.00365
B2 -0.09102 0.54755 0.30179
B3 0.00116 -0.00549 0.00745
B4 -0.03872 -0.05586 0.01756
B5 0.00703 0.00286 0.00710
B6 0.00141 -0.00723 -0.00796
B7 -0.00690 -0.02130 0.00523
B8 -0.00151 0.00202 -0.00636
B9 0.00004 -0.01923 0.00580
B10 -0.00047 -0.00699 0.00443
B11 -0.00568 0.00230 0.00737
B12 -0.00193 -0.01405 0.00223
O1 -0.06918 -0.15403 -0.04645
O2 -0.00208 0.00094 0.00515
O3 0.00074 0.00070 0.00240
O4 0.03584 -0.08048 -0.02856
O5 -0.00006 0.01079 -0.00007
O6 0.00019 0.00213 -0.00592
O7 0.00902 0.00535 0.00212
O8 0.00301 -0.00395 0.00511
O9 -0.00366 -0.00085 0.00371
O10 0.00826 -0.00112 0.01150
O11 -0.00086 0.00247 -0.00139
O12 0.00703 0.01470 0.00020
O13 -0.00003 0.01966 -0.01149
O14 0.00400 0.00395 -0.00528
O15 -0.00421 0.00311 -0.00580
O16 -0.00233 0.01508 -0.00451
O17 0.00453 0.00664 -0.00081
O18 0.00106 -0.00063 0.00456
O19 -0.00435 0.00725 -0.00443
O20 0.00987 -0.00374 -0.01563
O21 0.08788 -0.25737 -0.21293
Mg1 -0.00274 -0.00712 -0.01345
Hg1 0.03288 -0.02187 -0.03149
Hg2 0.03704 0.01521 0.01251

B2 moved by -0.00111 -0.00653 0.01346
B1 -0.01389 0.00114 0.00433
B2 0.15609 -0.00898 -0.33093
B3 0.00486 -0.00448 0.01324
B4 -0.01964 -0.02123 -0.01826
B5 0.00643 -0.00474 0.01112
B6 0.00228 0.00247 0.00665
B7 -0.00999 -0.01846 -0.00324
B8 -0.00477 -0.00093 0.00778
B9 -0.00017 -0.00076 0.00127
B10 0.00240 -0.00863 0.00086
B11 -0.00217 -0.00832 0.01067
B12 -0.00558 -0.00146 -0.00462
O1 0.00134 -0.02325 0.08110
O2 -0.00382 0.00020 -0.00169
O3 -0.00100 -0.00339 -0.00796
O4 -0.07544 -0.02178 0.08279
O5 0.00541 -0.00337 0.00453
O6 -0.00582 0.00631 -0.00239
O7 0.00732 0.00209 0.00706
O8 0.00334 0.00161 -0.00552
O9 -0.00307 0.00155 -0.00080
O10 0.00920 -0.00799 0.00235
O11 -0.00106 0.00536 -0.00325
O12 0.00427 -0.00286 0.00400
O13 0.00111 -0.00100 0.00194
O14 0.00284 0.00462 -0.00645
O15 -0.00288 0.00679 -0.01007
O16 -0.00017 0.01031 -0.01042
O17 0.00318 0.01153 0.00489
O18 0.00270 -0.00133 -0.00566
O19 -0.00232 -0.00441 -0.00619
O20 0.00335 0.00350 0.00401
O21 -0.03723 0.06045 0.15851
Mg1 0.00162 0.01076 0.01815
Hg1 -0.00156 0.02041 0.00285
Hg2 -0.02714 -0.00173 -0.01067

B2 moved by 0.00111 0.00653 -0.01346
B1 -0.01411 -0.00923 -0.00485
B2 -0.15893 0.01068 0.33099
B3 0.00175 -0.00245 0.00285
B4 0.01735 0.02309 0.01881
B5 -0.01482 -0.00208 -0.01675
B6 0.00031 -0.00312 -0.00513
B7 0.00630 0.01100 0.00534
B8 0.00256 0.00499 -0.01030
B9 0.00328 -0.00020 0.00286
B10 -0.00292 0.00178 -0.00043
B11 0.00100 0.00294 -0.00975
B12 0.00652 -0.00127 0.00605
O1 -0.00224 0.02480 -0.08645
O2 -0.00153 0.00052 0.00764
O3 0.00078 -0.00053 -0.00079
O4 0.07891 0.01973 -0.09197
O5 -0.00537 0.00164 -0.00407
O6 0.00193 0.00071 0.00159
O7 -0.00298 -0.00407 -0.00354
O8 -0.00221 0.00106 0.00765
O9 0.00325 0.00921 0.00778
O10 0.00755 -0.00054 0.00666
O11 -0.00257 0.00079 0.00379
O12 -0.00237 0.00284 -0.00378
O13 0.00028 0.00048 -0.00646
O14 0.00257 -0.00209 -0.00185
O15 -0.00021 -0.00265 0.00528
O16 -0.00067 -0.00145 -0.00124
O17 0.00855 -0.01233 0.01509
O18 0.00213 -0.00245 0.00241
O19 -0.00305 0.00231 -0.00069
O20 0.00045 0.00007 -0.00748
O21 0.04030 -0.06278 -0.16456
Mg1 -0.00124 -0.00572 -0.01078
Hg1 0.00517 -0.00789 -0.00885
Hg2 0.02430 0.00224 0.01494

B3 moved by 0.01500 -0.00001 0.00004
B1 0.02794 -0.02366 0.04322
B2 -0.00591 0.00030 0.00101
B3 -0.44597 0.02903 0.00261
B4 0.01581 -0.00721 -0.00240
B5 0.00744 0.00420 -0.00169
B6 0.01200 -0.00070 -0.00176
B7 -0.00170 -0.00528 0.00153
B8 0.00615 0.00118 -0.00721
B9 0.04341 -0.01449 0.05629
B10 0.00828 0.07580 -0.01803
B11 -0.02242 -0.04935 0.02693
B12 0.00821 -0.01042 -0.00141
O1 -0.00219 0.00282 -0.00285
O2 0.06089 0.00434 0.00999
O3 -0.00421 0.00152 -0.00343
O4 0.00544 -0.00349 -0.00657
O5 -0.01831 -0.00093 -0.00911
O6 0.02946 -0.00963 -0.01693
O7 0.00168 0.00004 0.00162
O8 -0.00540 0.01934 -0.00048
O9 -0.00630 -0.00488 -0.00489
O10 0.00022 0.00243 0.00623
O11 0.12443 -0.05335 -0.03988
O12 -0.00366 0.00362 0.00161
O13 -0.00486 0.01741 -0.01802
O14 0.13275 0.00690 -0.03480
O15 -0.00531 -0.00232 -0.00185
O16 -0.00092 0.00758 -0.00492
O17 0.00199 -0.00100 0.00981
O18 -0.00139 -0.00233 0.00223
O19 0.07554 0.02166 0.00929
O20 -0.01722 -0.01593 0.00971
O21 0.00142 -0.00561 -0.00657
Mg1 -0.01562 0.00361 -0.00421
Hg1 -0.00317 0.00245 0.00380
Hg2 0.00152 0.00637 0.00117

B3 moved by -0.01500 0.00001 -0.00004
B1 -0.05563 0.01588 -0.04454
B2 0.00064 -0.00299 -0.00355
B3 0.46195 -0.02790 0.00369
B4 -0.01818 0.00919 0.00237
B5 -0.01632 -0.01121 -0.00439
B6 -0.00951 0.00011 0.00317
B7 -0.00161 -0.00160 0.00076
B8 -0.00843 0.00304 0.00469
B9 -0.04026 0.01386 -0.05167
B10 -0.00916 -0.08319 0.01884
B11 0.02157 0.04381 -0.02606
B12 -0.00716 0.00788 0.00290
O1 0.00286 0.00045 -0.00117
O2 -0.06663 -0.00299 -0.00463
O3 0.00396 -0.00547 -0.00514
O4 0.00034 0.00055 -0.00196
O5 0.01853 -0.00072 0.00971
O6 -0.03364 0.01708 0.01604
O7 0.00244 -0.00216 0.00173
O8 0.00652 -0.01689 0.00262
O9 0.00653 0.01569 0.01193
O10 0.01625 -0.01091 0.00294
O11 -0.12522 0.05347 0.03790
O12 0.00543 -0.00397 -0.00135
O13 0.00633 -0.01805 0.01360
O14 -0.14196 -0.00994 0.03525
O15 0.00230 0.00636 -0.00275
O16 0.00006 0.00093 -0.00676
O17 0.00988 -0.00045 0.01054
O18 0.00631 -0.00153 -0.00544
O19 -0.07792 -0.02052 -0.01227
O20 0.02099 0.01914 -0.01293
O21 0.00028 0.00737 0.00104
Mg1 0.01602 0.00140 0.01151
Hg1 0.00673 0.01016 -0.00942
Hg2 -0.00425 -0.00588 0.00279

B3 moved by -0.00220 0.01484 0.00004
B1 -0.06888 -0.04628 -0.02189
B2 -0.00154 0.00048 -0.00165
B3 0.09149 -0.51712 -0.00413
B4 0.00386 -0.00061 -0.00973
B5 -0.01408 -0.01145 0.00809
B6 0.00127 0.01047 0.00331
B7 -0.00043 0.00268 0.00683
B8 -0.01371 0.02332 0.00736
B9 0.01590 -0.04075 0.02585
B10 0.04024 0.01771 -0.02712
B11 -0.00471 0.10970 -0.01050
B12 0.00671 -0.00708 0.00264
O1 -0.00165 0.00081 0.00030
O2 -0.00617 0.10088 -0.01931
O3 0.00329 -0.01129 -0.00955
O4 0.00221 0.00049 0.00085
O5 -0.01332 0.00188 -0.01420
O6 -0.02144 -0.01305 0.01942
O7 -0.00096 -0.00181 -0.00215
O8 0.01527 -0.03446 -0.00654
O9 0.01159 0.03537 0.00855
O10 0.02509 -0.00812 0.00486
O11 -0.06838 0.13620 0.03975
O12 0.00029 0.00278 0.00307
O13 -0.00148 0.01791 -0.00335
O14 -0.01896 0.07738 -0.00100
O15 0.00027 -0.00141 -0.00818
O16 -0.00005 -0.00411 -0.00969
O17 0.00751 -0.00342 0.00420
O18 0.00660 -0.01833 0.00108
O19 0.00663 0.10979 0.01123
O20 -0.00743 -0.00157 0.00940
O21 0.00033 -0.00414 -0.00354
Mg1 -0.00081 0.05412 0.01242
Hg1 0.00629 0.01244 -0.01778
Hg2 -0.00082 0.01061 0.00112

B3 moved by 0.00220 -0.01484 -0.00004
B1 0.04088 0.03787 0.02132
B2 -0.00372 -0.00313 -0.00086
B3 -0.09784 0.51786 0.03333
B4 -0.00616 0.00259 0.00964
B5 0.00522 0.00454 -0.01410
B6 0.00121 -0.01124 -0.00198
B7 -0.00290 -0.00955 -0.00458
B8 0.01151 -0.01905 -0.00996
B9 -0.01315 0.03991 -0.02204
B10 -0.04128 -0.02429 0.02777
B11 0.00432 -0.11717 0.01109
B12 -0.00564 0.00449 -0.00120
O1 0.00230 0.00242 -0.00431
O2 -0.00184 -0.09350 0.01784
O3 -0.00337 0.00734 0.00093
O4 0.00357 -0.00344 -0.00939
O5 0.01348 -0.00349 0.01475
O6 0.01760 0.02004 -0.02037
O7 0.00510 -0.00029 0.00553
O8 -0.01422 0.03688 0.00875
O9 -0.01116 -0.02437 -0.00153
O10 -0.00844 -0.00028 0.00434
O11 0.07640 -0.14567 -0.04705
O12 0.00146 -0.00312 -0.00279
O13 0.00294 -0.01860 -0.00108
O14 0.02549 -0.07484 -0.00803
O15 -0.00329 0.00536 0.00359
O16 -0.00080 0.01264 -0.00195
O17 0.00434 0.00196 0.01614
O18 -0.00177 0.01445 -0.00423
O19 -0.00925 -0.10896 -0.01511
O20 0.01108 0.00472 -0.01258
O21 0.00136 0.00588 -0.00204
Mg1 0.00128 -0.04799 -0.00479
Hg1 -0.00275 0.00017 0.01214
Hg2 -0.00191 -0.01009 0.00287

B3 moved by -0.00111 -0.00653 0.01346
B1 0.06409 0.02378 0.02611
B2 -0.00796 -0.00271 0.00317
B3 0.03313 0.19838 -0.36265
B4 0.00001 -0.00643 0.01388
B5 0.00595 0.01245 -0.00482
B6 0.00197 -0.01174 -0.01809
B7 0.00428 -0.00301 0.00906
B8 0.00113 -0.00550 -0.00070
B9 0.02949 0.01310 0.03925
B10 -0.02722 -0.07068 0.02538
B11 0.02141 -0.02595 -0.01945
B12 0.00228 0.00003 0.01040
O1 0.00333 0.00632 -0.00910
O2 -0.00897 -0.06068 0.08731
O3 -0.00268 0.00243 0.01155
O4 0.00480 -0.00314 -0.01189
O5 -0.00416 -0.00675 -0.00841
O6 -0.01515 0.02081 0.00784
O7 -0.00265 -0.00353 -0.00510
O8 -0.00654 0.00529 0.00388
O9 -0.01712 -0.02215 -0.00319
O10 -0.01654 0.00627 0.00778
O11 -0.02342 -0.01406 0.08109
O12 -0.00202 0.00131 -0.00725
O13 -0.00601 0.00741 -0.01297
O14 -0.04186 -0.03799 0.08653
O15 -0.00242 -0.00035 0.00194
O16 -0.00177 0.00912 -0.00930
O17 0.00076 -0.00479 0.00642
O18 0.00370 0.00531 0.00276
O19 0.00199 -0.03274 0.06922
O20 0.01129 0.01653 -0.01599
O21 0.00378 -0.00159 -0.00500
Mg1 -0.00566 -0.00889 -0.02412
Hg1 -0.00310 -0.00331 0.02134
Hg2 0.00190 -0.00251 0.00310

B3 moved by 0.00111 0.00653 -0.01346
B1 -0.09271 -0.03181 -0.02719
B2 0.00273 -0.00001 -0.00575
B3 -0.01063 -0.21761 0.38744
B4 -0.00226 0.00832 -0.01395
B5 -0.01487 -0.01953 -0.00114
B6 0.00052 0.01109 0.01957
B7 -0.00760 -0.00386 -0.00677
B8 -0.00341 0.00981 -0.00180
B9 -0.02601 -0.01344 -0.03528
B10 0.02591 0.06312 -0.02502
B11 -0.02252 0.02064 0.01995
B12 -0.00126 -0.00253 -0.00896
O1 -0.00267 -0.00303 0.00509
O2 -0.00200 0.07380 -0.09508
O3 0.00251 -0.00638 -0.02024
O4 0.00098 0.00021 0.00340
O5 0.00436 0.00509 0.00904
O6 0.01099 -0.01375 -0.00846
O7 0.00679 0.00140 0.00845
O8 0.00773 -0.00290 -0.00176
O9 0.01763 0.03331 0.01026
O10 0.03324 -0.01478 0.00146
O11 0.01830 0.02236 -0.07953
O12 0.00376 -0.00168 0.00750
O13 0.00732 -0.00811 0.00864
O14 0.03970 0.03826 -0.09083
O15 -0.00059 0.00436 -0.00658
O16 0.00092 -0.00061 -0.00241
O17 0.01111 0.00337 0.01393
O18 0.00116 -0.00923 -0.00598
O19 -0.00746 0.03103 -0.07587
O20 -0.00761 -0.01333 0.01283
O21 -0.00211 0.00340 -0.00049
Mg1 0.00607 0.01409 0.03172
Hg1 0.00662 0.01596 -0.02700
Hg2 -0.00463 0.00301 0.00083

B4 moved by 0.01500 -0.00001 0.00004
B1 -0.01394 -0.00302 -0.00244
B2 0.03074 0.04166 0.00189
B3 0.02030 0.00401 0.01438
B4 -0.44187 -0.02904 0.03675
B5 -0.00515 0.00134 -0.00613
B6 -0.00032 -0.00304 0.00036
B7 0.00853 -0.00397 0.00561
B8 -0.00294 -0.00083 -0.00314
B9 -0.02024 -0.06878 0.01840
B10 0.05694 0.00647 -0.03576
B11 0.00548 0.00438 0.00111
B12 -0.00639 0.05751 -0.02137
O1 0.06409 0.03591 -0.02216
O2 -0.00558 -0.00132 0.00293
O3 -0.00040 -0.00006 -0.00349
O4 -0.00900 -0.00520 -0.00454
O5 0.03268 0.00676 0.01870
O6 -0.02217 0.00617 0.00351
O7 -0.01163 -0.01383 0.00223
O8 -0.00008 0.00211 0.00239
O9 -0.00024 0.00286 0.00548
O10 0.00898 -0.00283 0.00596
O11 -0.00570 -0.00165 -0.00232
O12 0.09078 0.01357 0.03580
O13 0.12807 -0.01883 0.02194
O14 -0.01299 -0.01427 0.00572
O15 -0.00072 0.00119 0.00086
O16 -0.00358 0.00676 -0.00466
O17 0.00398 -0.00400 0.01021
O18 0.00288 0.00070 -0.00223
O19 -0.01376 0.01659 -0.02281
O20 0.08056 -0.01147 -0.05242
O21 0.00493 -0.00825 -0.01376
Mg1 0.00271 -0.00142 0.00628
Hg1 0.03589 0.00318 -0.01152
Hg2 -0.00083 -0.01934 0.00822

B4 moved by -0.01500 0.00001 -0.00004
B1 -0.01413 -0.00526 0.00186
B2 -0.03566 -0.04473 -0.00419
B3 -0.01367 -0.01106 0.00163
B4 0.44400 0.02081 -0.02955
B5 -0.00371 -0.00830 0.00010
B6 0.00283 0.00238 0.00107
B7 -0.01188 -0.00286 -0.00337
B8 0.00075 0.00508 0.00065
B9 0.02300 0.06784 -0.01440
B10 -0.05694 -0.01376 0.03522
B11 -0.00664 -0.00987 -0.00007
B12 0.00775 -0.06001 0.02307
O1 -0.06344 -0.03348 0.01858
O2 0.00025 0.00212 0.00302
O3 0.00016 -0.00386 -0.00511
O4 0.01461 0.00234 -0.00397
O5 -0.03282 -0.00866 -0.01818
O6 0.01835 0.00097 -0.00430
O7 0.01580 0.01191 0.00104
O8 0.00123 0.00051 -0.00031
O9 0.00057 0.00810 0.00157
O10 0.00778 -0.00561 0.00309
O11 0.00205 0.00791 0.00293
O12 -0.08525 -0.00924 -0.03168
O13 -0.13880 0.02714 -0.03172
O14 0.01833 0.01689 -0.01395
O15 -0.00233 0.00281 -0.00548
O16 0.00273 0.00170 -0.00701
O17 0.00787 0.00251 0.01015
O18 0.00199 -0.00456 -0.00098
O19 0.00855 -0.01855 0.01585
O20 -0.07343 0.01294 0.04345
O21 -0.00326 0.00991 0.00813
Mg1 -0.00232 0.00668 0.00109
Hg1 -0.03234 0.00945 0.00611
Hg2 -0.00196 0.01985 -0.00433

B4 moved by -0.00220 0.01484 0.00004
B1 -0.01761 -0.00559 -0.00523
B2 0.04144 0.05609 0.00924
B3 -0.00727 -0.00745 -0.00303
B4 0.04343 -0.52014 0.03274
B5 -0.00170 0.00160 -0.00125
B6 0.00401 -0.00131 0.00067
B7 0.00759 0.00638 0.01165
B8 -0.00008 0.00381 0.00914
B9 -0.01792 0.07237 -0.03470
B10 -0.02864 -0.02827 0.01050
B11 -0.00513 -0.01070 0.00482
B12 0.02655 0.06309 0.01025
O1 0.01934 0.15138 -0.06484
O2 0.00093 0.00055 0.00640
O3 -0.00081 -0.00454 -0.00533
O4 -0.02185 -0.00763 -0.00480
O5 -0.00295 -0.02755 0.00120
O6 0.01187 0.00502 -0.00711
O7 -0.01125 -0.01534 -0.00575
O8 0.00183 0.00074 -0.00463
O9 -0.00028 0.00285 0.00648
O10 0.00907 -0.00260 0.00794
O11 0.00046 0.00863 0.00362
O12 -0.00272 0.08334 0.01247
O13 -0.05085 0.08881 -0.02330
O14 0.01382 0.01759 -0.00470
O15 -0.00194 -0.00062 -0.00594
O16 -0.00512 0.00245 -0.01521
O17 0.00075 -0.00859 0.00713
O18 0.00128 -0.00186 -0.00380
O19 0.01021 -0.01473 0.01606
O20 -0.02291 0.09215 0.03687
O21 -0.00160 -0.02158 -0.01538
Mg1 -0.00082 0.01072 0.00769
Hg1 0.02201 -0.02134 0.00029
Hg2 -0.01312 0.03232 0.00982

B4 moved by 0.00220 -0.01484 -0.00004
B1 -0.01039 -0.00268 0.00471
B2 -0.04748 -0.05961 -0.01131
B3 0.01390 0.00036 0.01907
B4 -0.03611 0.52446 -0.03863
B5 -0.00716 -0.00861 -0.00475
B6 -0.00152 0.00066 0.00074
B7 -0.01094 -0.01329 -0.00937
B8 -0.00214 0.00046 -0.01169
B9 0.01982 -0.07280 0.03816
B10 0.02833 0.02099 -0.01015
B11 0.00393 0.00526 -0.00371
B12 -0.02448 -0.06498 -0.00808
O1 -0.02447 -0.15964 0.06955
O2 -0.00629 0.00025 -0.00046
O3 0.00058 0.00062 -0.00325
O4 0.02766 0.00470 -0.00384
O5 0.00294 0.02606 -0.00077
O6 -0.01574 0.00208 0.00625
O7 0.01542 0.01345 0.00898
O8 -0.00066 0.00184 0.00674
O9 0.00061 0.00813 0.00052
O10 0.00768 -0.00584 0.00107
O11 -0.00412 -0.00236 -0.00304
O12 0.00706 -0.08033 -0.00950
O13 0.04478 -0.08408 0.01575
O14 -0.00852 -0.01497 -0.00356
O15 -0.00109 0.00463 0.00130
O16 0.00429 0.00614 0.00358
O17 0.01112 0.00714 0.01320
O18 0.00362 -0.00200 0.00062
O19 -0.01546 0.01294 -0.02304
O20 0.02795 -0.08896 -0.04257
O21 0.00340 0.02350 0.00991
Mg1 0.00119 -0.00551 -0.00041
Hg1 -0.01841 0.03412 -0.00605
Hg2 0.01072 -0.03212 -0.00600

B4 moved by -0.00111 -0.00653 0.01346
B1 -0.00778 -0.00744 0.01091
B2 -0.04445 -0.05161 -0.03512
B3 0.00346 -0.01200 0.02134
B4 0.07755 0.28229 -0.42040
B5 -0.00391 -0.00968 0.00483
B6 0.00054 0.00369 0.00878
B7 -0.00154 -0.00480 -0.00181
B8 -0.00305 0.00642 0.00755
B9 0.00773 -0.06117 0.02211
B10 -0.03351 -0.01082 0.03361
B11 -0.00325 0.00287 0.01110
B12 -0.01923 0.00050 -0.02202
O1 -0.03472 -0.14214 0.14986
O2 -0.00639 0.00523 -0.00612
O3 -0.00071 -0.00360 -0.00678
O4 0.03381 0.01210 0.00675
O5 0.01604 0.01064 0.01343
O6 0.01494 -0.00249 -0.01204
O7 0.00225 -0.00749 0.00273
O8 0.00502 -0.00502 -0.00407
O9 -0.00038 0.00863 -0.00242
O10 0.00742 -0.00448 -0.00442
O11 -0.00205 0.00426 -0.00617
O12 0.01558 -0.02327 0.08208
O13 0.02591 -0.04528 0.06957
O14 0.01022 0.01298 -0.01563
O15 -0.00185 0.00313 -0.00863
O16 0.00106 -0.00067 -0.00836
O17 0.00491 0.00191 0.00784
O18 0.00385 -0.00385 -0.00430
O19 -0.00545 0.00874 -0.01457
O20 -0.04158 -0.01547 0.11137
O21 -0.00462 0.02354 0.02461
Mg1 0.00020 -0.00042 0.00141
Hg1 -0.01708 0.01799 0.00254
Hg2 0.00110 0.00681 -0.01956

B4 moved by 0.00111 0.00653 -0.01346
B1 -0.02017 -0.00089 -0.01140
B2 0.03879 0.04825 0.03271
B3 0.00322 0.00495 -0.00526
B4 -0.07270 -0.26063 0.41738
B5 -0.00499 0.00262 -0.01088
B6 0.00197 -0.00424 -0.00722
B7 -0.00185 -0.00210 0.00400
B8 0.00083 -0.00216 -0.01010
B9 -0.00531 0.06061 -0.01780
B10 0.03379 0.00319 -0.03374
B11 0.00199 -0.00839 -0.00999
B12 0.02024 -0.00348 0.02385
O1 0.02767 0.12686 -0.14271
O2 0.00101 -0.00444 0.01204
O3 0.00048 -0.00037 -0.00192
O4 -0.02782 -0.01486 -0.01528
O5 -0.01607 -0.01206 -0.01308
O6 -0.01876 0.00964 0.01117
O7 0.00200 0.00556 0.00058
O8 -0.00385 0.00763 0.00617
O9 0.00072 0.00241 0.00944
O10 0.00933 -0.00399 0.01331
O11 -0.00158 0.00203 0.00675
O12 -0.01393 0.02246 -0.08203
O13 -0.02833 0.04699 -0.07532
O14 -0.00499 -0.01037 0.00737
O15 -0.00118 0.00091 0.00401
O16 -0.00189 0.00919 -0.00324
O17 0.00698 -0.00335 0.01254
O18 0.00105 -0.00004 0.00109
O19 0.00012 -0.01059 0.00753
O20 0.05013 0.01585 -0.12112
O21 0.00633 -0.02149 -0.02994
Mg1 0.00018 0.00566 0.00594
Hg1 0.02041 -0.00512 -0.00830
Hg2 -0.00378 -0.00625 0.02343

B5 moved by 0.01500 -0.00001 0.00004
B1 0.00263 0.05168 0.02814
B2 -0.00004 -0.01243 0.00545
B3 0.01510 -0.01138 0.01677
B4 -0.00190 0.00364 0.00181
B5 -0.53760 -0.22862 -0.21281
B6 0.00064 0.00865 0.01135
B7 0.05705 0.06095 0.02785
B8 -0.01415 0.01625 -0.02901
B9 0.00286 0.00068 0.00765
B10 -0.00117 -0.00843 0.00585
B11 0.00703 0.00034 -0.00124
B12 0.00899 0.00595 0.00291
O1 0.00317 0.00286 -0.00075
O2 -0.01820 -0.00745 -0.00577
O3 -0.00145 -0.00465 -0.01111
O4 -0.00216 0.00114 -0.00417
O5 -0.00155 -0.00193 -0.00428
O6 -0.00421 0.00380 -0.00027
O7 -0.02343 -0.00936 -0.00938
O8 0.00653 0.00201 0.00350
O9 0.19366 0.19033 0.00338
O10 0.02216 -0.03193 -0.00785
O11 -0.01219 0.00773 0.00381
O12 -0.00177 -0.00494 -0.00054
O13 0.00064 -0.00090 -0.00365
O14 -0.00085 0.00383 -0.01086
O15 0.08807 -0.03278 0.04330
O16 0.00321 -0.02245 0.00771
O17 0.20044 -0.00322 0.14824
O18 0.00695 -0.00437 -0.00129
O19 -0.00568 -0.00021 -0.00843
O20 0.00410 0.00247 -0.00428
O21 0.00146 0.00376 -0.00878
Mg1 0.00125 0.00552 0.00824
Hg1 0.00421 0.01441 -0.00511
Hg2 -0.00377 -0.00091 0.00362

B5 moved by -0.01500 0.00001 -0.00004
B1 -0.03040 -0.05938 -0.02863
B2 -0.00516 0.00973 -0.00799
B3 -0.00859 0.00459 -0.00062
B4 -0.00043 -0.00166 -0.00190
B5 0.53501 0.20617 0.22521
B6 0.00176 -0.00920 -0.00989
B7 -0.06054 -0.06822 -0.02661
B8 0.01276 -0.01179 0.02655
B9 0.00024 -0.00172 -0.00342
B10 0.00073 0.00140 -0.00559
B11 -0.00823 -0.00615 0.00247
B12 -0.00801 -0.00854 -0.00141
O1 -0.00252 0.00039 -0.00326
O2 0.01296 0.00819 0.01184
O3 0.00124 0.00073 0.00253
O4 0.00791 -0.00409 -0.00428
O5 0.00158 0.00031 0.00468
O6 0.00023 0.00337 -0.00060
O7 0.02728 0.00717 0.01273
O8 -0.00560 0.00069 -0.00138
O9 -0.18716 -0.16429 0.00456
O10 -0.00537 0.02331 0.01681
O11 0.00868 -0.00154 -0.00352
O12 0.00355 0.00461 0.00079
O13 0.00082 0.00032 -0.00077
O14 0.00633 -0.00121 0.00252
O15 -0.09279 0.03934 -0.04979
O16 -0.00418 0.03093 -0.01954
O17 -0.19973 -0.00020 -0.14432
O18 -0.00212 0.00025 -0.00183
O19 0.00031 -0.00183 0.00159
O20 -0.00037 0.00093 0.00105
O21 0.00024 -0.00201 0.00323
Mg1 -0.00084 -0.00026 -0.00088
Hg1 -0.00060 -0.00171 -0.00060
Hg2 0.00105 0.00142 0.00028

B5 moved by -0.00220 0.01484 0.00004
B1 0.01023 0.08500 0.03304
B2 -0.00378 -0.00613 -0.00685
B3 0.00913 -0.00922 0.02164
B4 0.00371 0.00645 -0.00387
B5 -0.15375 -0.75297 0.16474
B6 -0.00995 0.02490 0.01366
B7 0.01930 -0.00841 0.02823
B8 0.04602 0.08840 -0.01619
B9 0.00384 -0.00117 0.00680
B10 -0.00323 -0.01937 -0.00694
B11 0.00250 -0.02860 -0.00401
B12 -0.00057 -0.00084 0.00661
O1 0.00141 -0.00271 0.00359
O2 -0.01985 -0.01526 -0.01130
O3 0.00015 -0.00864 -0.00842
O4 0.00138 -0.00091 -0.00052
O5 -0.00123 -0.00072 -0.00300
O6 -0.00012 0.01026 0.00662
O7 0.00450 0.00216 -0.00115
O8 -0.02110 -0.00209 0.01072
O9 0.15851 0.28696 0.01111
O10 0.02272 -0.03929 -0.00837
O11 -0.00303 0.01828 -0.00556
O12 -0.00033 -0.00219 -0.00169
O13 0.00030 -0.00080 -0.00287
O14 0.00274 0.00924 -0.01233
O15 -0.04448 0.27236 -0.16796
O16 -0.01057 -0.00385 -0.02223
O17 -0.02143 0.08710 -0.01527
O18 0.00887 -0.02621 0.00284
O19 -0.00538 -0.00106 -0.00826
O20 0.00060 0.00265 0.00405
O21 0.00075 0.00250 0.00006
Mg1 0.00240 0.01220 0.00262
Hg1 0.00174 0.02085 -0.00500
Hg2 -0.00201 0.00115 -0.00455

B5 moved by 0.00220 -0.01484 -0.00004
B1 -0.03705 -0.09265 -0.03342
B2 -0.00150 0.00338 0.00427
B3 -0.00255 0.00219 -0.00563
B4 -0.00605 -0.00443 0.00374
B5 0.12231 0.75067 -0.19650
B6 0.01244 -0.02549 -0.01211
B7 -0.02273 0.00244 -0.02603
B8 -0.04879 -0.08495 0.01477
B9 -0.00075 0.00015 -0.00261
B10 0.00287 0.01241 0.00720
B11 -0.00365 0.02320 0.00503
B12 0.00171 -0.00161 -0.00513
O1 -0.00073 0.00594 -0.00754
O2 0.01457 0.01621 0.01749
O3 -0.00041 0.00473 -0.00023
O4 0.00440 -0.00199 -0.00796
O5 0.00125 -0.00092 0.00341
O6 -0.00394 -0.00317 -0.00747
O7 -0.00065 -0.00447 0.00436
O8 0.02231 0.00475 -0.00870
O9 -0.14147 -0.25968 -0.00332
O10 -0.00603 0.03074 0.01727
O11 -0.00061 -0.01198 0.00613
O12 0.00207 0.00181 0.00199
O13 0.00117 0.00019 -0.00152
O14 0.00264 -0.00663 0.00405
O15 0.04405 -0.28915 0.18452
O16 0.00985 0.01206 0.01071
O17 0.03610 -0.08907 0.03824
O18 -0.00400 0.02218 -0.00612
O19 0.00004 -0.00094 0.00146
O20 0.00311 0.00072 -0.00728
O21 0.00095 -0.00071 -0.00563
Mg1 -0.00202 -0.00698 0.00477
Hg1 0.00182 -0.00825 -0.00073
Hg2 -0.00071 -0.00065 0.00853

B5 moved by -0.00111 -0.00653 0.01346
B1 -0.01782 -0.03741 -0.01066
B2 0.00054 -0.00634 0.01025
B3 0.00030 0.01040 0.00397
B4 -0.00605 -0.00058 0.00959
B5 -0.06295 0.51148 -0.57893
B6 0.01263 -0.01690 -0.00310
B7 0.01891 0.05471 -0.00223
B8 -0.05832 -0.08264 -0.00093
B9 0.00562 0.00437 0.00916
B10 0.00097 0.00537 0.01705
B11 -0.00497 0.00835 0.00834
B12 0.00680 0.01061 0.00169
O1 0.00169 0.00733 -0.00725
O2 0.00728 0.01034 0.01135
O3 -0.00128 0.00243 -0.00718
O4 0.00076 0.00160 -0.00817
O5 -0.00241 -0.00455 -0.00582
O6 -0.00204 0.00076 -0.01113
O7 -0.01353 -0.01519 -0.01033
O8 0.02002 0.00918 -0.00569
O9 -0.08847 -0.12711 0.06110
O10 0.00028 0.01417 0.01235
O11 0.00557 -0.00922 0.00098
O12 -0.00065 -0.00542 -0.00007
O13 -0.00004 -0.00153 -0.00531
O14 0.00230 -0.00622 -0.00434
O15 0.04096 -0.29514 0.29188
O16 0.01425 -0.00804 0.02437
O17 0.11824 -0.04844 0.21786
O18 0.00086 0.02266 -0.00788
O19 -0.00449 -0.00294 -0.00744
O20 0.00637 0.00252 -0.01300
O21 0.00076 0.00165 -0.01138
Mg1 -0.00135 -0.00461 0.00973
Hg1 0.00283 -0.00021 -0.00399
Hg2 -0.00356 -0.00541 0.01522

B5 moved by 0.00111 0.00653 -0.01346
B1 -0.01025 0.02901 0.00996
B2 -0.00590 0.00370 -0.01281
B3 0.00631 -0.01734 0.01193
B4 0.00369 0.00264 -0.00963
B5 0.05750 -0.48368 0.55499
B6 -0.01014 0.01616 0.00441
B7 -0.02218 -0.06112 0.00441
B8 0.05602 0.08554 -0.00133
B9 -0.00255 -0.00540 -0.00500
B10 -0.00122 -0.01224 -0.01665
B11 0.00372 -0.01366 -0.00731
B12 -0.00568 -0.01311 -0.00014
O1 -0.00102 -0.00414 0.00324
O2 -0.01248 -0.00943 -0.00517
O3 0.00106 -0.00629 -0.00133
O4 0.00502 -0.00452 -0.00036
O5 0.00241 0.00295 0.00623
O6 -0.00209 0.00631 0.01027
O7 0.01745 0.01290 0.01353
O8 -0.01868 -0.00647 0.00777
O9 0.09054 0.13949 -0.05161
O10 0.01640 -0.02238 -0.00324
O11 -0.00914 0.01532 -0.00035
O12 0.00240 0.00503 0.00031
O13 0.00152 0.00090 0.00091
O14 0.00306 0.00875 -0.00388
O15 -0.03847 0.26620 -0.27386
O16 -0.01488 0.01672 -0.03577
O17 -0.11712 0.04454 -0.20513
O18 0.00386 -0.02670 0.00476
O19 -0.00086 0.00092 0.00069
O20 -0.00265 0.00083 0.00968
O21 0.00097 0.00009 0.00588
Mg1 0.00173 0.00977 -0.00240
Hg1 0.00076 0.01283 -0.00166
Hg2 0.00092 0.00590 -0.01132

B6 moved by 0.01500 -0.00001 0.00004
B1 0.00700 -0.03946 -0.02260
B2 -0.00038 -0.00110 0.00015
B3 0.01402 -0.00202 0.01046
B4 -0.00274 0.00353 0.00031
B5 -0.00494 -0.01477 0.00408
B6 -0.64095 0.12998 -0.20975
B7 0.00257 -0.01134 0.00735
B8 0.03838 -0.06534 0.03000
B9 -0.00808 0.00022 -0.00784
B10 -0.00182 -0.00407 -0.00165
B11 0.00835 -0.00905 -0.00837
B12 0.00495 -0.00205 0.00571
O1 -0.00109 -0.00029 -0.00086
O2 -0.01570 0.00045 0.00318
O3 0.25824 0.03511 0.19960
O4 -0.00009 -0.00648 -0.01109
O5 0.00418 0.00737 -0.00288
O6 -0.00758 -0.00052 0.00539
O7 -0.00380 0.00063 -0.00416
O8 -0.02519 0.01667 0.00607
O9 0.00124 0.01384 0.00458
O10 0.08854 -0.03035 -0.01881
O11 -0.00482 0.00609 0.00165
O12 -0.00054 -0.00004 -0.00097
O13 0.00360 -0.00193 -0.00048
O14 -0.00043 0.00237 -0.00352
O15 0.00218 0.02746 -0.01222
O16 -0.00998 0.01405 -0.02641
O17 0.00465 0.00262 0.00695
O18 0.24426 -0.09662 0.02237
O19 -0.00599 -0.00845 0.00490
O20 0.00332 -0.00172 -0.00060
O21 0.00335 0.00050 -0.00033
Mg1 0.05948 0.00608 -0.00853
Hg1 0.00576 0.01562 0.00726
Hg2 -0.01987 0.01305 0.02107

B6 moved by -0.01500 0.00001 -0.00004
B1 -0.03605 0.03102 0.02172
B2 -0.00488 -0.00152 -0.00265
B3 -0.00747 -0.00526 0.00559
B4 0.00041 -0.00159 -0.00037
B5 -0.00381 0.00803 -0.01016
B6 0.66155 -0.15360 0.19680
B7 -0.00590 0.00460 -0.00513
B8 -0.04154 0.07023 -0.03278
B9 0.01135 -0.00132 0.01219
B10 0.00148 -0.00292 0.00196
B11 -0.00966 0.00371 0.00950
B12 -0.00390 -0.00052 -0.00423
O1 0.00175 0.00353 -0.00323
O2 0.01078 0.00048 0.00293
O3 -0.25029 -0.03553 -0.19097
O4 0.00590 0.00360 0.00266
O5 -0.00422 -0.00906 0.00328
O6 0.00355 0.00764 -0.00625
O7 0.00795 -0.00277 0.00755
O8 0.02624 -0.01401 -0.00390
O9 -0.00080 -0.00325 0.00239
O10 -0.07250 0.02346 0.02929
O11 0.00117 0.00018 -0.00107
O12 0.00233 -0.00027 0.00122
O13 -0.00218 0.00142 -0.00397
O14 0.00590 0.00029 -0.00476
O15 -0.00526 -0.02386 0.00779
O16 0.00920 -0.00569 0.01488
O17 0.00718 -0.00414 0.01339
O18 -0.26346 0.11048 -0.03009
O19 0.00061 0.00665 -0.01190
O20 0.00039 0.00516 -0.00268
O21 -0.00167 0.00121 -0.00527
Mg1 -0.05923 -0.00069 0.01651
Hg1 -0.00212 -0.00306 -0.01306
Hg2 0.01723 -0.01259 -0.01716

B6 moved by -0.00220 0.01484 0.00004
B1 -0.07743 0.07058 0.01926
B2 -0.00299 0.00552 0.00495
B3 0.00136 0.00704 0.00025
B4 -0.00364 -0.00078 0.00342
B5 0.00455 0.02478 -0.00874
B6 0.24324 -0.50313 -0.15644
B7 -0.00223 0.00435 -0.00192
B8 -0.03883 0.05984 -0.02716
B9 0.00040 0.00166 -0.00544
B10 -0.00060 0.00857 0.00047
B11 -0.00413 0.01629 0.00404
B12 -0.00143 -0.00374 -0.00179
O1 -0.00151 -0.00015 -0.00879
O2 0.02462 0.00000 0.01538
O3 0.00074 0.07869 0.01977
O4 0.00381 -0.00345 -0.00688
O5 0.00212 0.00088 0.00193
O6 0.00036 -0.00176 -0.00443
O7 0.00493 -0.00181 0.00429
O8 0.01157 -0.01583 -0.00187
O9 -0.00341 -0.02697 -0.00464
O10 -0.02102 0.19385 0.13760
O11 -0.00059 -0.01070 0.00129
O12 0.00211 0.00213 -0.00015
O13 0.00118 -0.00102 -0.00125
O14 0.00386 -0.00595 0.00059
O15 -0.00355 -0.02555 0.00882
O16 0.00545 -0.00202 0.01154
O17 0.00424 -0.00725 0.01067
O18 -0.14115 0.15040 -0.03035
O19 -0.00469 0.00215 0.00252
O20 0.00255 -0.00082 -0.00380
O21 0.00235 -0.00308 -0.01051
Mg1 -0.01497 -0.01214 0.01312
Hg1 0.00178 -0.00349 -0.00238
Hg2 0.00101 0.00296 0.01665

B6 moved by 0.00220 -0.01484 -0.00004
B1 0.05020 -0.07951 -0.02098
B2 -0.00228 -0.00822 -0.00753
B3 0.00527 -0.01414 0.01581
B4 0.00128 0.00275 -0.00348
B5 -0.01340 -0.03168 0.00259
B6 -0.22734 0.51234 0.18161
B7 -0.00112 -0.01125 0.00417
B8 0.03554 -0.05553 0.02439
B9 0.00275 -0.00271 0.00974
B10 0.00024 -0.01562 -0.00010
B11 0.00299 -0.02182 -0.00300
B12 0.00247 0.00120 0.00326
O1 0.00220 0.00342 0.00477
O2 -0.03008 0.00079 -0.00944
O3 -0.00418 -0.08411 -0.03224
O4 0.00198 0.00057 -0.00156
O5 -0.00212 -0.00259 -0.00147
O6 -0.00447 0.00891 0.00358
O7 -0.00080 -0.00031 -0.00091
O8 -0.01058 0.01882 0.00402
O9 0.00371 0.03772 0.01180
O10 0.04135 -0.21520 -0.14533
O11 -0.00305 0.01704 -0.00071
O12 -0.00033 -0.00247 0.00041
O13 0.00027 0.00044 -0.00319
O14 0.00151 0.00861 -0.00891
O15 0.00061 0.02945 -0.01333
O16 -0.00629 0.01055 -0.02326
O17 0.00766 0.00581 0.00974
O18 0.13260 -0.14914 0.02531
O19 -0.00063 -0.00417 -0.00944
O20 0.00119 0.00426 0.00050
O21 -0.00065 0.00486 0.00502
Mg1 0.01532 0.01746 -0.00579
Hg1 0.00184 0.01612 -0.00329
Hg2 -0.00366 -0.00263 -0.01277

B6 moved by -0.00111 -0.00653 0.01346
B1 -0.04221 0.00820 -0.00585
B2 -0.00252 0.00350 0.00554
B3 0.00048 -0.00634 -0.00707
B4 -0.00021 0.00127 0.00630
B5 0.00129 -0.00116 0.00190
B6 -0.19878 0.02332 -0.50820
B7 0.00240 -0.00606 0.00806
B8 0.02705 -0.02089 0.00787
B9 0.00048 -0.01000 0.01110
B10 -0.00149 -0.00438 -0.00084
B11 0.00446 -0.00514 -0.00696
B12 0.00633 -0.00781 0.00948
O1 -0.00145 -0.00095 -0.00633
O2 0.00675 -0.00140 0.01665
O3 0.15867 0.00888 0.26515
O4 0.00178 -0.00593 -0.01106
O5 -0.00236 0.00425 -0.00696
O6 -0.00556 -0.00070 0.00337
O7 -0.00218 -0.00049 -0.00404
O8 -0.01286 0.00793 0.00601
O9 0.00621 -0.00581 -0.00426
O10 -0.00427 0.03028 0.14333
O11 -0.00340 0.00473 0.00467
O12 -0.00033 0.00275 -0.00555
O13 0.00060 0.00458 -0.00581
O14 0.00327 0.00341 -0.00027
O15 -0.00450 0.00836 -0.00324
O16 -0.00327 0.00621 -0.00917
O17 0.00259 -0.00115 0.00562
O18 0.04232 -0.07502 0.07578
O19 0.00345 0.00489 -0.00192
O20 0.00305 -0.00117 -0.00282
O21 0.00347 -0.00390 -0.00747
Mg1 0.01578 0.00865 -0.01040
Hg1 0.00471 0.01025 0.00718
Hg2 -0.00975 0.01688 0.03022

B6 moved by 0.00111 0.00653 -0.01346
B1 0.01395 -0.01631 0.00521
B2 -0.00273 -0.00620 -0.00809
B3 0.00607 -0.00082 0.02276
B4 -0.00213 0.00063 -0.00643
B5 -0.01005 -0.00570 -0.00789
B6 0.18938 -0.02675 0.49872
B7 -0.00565 -0.00076 -0.00571
B8 -0.02956 0.02495 -0.00978
B9 0.00260 0.00874 -0.00673
B10 0.00120 -0.00273 0.00111
B11 -0.00561 -0.00043 0.00796
B12 -0.00517 0.00525 -0.00792
O1 0.00213 0.00425 0.00230
O2 -0.01202 0.00212 -0.01053
O3 -0.14641 -0.00742 -0.26389
O4 0.00399 0.00302 0.00258
O5 0.00238 -0.00587 0.00731
O6 0.00143 0.00790 -0.00415
O7 0.00622 -0.00165 0.00732
O8 0.01375 -0.00497 -0.00388
O9 -0.00581 0.01651 0.01125
O10 0.02100 -0.04149 -0.13433
O11 -0.00026 0.00161 -0.00403
O12 0.00206 -0.00304 0.00585
O13 0.00086 -0.00505 0.00137
O14 0.00213 -0.00069 -0.00793
O15 0.00152 -0.00425 -0.00146
O16 0.00239 0.00227 -0.00266
O17 0.00921 -0.00035 0.01467
O18 -0.03780 0.07065 -0.07837
O19 -0.00856 -0.00673 -0.00487
O20 0.00063 0.00462 -0.00040
O21 -0.00173 0.00563 0.00201
Mg1 -0.01528 -0.00318 0.01755
Hg1 -0.00109 0.00235 -0.01278
Hg2 0.00700 -0.01605 -0.02613

B7 moved by 0.01500 -0.00001 0.00004
B1 -0.01285 0.00333 0.00437
B2 -0.00638 0.00332 -0.00837
B3 0.00324 -0.00230 0.01523
B4 0.00898 0.01181 0.00621
B5 0.05427 0.02692 0.03952
B6 0.00547 -0.00029 0.00559
B7 -0.59791 -0.12930 -0.31642
B8 -0.00294 -0.01240 0.01849
B9 0.00743 0.00506 0.00315
B10 -0.00140 0.00015 0.00436
B11 -0.00335 -0.00195 0.00036
B12 0.09136 0.04018 0.04245
O1 -0.00269 -0.00410 0.00078
O2 -0.00403 0.00073 -0.00182
O3 -0.00195 -0.00131 -0.00952
O4 0.00546 -0.00010 -0.00220
O5 -0.02903 0.00147 -0.00986
O6 -0.00015 0.00246 -0.00287
O7 0.25977 -0.01574 0.17620
O8 0.00704 -0.00166 -0.00475
O9 -0.01356 -0.00504 0.00129
O10 0.00869 -0.00757 0.00264
O11 0.00065 0.00180 -0.00262
O12 -0.01449 -0.03350 -0.00159
O13 -0.00265 -0.00441 -0.00153
O14 0.00353 -0.00072 -0.00943
O15 -0.00897 0.01326 -0.01785
O16 0.08805 -0.03314 0.04317
O17 0.16032 0.14865 0.04341
O18 -0.00004 0.00070 -0.00352
O19 -0.00425 -0.00181 -0.00922
O20 0.00242 -0.00161 -0.00612
O21 0.00216 0.00252 0.00071
Mg1 -0.00163 -0.00010 0.00887
Hg1 -0.00367 0.00102 -0.01347
Hg2 0.00312 -0.00631 0.00437

B7 moved by -0.01500 0.00001 -0.00004
B1 -0.01516 -0.01156 -0.00493
B2 0.00112 -0.00602 0.00589
B3 0.00336 -0.00477 0.00075
B4 -0.01143 -0.00996 -0.00637
B5 -0.06319 -0.03295 -0.04492
B6 -0.00302 -0.00037 -0.00417
B7 0.61186 0.11100 0.33773
B8 0.00029 0.01644 -0.02098
B9 -0.00453 -0.00620 0.00094
B10 0.00111 -0.00711 -0.00408
B11 0.00218 -0.00350 0.00069
B12 -0.09096 -0.04305 -0.04233
O1 0.00340 0.00739 -0.00484
O2 -0.00132 0.00003 0.00782
O3 0.00172 -0.00260 0.00096
O4 0.00029 -0.00288 -0.00631
O5 0.02882 -0.00303 0.01045
O6 -0.00395 0.00466 0.00206
O7 -0.27351 0.01455 -0.19399
O8 -0.00594 0.00433 0.00689
O9 0.01410 0.01595 0.00577
O10 0.00808 -0.00087 0.00640
O11 -0.00432 0.00444 0.00321
O12 0.01636 0.03341 0.00196
O13 0.00419 0.00385 -0.00287
O14 0.00185 0.00332 0.00118
O15 0.00606 -0.00932 0.01324
O16 -0.09003 0.04177 -0.05495
O17 -0.14588 -0.14033 -0.02063
O18 0.00504 -0.00460 0.00048
O19 -0.00106 -0.00019 0.00245
O20 0.00129 0.00502 0.00289
O21 -0.00043 -0.00080 -0.00626
Mg1 0.00202 0.00534 -0.00153
Hg1 0.00738 0.01175 0.00787
Hg2 -0.00580 0.00688 -0.00046

B7 moved by -0.00220 0.01484 0.00004
B1 -0.01128 0.01781 0.00824
B2 -0.00653 0.01508 -0.00866
B3 0.00149 0.00217 0.01017
B4 -0.00317 0.00922 0.00223
B5 0.05096 -0.00372 0.06185
B6 -0.00724 0.00631 -0.00031
B7 -0.04737 -0.69270 0.08450
B8 -0.03616 -0.03490 -0.07278
B9 -0.00220 -0.01012 0.00665
B10 -0.00023 -0.00472 0.00329
B11 0.00330 -0.01784 0.00377
B12 0.00081 -0.01533 0.01165
O1 0.00087 -0.00732 -0.00310
O2 -0.00622 -0.00773 0.00337
O3 0.00259 -0.00282 -0.00130
O4 0.00774 -0.00956 -0.00276
O5 0.00287 0.00353 0.00178
O6 -0.00401 0.00567 -0.00045
O7 -0.05122 0.07547 -0.03994
O8 -0.00604 0.01739 0.02004
O9 -0.01484 -0.01833 -0.01218
O10 0.01282 -0.01408 0.00282
O11 0.00025 0.00514 -0.00661
O12 0.00075 0.00835 -0.00720
O13 0.00439 0.00027 -0.00816
O14 0.00283 0.00114 -0.00588
O15 -0.00019 0.04205 -0.02063
O16 -0.04822 0.26111 -0.09176
O17 0.13339 0.32139 0.05197
O18 0.01336 -0.00981 0.01328
O19 -0.00354 -0.00065 -0.00423
O20 0.00340 -0.00021 -0.00348
O21 0.00088 -0.00393 0.00425
Mg1 0.00159 0.00444 -0.00366
Hg1 0.00281 0.05478 0.00636
Hg2 0.00136 0.00247 -0.00312

B7 moved by 0.00220 -0.01484 -0.00004
B1 -0.01673 -0.02603 -0.00877
B2 0.00134 -0.01763 0.00596
B3 0.00512 -0.00918 0.00593
B4 0.00090 -0.00714 -0.00233
B5 -0.05933 -0.00280 -0.06779
B6 0.00972 -0.00693 0.00179
B7 0.01632 0.69201 -0.10804
B8 0.03402 0.03895 0.07092
B9 0.00532 0.00928 -0.00239
B10 -0.00008 -0.00218 -0.00298
B11 -0.00453 0.01241 -0.00274
B12 0.00048 0.01352 -0.01002
O1 -0.00024 0.01052 -0.00089
O2 0.00088 0.00852 0.00255
O3 -0.00281 -0.00108 -0.00729
O4 -0.00193 0.00649 -0.00572
O5 -0.00316 -0.00520 -0.00153
O6 -0.00005 0.00142 -0.00038
O7 0.05792 -0.07953 0.04534
O8 0.00730 -0.01486 -0.01815
O9 0.01525 0.02932 0.01933
O10 0.00393 0.00561 0.00619
O11 -0.00388 0.00108 0.00713
O12 0.00096 -0.00893 0.00749
O13 -0.00295 -0.00096 0.00381
O14 0.00256 0.00142 -0.00242
O15 -0.00313 -0.03815 0.01562
O16 0.05504 -0.27688 0.09723
O17 -0.10462 -0.30295 -0.02558
O18 -0.00837 0.00595 -0.01628
O19 -0.00185 -0.00138 -0.00265
O20 0.00031 0.00354 0.00021
O21 0.00079 0.00571 -0.00970
Mg1 -0.00121 0.00075 0.01104
Hg1 0.00080 -0.04263 -0.01187
Hg2 -0.00407 -0.00205 0.00701

B7 moved by -0.00111 -0.00653 0.01346
B1 -0.01572 -0.01333 -0.00317
B2 0.00008 -0.01268 -0.00299
B3 0.00441 -0.00099 0.01651
B4 0.00233 0.00602 0.00044
B5 -0.01253 0.02096 -0.02538
B6 0.00999 -0.00524 0.00687
B7 -0.19374 0.37630 -0.49287
B8 0.03209 -0.00054 0.06491
B9 0.00420 0.01391 0.01151
B10 -0.00263 0.00128 0.00259
B11 -0.00852 0.01109 0.00967
B12 0.03635 0.03891 0.01585
O1 -0.00256 0.00416 0.00252
O2 -0.00159 0.00551 -0.00160
O3 -0.00249 -0.00031 -0.01172
O4 0.00075 0.00456 -0.00301
O5 -0.01251 -0.00673 -0.01285
O6 0.00302 0.00066 -0.00492
O7 0.15354 -0.04838 0.20980
O8 0.00502 -0.00595 -0.01602
O9 0.00768 0.01184 0.00963
O10 0.00557 0.00009 0.00392
O11 -0.00071 -0.00379 -0.00108
O12 -0.00565 -0.02837 0.00577
O13 -0.00099 -0.00799 0.00166
O14 0.00359 -0.00102 -0.00795
O15 -0.00552 -0.02050 0.00346
O16 0.05101 -0.19631 0.17690
O17 -0.03919 -0.11440 0.07347
O18 -0.00544 0.00568 -0.01247
O19 -0.00510 -0.00328 -0.01247
O20 0.00329 0.00005 -0.00436
O21 0.00095 0.00894 -0.00628
Mg1 -0.00106 -0.00390 0.01590
Hg1 -0.00512 -0.02782 -0.02012
Hg2 -0.00276 -0.00841 0.00789

B7 moved by 0.00111 0.00653 -0.01346
B1 -0.01232 0.00491 0.00252
B2 -0.00540 0.01020 0.00060
B3 0.00216 -0.00607 -0.00057
B4 -0.00471 -0.00405 -0.00050
B5 0.00340 -0.02763 0.01859
B6 -0.00748 0.00452 -0.00552
B7 0.19548 -0.35697 0.48823
B8 -0.03332 0.00441 -0.06625
B9 -0.00105 -0.01502 -0.00731
B10 0.00231 -0.00820 -0.00230
B11 0.00719 -0.01625 -0.00850
B12 -0.03557 -0.04116 -0.01448
O1 0.00325 -0.00095 -0.00662
O2 -0.00372 -0.00470 0.00763
O3 0.00229 -0.00357 0.00317
O4 0.00504 -0.00762 -0.00562
O5 0.01232 0.00507 0.01308
O6 -0.00703 0.00641 0.00407
O7 -0.16177 0.04445 -0.21245
O8 -0.00386 0.00847 0.01789
O9 -0.00713 -0.00070 -0.00243
O10 0.01116 -0.00844 0.00516
O11 -0.00294 0.00994 0.00171
O12 0.00749 0.02811 -0.00544
O13 0.00247 0.00739 -0.00609
O14 0.00180 0.00361 -0.00030
O15 0.00240 0.02420 -0.00789
O16 -0.04447 0.18205 -0.17830
O17 0.05046 0.11137 -0.05116
O18 0.01029 -0.00945 0.00949
O19 -0.00029 0.00132 0.00569
O20 0.00042 0.00331 0.00110
O21 0.00072 -0.00734 0.00073
Mg1 0.00145 0.00906 -0.00859
Hg1 0.00887 0.04041 0.01455
Hg2 0.00011 0.00893 -0.00392

B8 moved by 0.01500 -0.00001 0.00004
B1 -0.00507 0.00582 0.00695
B2 -0.00271 -0.00090 -0.00511
B3 0.01055 -0.01510 0.00553
B4 -0.00304 0.00180 -0.00193
B5 -0.01775 0.04272 -0.04562
B6 0.04102 -0.03244 0.02031
B7 -0.00325 -0.03955 0.02017
B8 -0.51394 -0.02790 0.06121
B9 0.00117 -0.00458 0.00425
B10 0.01012 -0.00898 0.00680
B11 0.04788 -0.06202 -0.02576
B12 0.00441 -0.00101 0.00076
O1 0.00166 0.00069 -0.00079
O2 -0.00765 0.00100 -0.00008
O3 -0.01448 -0.00400 -0.01315
O4 0.00258 -0.00245 -0.00282
O5 -0.00026 0.00046 -0.00029
O6 -0.03111 0.01291 0.01239
O7 -0.00281 0.00182 0.00056
O8 0.16117 -0.01758 -0.06000
O9 -0.01228 -0.01692 0.00868
O10 0.00212 -0.00002 0.00557
O11 -0.00728 0.03282 0.00183
O12 -0.00058 0.00002 0.00067
O13 0.00186 0.00151 -0.00325
O14 -0.00101 0.00494 -0.00592
O15 0.17764 0.09549 0.00124
O16 0.04702 0.00775 -0.01606
O17 0.03038 0.00506 0.03161
O18 0.08758 -0.03871 0.00554
O19 -0.00207 0.00543 -0.00543
O20 0.00085 0.00204 -0.00181
O21 0.00331 -0.00155 0.00214
Mg1 -0.00628 0.03040 -0.01066
Hg1 0.00148 0.01807 -0.00314
Hg2 -0.00121 0.00299 0.00561

B8 moved by -0.01500 0.00001 -0.00004
B1 -0.02299 -0.01396 -0.00753
B2 -0.00257 -0.00174 0.00260
B3 -0.00400 0.00820 0.01056
B4 0.00066 0.00019 0.00187
B5 0.00903 -0.04917 0.03934
B6 -0.03902 0.03121 -0.01862
B7 0.00001 0.03235 -0.01800
B8 0.52187 0.01608 -0.07523
B9 0.00191 0.00352 -0.00006
B10 -0.01051 0.00208 -0.00641
B11 -0.05001 0.05667 0.02752
B12 -0.00331 -0.00155 0.00071
O1 -0.00098 0.00254 -0.00325
O2 0.00233 -0.00027 0.00607
O3 0.01453 0.00021 0.00461
O4 0.00321 -0.00051 -0.00569
O5 0.00028 -0.00206 0.00071
O6 0.02694 -0.00569 -0.01315
O7 0.00676 -0.00380 0.00274
O8 -0.17760 0.02598 0.07349
O9 0.01256 0.02792 -0.00169
O10 0.01481 -0.00855 0.00335
O11 0.00378 -0.02689 -0.00135
O12 0.00230 -0.00033 -0.00041
O13 -0.00038 -0.00210 -0.00119
O14 0.00642 -0.00236 -0.00238
O15 -0.17227 -0.08005 -0.00652
O16 -0.04842 0.00068 0.00376
O17 -0.01832 -0.00652 -0.01105
O18 -0.08246 0.03396 -0.00820
O19 -0.00333 -0.00749 -0.00138
O20 0.00288 0.00134 -0.00147
O21 -0.00161 0.00330 -0.00771
Mg1 0.00686 -0.02541 0.01822
Hg1 0.00217 -0.00526 -0.00256
Hg2 -0.00150 -0.00249 -0.00168

B8 moved by -0.00220 0.01484 0.00004
B1 -0.02003 0.02478 0.00936
B2 -0.00302 -0.00136 -0.00396
B3 0.00131 0.01922 0.01012
B4 -0.00384 0.00215 0.00536
B5 0.01198 0.07901 -0.04552
B6 -0.07134 0.05147 -0.00942
B7 -0.01560 -0.03768 -0.02433
B8 0.04372 -0.58862 0.08004
B9 -0.00074 0.00442 -0.00214
B10 -0.00132 0.00477 0.01086
B11 -0.03141 0.02389 0.02619
B12 -0.00053 -0.00212 -0.00192
O1 0.00132 0.00182 -0.00322
O2 -0.00532 -0.01426 0.00256
O3 0.03177 -0.00315 0.01585
O4 0.00295 -0.00110 -0.00424
O5 0.00039 -0.00233 0.00332
O6 0.00566 0.00021 -0.01307
O7 0.00164 0.00659 0.00180
O8 -0.04422 0.09309 0.01762
O9 -0.00951 -0.02950 -0.00186
O10 0.02976 -0.03387 -0.00642
O11 0.00550 -0.01569 -0.00487
O12 0.00200 -0.00028 -0.00134
O13 0.00145 -0.00403 -0.00257
O14 0.00222 -0.00725 -0.00515
O15 0.06933 0.15627 -0.00074
O16 -0.00800 0.09005 -0.00665
O17 0.02124 0.00524 0.03204
O18 -0.04839 0.18238 -0.06261
O19 -0.00427 -0.01279 0.00044
O20 0.00440 0.00279 -0.00900
O21 -0.00127 0.00495 0.00211
Mg1 0.02555 -0.00232 -0.01614
Hg1 0.00774 0.01079 0.01594
Hg2 -0.00108 -0.00754 -0.00841

B8 moved by 0.00220 -0.01484 -0.00004
B1 -0.00795 -0.03308 -0.01000
B2 -0.00226 -0.00128 0.00142
B3 0.00529 -0.02634 0.00596
B4 0.00150 -0.00013 -0.00544
B5 -0.01993 -0.08516 0.03892
B6 0.07420 -0.05327 0.01157
B7 0.01226 0.03014 0.02664
B8 -0.06379 0.60820 -0.09493
B9 0.00385 -0.00553 0.00640
B10 0.00106 -0.01184 -0.01055
B11 0.02969 -0.02981 -0.02472
B12 0.00165 -0.00045 0.00347
O1 -0.00066 0.00141 -0.00079
O2 0.00005 0.01512 0.00342
O3 -0.03211 -0.00062 -0.02461
O4 0.00284 -0.00186 -0.00425
O5 -0.00038 0.00074 -0.00293
O6 -0.00997 0.00707 0.01244
O7 0.00236 -0.00860 0.00148
O8 0.04428 -0.09007 -0.01486
O9 0.00980 0.04069 0.00887
O10 -0.01313 0.02562 0.01539
O11 -0.00908 0.02203 0.00539
O12 -0.00028 -0.00006 0.00157
O13 0.00003 0.00347 -0.00188
O14 0.00318 0.00992 -0.00316
O15 -0.06307 -0.14418 -0.00437
O16 0.00738 -0.08203 -0.00497
O17 -0.00930 -0.00648 -0.01163
O18 0.06269 -0.20952 0.07112
O19 -0.00113 0.01085 -0.00730
O20 -0.00071 0.00059 0.00575
O21 0.00299 -0.00326 -0.00767
Mg1 -0.02544 0.00766 0.02377
Hg1 -0.00424 0.00197 -0.02188
Hg2 -0.00162 0.00811 0.01236

B8 moved by -0.00111 -0.00653 0.01346
B1 -0.00917 -0.02398 -0.00969
B2 -0.00719 0.00262 0.01107
B3 -0.00219 -0.00492 0.01097
B4 -0.00148 0.00956 0.01098
B5 -0.03424 -0.06338 0.01118
B6 0.05599 -0.03851 0.00454
B7 0.02195 -0.04639 0.04578
B8 0.10798 0.36335 -0.34514
B9 0.00701 -0.00506 0.01592
B10 -0.00694 0.00313 -0.00155
B11 -0.01848 0.03249 0.01451
B12 0.01143 0.00082 0.01215
O1 0.00185 -0.00336 -0.00658
O2 0.00102 0.00649 0.00931
O3 -0.01666 0.00487 -0.02178
O4 0.00472 -0.00393 -0.00852
O5 -0.00588 0.00188 -0.00927
O6 0.01064 -0.00339 -0.01005
O7 -0.01523 0.00398 -0.01539
O8 -0.05295 -0.03304 0.08672
O9 0.01007 0.02830 0.00863
O10 -0.01275 0.02146 0.01900
O11 -0.00048 -0.01225 0.00160
O12 -0.00650 -0.00444 -0.00803
O13 0.00132 0.00096 -0.01041
O14 0.00556 0.00056 -0.00456
O15 -0.05405 -0.08641 0.06309
O16 -0.01166 -0.04057 0.01290
O17 0.00851 0.01502 0.00530
O18 0.02753 -0.14330 0.10228
O19 -0.00477 0.00545 -0.01287
O20 0.00502 -0.00276 -0.00872
O21 0.00383 -0.00268 -0.01964
Mg1 -0.02445 -0.02346 0.03127
Hg1 -0.00015 0.03999 -0.00645
Hg2 0.00083 0.00093 0.02146

B8 moved by 0.00111 0.00653 -0.01346
B1 -0.01883 0.01565 0.00905
B2 0.00185 -0.00519 -0.01353
B3 0.00879 -0.00224 0.00503
B4 -0.00087 -0.00755 -0.01108
B5 0.02600 0.05709 -0.01683
B6 -0.05333 0.03723 -0.00297
B7 -0.02594 0.03932 -0.04474
B8 -0.11232 -0.34793 0.34527
B9 -0.00393 0.00397 -0.01173
B10 0.00667 -0.01012 0.00179
B11 0.01717 -0.03805 -0.01337
B12 -0.01029 -0.00338 -0.01063
O1 -0.00119 0.00656 0.00253
O2 -0.00632 -0.00565 -0.00330
O3 0.01635 -0.00868 0.01317
O4 0.00110 0.00087 -0.00007
O5 0.00589 -0.00346 0.00969
O6 -0.01486 0.01061 0.00940
O7 0.01918 -0.00592 0.01872
O8 0.05136 0.03651 -0.08403
O9 -0.00974 -0.01709 -0.00166
O10 0.02941 -0.02972 -0.00999
O11 -0.00319 0.01853 -0.00103
O12 0.00824 0.00412 0.00828
O13 0.00017 -0.00154 0.00600
O14 -0.00018 0.00209 -0.00370
O15 0.05340 0.09236 -0.06698
O16 0.00894 0.04898 -0.03268
O17 0.00327 -0.01648 0.01490
O18 -0.01725 0.12551 -0.10073
O19 -0.00060 -0.00738 0.00608
O20 -0.00135 0.00610 0.00549
O21 -0.00209 0.00436 0.01395
Mg1 0.02427 0.02826 -0.02361
Hg1 0.00371 -0.02733 0.00077
Hg2 -0.00344 -0.00039 -0.01745

B9 moved by 0.01500 -0.00001 0.00004
B1 -0.00877 -0.00119 0.00304
B2 0.00087 0.00074 -0.00190
B3 0.04542 0.01743 0.05223
B4 -0.02299 -0.02155 -0.00531
B5 -0.00311 -0.00097 0.00288
B6 -0.00852 -0.00299 -0.00253
B7 0.00441 -0.00634 0.00322
B8 -0.00148 -0.00029 0.00370
B9 -0.51888 -0.06607 -0.28970
B10 0.00655 0.00041 -0.00290
B11 0.00058 0.00619 -0.00124
B12 0.07543 -0.01446 0.05088
O1 0.00107 -0.00321 0.00244
O2 -0.01208 0.00170 -0.00638
O3 -0.00191 -0.00259 0.00382
O4 0.00038 -0.00345 -0.00537
O5 0.18561 0.09704 0.08601
O6 -0.00346 0.00110 0.00134
O7 -0.02205 -0.00410 -0.00357
O8 0.00191 -0.00143 -0.00016
O9 -0.00190 0.00177 0.00051
O10 0.00847 -0.00250 0.00393
O11 -0.00373 -0.01172 -0.00612
O12 -0.00008 0.02239 -0.00397
O13 0.10393 0.04666 -0.00779
O14 -0.01494 -0.00621 -0.00241
O15 -0.00124 0.00273 -0.00477
O16 -0.00211 0.00609 -0.00998
O17 0.00499 -0.00296 0.00579
O18 0.00567 0.00342 -0.00554
O19 0.15644 -0.07063 0.13515
O20 0.00695 -0.00046 0.00108
O21 0.00527 0.00361 0.00140
Mg1 0.01015 -0.01424 0.00793
Hg1 0.00522 0.00627 -0.00099
Hg2 -0.00203 0.01983 -0.00473

B9 moved by -0.01500 0.00001 -0.00004
B1 -0.01923 -0.00704 -0.00368
B2 -0.00608 -0.00334 -0.00061
B3 -0.03835 -0.02433 -0.03702
B4 0.02006 0.02327 0.00523
B5 -0.00573 -0.00599 -0.00891
B6 0.01095 0.00231 0.00393
B7 -0.00754 -0.00054 -0.00085
B8 -0.00073 0.00452 -0.00620
B9 0.51216 0.04567 0.29359
B10 -0.00689 -0.00775 0.00321
B11 -0.00170 -0.01163 0.00230
B12 -0.07389 0.01232 -0.04825
O1 -0.00032 0.00630 -0.00635
O2 0.00653 -0.00095 0.01217
O3 0.00171 -0.00135 -0.01239
O4 0.00539 0.00054 -0.00310
O5 -0.17583 -0.08743 -0.07555
O6 -0.00070 0.00608 -0.00214
O7 0.02642 0.00191 0.00680
O8 -0.00077 0.00406 0.00227
O9 0.00220 0.00917 0.00655
O10 0.00828 -0.00593 0.00511
O11 0.00000 0.01796 0.00672
O12 0.00195 -0.02264 0.00425
O13 -0.10103 -0.04373 0.00236
O14 0.02019 0.00896 -0.00568
O15 -0.00180 0.00128 0.00015
O16 0.00120 0.00240 -0.00169
O17 0.00682 0.00148 0.01454
O18 -0.00076 -0.00724 0.00232
O19 -0.16388 0.07319 -0.15105
O20 -0.00306 0.00389 -0.00440
O21 -0.00361 -0.00189 -0.00695
Mg1 -0.00971 0.01954 -0.00064
Hg1 -0.00151 0.00636 -0.00475
Hg2 -0.00072 -0.01939 0.00874

B9 moved by -0.00220 0.01484 0.00004
B1 -0.01620 -0.00819 -0.00279
B2 -0.00261 0.01718 0.00775
B3 -0.01663 -0.04865 -0.00538
B4 -0.06497 0.06618 -0.04105
B5 -0.00342 -0.00432 0.00138
B6 0.00343 0.00231 -0.00794
B7 0.00298 -0.01193 0.01291
B8 -0.00502 0.00685 -0.00515
B9 0.02245 -0.76469 0.20270
B10 -0.00432 -0.01303 0.01230
B11 -0.00145 0.00044 0.01428
B12 0.01602 -0.05162 0.01920
O1 0.00002 -0.02026 0.00395
O2 0.00572 0.00042 0.01569
O3 -0.00100 -0.00650 -0.00140
O4 0.00257 -0.01012 -0.00672
O5 0.07046 0.17438 0.05643
O6 -0.00144 0.00204 -0.00865
O7 -0.01182 0.00172 -0.01048
O8 0.00242 -0.00166 -0.00018
O9 0.00043 0.00697 0.00400
O10 0.00825 -0.00310 0.00820
O11 -0.00415 0.01919 -0.00125
O12 0.01744 0.02779 0.00578
O13 0.02651 0.39096 -0.08830
O14 0.01425 0.01938 -0.00969
O15 -0.00124 0.00253 -0.00392
O16 -0.00238 0.01243 -0.00296
O17 0.00507 -0.00140 0.00541
O18 0.00440 -0.00746 0.00280
O19 -0.09801 0.17044 -0.13677
O20 0.02349 -0.00975 -0.00790
O21 0.00316 -0.01561 -0.01102
Mg1 -0.00749 0.02008 -0.00653
Hg1 0.00916 0.01229 -0.01988
Hg2 0.00396 0.02473 0.00518

B9 moved by 0.00220 -0.01484 -0.00004
B1 -0.01179 -0.00004 0.00225
B2 -0.00271 -0.01982 -0.01016
B3 0.02339 0.04206 0.02153
B4 0.06342 -0.06558 0.04193
B5 -0.00541 -0.00262 -0.00743
B6 -0.00095 -0.00306 0.00935
B7 -0.00632 0.00501 -0.01074
B8 0.00284 -0.00262 0.00257
B9 -0.01423 0.80342 -0.21081
B10 0.00413 0.00628 -0.01214
B11 0.00026 -0.00595 -0.01334
B12 -0.01527 0.04974 -0.01809
O1 0.00082 0.02336 -0.00793
O2 -0.01123 0.00038 -0.01000
O3 0.00076 0.00264 -0.00717
O4 0.00325 0.00717 -0.00181
O5 -0.06465 -0.17419 -0.05207
O6 -0.00263 0.00507 0.00792
O7 0.01621 -0.00385 0.01400
O8 -0.00130 0.00431 0.00233
O9 -0.00012 0.00395 0.00303
O10 0.00850 -0.00530 0.00082
O11 0.00055 -0.01299 0.00191
O12 -0.01602 -0.02833 -0.00567
O13 -0.03235 -0.43273 0.09939
O14 -0.00890 -0.01693 0.00145
O15 -0.00181 0.00147 -0.00066
O16 0.00151 -0.00396 -0.00863
O17 0.00680 -0.00003 0.01495
O18 0.00046 0.00364 -0.00598
O19 0.08861 -0.17226 0.12241
O20 -0.02011 0.01324 0.00471
O21 -0.00142 0.01724 0.00541
Mg1 0.00773 -0.01486 0.01371
Hg1 -0.00550 0.00043 0.01416
Hg2 -0.00650 -0.02423 -0.00121

B9 moved by -0.00111 -0.00653 0.01346
B1 -0.00917 0.00250 0.00822
B2 -0.00178 -0.01298 -0.00738
B3 0.05425 0.04220 0.06278
B4 0.04494 -0.05629 0.02502
B5 -0.00010 0.00152 0.00411
B6 -0.00732 -0.00934 0.00913
B7 -0.00363 0.00497 0.00713
B8 0.00257 -0.00322 0.01199
B9 -0.18359 0.50851 -0.58466
B10 0.00558 0.01601 -0.01636
B11 0.00230 0.00992 -0.01240
B12 0.02537 0.01946 0.01350
O1 0.00147 0.01468 -0.00567
O2 -0.01370 0.00234 -0.01697
O3 -0.00031 0.00401 0.00071
O4 0.00268 0.00311 -0.00325
O5 0.02288 -0.03600 0.08540
O6 -0.00398 0.00030 0.00969
O7 0.00155 -0.00545 -0.00106
O8 0.00160 -0.00096 -0.00096
O9 -0.00318 -0.00116 -0.00151
O10 0.00948 -0.00274 -0.00081
O11 -0.00298 -0.02302 -0.00456
O12 -0.01478 -0.00271 -0.00747
O13 -0.03226 -0.29073 0.13431
O14 -0.01531 -0.02297 0.00237
O15 -0.00219 0.00171 -0.00562
O16 -0.00123 0.00140 -0.01660
O17 0.00266 -0.00471 0.00541
O18 0.00186 0.00795 -0.00961
O19 0.13088 -0.15842 0.27871
O20 -0.02243 0.00963 0.01178
O21 0.00200 0.01297 0.00845
Mg1 0.01172 -0.02570 0.01104
Hg1 -0.00226 -0.00332 0.01446
Hg2 -0.00358 -0.00340 -0.00932

B9 moved by 0.00111 0.00653 -0.01346
B1 -0.01882 -0.01085 -0.00886
B2 -0.00348 0.01029 0.00481
B3 -0.04849 -0.04949 -0.04727
B4 -0.04693 0.05734 -0.02535
B5 -0.00876 -0.00850 -0.01021
B6 0.00995 0.00878 -0.00774
B7 0.00020 -0.01173 -0.00500
B8 -0.00479 0.00754 -0.01452
B9 0.21074 -0.49830 0.61194
B10 -0.00591 -0.02302 0.01672
B11 -0.00351 -0.01546 0.01355
B12 -0.02414 -0.02150 -0.01260
O1 -0.00073 -0.01144 0.00181
O2 0.00835 -0.00152 0.02273
O3 0.00002 -0.00796 -0.00940
O4 0.00311 -0.00599 -0.00520
O5 -0.02443 0.03331 -0.08624
O6 -0.00008 0.00683 -0.01054
O7 0.00287 0.00332 0.00462
O8 -0.00044 0.00358 0.00304
O9 0.00350 0.01215 0.00860
O10 0.00722 -0.00569 0.00988
O11 -0.00062 0.02951 0.00520
O12 0.01645 0.00213 0.00785
O13 0.03159 0.26734 -0.13534
O14 0.02095 0.02576 -0.01068
O15 -0.00085 0.00226 0.00103
O16 0.00041 0.00701 0.00496
O17 0.00922 0.00327 0.01500
O18 0.00301 -0.01190 0.00647
O19 -0.15647 0.16957 -0.30962
O20 0.02613 -0.00619 -0.01506
O21 -0.00034 -0.01122 -0.01405
Mg1 -0.01157 0.03112 -0.00369
Hg1 0.00582 0.01590 -0.02019
Hg2 0.00086 0.00376 0.01338

B10 moved by 0.01500 -0.00001 0.00004
B1 -0.01606 -0.00326 -0.00681
B2 0.00737 0.00039 0.00340
B3 0.01169 0.03911 -0.00031
B4 0.05550 -0.01950 -0.04196
B5 -0.00531 -0.00666 -0.00339
B6 -0.00037 -0.00101 -0.00124
B7 -0.00290 -0.00366 -0.00182
B8 0.00927 0.00247 -0.00782
B9 0.00823 -0.00359 0.00735
B10 -0.67020 0.02206 0.27175
B11 0.08297 -0.01371 -0.05173
B12 -0.00192 -0.01302 0.00493
O1 -0.01583 -0.00347 0.00918
O2 -0.00264 -0.00361 0.00605
O3 0.00404 0.00143 -0.00635
O4 0.00388 -0.00129 -0.00598
O5 -0.00173 0.00100 -0.00319
O6 0.21670 -0.14833 -0.05436
O7 0.00565 0.00140 0.00239
O8 -0.02221 0.01459 0.01158
O9 0.00209 0.00686 0.00646
O10 0.00874 -0.00487 0.00717
O11 -0.01490 -0.01614 0.00970
O12 0.00140 0.01839 0.01292
O13 -0.01920 0.00868 -0.00507
O14 0.09702 0.02583 -0.02579
O15 -0.00027 -0.00031 -0.00376
O16 -0.00112 0.00577 -0.00137
O17 0.00598 0.00033 0.01237
O18 0.00039 -0.00069 -0.00160
O19 -0.00249 -0.00203 -0.00855
O20 0.27778 0.07660 -0.13622
O21 -0.01087 -0.00252 -0.00586
Mg1 0.00465 -0.00080 0.00792
Hg1 0.00141 0.00532 -0.00577
Hg2 -0.01672 0.01826 0.00580

B10 moved by -0.01500 0.00001 -0.00004
B1 -0.01191 -0.00508 0.00639
B2 -0.01265 -0.00310 -0.00589
B3 -0.00564 -0.04571 0.01605
B4 -0.05838 0.02089 0.04300
B5 -0.00345 -0.00020 -0.00263
B6 0.00293 0.00034 0.00269
B7 -0.00042 -0.00319 0.00411
B8 -0.01145 0.00171 0.00528
B9 -0.00515 0.00291 -0.00327
B10 0.67904 0.00208 -0.28351
B11 -0.08355 0.00720 0.05188
B12 0.00309 0.01052 -0.00352
O1 0.01635 0.00678 -0.01301
O2 -0.00257 0.00455 -0.00030
O3 -0.00429 -0.00537 -0.00230
O4 0.00195 -0.00161 -0.00247
O5 0.00170 -0.00269 0.00363
O6 -0.20855 0.13955 0.04798
O7 -0.00156 -0.00354 0.00097
O8 0.02361 -0.01197 -0.00965
O9 -0.00180 0.00405 0.00052
O10 0.00799 -0.00355 0.00184
O11 0.01144 0.02226 -0.00909
O12 0.00028 -0.01893 -0.01288
O13 0.02078 -0.00949 0.00050
O14 -0.09277 -0.02648 0.01861
O15 -0.00279 0.00430 -0.00075
O16 0.00024 0.00272 -0.01034
O17 0.00586 -0.00182 0.00796
O18 0.00447 -0.00314 -0.00160
O19 -0.00271 -0.00003 0.00184
O20 -0.29459 -0.08379 0.15006
O21 0.01255 0.00428 0.00032
Mg1 -0.00433 0.00601 -0.00057
Hg1 0.00219 0.00727 0.00012
Hg2 0.01412 -0.01771 -0.00195

B10 moved by -0.00220 0.01484 0.00004
B1 -0.02063 0.00431 -0.02355
B2 -0.00619 0.00165 -0.00630
B3 0.08103 0.02341 -0.04231
B4 0.00059 -0.01940 -0.01192
B5 -0.00913 -0.01968 -0.00163
B6 0.00087 0.01177 0.00581
B7 0.00213 -0.00415 0.00676
B8 -0.00811 0.00960 0.01016
B9 0.00452 -0.00922 0.01877
B10 0.09326 -0.85922 0.09589
B11 -0.05835 -0.03998 0.05464
B12 -0.00370 0.00089 0.01619
O1 0.00071 0.00258 0.00055
O2 -0.00813 -0.01629 0.02281
O3 -0.00045 -0.01422 -0.00768
O4 0.00411 -0.00149 0.00335
O5 0.00112 -0.00346 -0.00707
O6 -0.17324 0.26665 0.04213
O7 -0.00020 -0.00267 -0.00393
O8 0.02057 -0.01025 -0.01619
O9 0.00431 0.01349 0.01356
O10 0.01249 -0.01248 0.00451
O11 -0.01247 0.04926 0.00008
O12 0.00379 0.01033 0.00049
O13 -0.00846 0.01958 -0.00476
O14 0.03160 0.44421 -0.09434
O15 -0.00274 0.00981 -0.01084
O16 -0.00106 0.00235 -0.01196
O17 0.00533 0.00056 0.00858
O18 0.00593 -0.01035 -0.00273
O19 -0.02389 -0.01112 -0.00879
O20 0.05283 0.11096 -0.03270
O21 0.00295 -0.00402 -0.00127
Mg1 -0.00105 0.02192 0.00371
Hg1 0.00402 0.00380 -0.00903
Hg2 0.00563 0.03091 -0.01099

B10 moved by 0.00220 -0.01484 -0.00004
B1 -0.00740 -0.01263 0.02293
B2 0.00101 -0.00420 0.00380
B3 -0.07391 -0.02960 0.05784
B4 -0.00258 0.02083 0.01159
B5 0.00031 0.01264 -0.00432
B6 0.00155 -0.01242 -0.00448
B7 -0.00541 -0.00274 -0.00445
B8 0.00588 -0.00528 -0.01273
B9 -0.00145 0.00798 -0.01445
B10 -0.12425 0.82520 -0.07399
B11 0.05737 0.03412 -0.05350
B12 0.00475 -0.00357 -0.01452
O1 -0.00027 0.00055 -0.00434
O2 0.00289 0.01714 -0.01698
O3 0.00025 0.01032 -0.00088
O4 0.00163 -0.00149 -0.01188
O5 -0.00106 0.00190 0.00742
O6 0.19065 -0.27598 -0.05009
O7 0.00431 0.00057 0.00723
O8 -0.01932 0.01280 0.01809
O9 -0.00397 -0.00249 -0.00649
O10 0.00426 0.00406 0.00458
O11 0.00835 -0.04296 0.00083
O12 -0.00201 -0.01043 -0.00013
O13 0.00989 -0.01999 0.00030
O14 -0.01761 -0.40001 0.07220
O15 -0.00029 -0.00586 0.00621
O16 0.00018 0.00615 0.00025
O17 0.00651 -0.00201 0.01176
O18 -0.00100 0.00645 -0.00043
O19 0.01842 0.00907 0.00194
O20 -0.04897 -0.10533 0.02886
O21 -0.00126 0.00567 -0.00431
Mg1 0.00146 -0.01661 0.00366
Hg1 -0.00043 0.00884 0.00326
Hg2 -0.00849 -0.03066 0.01523

B10 moved by -0.00111 -0.00653 0.01346
B1 -0.01088 -0.01698 0.01529
B2 -0.00347 -0.00690 -0.00116
B3 -0.04826 -0.04809 0.04188
B4 -0.04219 0.01712 0.04431
B5 0.00283 -0.00163 0.01091
B6 0.00002 -0.00550 -0.00233
B7 0.00062 0.00030 0.00348
B8 0.00637 0.00935 -0.00133
B9 -0.00343 0.01443 -0.01758
B10 0.30486 0.47178 -0.44242
B11 -0.02117 0.03192 -0.00043
B12 0.00367 0.01363 -0.00898
O1 0.00610 0.00516 -0.00888
O2 -0.00109 0.01061 -0.00636
O3 -0.00196 0.00350 0.00124
O4 -0.00033 0.00074 -0.00819
O5 0.00045 -0.00317 0.00780
O6 0.00308 -0.06208 0.06913
O7 -0.00157 -0.00391 0.00174
O8 -0.00414 -0.00145 0.00521
O9 -0.00166 0.00632 -0.00573
O10 0.00564 0.00271 0.00303
O11 0.01077 -0.01121 -0.00275
O12 -0.00081 -0.01892 -0.00923
O13 0.01671 -0.02157 0.00169
O14 -0.04053 -0.25758 0.12418
O15 -0.00737 -0.00638 -0.00707
O16 -0.00247 -0.00006 -0.00996
O17 0.00121 -0.00252 0.00426
O18 0.00135 -0.00131 -0.00033
O19 0.01711 0.00691 0.00741
O20 -0.20104 -0.10039 0.17750
O21 0.00741 0.00735 -0.00017
Mg1 -0.00157 -0.00595 -0.00057
Hg1 0.00333 0.00916 0.01043
Hg2 0.00240 -0.03534 0.00401

B10 moved by 0.00111 0.00653 -0.01346
B1 -0.01719 0.00887 -0.01587
B2 -0.00168 0.00422 -0.00150
B3 0.05556 0.04186 -0.02559
B4 0.03898 -0.01530 -0.04440
B5 -0.01178 -0.00534 -0.01707
B6 0.00250 0.00491 0.00385
B7 -0.00397 -0.00718 -0.00123
B8 -0.00878 -0.00519 -0.00100
B9 0.00647 -0.01551 0.02168
B10 -0.28793 -0.49686 0.43596
B11 0.01981 -0.03778 0.00224
B12 -0.00260 -0.01610 0.01036
O1 -0.00542 -0.00193 0.00504
O2 -0.00430 -0.00990 0.01224
O3 0.00169 -0.00747 -0.00987
O4 0.00606 -0.00363 -0.00025
O5 -0.00037 0.00158 -0.00730
O6 -0.00967 0.07191 -0.06968
O7 0.00569 0.00179 0.00165
O8 0.00557 0.00393 -0.00338
O9 0.00200 0.00457 0.01280
O10 0.01115 -0.01121 0.00596
O11 -0.01439 0.01774 0.00315
O12 0.00262 0.01851 0.00953
O13 -0.01511 0.02100 -0.00605
O14 0.04924 0.28139 -0.13444
O15 0.00447 0.01060 0.00250
O16 0.00164 0.00855 -0.00175
O17 0.01068 0.00107 0.01612
O18 0.00355 -0.00256 -0.00292
O19 -0.02230 -0.00888 -0.01419
O20 0.18646 0.09768 -0.17300
O21 -0.00573 -0.00561 -0.00528
Mg1 0.00192 0.01125 0.00796
Hg1 0.00033 0.00352 -0.01609
Hg2 -0.00515 0.03553 -0.00018

B11 moved by 0.01500 -0.00001 0.00004
B1 -0.01658 -0.00739 0.00109
B2 -0.00833 0.00294 -0.00141
B3 -0.01831 -0.01154 0.02671
B4 0.00483 -0.00263 -0.00416
B5 0.00319 0.00089 -0.00528
B6 0.01022 -0.00262 0.00594
B7 -0.00442 0.00012 -0.00607
B8 0.04766 -0.02185 -0.02864
B9 0.00263 -0.00119 0.00501
B10 0.08270 -0.04920 -0.03748
B11 -0.54864 0.05807 0.28253
B12 -0.00053 -0.00386 -0.00175
O1 -0.00056 0.00149 -0.00063
O2 0.00424 -0.00448 0.00256
O3 -0.00059 -0.00558 -0.01158
O4 0.00555 -0.00280 0.00175
O5 -0.00043 -0.00026 0.00080
O6 0.22061 0.05474 -0.13590
O7 0.00542 -0.00081 0.00467
O8 0.14592 -0.11843 -0.06541
O9 -0.00108 0.00471 0.00292
O10 0.00767 -0.00297 0.00355
O11 0.10224 0.07248 -0.03848
O12 0.00158 0.00230 0.00282
O13 0.00199 0.00327 -0.00263
O14 0.00590 0.02717 -0.01318
O15 -0.02003 -0.00410 0.00106
O16 -0.00424 0.00691 0.00790
O17 0.00463 -0.00167 0.01119
O18 -0.01018 0.00538 -0.00198
O19 -0.00131 -0.00185 -0.00698
O20 -0.02679 0.00121 0.00612
O21 0.00166 -0.00079 -0.00748
Mg1 -0.00497 -0.00965 0.01534
Hg1 0.00148 0.00032 -0.00892
Hg2 0.00690 0.01170 -0.00403

B11 moved by -0.01500 0.00001 -0.00004
B1 -0.01138 -0.00076 -0.00162
B2 0.00306 -0.00560 -0.00115
B3 0.02558 0.00441 -0.01078
B4 -0.00731 0.00467 0.00416
B5 -0.01207 -0.00761 -0.00102
B6 -0.00771 0.00195 -0.00451
B7 0.00106 -0.00706 0.00838
B8 -0.05027 0.02514 0.02576
B9 0.00039 0.00015 -0.00090
B10 -0.08369 0.04254 0.03900
B11 0.56391 -0.04811 -0.29710
B12 0.00160 0.00133 0.00323
O1 0.00125 0.00177 -0.00341
O2 -0.00974 0.00535 0.00334
O3 0.00036 0.00168 0.00299
O4 0.00023 -0.00011 -0.01021
O5 0.00048 -0.00135 -0.00034
O6 -0.23968 -0.05332 0.15304
O7 -0.00132 -0.00131 -0.00134
O8 -0.14335 0.11365 0.06422
O9 0.00133 0.00612 0.00413
O10 0.00908 -0.00550 0.00547
O11 -0.10821 -0.06830 0.03944
O12 0.00020 -0.00267 -0.00259
O13 -0.00050 -0.00389 -0.00176
O14 -0.00062 -0.02470 0.00496
O15 0.01718 0.00819 -0.00550
O16 0.00345 0.00159 -0.01977
O17 0.00732 0.00021 0.00923
O18 0.01530 -0.00929 -0.00121
O19 -0.00406 -0.00004 0.00030
O20 0.03017 0.00226 -0.00954
O21 0.00007 0.00254 0.00198
Mg1 0.00535 0.01495 -0.00804
Hg1 0.00214 0.01234 0.00323
Hg2 -0.00957 -0.01120 0.00796

B11 moved by -0.00220 0.01484 0.00004
B1 -0.02419 0.00358 -0.00575
B2 0.00031 -0.00662 -0.00952
B3 -0.03957 0.10512 0.02736
B4 0.00500 -0.00545 0.00395
B5 -0.00238 -0.02956 -0.00261
B6 -0.00640 0.01810 0.00557
B7 -0.00054 -0.01895 0.01006
B8 -0.06693 0.02329 0.04541
B9 0.01017 0.00403 0.01857
B10 -0.02283 -0.03577 0.02459
B11 0.11812 -0.91626 0.01034
B12 0.00330 -0.00120 0.00694
O1 0.00118 0.00494 -0.00174
O2 0.00776 -0.02122 0.01177
O3 -0.00406 -0.01062 -0.00024
O4 0.00078 -0.00035 -0.00197
O5 -0.00531 -0.00427 -0.00495
O6 0.02146 0.11105 -0.03807
O7 -0.00154 0.00002 -0.00241
O8 -0.12999 0.30291 0.09209
O9 0.00837 0.01127 0.00757
O10 0.01501 -0.01718 0.00173
O11 0.05377 0.41603 -0.09762
O12 -0.00176 0.00040 -0.00334
O13 -0.00310 0.00296 -0.01372
O14 0.02270 0.00853 -0.02065
O15 0.01521 0.02596 -0.01550
O16 0.00493 -0.00022 -0.03349
O17 0.00502 0.00779 0.01315
O18 0.02250 -0.02474 -0.00301
O19 -0.00498 -0.02170 -0.01850
O20 -0.00119 0.00966 -0.00125
O21 0.00322 -0.00116 0.00847
Mg1 -0.00294 0.04520 -0.00901
Hg1 0.00242 0.01495 -0.00167
Hg2 -0.00348 -0.00052 -0.00254

B11 moved by 0.00220 -0.01484 -0.00004
B1 -0.00390 -0.01187 0.00515
B2 -0.00563 0.00407 0.00701
B3 0.04596 -0.11026 -0.01138
B4 -0.00729 0.00734 -0.00420
B5 -0.00651 0.02257 -0.00339
B6 0.00892 -0.01879 -0.00418
B7 -0.00282 0.01216 -0.00779
B8 0.06520 -0.01978 -0.04823
B9 -0.00703 -0.00515 -0.01425
B10 0.02272 0.02778 -0.02435
B11 -0.15054 0.89740 0.02062
B12 -0.00222 -0.00139 -0.00544
O1 -0.00054 -0.00172 -0.00225
O2 -0.01316 0.02205 -0.00581
O3 0.00396 0.00674 -0.00841
O4 0.00502 -0.00260 -0.00646
O5 0.00533 0.00269 0.00535
O6 -0.02316 -0.10222 0.03521
O7 0.00566 -0.00214 0.00575
O8 0.15008 -0.32796 -0.10456
O9 -0.00799 -0.00027 -0.00050
O10 0.00174 0.00876 0.00732
O11 -0.04768 -0.37066 0.08513
O12 0.00353 -0.00068 0.00364
O13 0.00453 -0.00341 0.00927
O14 -0.01716 -0.00558 0.01222
O15 -0.01857 -0.02207 0.01096
O16 -0.00586 0.00873 0.02191
O17 0.00684 -0.00924 0.00718
O18 -0.01750 0.02077 -0.00011
O19 -0.00041 0.01967 0.01166
O20 0.00460 -0.00618 -0.00180
O21 -0.00154 0.00285 -0.01415
Mg1 0.00342 -0.04046 0.01655
Hg1 0.00120 -0.00235 -0.00412
Hg2 0.00083 0.00121 0.00645

B11 moved by -0.00111 -0.00653 0.01346
B1 -0.00816 -0.01103 -0.00139
B2 -0.00137 -0.00556 0.00992
B3 0.04917 -0.05585 -0.02391
B4 -0.00419 0.00825 0.01123
B5 -0.00803 0.00295 0.00276
B6 -0.00469 -0.00605 -0.00932
B7 -0.00194 0.00574 0.00871
B8 -0.00298 0.01534 0.00368
B9 -0.00398 0.00990 -0.01274
B10 -0.04850 0.05895 0.00999
B11 0.28809 0.41363 -0.46163
B12 0.00314 0.00428 0.00227
O1 0.00128 0.00146 -0.00657
O2 -0.01046 0.01201 0.00080
O3 0.00285 0.00555 0.00331
O4 0.00300 -0.00017 -0.01134
O5 0.00083 -0.00228 0.00164
O6 -0.18872 -0.10290 0.22873
O7 -0.00062 -0.00369 -0.00206
O8 -0.01766 -0.04201 0.06441
O9 -0.00352 0.00821 0.00205
O10 0.00635 0.00215 0.00723
O11 -0.07331 -0.25799 0.14669
O12 -0.00084 -0.00564 -0.00341
O13 0.00113 -0.01165 0.00104
O14 -0.01168 -0.02887 0.01676
O15 0.00057 -0.00562 0.00302
O16 -0.00170 0.00119 -0.00026
O17 0.00697 -0.00524 0.00396
O18 0.00914 -0.00452 -0.00036
O19 -0.00213 0.01356 0.01648
O20 0.02081 -0.00483 -0.01587
O21 -0.00153 0.00677 -0.00630
Mg1 0.00657 -0.01156 -0.00409
Hg1 0.00101 0.00810 0.00514
Hg2 -0.00490 -0.01257 0.00942

B11 moved by 0.00111 0.00653 -0.01346
B1 -0.01992 0.00284 0.00085
B2 -0.00384 0.00287 -0.01233
B3 -0.04228 0.04915 0.03988
B4 0.00191 -0.00624 -0.01135
B5 -0.00072 -0.01007 -0.00865
B6 0.00708 0.00549 0.01073
B7 -0.00135 -0.01277 -0.00643
B8 0.00045 -0.01125 -0.00556
B9 0.00702 -0.01091 0.01682
B10 0.04770 -0.06610 -0.00962
B11 -0.27174 -0.43987 0.45028
B12 -0.00208 -0.00686 -0.00078
O1 -0.00065 0.00176 0.00255
O2 0.00509 -0.01127 0.00512
O3 -0.00305 -0.00948 -0.01182
O4 0.00279 -0.00273 0.00283
O5 -0.00079 0.00066 -0.00119
O6 0.16487 0.10643 -0.21663
O7 0.00472 0.00161 0.00541
O8 0.01696 0.04784 -0.06159
O9 0.00390 0.00275 0.00495
O10 0.01045 -0.01066 0.00177
O11 0.07388 0.28563 -0.14788
O12 0.00261 0.00532 0.00367
O13 0.00030 0.01098 -0.00542
O14 0.01724 0.03123 -0.02508
O15 -0.00348 0.00981 -0.00779
O16 0.00084 0.00731 -0.01162
O17 0.00482 0.00385 0.01637
O18 -0.00396 0.00039 -0.00282
O19 -0.00325 -0.01553 -0.02312
O20 -0.01730 0.00831 0.01284
O21 0.00316 -0.00497 0.00076
Mg1 -0.00613 0.01679 0.01124
Hg1 0.00260 0.00463 -0.01079
Hg2 0.00219 0.01309 -0.00558

B12 moved by 0.01500 -0.00001 0.00004
B1 -0.01434 0.00144 0.00177
B2 -0.00110 0.00135 -0.00660
B3 0.01097 0.00384 0.01419
B4 -0.00794 0.02563 -0.01074
B5 0.00411 -0.00336 0.00472
B6 0.00570 -0.00167 0.00687
B7 0.08987 0.01074 0.05580
B8 0.00274 0.00157 0.01101
B9 0.07588 0.02652 0.04826
B10 -0.00271 -0.00812 0.00120
B11 -0.00169 -0.00009 0.00463
B12 -0.65083 -0.12393 -0.24540
O1 0.00296 0.00476 0.00130
O2 -0.00461 -0.00087 -0.00059
O3 0.00209 -0.00032 -0.01172
O4 0.00467 -0.00508 -0.00248
O5 0.20595 -0.08130 0.10163
O6 -0.00159 0.00396 -0.00251
O7 0.26231 0.16328 0.07232
O8 0.00220 0.00036 -0.00318
O9 -0.00255 -0.00027 0.00065
O10 0.00859 -0.00663 0.00252
O11 -0.00225 0.00002 -0.00297
O12 0.09222 0.01254 0.01890
O13 -0.00700 -0.02325 0.00193
O14 0.00174 0.00188 -0.00098
O15 -0.00377 0.00360 -0.00654
O16 -0.02001 0.02429 -0.02615
O17 -0.02166 -0.01356 0.00018
O18 -0.00088 0.00257 -0.00665
O19 -0.02337 -0.00104 -0.01981
O20 0.00467 -0.00011 -0.00398
O21 -0.00767 0.00252 0.00019
Mg1 0.00184 0.00037 0.00475
Hg1 0.00203 -0.00383 -0.00496
Hg2 -0.00657 -0.01779 0.00246

B12 moved by -0.01500 0.00001 -0.00004
B1 -0.01371 -0.00969 -0.00235
B2 -0.00416 -0.00401 0.00407
B3 -0.00437 -0.01092 0.00177
B4 0.00631 -0.02385 0.01058
B5 -0.01285 -0.00356 -0.01068
B6 -0.00314 0.00100 -0.00544
B7 -0.09234 -0.01644 -0.05265
B8 -0.00491 0.00271 -0.01334
B9 -0.07351 -0.02720 -0.04539
B10 0.00227 0.00109 -0.00083
B11 0.00047 -0.00537 -0.00357
B12 0.64836 0.08773 0.25276
O1 -0.00242 -0.00157 -0.00533
O2 -0.00071 0.00165 0.00655
O3 -0.00231 -0.00360 0.00309
O4 0.00112 0.00214 -0.00600
O5 -0.22007 0.09030 -0.11414
O6 -0.00246 0.00317 0.00168
O7 -0.24114 -0.14819 -0.06051
O8 -0.00103 0.00224 0.00524
O9 0.00286 0.01121 0.00640
O10 0.00815 -0.00183 0.00653
O11 -0.00140 0.00623 0.00356
O12 -0.09029 -0.00817 -0.01928
O13 0.00835 0.02283 -0.00631
O14 0.00369 0.00080 -0.00724
O15 0.00069 0.00038 0.00190
O16 0.01903 -0.01572 0.01422
O17 0.03367 0.01209 0.02022
O18 0.00572 -0.00640 0.00342
O19 0.01788 -0.00110 0.01291
O20 -0.00096 0.00338 0.00054
O21 0.00931 -0.00079 -0.00572
Mg1 -0.00147 0.00490 0.00260
Hg1 0.00150 0.01633 -0.00074
Hg2 0.00388 0.01825 0.00150

B12 moved by -0.00220 0.01484 0.00004
B1 -0.01477 0.00290 0.00028
B2 -0.00209 0.01103 0.00564
B3 -0.00684 -0.01170 0.00436
B4 0.05746 0.06918 0.04347
B5 0.00143 -0.00209 0.01020
B6 -0.00013 -0.00269 -0.00866
B7 0.02603 -0.01368 0.03654
B8 -0.00140 0.00141 -0.00107
B9 -0.02240 -0.05670 -0.00870
B10 -0.01139 -0.00226 0.01554
B11 -0.00302 -0.00339 0.00569
B12 -0.00823 -0.81230 0.11409
O1 -0.01418 -0.01877 -0.00435
O2 -0.00077 -0.00014 0.00551
O3 0.00073 -0.00394 0.00227
O4 0.00387 -0.01485 -0.01049
O5 -0.12649 0.17009 -0.08662
O6 0.00317 0.00183 -0.00453
O7 0.12229 0.18067 0.04501
O8 0.00197 0.00043 -0.00066
O9 -0.00202 -0.00113 -0.00058
O10 0.00862 -0.00585 0.00968
O11 -0.00003 0.00507 -0.00147
O12 0.00690 0.40905 -0.07817
O13 -0.01146 0.03046 -0.01932
O14 0.00885 0.00753 -0.01158
O15 -0.00147 0.00598 -0.00638
O16 -0.00889 0.02860 -0.01624
O17 -0.00435 -0.00817 -0.00273
O18 0.00287 -0.00148 -0.00021
O19 0.01190 0.00630 0.01175
O20 0.00413 -0.01434 -0.02320
O21 0.00248 -0.00962 -0.00688
Mg1 0.00049 0.00645 -0.00097
Hg1 -0.01999 0.01555 -0.01457
Hg2 -0.00328 0.03059 -0.00266

B12 moved by 0.00220 -0.01484 -0.00004
B1 -0.01324 -0.01118 -0.00084
B2 -0.00314 -0.01378 -0.00822
B3 0.01352 0.00469 0.01170
B4 -0.06060 -0.06866 -0.04387
B5 -0.01035 -0.00491 -0.01625
B6 0.00261 0.00204 0.01009
B7 -0.02956 0.00711 -0.03458
B8 -0.00080 0.00286 -0.00147
B9 0.02576 0.05629 0.01296
B10 0.01123 -0.00462 -0.01544
B11 0.00185 -0.00205 -0.00470
B12 0.01378 0.85232 -0.12120
O1 0.01473 0.02195 0.00031
O2 -0.00459 0.00093 0.00042
O3 -0.00096 0.00006 -0.01084
O4 0.00186 0.01183 0.00196
O5 0.11785 -0.16950 0.08040
O6 -0.00730 0.00528 0.00378
O7 -0.10973 -0.18048 -0.03889
O8 -0.00083 0.00219 0.00279
O9 0.00238 0.01211 0.00761
O10 0.00812 -0.00257 -0.00066
O11 -0.00364 0.00114 0.00206
O12 -0.00904 -0.45592 0.09106
O13 0.01328 -0.03116 0.01521
O14 -0.00352 -0.00503 0.00336
O15 -0.00157 -0.00199 0.00180
O16 0.00805 -0.02022 0.00455
O17 0.01641 0.00687 0.02327
O18 0.00201 -0.00239 -0.00298
O19 -0.01741 -0.00840 -0.01876
O20 -0.00047 0.01787 0.02021
O21 -0.00078 0.01142 0.00138
Mg1 -0.00010 -0.00126 0.00833
Hg1 0.02368 -0.00289 0.00898
Hg2 0.00053 -0.02993 0.00645

B12 moved by -0.00111 -0.00653 0.01346
B1 -0.01198 -0.00507 0.00435
B2 -0.00163 -0.00832 -0.00934
B3 0.00484 0.00050 0.01895
B4 -0.04601 -0.02753 -0.03978
B5 -0.00631 0.00151 -0.00620
B6 0.00565 -0.00076 0.01224
B7 0.01138 0.01484 0.00344
B8 -0.00153 0.00006 0.00713
B9 0.04606 0.04415 0.02857
B10 0.00896 0.01107 -0.00908
B11 -0.00161 0.00248 0.00157
B12 -0.11892 0.46183 -0.35759
O1 0.00983 0.01414 0.00125
O2 -0.00503 0.00201 -0.00342
O3 -0.00175 0.00134 -0.01307
O4 0.00255 0.00623 0.00147
O5 0.11278 -0.12089 0.15424
O6 -0.00313 0.00113 0.00049
O7 -0.02624 -0.05664 0.05716
O8 0.00184 0.00023 -0.00198
O9 -0.00059 0.00418 0.00273
O10 0.00799 -0.00388 -0.00094
O11 -0.00028 -0.00207 -0.00215
O12 -0.00311 -0.27705 0.13022
O13 0.00820 -0.03024 0.01415
O14 0.00372 -0.00825 -0.00845
O15 -0.00009 -0.00140 -0.00383
O16 -0.00053 -0.00384 -0.00712
O17 0.00790 -0.00226 0.01285
O18 0.00011 0.00129 -0.00615
O19 -0.01280 -0.00432 -0.01898
O20 -0.00034 0.01108 0.02102
O21 -0.00374 0.00902 0.00200
Mg1 -0.00088 -0.00375 0.00940
Hg1 0.01609 -0.00516 0.00237
Hg2 -0.00136 -0.02564 0.00249

B12 moved by 0.00111 0.00653 -0.01346
B1 -0.01601 -0.00331 -0.00499
B2 -0.00365 0.00560 0.00683
B3 0.00195 -0.00751 -0.00300
B4 0.04377 0.02914 0.03968
B5 -0.00264 -0.00845 -0.00002
B6 -0.00322 0.00010 -0.01086
B7 -0.01494 -0.02137 -0.00186
B8 -0.00072 0.00422 -0.00973
B9 -0.04336 -0.04504 -0.02423
B10 -0.00931 -0.01821 0.00947
B11 0.00044 -0.00793 -0.00053
B12 0.13666 -0.44899 0.36481
O1 -0.00923 -0.01092 -0.00525
O2 -0.00033 -0.00121 0.00941
O3 0.00154 -0.00531 0.00453
O4 0.00321 -0.00918 -0.01000
O5 -0.12572 0.12537 -0.15928
O6 -0.00098 0.00603 -0.00131
O7 0.02755 0.05186 -0.05408
O8 -0.00072 0.00239 0.00410
O9 0.00094 0.00687 0.00439
O10 0.00875 -0.00450 0.00998
O11 -0.00342 0.00832 0.00277
O12 0.00418 0.25754 -0.12983
O13 -0.00656 0.02973 -0.01841
O14 0.00157 0.01102 0.00029
O15 -0.00290 0.00534 -0.00073
O16 -0.00023 0.01216 -0.00432
O17 0.00426 0.00095 0.00775
O18 0.00483 -0.00519 0.00298
O19 0.00737 0.00226 0.01197
O20 0.00408 -0.00760 -0.02433
O21 0.00542 -0.00724 -0.00758
Mg1 0.00132 0.00902 -0.00203
Hg1 -0.01246 0.01782 -0.00816
Hg2 -0.00141 0.02627 0.00157

O1 moved by 0.01500 -0.00001 0.00004
B1 -0.01702 -0.00518 -0.00263
B2 0.14883 0.09078 0.05834
B3 0.00075 -0.00593 0.00994
B4 0.06293 0.03336 -0.01431
B5 -0.00158 -0.00197 -0.00056
B6 -0.00013 -0.00240 -0.00239
B7 -0.00469 -0.00328 -0.00227
B8 0.00021 0.00332 0.00112
B9 0.00234 -0.00064 0.00322
B10 -0.01625 -0.00540 0.00428
B11 -0.00152 -0.00200 0.00187
B12 0.00323 -0.01541 0.00469
O1 -0.33145 -0.23085 -0.01760
O2 -0.00158 0.00235 0.00116
O3 0.00057 -0.00053 0.00014
O4 0.10314 0.05123 0.01269
O5 -0.00277 0.00394 -0.00192
O6 0.00361 0.00079 -0.00169
O7 0.00601 0.00587 0.00348
O8 0.00122 -0.00013 0.00020
O9 0.00039 0.00340 0.00521
O10 0.00773 -0.00279 0.00905
O11 -0.00144 0.00335 -0.00048
O12 0.02315 0.05026 -0.00457
O13 -0.00881 -0.02100 0.01033
O14 0.00766 0.00611 -0.00733
O15 -0.00257 0.00109 -0.00383
O16 0.00121 -0.00025 -0.00676
O17 0.00504 0.00003 0.00930
O18 0.00207 -0.00205 -0.00125
O19 -0.00167 -0.00048 -0.00288
O20 0.03757 0.01736 -0.05926
O21 -0.02089 0.01373 0.01015
Mg1 -0.00007 0.00160 0.00173
Hg1 0.00556 0.00755 -0.00793
Hg2 -0.01077 0.00419 -0.00926

O1 moved by -0.01500 0.00001 -0.00004
B1 -0.01096 -0.00314 0.00203
B2 -0.15983 -0.10407 -0.06632
B3 0.00581 -0.00119 0.00602
B4 -0.06457 -0.02912 0.01295
B5 -0.00726 -0.00500 -0.00547
B6 0.00268 0.00178 0.00388
B7 0.00135 -0.00353 0.00455
B8 -0.00242 0.00095 -0.00362
B9 0.00092 -0.00010 0.00095
B10 0.01589 -0.00161 -0.00402
B11 0.00029 -0.00347 -0.00081
B12 -0.00212 0.01302 -0.00320
O1 0.34065 0.24242 0.02001
O2 -0.00375 -0.00155 0.00481
O3 -0.00083 -0.00340 -0.00879
O4 -0.10053 -0.05603 -0.02158
O5 0.00270 -0.00571 0.00230
O6 -0.00765 0.00636 0.00085
O7 -0.00188 -0.00803 -0.00014
O8 -0.00006 0.00274 0.00189
O9 -0.00011 0.00757 0.00186
O10 0.00897 -0.00564 -0.00008
O11 -0.00220 0.00293 0.00108
O12 -0.02124 -0.04981 0.00478
O13 0.01048 0.01959 -0.01424
O14 -0.00223 -0.00344 -0.00093
O15 -0.00047 0.00289 -0.00080
O16 -0.00210 0.00872 -0.00493
O17 0.00682 -0.00152 0.01104
O18 0.00280 -0.00183 -0.00195
O19 -0.00365 -0.00160 -0.00381
O20 -0.03406 -0.01349 0.05513
O21 0.02286 -0.01128 -0.01528
Mg1 0.00042 0.00368 0.00560
Hg1 -0.00301 0.00550 0.00270
Hg2 0.00830 -0.00358 0.01351

O1 moved by -0.00220 0.01484 0.00004
B1 -0.01288 0.00062 0.00267
B2 0.05556 0.15273 0.05117
B3 0.00487 -0.00382 0.01266
B4 0.02732 0.16301 -0.06991
B5 -0.00366 -0.00784 0.00100
B6 -0.00044 -0.00208 -0.00286
B7 -0.00688 -0.01319 -0.00073
B8 -0.00220 0.00203 -0.00714
B9 -0.00332 -0.02300 0.00495
B10 -0.00273 -0.00291 0.00310
B11 -0.00058 0.00048 0.00172
B12 0.00328 -0.01909 0.00459
O1 -0.18346 -0.47472 0.02637
O2 -0.00367 0.00058 0.00150
O3 0.00164 -0.00016 -0.00053
O4 0.04349 -0.01533 -0.00364
O5 0.00074 0.01154 -0.00047
O6 -0.00010 0.00068 -0.00106
O7 0.00792 0.00795 0.00407
O8 0.00089 -0.00059 0.00398
O9 -0.00102 0.00594 -0.00180
O10 0.00865 -0.00579 0.00687
O11 -0.00227 0.00186 -0.00167
O12 0.03555 0.05357 -0.00600
O13 -0.01170 0.07199 -0.05126
O14 0.00247 0.00100 -0.00641
O15 -0.00158 0.00431 -0.00311
O16 -0.00044 0.01289 -0.00192
O17 0.00975 0.00837 0.00862
O18 0.00289 -0.00223 0.00148
O19 -0.00743 0.01005 -0.01012
O20 0.01617 -0.01377 -0.01602
O21 0.02086 0.05605 0.05912
Mg1 -0.00031 -0.00302 -0.00591
Hg1 -0.00487 0.02274 0.00056
Hg2 0.00749 -0.00086 -0.00385

O1 moved by 0.00220 -0.01484 -0.00004
B1 -0.01512 -0.00894 -0.00322
B2 -0.06956 -0.16236 -0.05905
B3 0.00182 -0.00324 0.00340
B4 -0.02329 -0.14902 0.05990
B5 -0.00525 0.00087 -0.00708
B6 0.00290 0.00146 0.00431
B7 0.00359 0.00636 0.00301
B8 -0.00002 0.00222 0.00460
B9 0.00631 0.02191 -0.00087
B10 0.00265 -0.00399 -0.00287
B11 -0.00057 -0.00591 -0.00070
B12 -0.00216 0.01657 -0.00309
O1 0.18714 0.47067 -0.01285
O2 -0.00169 0.00022 0.00443
O3 -0.00190 -0.00374 -0.00802
O4 -0.03710 0.01322 -0.00479
O5 -0.00067 -0.01310 0.00092
O6 -0.00408 0.00644 0.00031
O7 -0.00381 -0.01000 -0.00071
O8 0.00025 0.00323 -0.00187
O9 0.00138 0.00505 0.00888
O10 0.00809 -0.00266 0.00210
O11 -0.00141 0.00437 0.00225
O12 -0.03272 -0.05290 0.00615
O13 0.01275 -0.07105 0.04525
O14 0.00282 0.00151 -0.00182
O15 -0.00144 -0.00031 -0.00148
O16 -0.00042 -0.00440 -0.00973
O17 0.00208 -0.00998 0.01179
O18 0.00202 -0.00164 -0.00469
O19 0.00201 -0.01197 0.00324
O20 -0.01318 0.01667 0.01370
O21 -0.01987 -0.05509 -0.06614
Mg1 0.00071 0.00826 0.01329
Hg1 0.00808 -0.00992 -0.00614
Hg2 -0.01032 0.00121 0.00764

O1 moved by -0.00111 -0.00653 0.01346
B1 -0.01998 -0.00439 -0.00720
B2 -0.00390 -0.03364 0.07861
B3 0.00225 -0.00110 -0.00047
B4 -0.03614 -0.12722 0.13896
B5 -0.00402 0.00347 -0.00774
B6 0.00327 -0.00526 -0.00442
B7 0.00358 0.00022 0.00691
B8 0.00032 0.00109 -0.00391
B9 0.00746 0.01532 0.00014
B10 0.01325 0.00023 -0.00610
B11 0.00078 -0.00378 -0.00442
B12 0.00193 0.00684 0.00119
O1 0.10673 0.24714 -0.29074
O2 0.00057 -0.00102 0.00770
O3 0.00058 -0.00079 -0.00201
O4 -0.03378 -0.00903 -0.03305
O5 -0.00403 -0.00840 -0.00170
O6 -0.00781 0.00637 0.00289
O7 -0.00241 -0.00547 -0.00181
O8 -0.00135 0.00340 0.00321
O9 0.00177 0.00167 0.01004
O10 0.01026 -0.00084 0.01648
O11 -0.00190 0.00278 0.00360
O12 -0.01436 -0.02014 -0.00867
O13 0.01544 -0.06559 0.02809
O14 -0.00101 -0.00416 0.00143
O15 -0.00158 -0.00028 0.00092
O16 -0.00248 0.00616 -0.00624
O17 0.00331 -0.00747 0.01007
O18 0.00089 -0.00058 -0.00010
O19 -0.00058 -0.00714 0.00366
O20 -0.05473 -0.01434 0.05918
O21 0.00702 0.02424 -0.01239
Mg1 -0.00107 0.00386 0.00123
Hg1 0.00812 -0.00074 0.00398
Hg2 0.00364 -0.00140 0.01272

O1 moved by 0.00111 0.00653 -0.01346
B1 -0.00806 -0.00392 0.00669
B2 0.00047 0.03281 -0.07935
B3 0.00437 -0.00602 0.01654
B4 0.04137 0.14724 -0.14972
B5 -0.00482 -0.01041 0.00174
B6 -0.00075 0.00457 0.00583
B7 -0.00689 -0.00707 -0.00464
B8 -0.00251 0.00319 0.00141
B9 -0.00449 -0.01648 0.00404
B10 -0.01355 -0.00725 0.00636
B11 -0.00200 -0.00162 0.00552
B12 -0.00088 -0.00942 0.00030
O1 -0.11772 -0.26728 0.29743
O2 -0.00591 0.00185 -0.00180
O3 -0.00081 -0.00310 -0.00654
O4 0.04002 0.00651 0.02429
O5 0.00412 0.00689 0.00216
O6 0.00384 0.00070 -0.00374
O7 0.00654 0.00340 0.00515
O8 0.00252 -0.00083 -0.00111
O9 -0.00139 0.00924 -0.00293
O10 0.00656 -0.00752 -0.00722
O11 -0.00175 0.00347 -0.00304
O12 0.01642 0.02000 0.00927
O13 -0.01460 0.06684 -0.03326
O14 0.00643 0.00683 -0.00973
O15 -0.00147 0.00426 -0.00556
O16 0.00160 0.00229 -0.00545
O17 0.00851 0.00589 0.01029
O18 0.00398 -0.00328 -0.00308
O19 -0.00480 0.00527 -0.01053
O20 0.06017 0.01834 -0.06429
O21 -0.00521 -0.02211 0.00751
Mg1 0.00144 0.00133 0.00602
Hg1 -0.00448 0.01352 -0.00964
Hg2 -0.00626 0.00192 -0.00892

O2 moved by 0.01500 -0.00001 0.00004
B1 0.26896 0.05710 0.09459
B2 -0.00474 -0.00223 -0.00315
B3 0.06736 0.00291 0.01371
B4 -0.00409 0.00421 -0.00283
B5 -0.01991 -0.02311 -0.00280
B6 -0.01208 0.02506 0.02226
B7 -0.00302 -0.00717 0.00036
B8 -0.00604 -0.00134 0.00078
B9 -0.00773 0.00670 -0.00743
B10 -0.00019 -0.00911 -0.00078
B11 0.00638 0.00883 -0.00192
B12 -0.00141 0.00038 -0.00124
O1 0.00139 0.00077 0.00125
O2 -0.49987 -0.05790 -0.20143
O3 0.00305 -0.01223 -0.01741
O4 0.00317 -0.00338 -0.00650
O5 0.00633 0.00017 0.00530
O6 -0.00704 0.00276 0.00261
O7 0.00350 -0.00012 0.00352
O8 0.00252 -0.00366 -0.00039
O9 0.02431 0.05834 0.03026
O10 0.09535 -0.03420 0.02019
O11 0.00723 -0.04263 0.01247
O12 0.00142 -0.00135 0.00153
O13 0.00336 -0.00590 0.00210
O14 -0.00465 0.02146 -0.02689
O15 0.00234 0.01075 -0.00552
O16 0.00012 0.00707 -0.00623
O17 0.01284 0.00477 0.01341
O18 0.02070 0.00147 -0.00408
O19 0.02714 -0.01208 0.06260
O20 0.00336 0.00193 -0.00137
O21 0.00185 0.00243 -0.00123
Mg1 0.00931 -0.00630 0.00012
Hg1 0.00147 0.00492 0.00037
Hg2 -0.00266 0.00071 0.00380

O2 moved by -0.01500 0.00001 -0.00004
B1 -0.32345 -0.07545 -0.11050
B2 -0.00045 -0.00041 0.00067
B3 -0.06017 -0.01140 0.00354
B4 0.00171 -0.00227 0.00282
B5 0.01133 0.01638 -0.00312
B6 0.01448 -0.02626 -0.02144
B7 -0.00028 0.00039 0.00193
B8 0.00398 0.00556 -0.00325
B9 0.01087 -0.00781 0.01178
B10 -0.00014 0.00188 0.00105
B11 -0.00764 -0.01449 0.00297
B12 0.00249 -0.00293 0.00277
O1 -0.00074 0.00248 -0.00535
O2 0.52321 0.06964 0.22208
O3 -0.00309 0.00842 0.00906
O4 0.00256 0.00050 -0.00195
O5 -0.00631 -0.00180 -0.00491
O6 0.00294 0.00443 -0.00342
O7 0.00059 -0.00202 -0.00020
O8 -0.00143 0.00633 0.00251
O9 -0.02400 -0.04822 -0.02374
O10 -0.08173 0.02691 -0.01188
O11 -0.01108 0.04875 -0.01174
O12 0.00036 0.00104 -0.00130
O13 -0.00191 0.00534 -0.00653
O14 0.01040 -0.01834 0.01834
O15 -0.00545 -0.00686 0.00094
O16 -0.00102 0.00131 -0.00547
O17 -0.00108 -0.00631 0.00689
O18 -0.01591 -0.00503 0.00099
O19 -0.03270 0.01011 -0.06858
O20 0.00043 0.00154 -0.00194
O21 -0.00016 -0.00071 -0.00433
Mg1 -0.00880 0.01179 0.00739
Hg1 0.00225 0.00774 -0.00618
Hg2 -0.00004 -0.00021 0.00013

O2 moved by -0.00220 0.01484 0.00004
B1 0.01144 0.10469 0.01206
B2 -0.00514 -0.00220 -0.00190
B3 -0.00093 0.09031 -0.01478
B4 -0.00247 0.00042 0.00546
B5 -0.00999 -0.01761 -0.00100
B6 0.00311 -0.00432 -0.00445
B7 -0.00113 -0.01098 0.00299
B8 0.00018 -0.01198 -0.00186
B9 0.00418 -0.00137 0.00580
B10 -0.00421 -0.02000 0.00284
B11 -0.00644 -0.02673 0.00245
B12 -0.00044 -0.00224 0.00233
O1 0.00210 0.00221 -0.00366
O2 0.00634 -0.29396 0.04490
O3 -0.01301 0.00750 0.01140
O4 0.00393 -0.00346 -0.00704
O5 -0.00161 -0.00255 -0.00088
O6 0.00012 0.01143 -0.00353
O7 0.00231 0.00003 0.00163
O8 -0.00295 0.01637 0.00459
O9 0.04656 0.04085 0.03229
O10 -0.03544 -0.01534 0.00148
O11 -0.02938 0.06482 -0.02124
O12 0.00080 0.00056 -0.00246
O13 0.00038 -0.00001 -0.00537
O14 0.01941 0.03112 -0.04393
O15 0.00054 0.01088 -0.00327
O16 -0.00079 0.01314 -0.00708
O17 0.01150 0.00661 0.01412
O18 0.00684 0.00946 -0.00137
O19 -0.00798 -0.01156 -0.01142
O20 0.00667 0.00797 -0.00661
O21 0.00167 0.00151 -0.00161
Mg1 -0.00599 0.00368 -0.00569
Hg1 -0.00106 0.00411 0.00666
Hg2 0.00087 -0.00335 -0.00182

O2 moved by 0.00220 -0.01484 -0.00004
B1 -0.03753 -0.11111 -0.01145
B2 -0.00011 -0.00049 -0.00066
B3 0.01027 -0.10309 0.03871
B4 0.00012 0.00158 -0.00558
B5 0.00098 0.01047 -0.00508
B6 -0.00077 0.00391 0.00609
B7 -0.00218 0.00406 -0.00068
B8 -0.00250 0.01621 -0.00063
B9 -0.00109 0.00028 -0.00159
B10 0.00388 0.01292 -0.00255
B11 0.00538 0.02136 -0.00144
B12 0.00151 -0.00033 -0.00085
O1 -0.00144 0.00104 -0.00033
O2 -0.01610 0.29930 -0.04971
O3 0.01251 -0.01136 -0.01982
O4 0.00184 0.00053 -0.00145
O5 0.00164 0.00094 0.00132
O6 -0.00426 -0.00430 0.00278
O7 0.00180 -0.00214 0.00172
O8 0.00413 -0.01381 -0.00252
O9 -0.04692 -0.02992 -0.02604
O10 0.05209 0.00644 0.00770
O11 0.02685 -0.06004 0.02257
O12 0.00097 -0.00089 0.00272
O13 0.00109 -0.00057 0.00098
O14 -0.01427 -0.02839 0.03622
O15 -0.00353 -0.00678 -0.00138
O16 -0.00005 -0.00457 -0.00463
O17 0.00037 -0.00804 0.00623
O18 -0.00175 -0.01332 -0.00182
O19 0.00247 0.00977 0.00448
O20 -0.00297 -0.00459 0.00337
O21 0.00002 0.00024 -0.00390
Mg1 0.00654 0.00238 0.01378
Hg1 0.00459 0.00848 -0.01225
Hg2 -0.00356 0.00388 0.00572

O2 moved by -0.00111 -0.00653 0.01346
B1 0.02601 -0.03598 0.08883
B2 0.00525 -0.00180 -0.00533
B3 0.00616 -0.06952 0.10959
B4 -0.00021 0.00394 -0.00966
B5 -0.00785 -0.00898 -0.00322
B6 0.00224 0.00925 0.01916
B7 -0.00601 0.00009 -0.00465
B8 -0.00383 0.00800 0.00435
B9 -0.00658 0.00931 -0.01368
B10 0.00444 0.02301 -0.00096
B11 0.00063 0.01411 0.00169
B12 -0.00196 0.00074 -0.00548
O1 -0.00224 -0.00011 0.00214
O2 -0.13037 0.16265 -0.29310
O3 -0.00789 0.00262 -0.01056
O4 -0.00024 0.00379 0.00572
O5 0.00684 0.00060 0.00846
O6 -0.00006 -0.00584 0.00015
O7 0.00524 -0.00041 0.00567
O8 0.00521 -0.00862 -0.00358
O9 0.01393 0.02994 -0.00363
O10 0.04823 -0.00356 -0.01630
O11 0.01640 -0.03624 -0.00068
O12 0.00233 -0.00203 0.00467
O13 0.00197 -0.00743 0.00629
O14 -0.02475 -0.06698 0.05630
O15 -0.00104 0.00287 -0.00571
O16 0.00043 -0.00451 -0.00532
O17 0.00687 -0.00140 0.01138
O18 0.00074 -0.00779 -0.00705
O19 0.04551 -0.00969 0.06093
O20 -0.00513 -0.00791 0.00557
O21 -0.00286 0.00407 0.00134
Mg1 0.00090 -0.00656 0.01478
Hg1 0.00538 0.01032 -0.01550
Hg2 -0.00366 0.00005 -0.00265

O2 moved by 0.00111 0.00653 -0.01346
B1 -0.05216 0.02749 -0.08805
B2 -0.01062 -0.00085 0.00280
B3 0.00611 0.05007 -0.08062
B4 -0.00213 -0.00193 0.00956
B5 -0.00116 0.00170 -0.00278
B6 0.00014 -0.00973 -0.01755
B7 0.00270 -0.00707 0.00695
B8 0.00153 -0.00372 -0.00701
B9 0.00973 -0.01036 0.01788
B10 -0.00485 -0.03000 0.00136
B11 -0.00192 -0.01968 -0.00059
B12 0.00303 -0.00335 0.00695
O1 0.00291 0.00334 -0.00612
O2 0.11621 -0.14769 0.28090
O3 0.00776 -0.00663 0.00171
O4 0.00608 -0.00689 -0.01442
O5 -0.00677 -0.00217 -0.00798
O6 -0.00394 0.01293 -0.00102
O7 -0.00111 -0.00168 -0.00231
O8 -0.00403 0.01123 0.00569
O9 -0.01320 -0.01843 0.01105
O10 -0.03106 -0.00516 0.02598
O11 -0.01992 0.04256 0.00099
O12 -0.00058 0.00172 -0.00441
O13 -0.00050 0.00684 -0.01071
O14 0.02934 0.06782 -0.06271
O15 -0.00196 0.00121 0.00108
O16 -0.00126 0.01322 -0.00634
O17 0.00510 0.00007 0.00903
O18 0.00418 0.00384 0.00387
O19 -0.04972 0.00768 -0.06655
O20 0.00879 0.01119 -0.00882
O21 0.00461 -0.00236 -0.00693
Mg1 -0.00041 0.01192 -0.00725
Hg1 -0.00185 0.00235 0.00970
Hg2 0.00096 0.00053 0.00668

O3 moved by 0.01500 -0.00001 0.00004
B1 0.00617 -0.01005 0.00491
B2 -0.00194 -0.00213 -0.00263
B3 -0.00075 -0.00075 0.00619
B4 -0.00146 0.00027 -0.00111
B5 -0.00579 -0.00343 -0.00439
B6 0.25149 0.03770 0.20326
B7 -0.00351 -0.00097 -0.00051
B8 -0.01564 0.03222 -0.00622
B9 -0.00029 -0.00166 0.00116
B10 0.00400 -0.00320 -0.00141
B11 -0.00105 -0.00688 0.00176
B12 0.00274 -0.00006 -0.00035
O1 0.00103 0.00352 -0.00023
O2 0.00041 -0.01208 -0.01163
O3 -0.44376 -0.02645 -0.25125
O4 0.00618 -0.00084 -0.00323
O5 -0.00027 0.00117 -0.00208
O6 -0.00464 0.00860 0.00031
O7 0.00306 -0.00213 0.00400
O8 0.01548 0.00413 -0.00544
O9 -0.00254 0.00720 0.00432
O10 -0.01491 0.01340 0.02907
O11 -0.00072 0.00366 0.00003
O12 0.00067 -0.00011 0.00084
O13 0.00096 0.00000 -0.00135
O14 0.00191 -0.00010 -0.00402
O15 -0.00099 -0.00309 -0.00142
O16 0.00336 -0.00073 0.00103
O17 0.00672 -0.00142 0.01112
O18 0.08263 -0.03508 0.04952
O19 0.00518 -0.00141 -0.00300
O20 0.00057 0.00120 -0.00115
O21 0.01535 0.00328 0.00262
Mg1 0.08044 0.00762 0.00892
Hg1 0.00036 0.00389 -0.00547
Hg2 0.00958 -0.01525 -0.02216

O3 moved by -0.01500 0.00001 -0.00004
B1 -0.03393 0.00164 -0.00547
B2 -0.00326 -0.00060 0.00002
B3 0.00740 -0.00626 0.00987
B4 -0.00091 0.00175 0.00100
B5 -0.00307 -0.00359 -0.00161
B6 -0.25696 -0.04170 -0.21909
B7 0.00018 -0.00592 0.00278
B8 0.01336 -0.02820 0.00378
B9 0.00328 0.00062 0.00291
B10 -0.00432 -0.00373 0.00168
B11 -0.00004 0.00135 -0.00078
B12 -0.00162 -0.00247 0.00185
O1 -0.00038 -0.00028 -0.00375
O2 -0.00574 0.01265 0.01734
O3 0.44284 0.02431 0.26076
O4 -0.00051 -0.00213 -0.00532
O5 0.00035 -0.00275 0.00252
O6 0.00045 -0.00158 -0.00110
O7 0.00102 0.00001 -0.00064
O8 -0.01430 -0.00129 0.00750
O9 0.00284 0.00382 0.00273
O10 0.03206 -0.02156 -0.01955
O11 -0.00295 0.00259 0.00057
O12 0.00109 -0.00023 -0.00057
O13 0.00053 -0.00061 -0.00302
O14 0.00345 0.00267 -0.00424
O15 -0.00200 0.00716 -0.00322
O16 -0.00426 0.00924 -0.01286
O17 0.00514 -0.00002 0.00923
O18 -0.07940 0.03202 -0.05455
O19 -0.01048 -0.00069 -0.00376
O20 0.00315 0.00217 -0.00209
O21 -0.01349 -0.00148 -0.00805
Mg1 -0.07067 -0.00183 -0.00152
Hg1 0.00325 0.00882 -0.00020
Hg2 -0.01206 0.01614 0.02688

O3 moved by -0.00220 0.01484 0.00004
B1 -0.00583 -0.01868 -0.00494
B2 -0.00381 -0.00408 -0.00415
B3 0.00734 -0.01280 0.00924
B4 0.00076 -0.00120 -0.00268
B5 -0.00693 -0.01061 -0.00169
B6 0.00062 0.08105 0.02627
B7 -0.00079 -0.00455 0.00281
B8 -0.00114 -0.00371 0.00593
B9 0.00122 -0.00502 0.00654
B10 0.00261 -0.01533 0.00099
B11 -0.00421 -0.01131 0.00395
B12 0.00178 -0.00319 0.00380
O1 0.00166 0.00335 0.00011
O2 -0.01332 0.01011 0.01303
O3 0.03833 -0.12631 -0.08872
O4 0.00338 0.00128 0.00052
O5 0.00178 -0.00050 -0.00543
O6 0.00005 0.02207 0.00107
O7 0.00089 -0.00111 0.00012
O8 0.00487 0.00680 -0.00140
O9 0.00174 0.01421 0.00602
O10 0.01939 0.00696 0.05123
O11 -0.00231 0.01124 -0.00104
O12 0.00050 0.00146 0.00051
O13 -0.00011 0.00289 -0.00303
O14 0.00172 0.01369 -0.00675
O15 -0.00040 0.00664 -0.00514
O16 -0.00117 0.00480 -0.00967
O17 0.00626 0.00034 0.01006
O18 -0.03113 -0.01519 -0.02311
O19 -0.00344 0.00108 -0.00555
O20 0.00021 0.00690 -0.00027
O21 -0.00148 0.00115 0.00082
Mg1 -0.00479 0.01267 0.00249
Hg1 0.00203 0.00705 -0.00521
Hg2 -0.01628 0.01787 0.02328

O3 moved by 0.00220 -0.01484 -0.00004
B1 -0.02195 0.01017 0.00432
B2 -0.00147 0.00138 0.00157
B3 -0.00076 0.00564 0.00687
B4 -0.00309 0.00318 0.00251
B5 -0.00196 0.00360 -0.00435
B6 0.00445 -0.08048 -0.02121
B7 -0.00257 -0.00228 -0.00058
B8 -0.00114 0.00823 -0.00852
B9 0.00191 0.00397 -0.00233
B10 -0.00286 0.00831 -0.00071
B11 0.00289 0.00590 -0.00277
B12 -0.00075 0.00067 -0.00236
O1 -0.00098 -0.00010 -0.00410
O2 0.00812 -0.00939 -0.00738
O3 -0.04054 0.12101 0.07597
O4 0.00243 -0.00414 -0.00892
O5 -0.00181 -0.00121 0.00597
O6 -0.00396 -0.01450 -0.00186
O7 0.00326 -0.00103 0.00328
O8 -0.00358 -0.00425 0.00342
O9 -0.00144 -0.00315 0.00107
O10 -0.00288 -0.01504 -0.04262
O11 -0.00131 -0.00496 0.00158
O12 0.00128 -0.00180 -0.00021
O13 0.00156 -0.00347 -0.00136
O14 0.00371 -0.01117 -0.00156
O15 -0.00265 -0.00268 0.00053
O16 0.00033 0.00362 -0.00195
O17 0.00561 -0.00180 0.01030
O18 0.03617 0.01084 0.01990
O19 -0.00194 -0.00305 -0.00130
O20 0.00346 -0.00344 -0.00296
O21 0.00315 0.00060 -0.00632
Mg1 0.00456 -0.00724 0.00508
Hg1 0.00158 0.00556 -0.00057
Hg2 0.01319 -0.01744 -0.01842

O3 moved by -0.00111 -0.00653 0.01346
B1 0.00416 -0.02299 -0.00089
B2 -0.00472 -0.00651 -0.00677
B3 0.00284 -0.00459 0.02146
B4 -0.00125 0.00125 -0.00153
B5 -0.00927 -0.00499 -0.00908
B6 0.13546 0.00478 0.25924
B7 -0.00650 -0.00122 -0.00624
B8 -0.00703 0.01782 -0.01355
B9 0.00924 0.00530 0.00775
B10 -0.00377 -0.00170 0.00376
B11 -0.00553 0.00435 0.00722
B12 -0.00699 0.00442 -0.00742
O1 0.00368 0.00458 0.00135
O2 -0.01029 0.01026 -0.00053
O3 -0.17767 -0.04899 -0.35137
O4 0.00541 0.00702 0.00638
O5 -0.00561 -0.01526 0.01086
O6 0.00252 -0.00040 -0.00860
O7 0.00727 -0.00160 0.00784
O8 0.00057 -0.00961 -0.00117
O9 -0.00105 0.01406 0.00832
O10 0.02008 0.04393 0.03822
O11 -0.00037 0.00151 -0.00297
O12 0.00243 -0.00361 0.00316
O13 -0.00121 -0.00399 -0.00256
O14 0.00496 -0.00221 -0.00841
O15 -0.00140 -0.00289 0.00091
O16 0.00220 0.00163 0.00250
O17 0.00937 0.00001 0.01523
O18 0.05957 -0.00684 0.00769
O19 -0.00513 -0.00271 -0.01094
O20 0.00281 0.00445 -0.00298
O21 -0.00283 0.00736 0.00135
Mg1 -0.01022 -0.00154 0.02493
Hg1 0.00116 0.00233 -0.01244
Hg2 -0.01287 0.00665 0.01930

O3 moved by 0.00111 0.00653 -0.01346
B1 -0.03224 0.01464 0.00028
B2 -0.00055 0.00382 0.00422
B3 0.00382 -0.00256 -0.00542
B4 -0.00111 0.00078 0.00145
B5 0.00041 -0.00200 0.00306
B6 -0.14492 -0.01074 -0.26740
B7 0.00316 -0.00562 0.00850
B8 0.00483 -0.01350 0.01103
B9 -0.00609 -0.00633 -0.00349
B10 0.00345 -0.00529 -0.00347
B11 0.00435 -0.00980 -0.00618
B12 0.00800 -0.00693 0.00887
O1 -0.00297 -0.00134 -0.00537
O2 0.00490 -0.00943 0.00663
O3 0.19180 0.05061 0.35041
O4 0.00042 -0.00984 -0.01475
O5 0.00544 0.01336 -0.01017
O6 -0.00659 0.00752 0.00780
O7 -0.00313 -0.00053 -0.00447
O8 0.00064 0.01229 0.00328
O9 0.00141 -0.00307 -0.00128
O10 -0.00372 -0.05315 -0.02917
O11 -0.00330 0.00476 0.00356
O12 -0.00065 0.00324 -0.00290
O13 0.00267 0.00338 -0.00185
O14 0.00044 0.00481 0.00012
O15 -0.00165 0.00689 -0.00553
O16 -0.00305 0.00681 -0.01416
O17 0.00249 -0.00147 0.00512
O18 -0.05525 0.00267 -0.01058
O19 -0.00025 0.00073 0.00409
O20 0.00091 -0.00109 -0.00026
O21 0.00447 -0.00556 -0.00686
Mg1 0.01002 0.00680 -0.01743
Hg1 0.00246 0.01032 0.00671
Hg2 0.00942 -0.00512 -0.01438

O4 moved by 0.01500 -0.00001 0.00004
B1 -0.01776 -0.00330 -0.00037
B2 0.30337 0.00779 -0.06453
B3 0.00586 -0.00387 0.01022
B4 -0.01302 -0.02601 0.02033
B5 -0.00944 -0.00572 -0.00692
B6 -0.00176 0.00015 -0.00053
B7 0.00094 0.00188 0.00151
B8 -0.00142 0.00215 0.00075
B9 -0.00096 -0.00120 0.00129
B10 0.00074 -0.00209 -0.00264
B11 0.00210 -0.00448 0.00000
B12 0.00232 0.00005 0.00113
O1 0.10366 0.05843 -0.00762
O2 -0.00234 0.00154 -0.00002
O3 0.00320 -0.00099 -0.00075
O4 -0.49982 -0.01883 0.07669
O5 0.00305 0.00025 0.00231
O6 -0.00480 0.00249 0.00314
O7 -0.00041 -0.00113 0.00126
O8 -0.00014 0.00249 -0.00033
O9 0.00414 0.00678 0.00267
O10 0.00981 -0.00430 0.00668
O11 -0.00288 0.00313 0.00039
O12 0.00862 0.00232 0.00187
O13 0.00000 0.00493 -0.00502
O14 0.00202 0.00113 -0.00452
O15 -0.00081 0.00151 -0.00129
O16 -0.00458 0.00367 -0.00672
O17 0.00926 -0.00729 0.01455
O18 0.00353 -0.00223 -0.00277
O19 -0.00302 -0.00220 -0.00521
O20 0.01270 -0.00376 -0.00504
O21 0.04742 -0.03288 -0.04790
Mg1 0.00372 0.00601 0.01055
Hg1 0.02551 -0.00028 -0.00703
Hg2 0.01120 0.01384 0.01386

O4 moved by -0.01500 0.00001 -0.00004
B1 -0.01035 -0.00509 -0.00029
B2 -0.27537 -0.01255 0.04968
B3 0.00079 -0.00327 0.00588
B4 0.01074 0.02766 -0.02040
B5 0.00061 -0.00121 0.00088
B6 0.00426 -0.00079 0.00200
B7 -0.00424 -0.00868 0.00075
B8 -0.00079 0.00213 -0.00322
B9 0.00405 0.00023 0.00288
B10 -0.00119 -0.00494 0.00298
B11 -0.00326 -0.00100 0.00106
B12 -0.00124 -0.00249 0.00032
O1 -0.10014 -0.05334 0.00376
O2 -0.00295 -0.00067 0.00585
O3 -0.00348 -0.00294 -0.00786
O4 0.47112 0.01866 -0.07005
O5 -0.00302 -0.00201 -0.00188
O6 0.00078 0.00461 -0.00387
O7 0.00451 -0.00100 0.00210
O8 0.00129 0.00014 0.00240
O9 -0.00385 0.00420 0.00447
O10 0.00693 -0.00413 0.00236
O11 -0.00079 0.00314 0.00018
O12 -0.00669 -0.00265 -0.00149
O13 0.00135 -0.00554 0.00068
O14 0.00340 0.00153 -0.00379
O15 -0.00223 0.00246 -0.00332
O16 0.00379 0.00507 -0.00493
O17 0.00256 0.00576 0.00583
O18 0.00135 -0.00166 -0.00045
O19 -0.00234 0.00019 -0.00162
O20 -0.00904 0.00740 0.00164
O21 -0.04542 0.03403 0.04144
Mg1 -0.00333 -0.00070 -0.00308
Hg1 -0.02200 0.01206 0.00090
Hg2 -0.01579 -0.01457 -0.01173

O4 moved by -0.00220 0.01484 0.00004
B1 -0.01035 -0.00079 0.00087
B2 -0.04058 0.07702 0.02351
B3 0.00093 -0.00179 0.00645
B4 -0.00316 -0.00166 0.00822
B5 -0.00110 -0.00223 0.00160
B6 -0.00331 -0.00315 -0.00583
B7 -0.00067 -0.01208 0.00415
B8 -0.00201 0.00238 -0.00423
B9 -0.00008 -0.00940 0.00272
B10 -0.00014 -0.00363 0.00299
B11 -0.00229 -0.00153 0.00231
B12 -0.00328 -0.01538 0.00218
O1 0.03829 -0.01328 -0.00854
O2 -0.00468 -0.00210 0.00812
O3 0.00003 0.00069 0.00593
O4 0.05629 -0.20234 -0.11743
O5 0.00105 0.00935 -0.00016
O6 -0.00151 0.00249 -0.00471
O7 0.00344 0.00898 0.00164
O8 0.00115 -0.00006 0.00212
O9 -0.00074 0.00269 0.00173
O10 0.00862 -0.00232 0.00784
O11 -0.00127 0.00240 -0.00050
O12 -0.00455 0.01233 -0.00438
O13 0.00364 0.00654 -0.00767
O14 0.00279 0.00089 -0.00383
O15 -0.00202 0.00328 -0.00388
O16 -0.00272 -0.00541 -0.00501
O17 0.00034 0.00479 0.00508
O18 0.00363 -0.00162 0.00136
O19 -0.00255 0.00194 -0.00305
O20 0.00318 -0.00215 -0.00698
O21 -0.05123 0.00664 0.02974
Mg1 -0.00003 -0.00045 -0.00189
Hg1 0.00119 0.12760 0.05429
Hg2 0.01374 0.01140 0.00525

O4 moved by 0.00220 -0.01484 -0.00004
B1 -0.01760 -0.00746 -0.00144
B2 0.03442 -0.07862 -0.02571
B3 0.00566 -0.00525 0.00951
B4 0.00089 0.00397 -0.00842
B5 -0.00772 -0.00474 -0.00759
B6 0.00578 0.00247 0.00719
B7 -0.00265 0.00511 -0.00181
B8 -0.00021 0.00189 0.00159
B9 0.00316 0.00829 0.00146
B10 -0.00015 -0.00329 -0.00269
B11 0.00113 -0.00390 -0.00130
B12 0.00440 0.01277 -0.00065
O1 -0.03800 0.01586 0.00452
O2 -0.00070 0.00284 -0.00203
O3 -0.00022 -0.00459 -0.01448
O4 -0.04954 0.19143 0.10382
O5 -0.00104 -0.01091 0.00058
O6 -0.00257 0.00458 0.00393
O7 0.00067 -0.01128 0.00170
O8 -0.00002 0.00268 0.00004
O9 0.00104 0.00824 0.00530
O10 0.00814 -0.00610 0.00122
O11 -0.00239 0.00382 0.00110
O12 0.00611 -0.01264 0.00455
O13 -0.00207 -0.00711 0.00321
O14 0.00258 0.00167 -0.00441
O15 -0.00101 0.00074 -0.00071
O16 0.00185 0.01391 -0.00647
O17 0.01161 -0.00627 0.01530
O18 0.00126 -0.00224 -0.00450
O19 -0.00281 -0.00390 -0.00372
O20 0.00043 0.00545 0.00374
O21 0.05311 -0.00449 -0.03552
Mg1 0.00040 0.00562 0.00911
Hg1 0.00257 -0.10792 -0.05502
Hg2 -0.01648 -0.01059 -0.00138

O4 moved by -0.00111 -0.00653 0.01346
B1 -0.00997 -0.00660 -0.00248
B2 -0.08371 -0.02458 0.08522
B3 0.00194 0.00008 0.00265
B4 0.00109 0.00555 0.00413
B5 -0.00511 -0.00031 -0.00674
B6 -0.00248 -0.00247 -0.00520
B7 -0.00058 0.00121 0.00206
B8 0.00063 0.00223 -0.00429
B9 0.00158 0.00107 0.00165
B10 -0.00182 0.00306 -0.00160
B11 0.00514 -0.00014 -0.00544
B12 0.00355 -0.00068 0.00330
O1 -0.01542 0.00298 -0.02425
O2 -0.00391 -0.00153 0.00969
O3 0.00028 0.00113 0.00350
O4 0.11234 -0.00136 -0.11493
O5 -0.00162 0.00020 -0.00128
O6 -0.00238 -0.00158 0.01168
O7 0.00079 -0.00465 -0.00061
O8 -0.00161 0.00181 0.00383
O9 -0.00253 0.00514 0.00634
O10 0.00785 -0.00094 0.00716
O11 -0.00289 -0.00014 0.00298
O12 -0.00185 -0.00044 -0.00272
O13 0.00104 -0.00284 -0.00260
O14 0.00165 -0.00304 -0.00155
O15 -0.00160 -0.00047 0.00079
O16 -0.00146 -0.00064 -0.00917
O17 0.01075 -0.00665 0.01202
O18 0.00323 -0.00162 0.00100
O19 -0.00204 -0.00079 -0.00142
O20 0.00436 -0.00356 -0.00187
O21 -0.03382 0.02283 0.00503
Mg1 0.00035 -0.00024 -0.00084
Hg1 -0.00160 0.01029 0.01058
Hg2 0.01987 0.00768 0.01341

O4 moved by 0.00111 0.00653 -0.01346
B1 -0.01803 -0.00172 0.00189
B2 0.08041 0.02071 -0.08691
B3 0.00467 -0.00720 0.01333
B4 -0.00341 -0.00336 -0.00442
B5 -0.00370 -0.00662 0.00075
B6 0.00499 0.00180 0.00661
B7 -0.00268 -0.00811 0.00031
B8 -0.00285 0.00204 0.00174
B9 0.00150 -0.00215 0.00250
B10 0.00160 -0.01007 0.00184
B11 -0.00641 -0.00528 0.00653
B12 -0.00247 -0.00186 -0.00182
O1 0.01548 -0.00010 0.02051
O2 -0.00143 0.00234 -0.00372
O3 -0.00050 -0.00505 -0.01210
O4 -0.10787 0.00075 0.10569
O5 0.00166 -0.00179 0.00173
O6 -0.00175 0.00884 -0.01285
O7 0.00331 0.00252 0.00391
O8 0.00278 0.00077 -0.00172
O9 0.00278 0.00581 0.00074
O10 0.00890 -0.00748 0.00188
O11 -0.00075 0.00641 -0.00238
O12 0.00360 0.00005 0.00299
O13 0.00048 0.00225 -0.00177
O14 0.00373 0.00567 -0.00670
O15 -0.00145 0.00447 -0.00541
O16 0.00061 0.00937 -0.00255
O17 0.00116 0.00514 0.00829
O18 0.00165 -0.00225 -0.00416
O19 -0.00331 -0.00119 -0.00535
O20 -0.00075 0.00693 -0.00131
O21 0.03563 -0.02126 -0.01018
Mg1 0.00000 0.00546 0.00811
Hg1 0.00508 0.00148 -0.01668
Hg2 -0.02261 -0.00730 -0.00931

O5 moved by 0.01500 -0.00001 0.00004
B1 -0.01739 -0.00634 -0.00255
B2 -0.00619 -0.00183 0.00423
B3 -0.01505 -0.01978 -0.00618
B4 0.03155 0.00281 0.02143
B5 -0.00602 -0.00497 -0.00658
B6 0.00538 0.00243 -0.00031
B7 -0.03063 -0.00461 -0.01578
B8 -0.00137 0.00251 -0.00771
B9 0.17761 0.08911 0.08487
B10 -0.00189 -0.00265 0.00088
B11 -0.00104 -0.00816 -0.00126
B12 0.22035 -0.09930 0.11369
O1 -0.00241 0.00192 -0.00662
O2 0.00362 -0.00032 0.01072
O3 -0.00045 -0.00018 -0.00950
O4 0.00592 0.00003 -0.00511
O5 -0.54326 -0.03710 -0.33931
O6 -0.00051 0.00455 0.00051
O7 0.10142 0.00756 0.06832
O8 -0.00081 0.00337 0.00340
O9 0.00186 0.00864 0.00551
O10 0.00849 -0.00544 0.00559
O11 -0.00032 0.01016 0.00417
O12 -0.00596 -0.04762 0.01865
O13 0.00094 0.06744 -0.00139
O14 0.01108 0.00302 -0.00770
O15 -0.00137 0.00212 0.00011
O16 0.00725 -0.00147 0.00268
O17 0.01703 0.00438 0.01336
O18 0.00154 -0.00477 0.00145
O19 0.04475 0.01682 0.05895
O20 -0.00307 0.00150 -0.00577
O21 0.00478 -0.00483 -0.00562
Mg1 -0.00489 0.00955 0.00108
Hg1 -0.00404 0.00972 -0.00206
Hg2 0.00312 0.00179 0.00386

O5 moved by -0.01500 0.00001 -0.00004
B1 -0.01061 -0.00196 0.00198
B2 0.00096 -0.00084 -0.00674
B3 0.02177 0.01278 0.02220
B4 -0.03391 -0.00088 -0.02162
B5 -0.00289 -0.00199 0.00053
B6 -0.00299 -0.00311 0.00165
B7 0.02718 -0.00223 0.01789
B8 -0.00086 0.00175 0.00515
B9 -0.18382 -0.10086 -0.09062
B10 0.00157 -0.00429 -0.00060
B11 -0.00014 0.00274 0.00229
B12 -0.20569 0.08603 -0.09883
O1 0.00305 0.00130 0.00262
O2 -0.00901 0.00114 -0.00483
O3 0.00016 -0.00373 0.00104
O4 -0.00018 -0.00297 -0.00340
O5 0.53726 0.05748 0.33587
O6 -0.00358 0.00254 -0.00130
O7 -0.09492 -0.00953 -0.06299
O8 0.00195 -0.00077 -0.00128
O9 -0.00152 0.00235 0.00153
O10 0.00827 -0.00295 0.00347
O11 -0.00334 -0.00396 -0.00358
O12 0.00705 0.04737 -0.01837
O13 0.00111 -0.06849 -0.00303
O14 -0.00573 -0.00046 -0.00059
O15 -0.00166 0.00186 -0.00471
O16 -0.00806 0.00982 -0.01427
O17 -0.00503 -0.00573 0.00709
O18 0.00338 0.00090 -0.00463
O19 -0.05063 -0.01918 -0.06719
O20 0.00681 0.00186 0.00253
O21 -0.00300 0.00665 0.00007
Mg1 0.00532 -0.00438 0.00628
Hg1 0.00768 0.00300 -0.00363
Hg2 -0.00594 -0.00123 0.00003

O5 moved by -0.00220 0.01484 0.00004
B1 -0.01506 -0.00365 -0.00054
B2 -0.00266 -0.01301 -0.01060
B3 0.00584 0.00143 0.00471
B4 0.00171 -0.02511 -0.00239
B5 -0.00529 -0.00331 -0.00676
B6 0.00880 0.00220 0.00852
B7 0.00487 0.00146 -0.00040
B8 0.00017 0.00071 0.00206
B9 0.06364 0.17297 0.04815
B10 0.00194 -0.00606 -0.00358
B11 0.00002 -0.00536 -0.00243
B12 -0.11073 0.16887 -0.07759
O1 0.00553 0.01466 -0.00305
O2 -0.00258 -0.00112 0.00272
O3 0.00195 -0.00157 -0.01891
O4 0.00358 0.00865 0.00209
O5 0.02986 -0.43137 0.07078
O6 -0.00290 0.00649 0.00181
O7 0.01013 -0.01827 0.00404
O8 0.00000 0.00331 0.00055
O9 0.00052 0.00577 0.00445
O10 0.00805 -0.00679 0.00097
O11 -0.00205 0.00264 0.00200
O12 -0.03651 0.05695 -0.03914
O13 0.04699 0.06372 0.00904
O14 -0.00040 0.00051 0.00006
O15 -0.00149 0.00128 -0.00171
O16 -0.00156 -0.00018 -0.00759
O17 0.00254 -0.00171 0.01388
O18 -0.00009 -0.00064 -0.00388
O19 -0.00891 -0.02394 -0.01253
O20 -0.00145 0.00639 0.00310
O21 -0.01252 0.01174 0.00030
Mg1 -0.00150 0.00412 0.00702
Hg1 0.00687 -0.00016 0.00201
Hg2 0.00273 0.00841 0.00285

O5 moved by 0.00220 -0.01484 -0.00004
B1 -0.01300 -0.00460 -0.00005
B2 -0.00261 0.01025 0.00795
B3 0.00068 -0.00863 0.01111
B4 -0.00401 0.02676 0.00244
B5 -0.00353 -0.00363 0.00074
B6 -0.00617 -0.00283 -0.00705
B7 -0.00804 -0.00831 0.00282
B8 -0.00238 0.00352 -0.00454
B9 -0.06601 -0.17483 -0.04770
B10 -0.00221 -0.00097 0.00387
B11 -0.00121 -0.00015 0.00350
B12 0.12002 -0.17273 0.08531
O1 -0.00482 -0.01131 -0.00098
O2 -0.00271 0.00188 0.00330
O3 -0.00210 -0.00240 0.01004
O4 0.00224 -0.01147 -0.01051
O5 -0.03227 0.43334 -0.07367
O6 -0.00121 0.00065 -0.00263
O7 -0.00635 0.01612 -0.00100
O8 0.00115 -0.00067 0.00154
O9 -0.00021 0.00517 0.00260
O10 0.00870 -0.00168 0.00804
O11 -0.00161 0.00366 -0.00138
O12 0.03928 -0.05879 0.04082
O13 -0.04712 -0.06572 -0.01365
O14 0.00581 0.00215 -0.00831
O15 -0.00155 0.00273 -0.00291
O16 0.00068 0.00872 -0.00413
O17 0.00924 0.00022 0.00646
O18 0.00494 -0.00321 0.00067
O19 0.00396 0.02196 0.00596
O20 0.00516 -0.00303 -0.00634
O21 0.01386 -0.00984 -0.00586
Mg1 0.00183 0.00121 0.00036
Hg1 -0.00332 0.01275 -0.00776
Hg2 -0.00508 -0.00627 0.00093

O5 moved by -0.00111 -0.00653 0.01346
B1 -0.01533 -0.00865 -0.00453
B2 -0.00377 0.00383 0.00622
B3 -0.00374 -0.01788 -0.00508
B4 0.00974 0.01536 0.01439
B5 -0.00782 -0.00684 -0.00894
B6 -0.00532 -0.00064 -0.00938
B7 -0.00957 -0.00522 -0.00947
B8 -0.00205 0.00549 -0.01000
B9 0.02057 -0.02997 0.09036
B10 -0.00392 -0.00954 0.00557
B11 -0.00029 -0.00544 0.00129
B12 0.12446 -0.12805 0.15938
O1 -0.00348 -0.00501 -0.00346
O2 0.00101 0.00081 0.01048
O3 -0.00298 -0.00781 0.01033
O4 0.00405 -0.00615 -0.00829
O5 -0.24823 0.21992 -0.28896
O6 -0.00170 0.00415 -0.00192
O7 0.04118 0.00785 0.01009
O8 -0.00075 0.00121 0.00357
O9 0.00218 0.01003 0.00627
O10 0.00851 -0.00162 0.00903
O11 -0.00273 0.00897 0.00240
O12 0.03732 -0.06686 0.01251
O13 -0.01320 -0.01992 -0.03222
O14 0.00574 0.00912 -0.00436
O15 -0.00135 0.00157 0.00066
O16 0.00245 0.00307 0.00157
O17 0.00915 0.00373 0.01553
O18 0.00557 -0.00623 0.00282
O19 0.05015 0.02166 0.03975
O20 0.00430 -0.00053 -0.00924
O21 0.00792 -0.00612 -0.00805
Mg1 0.00014 0.00884 0.00117
Hg1 -0.00392 0.01306 -0.00673
Hg2 -0.00427 -0.00618 0.00725

O5 moved by 0.00111 0.00653 -0.01346
B1 -0.01272 0.00037 0.00394
B2 -0.00149 -0.00656 -0.00877
B3 0.01025 0.01074 0.02096
B4 -0.01171 -0.01356 -0.01425
B5 -0.00101 -0.00015 0.00289
B6 0.00793 0.00003 0.01082
B7 0.00626 -0.00163 0.01174
B8 -0.00015 -0.00124 0.00747
B9 -0.01661 0.03014 -0.08492
B10 0.00360 0.00254 -0.00529
B11 -0.00090 -0.00005 -0.00027
B12 -0.11098 0.12049 -0.15280
O1 0.00410 0.00831 -0.00060
O2 -0.00631 -0.00002 -0.00450
O3 0.00292 0.00407 -0.01925
O4 0.00171 0.00322 -0.00023
O5 0.23397 -0.21699 0.28400
O6 -0.00239 0.00298 0.00113
O7 -0.03662 -0.00988 -0.00696
O8 0.00189 0.00143 -0.00146
O9 -0.00185 0.00094 0.00079
O10 0.00824 -0.00684 0.00000
O11 -0.00092 -0.00269 -0.00179
O12 -0.03456 0.06491 -0.01220
O13 0.01482 0.01982 0.02745
O14 -0.00035 -0.00651 -0.00388
O15 -0.00170 0.00243 -0.00527
O16 -0.00332 0.00539 -0.01323
O17 0.00269 -0.00516 0.00484
O18 -0.00071 0.00235 -0.00600
O19 -0.05638 -0.02399 -0.04684
O20 -0.00065 0.00389 0.00595
O21 -0.00628 0.00790 0.00252
Mg1 0.00020 -0.00356 0.00616
Hg1 0.00744 -0.00037 0.00103
Hg2 0.00163 0.00725 -0.00319

O6 moved by 0.01500 -0.00001 0.00004
B1 -0.01285 -0.00317 -0.00279
B2 -0.00415 -0.00376 -0.00692
B3 0.03495 -0.01845 -0.01124
B4 -0.02144 0.01181 0.02224
B5 -0.00665 -0.00187 -0.00241
B6 -0.00433 0.00130 -0.00288
B7 0.00022 -0.00518 0.00605
B8 -0.03021 0.00564 0.01227
B9 0.00017 -0.00017 0.00002
B10 0.20652 -0.14760 -0.04573
B11 0.23688 0.05690 -0.15780
B12 0.00096 0.00405 0.00219
O1 0.00593 0.00446 -0.00661
O2 -0.00768 0.00185 0.00544
O3 -0.00264 -0.00027 0.00135
O4 0.00008 -0.00133 -0.00479
O5 0.00156 -0.00142 0.00041
O6 -0.62174 0.14335 0.35085
O7 -0.00102 -0.00240 -0.00100
O8 0.07407 -0.04150 -0.06520
O9 -0.00030 0.00621 0.00396
O10 0.00939 -0.00450 0.00483
O11 0.00523 0.05808 -0.03304
O12 0.00057 -0.00690 -0.00573
O13 0.01197 -0.00092 0.00118
O14 -0.01257 -0.04388 0.00183
O15 0.01168 0.00572 0.00472
O16 0.00205 0.00201 -0.01567
O17 0.00709 -0.00164 0.00939
O18 0.01121 -0.00811 -0.00097
O19 -0.00608 0.00060 0.00154
O20 0.09936 -0.02311 -0.07006
O21 0.00747 0.00015 0.00236
Mg1 0.00028 0.01396 -0.00141
Hg1 0.00256 0.00889 0.00080
Hg2 0.00146 -0.00878 0.00280

O6 moved by -0.01500 0.00001 -0.00004
B1 -0.01517 -0.00511 0.00219
B2 -0.00097 0.00110 0.00435
B3 -0.02815 0.01142 0.02713
B4 0.01918 -0.00992 -0.02244
B5 -0.00221 -0.00510 -0.00361
B6 0.00674 -0.00194 0.00423
B7 -0.00353 -0.00171 -0.00375
B8 0.02784 -0.00140 -0.01471
B9 0.00290 -0.00093 0.00416
B10 -0.21873 0.15690 0.05197
B11 -0.22348 -0.05702 0.14133
B12 0.00011 -0.00664 -0.00067
O1 -0.00535 -0.00126 0.00265
O2 0.00230 -0.00105 0.00053
O3 0.00249 -0.00351 -0.00990
O4 0.00564 -0.00156 -0.00382
O5 -0.00152 -0.00018 0.00000
O6 0.61620 -0.15813 -0.33950
O7 0.00512 0.00030 0.00433
O8 -0.07182 0.04318 0.06547
O9 0.00063 0.00477 0.00309
O10 0.00737 -0.00394 0.00424
O11 -0.00937 -0.05129 0.03312
O12 0.00122 0.00664 0.00604
O13 -0.01059 0.00047 -0.00551
O14 0.01862 0.04598 -0.01005
O15 -0.01467 -0.00169 -0.00948
O16 -0.00290 0.00642 0.00388
O17 0.00476 0.00018 0.01095
O18 -0.00623 0.00418 -0.00222
O19 0.00071 -0.00257 -0.00835
O20 -0.09823 0.02754 0.06867
O21 -0.00575 0.00151 -0.00783
Mg1 0.00015 -0.00864 0.00874
Hg1 0.00107 0.00382 -0.00649
Hg2 -0.00433 0.00922 0.00127

O6 moved by -0.00220 0.01484 0.00004
B1 -0.01009 -0.00811 0.00706
B2 0.00015 0.00086 0.00372
B3 -0.01491 -0.01962 0.01999
B4 0.00445 0.00121 -0.00896
B5 -0.00387 0.00309 -0.00292
B6 -0.00188 -0.00653 -0.00665
B7 -0.00304 -0.00120 -0.00193
B8 0.01254 -0.00053 -0.01132
B9 -0.00069 -0.00245 -0.00230
B10 -0.18399 0.27664 0.04686
B11 0.01780 0.10245 -0.03114
B12 0.00086 -0.00375 -0.00298
O1 -0.00328 -0.00209 0.00000
O2 -0.00267 0.00794 -0.00407
O3 0.00522 0.01661 0.00005
O4 0.00228 -0.00266 -0.01051
O5 0.00077 0.00236 0.00242
O6 0.25034 -0.49003 -0.04851
O7 0.00380 -0.00011 0.00386
O8 -0.06399 0.01468 0.05227
O9 -0.00144 0.00309 0.00090
O10 0.00616 0.00148 0.00740
O11 0.03435 0.01639 -0.03184
O12 0.00162 0.00106 0.00341
O13 0.00272 0.00034 0.00189
O14 -0.02821 0.09251 -0.01137
O15 -0.00478 -0.00556 0.00084
O16 -0.00113 0.00559 0.00112
O17 0.00617 -0.00192 0.00996
O18 -0.00024 0.00276 -0.00069
O19 0.00283 0.00434 -0.00140
O20 -0.02673 -0.01316 0.01698
O21 -0.00440 0.00284 -0.00717
Mg1 0.00360 -0.01061 0.00482
Hg1 0.00087 0.00641 -0.00275
Hg2 -0.00117 0.00567 0.00295

O6 moved by 0.00220 -0.01484 -0.00004
B1 -0.01797 -0.00016 -0.00748
B2 -0.00540 -0.00351 -0.00628
B3 0.02094 0.01295 -0.00366
B4 -0.00671 0.00071 0.00883
B5 -0.00495 -0.00996 -0.00315
B6 0.00449 0.00578 0.00817
B7 -0.00031 -0.00565 0.00414
B8 -0.01449 0.00466 0.00862
B9 0.00380 0.00144 0.00645
B10 0.16343 -0.26846 -0.03953
B11 -0.02104 -0.10993 0.03439
B12 0.00021 0.00116 0.00439
O1 0.00390 0.00534 -0.00399
O2 -0.00256 -0.00715 0.00993
O3 -0.00560 -0.02096 -0.00879
O4 0.00350 -0.00025 0.00207
O5 -0.00076 -0.00396 -0.00195
O6 -0.23110 0.48120 0.03930
O7 0.00034 -0.00200 -0.00047
O8 0.06559 -0.01179 -0.05074
O9 0.00176 0.00779 0.00611
O10 0.01059 -0.00991 0.00158
O11 -0.03740 -0.01040 0.03194
O12 0.00014 -0.00136 -0.00311
O13 -0.00128 -0.00095 -0.00630
O14 0.03231 -0.08639 0.00277
O15 0.00180 0.00954 -0.00537
O16 0.00026 0.00290 -0.01275
O17 0.00568 0.00045 0.01042
O18 0.00501 -0.00652 -0.00252
O19 -0.00810 -0.00637 -0.00544
O20 0.02997 0.01624 -0.02003
O21 0.00619 -0.00116 0.00166
Mg1 -0.00326 0.01575 0.00262
Hg1 0.00274 0.00620 -0.00298
Hg2 -0.00172 -0.00524 0.00113

O6 moved by -0.00111 -0.00653 0.01346
B1 -0.01651 -0.00050 -0.00202
B2 -0.00786 0.00242 -0.00287
B3 -0.00777 0.02154 0.01988
B4 0.00265 -0.00611 -0.01314
B5 -0.00419 -0.00012 -0.01072
B6 0.00864 -0.00071 0.00726
B7 -0.00352 -0.00451 -0.00304
B8 0.00844 -0.00708 -0.01226
B9 0.00425 -0.00702 0.01099
B10 0.00152 -0.06907 0.07047
B11 -0.16210 -0.10894 0.21618
B12 -0.00155 -0.00497 0.00096
O1 0.00002 0.00209 0.00056
O2 0.00072 -0.00560 0.00537
O3 -0.00146 -0.00902 -0.01452
O4 0.00671 -0.00448 0.00967
O5 0.00028 0.00002 -0.00120
O6 0.27779 0.20297 -0.33125
O7 0.00457 -0.00028 0.00377
O8 -0.03921 0.03110 0.01719
O9 0.00007 0.00280 0.00542
O10 0.00837 -0.00721 0.00315
O11 -0.04625 -0.05546 0.02471
O12 0.00239 0.00452 0.00278
O13 -0.00126 0.01091 -0.00278
O14 0.02016 -0.02773 -0.02930
O15 0.00314 0.00270 0.00545
O16 -0.00021 0.00754 -0.00005
O17 0.00773 -0.00038 0.01516
O18 -0.00390 0.00392 -0.00313
O19 -0.00527 -0.00487 -0.01191
O20 -0.05620 0.02590 0.01748
O21 0.00267 -0.00328 -0.00363
Mg1 -0.00167 0.00215 0.01060
Hg1 0.00230 0.00080 -0.01056
Hg2 -0.00349 0.00598 0.00531

O6 moved by 0.00111 0.00653 -0.01346
B1 -0.01152 -0.00774 0.00138
B2 0.00254 -0.00509 0.00040
B3 0.01491 -0.02862 -0.00427
B4 -0.00515 0.00815 0.01323
B5 -0.00468 -0.00682 0.00471
B6 -0.00614 0.00007 -0.00585
B7 0.00021 -0.00234 0.00536
B8 -0.01074 0.01131 0.00984
B9 -0.00119 0.00601 -0.00685
B10 0.00016 0.05902 -0.07026
B11 0.17978 0.10652 -0.22720
B12 0.00263 0.00245 0.00055
O1 0.00072 0.00121 -0.00464
O2 -0.00613 0.00637 0.00065
O3 0.00127 0.00507 0.00585
O4 -0.00083 0.00148 -0.01769
O5 -0.00024 -0.00165 0.00163
O6 -0.30457 -0.19674 0.34277
O7 -0.00049 -0.00185 -0.00046
O8 0.04088 -0.02898 -0.01521
O9 0.00026 0.00816 0.00165
O10 0.00839 -0.00125 0.00589
O11 0.04413 0.06346 -0.02457
O12 -0.00063 -0.00489 -0.00257
O13 0.00272 -0.01152 -0.00167
O14 -0.01478 0.03011 0.02164
O15 -0.00624 0.00128 -0.01009
O16 -0.00066 0.00090 -0.01169
O17 0.00413 -0.00111 0.00517
O18 0.00884 -0.00783 -0.00007
O19 -0.00016 0.00289 0.00518
O20 0.05955 -0.02212 -0.02129
O21 -0.00090 0.00499 -0.00188
Mg1 0.00208 0.00315 -0.00328
Hg1 0.00134 0.01180 0.00484
Hg2 0.00052 -0.00580 -0.00118

O7 moved by 0.01500 -0.00001 0.00004
B1 -0.01418 -0.01093 -0.00367
B2 -0.00176 -0.00817 0.00124
B3 0.00297 -0.00663 0.00120
B4 -0.01492 -0.01453 -0.00865
B5 -0.02979 -0.00456 -0.02296
B6 -0.00464 0.00170 -0.00348
B7 0.27383 -0.02040 0.20250
B8 -0.00584 0.00112 -0.02133
B9 -0.02265 -0.01821 -0.00926
B10 0.00346 -0.00524 -0.00445
B11 0.00279 -0.00585 -0.00369
B12 0.24384 0.14426 0.06242
O1 0.00429 0.00816 -0.00351
O2 -0.00123 0.00087 0.00687
O3 0.00090 -0.00302 0.00110
O4 0.00043 -0.00047 -0.00535
O5 0.09701 0.02165 0.06185
O6 -0.00513 0.00485 0.00279
O7 -0.69462 -0.21797 -0.41896
O8 -0.00377 0.00421 0.00725
O9 0.00921 0.01503 0.00827
O10 0.00853 -0.00207 0.00557
O11 -0.00357 0.00596 0.00382
O12 0.01424 0.05755 0.00403
O13 0.00788 0.00865 -0.00224
O14 0.00122 0.00229 -0.00046
O15 0.00399 -0.00215 0.00621
O16 0.02355 -0.03089 0.04496
O17 0.07862 0.04255 0.07131
O18 0.00699 -0.00777 0.00504
O19 0.00738 -0.00045 0.00659
O20 0.00019 0.00682 0.00558
O21 0.00510 0.00373 -0.00513
Mg1 0.00106 0.00534 0.00114
Hg1 0.00699 0.01522 0.00416
Hg2 -0.00237 0.00940 -0.00075

O7 moved by -0.01500 0.00001 -0.00004
B1 -0.01385 0.00262 0.00309
B2 -0.00344 0.00550 -0.00377
B3 0.00370 -0.00042 0.01483
B4 0.01246 0.01646 0.00835
B5 0.02085 -0.00234 0.01688
B6 0.00713 -0.00238 0.00491
B7 -0.25945 0.01236 -0.17892
B8 0.00362 0.00315 0.01891
B9 0.02580 0.01732 0.01346
B10 -0.00377 -0.00175 0.00472
B11 -0.00398 0.00042 0.00476
B12 -0.25964 -0.16494 -0.06964
O1 -0.00361 -0.00487 -0.00050
O2 -0.00412 -0.00006 -0.00093
O3 -0.00112 -0.00089 -0.00967
O4 0.00534 -0.00254 -0.00313
O5 -0.09937 -0.02385 -0.06324
O6 0.00104 0.00227 -0.00360
O7 0.69900 0.23494 0.40949
O8 0.00490 -0.00159 -0.00514
O9 -0.00879 -0.00400 -0.00120
O10 0.00822 -0.00635 0.00347
O11 -0.00010 0.00027 -0.00324
O12 -0.01181 -0.05781 -0.00363
O13 -0.00636 -0.00937 -0.00210
O14 0.00416 0.00033 -0.00777
O15 -0.00703 0.00607 -0.01081
O16 -0.02469 0.03909 -0.05610
O17 -0.06577 -0.04300 -0.04949
O18 -0.00210 0.00390 -0.00823
O19 -0.01287 -0.00154 -0.01351
O20 0.00353 -0.00346 -0.00882
O21 -0.00345 -0.00196 -0.00041
Mg1 -0.00065 -0.00010 0.00619
Hg1 -0.00335 -0.00255 -0.00985
Hg2 -0.00040 -0.00891 0.00465

O7 moved by -0.00220 0.01484 0.00004
B1 -0.01415 -0.00966 -0.00255
B2 -0.00535 -0.00703 -0.00172
B3 0.00445 -0.00369 0.00608
B4 -0.01184 -0.01296 -0.01486
B5 -0.00876 -0.00116 -0.01515
B6 0.00380 -0.00113 0.00186
B7 -0.05622 0.07560 -0.04309
B8 0.00236 0.01025 0.01126
B9 0.00211 0.00436 -0.00022
B10 0.00176 -0.00449 -0.00271
B11 -0.00085 -0.00114 -0.00121
B12 0.11358 0.17888 0.04133
O1 0.00661 0.01062 -0.00126
O2 -0.00194 0.00155 0.00377
O3 -0.00132 -0.00199 -0.00585
O4 0.00319 0.00859 -0.00313
O5 -0.00575 -0.01998 -0.00612
O6 -0.00292 0.00411 0.00024
O7 -0.11525 -0.31161 0.01409
O8 0.00150 -0.00055 -0.00085
O9 0.00224 0.01082 0.00797
O10 0.00736 -0.00209 0.00422
O11 -0.00225 0.00310 0.00202
O12 0.04971 0.06142 0.01513
O13 0.00304 -0.00213 0.00149
O14 0.00196 0.00130 -0.00179
O15 -0.00274 -0.00492 0.00098
O16 -0.03000 0.00578 -0.05064
O17 0.04919 0.00375 0.04124
O18 0.00008 -0.00005 -0.00555
O19 -0.00262 -0.00226 -0.00275
O20 0.00051 0.00605 0.00301
O21 0.00373 0.00498 -0.00405
Mg1 -0.00068 0.00262 0.00608
Hg1 0.00569 -0.00380 -0.00267
Hg2 -0.00018 -0.00310 0.00542

O7 moved by 0.00220 -0.01484 -0.00004
B1 -0.01388 0.00142 0.00200
B2 0.00011 0.00445 -0.00083
B3 0.00215 -0.00340 0.00996
B4 0.00953 0.01500 0.01490
B5 0.00013 -0.00577 0.00933
B6 -0.00126 0.00046 -0.00041
B7 0.05054 -0.07978 0.04308
B8 -0.00453 -0.00600 -0.01364
B9 0.00095 -0.00549 0.00438
B10 -0.00209 -0.00248 0.00304
B11 -0.00038 -0.00428 0.00230
B12 -0.12070 -0.18264 -0.04295
O1 -0.00600 -0.00747 -0.00275
O2 -0.00340 -0.00076 0.00216
O3 0.00107 -0.00191 -0.00276
O4 0.00260 -0.01133 -0.00533
O5 0.00579 0.01851 0.00662
O6 -0.00114 0.00299 -0.00107
O7 0.13078 0.30941 -0.00598
O8 -0.00032 0.00315 0.00291
O9 -0.00197 0.00009 -0.00095
O10 0.00940 -0.00635 0.00481
O11 -0.00139 0.00313 -0.00145
O12 -0.04950 -0.06349 -0.01510
O13 -0.00160 0.00157 -0.00592
O14 0.00343 0.00131 -0.00651
O15 -0.00032 0.00894 -0.00565
O16 0.02948 0.00286 0.03952
O17 -0.03709 -0.00536 -0.02082
O18 0.00478 -0.00379 0.00233
O19 -0.00274 0.00028 -0.00406
O20 0.00322 -0.00270 -0.00630
O21 -0.00200 -0.00323 -0.00150
Mg1 0.00106 0.00261 0.00129
Hg1 -0.00212 0.01638 -0.00312
Hg2 -0.00255 0.00368 -0.00151

O7 moved by -0.00111 -0.00653 0.01346
B1 -0.01465 -0.00676 -0.00265
B2 -0.00276 0.00154 0.00349
B3 0.00282 -0.00652 0.00132
B4 0.00589 0.00259 0.00549
B5 -0.00885 -0.00828 -0.00951
B6 -0.00430 0.00135 -0.00455
B7 0.15643 -0.04905 0.21437
B8 -0.00290 -0.00130 -0.02114
B9 -0.00009 -0.01207 -0.00433
B10 -0.00084 -0.00777 -0.00029
B11 0.00176 -0.00629 -0.00325
B12 -0.02529 -0.05398 0.05626
O1 -0.00132 -0.00080 -0.00430
O2 -0.00153 0.00002 0.00631
O3 0.00233 -0.00293 0.00142
O4 0.00273 -0.00603 -0.00689
O5 0.04779 0.01544 0.01327
O6 -0.00363 0.00474 0.00157
O7 -0.22633 0.11965 -0.28461
O8 -0.00209 0.00331 0.00602
O9 0.00254 0.01018 0.00554
O10 0.00882 -0.00351 0.00627
O11 -0.00294 0.00621 0.00265
O12 -0.01909 -0.02307 -0.02623
O13 -0.00047 0.00692 -0.00480
O14 0.00268 0.00449 -0.00068
O15 -0.00006 0.00493 0.00177
O16 0.05063 -0.02783 0.03748
O17 0.02604 0.01435 0.00741
O18 0.00635 -0.00707 0.00578
O19 -0.00155 0.00126 0.00353
O20 0.00179 0.00072 -0.00357
O21 -0.00186 -0.00554 -0.00283
Mg1 0.00192 0.00658 -0.00341
Hg1 0.00186 0.01740 0.00278
Hg2 -0.00182 0.00714 0.00033

O7 moved by 0.00111 0.00653 -0.01346
B1 -0.01337 -0.00152 0.00209
B2 -0.00249 -0.00423 -0.00605
B3 0.00379 -0.00057 0.01467
B4 -0.00839 -0.00081 -0.00580
B5 0.00000 0.00130 0.00353
B6 0.00678 -0.00198 0.00598
B7 -0.14774 0.04431 -0.20673
B8 0.00068 0.00548 0.01851
B9 0.00297 0.01092 0.00838
B10 0.00057 0.00080 0.00053
B11 -0.00294 0.00081 0.00426
B12 0.02881 0.05459 -0.05493
O1 0.00204 0.00413 0.00029
O2 -0.00381 0.00077 -0.00035
O3 -0.00258 -0.00098 -0.01001
O4 0.00304 0.00317 -0.00156
O5 -0.04795 -0.01715 -0.01246
O6 -0.00047 0.00238 -0.00236
O7 0.21438 -0.12640 0.28205
O8 0.00322 -0.00067 -0.00389
O9 -0.00220 0.00079 0.00150
O10 0.00794 -0.00493 0.00275
O11 -0.00072 0.00005 -0.00205
O12 0.02100 0.02299 0.02624
O13 0.00201 -0.00748 0.00044
O14 0.00269 -0.00190 -0.00758
O15 -0.00297 -0.00089 -0.00639
O16 -0.04990 0.03529 -0.04824
O17 -0.01415 -0.01564 0.01277
O18 -0.00145 0.00317 -0.00891
O19 -0.00372 -0.00326 -0.01029
O20 0.00190 0.00270 0.00040
O21 0.00366 0.00738 -0.00270
Mg1 -0.00155 -0.00133 0.01078
Hg1 0.00184 -0.00468 -0.00841
Hg2 -0.00090 -0.00658 0.00355

O8 moved by 0.01500 -0.00001 0.00004
B1 -0.01808 -0.00590 -0.00466
B2 -0.00132 -0.00360 0.00085
B3 -0.00276 0.01062 0.00644
B4 -0.00183 0.00213 0.00539
B5 0.00168 -0.02468 0.00886
B6 -0.02450 0.00710 -0.01265
B7 0.00482 -0.00919 0.00381
B8 0.17665 -0.02010 -0.06069
B9 0.00289 0.00155 0.00436
B10 -0.02310 0.01328 0.00102
B11 0.14335 -0.11852 -0.06305
B12 0.00215 0.00037 0.00311
O1 0.00097 0.00205 -0.00392
O2 -0.00066 -0.00293 0.00671
O3 0.01478 0.00446 0.00008
O4 0.00218 -0.00097 -0.00651
O5 -0.00137 -0.00159 -0.00175
O6 0.07056 -0.05029 -0.06450
O7 -0.00228 -0.00077 -0.00152
O8 -0.51181 0.26027 0.26405
O9 0.00475 0.01438 0.00425
O10 0.01507 -0.01010 0.00412
O11 -0.01205 -0.02204 0.00043
O12 -0.00050 -0.00137 -0.00203
O13 0.00033 -0.00211 -0.00499
O14 0.00584 -0.00820 -0.00184
O15 0.05868 0.03625 -0.04092
O16 -0.00478 -0.00051 -0.03707
O17 0.00137 0.00133 0.00663
O18 0.07675 -0.07732 -0.00526
O19 -0.00366 -0.00642 -0.00511
O20 0.01401 0.00238 -0.00675
O21 -0.00071 0.00168 -0.00171
Mg1 0.01441 0.00117 0.00004
Hg1 0.00303 0.01143 0.00091
Hg2 -0.00482 -0.00380 0.00388

O8 moved by -0.01500 0.00001 -0.00004
B1 -0.01004 -0.00242 0.00403
B2 -0.00397 0.00097 -0.00329
B3 0.00917 -0.01743 0.00971
B4 -0.00050 -0.00013 -0.00544
B5 -0.01037 0.01743 -0.01478
B6 0.02683 -0.00775 0.01403
B7 -0.00810 0.00230 -0.00148
B8 -0.16207 0.01915 0.04629
B9 0.00022 -0.00259 -0.00014
B10 0.02266 -0.02018 -0.00064
B11 -0.14594 0.12072 0.06715
B12 -0.00105 -0.00291 -0.00158
O1 -0.00032 0.00118 -0.00013
O2 -0.00459 0.00366 -0.00070
O3 -0.01494 -0.00844 -0.00855
O4 0.00361 -0.00195 -0.00199
O5 0.00137 -0.00002 0.00216
O6 -0.07532 0.05846 0.06539
O7 0.00633 -0.00134 0.00481
O8 0.49490 -0.25904 -0.25318
O9 -0.00435 -0.00325 0.00282
O10 0.00179 0.00160 0.00488
O11 0.00889 0.02751 0.00011
O12 0.00225 0.00102 0.00227
O13 0.00114 0.00151 0.00056
O14 -0.00038 0.01080 -0.00648
O15 -0.06004 -0.03136 0.03520
O16 0.00362 0.00898 0.02515
O17 0.01042 -0.00278 0.01364
O18 -0.07038 0.07125 0.00180
O19 -0.00172 0.00437 -0.00173
O20 -0.01034 0.00099 0.00348
O21 0.00237 0.00010 -0.00400
Mg1 -0.01390 0.00404 0.00721
Hg1 0.00060 0.00128 -0.00660
Hg2 0.00215 0.00430 0.00003

O8 moved by -0.00220 0.01484 0.00004
B1 -0.00807 -0.01278 0.00099
B2 -0.00521 0.00393 0.00089
B3 0.02226 -0.03878 -0.00185
B4 -0.00027 0.00040 -0.00802
B5 -0.00471 -0.00345 0.00220
B6 0.02029 -0.01657 0.00374
B7 -0.00561 0.01325 0.00006
B8 -0.04636 0.09297 0.00885
B9 -0.00140 -0.00422 -0.00270
B10 0.01649 -0.01557 -0.00651
B11 -0.14646 0.32644 0.10302
B12 -0.00066 -0.00255 -0.00142
O1 -0.00120 -0.00056 -0.00053
O2 -0.00794 0.01534 -0.00202
O3 0.00041 0.00307 -0.01388
O4 0.00416 -0.00273 -0.00380
O5 0.00230 0.00161 0.00171
O6 -0.05529 0.01853 0.04267
O7 0.00560 -0.00254 0.00393
O8 0.34041 -0.57929 -0.19979
O9 -0.00159 0.00928 0.00339
O10 -0.00098 0.00922 0.00852
O11 -0.03240 0.10521 0.01584
O12 0.00221 0.00126 0.00333
O13 0.00140 0.00151 0.00225
O14 -0.00368 0.01000 -0.00161
O15 0.01506 -0.01254 -0.00991
O16 -0.00857 -0.00479 0.03616
O17 0.00490 -0.00611 0.00648
O18 -0.09541 0.06617 0.00701
O19 -0.00151 0.01163 0.00213
O20 -0.00640 -0.00022 0.00659
O21 0.00035 -0.00118 -0.01287
Mg1 -0.00387 0.00699 0.00855
Hg1 0.00118 -0.00002 -0.00837
Hg2 0.00060 0.00712 0.00498

O8 moved by 0.00220 -0.01484 -0.00004
B1 -0.01985 0.00457 -0.00143
B2 -0.00007 -0.00654 -0.00342
B3 -0.01533 0.03134 0.01768
B4 -0.00211 0.00158 0.00783
B5 -0.00421 -0.00300 -0.00843
B6 -0.01757 0.01577 -0.00230
B7 0.00222 -0.01991 0.00207
B8 0.04647 -0.08957 -0.01288
B9 0.00440 0.00315 0.00670
B10 -0.01657 0.00855 0.00678
B11 0.12652 -0.30551 -0.08811
B12 0.00169 -0.00002 0.00281
O1 0.00185 0.00380 -0.00346
O2 0.00248 -0.01439 0.00784
O3 -0.00062 -0.00693 0.00533
O4 0.00163 -0.00019 -0.00466
O5 -0.00221 -0.00320 -0.00120
O6 0.05042 -0.01152 -0.04259
O7 -0.00143 0.00041 -0.00051
O8 -0.32289 0.55692 0.18637
O9 0.00180 0.00144 0.00360
O10 0.01771 -0.01764 0.00050
O11 0.02792 -0.09575 -0.01482
O12 -0.00040 -0.00157 -0.00301
O13 0.00009 -0.00211 -0.00655
O14 0.00894 -0.00735 -0.00660
O15 -0.01894 0.01591 0.00586
O16 0.00757 0.01381 -0.04732
O17 0.00703 0.00457 0.01391
O18 0.10272 -0.07120 -0.01059
O19 -0.00381 -0.01345 -0.00876
O20 0.00994 0.00356 -0.00977
O21 0.00133 0.00296 0.00730
Mg1 0.00415 -0.00439 0.00027
Hg1 0.00241 0.01250 0.00265
Hg2 -0.00325 -0.00656 -0.00109

O8 moved by -0.00111 -0.00653 0.01346
B1 -0.01509 0.00141 0.00265
B2 0.00160 -0.00656 -0.01039
B3 -0.00562 0.00293 0.01184
B4 -0.00027 -0.00387 -0.00472
B5 -0.00297 0.00869 -0.00916
B6 0.00096 0.00373 0.00560
B7 -0.00602 0.00666 -0.00813
B8 -0.06259 -0.03080 0.08455
B9 0.00156 -0.00049 0.00115
B10 0.00516 -0.01458 0.00123
B11 -0.01850 -0.04673 0.06469
B12 -0.00293 -0.00306 -0.00302
O1 0.00016 0.00507 0.00093
O2 -0.00192 -0.00268 0.00138
O3 -0.00824 -0.00811 -0.00486
O4 0.00117 -0.00021 -0.00108
O5 0.00130 -0.00191 0.00246
O6 -0.04788 0.04271 0.01958
O7 0.00665 -0.00135 0.00612
O8 0.15485 0.07953 -0.20702
O9 -0.00221 -0.00239 0.00229
O10 0.01139 -0.00978 0.00109
O11 0.01457 -0.03134 -0.02148
O12 0.00273 0.00226 0.00279
O13 -0.00033 0.00126 -0.00084
O14 0.00454 0.00661 -0.00710
O15 -0.03928 -0.00629 0.00605
O16 -0.02053 0.02911 0.04991
O17 0.00549 -0.00340 0.01284
O18 0.02651 -0.01305 -0.02091
O19 -0.00173 -0.00578 -0.00543
O20 -0.00112 0.00519 0.00272
O21 0.00263 -0.00121 0.01577
Mg1 -0.00186 -0.00086 0.01624
Hg1 0.00112 -0.00292 -0.00461
Hg2 -0.00328 0.00225 -0.00312

O8 moved by 0.00111 0.00653 -0.01346
B1 -0.01297 -0.00967 -0.00324
B2 -0.00680 0.00381 0.00783
B3 0.01206 -0.00973 0.00431
B4 -0.00211 0.00585 0.00468
B5 -0.00594 -0.01567 0.00304
B6 0.00157 -0.00440 -0.00413
B7 0.00272 -0.01354 0.01044
B8 0.06365 0.03283 -0.08726
B9 0.00155 -0.00057 0.00308
B10 -0.00571 0.00776 -0.00084
B11 0.01871 0.03752 -0.06384
B12 0.00402 0.00052 0.00453
O1 0.00052 -0.00180 -0.00496
O2 -0.00338 0.00340 0.00461
O3 0.00795 0.00416 -0.00374
O4 0.00456 -0.00270 -0.00741
O5 -0.00128 0.00029 -0.00205
O6 0.04339 -0.03516 -0.02052
O7 -0.00256 -0.00078 -0.00278
O8 -0.15896 -0.06810 0.20914
O9 0.00256 0.01337 0.00478
O10 0.00537 0.00132 0.00795
O11 -0.01816 0.03729 0.02224
O12 -0.00097 -0.00260 -0.00255
O13 0.00180 -0.00184 -0.00361
O14 0.00090 -0.00406 -0.00120
O15 0.03680 0.01025 -0.01040
O16 0.02022 -0.02155 -0.06287
O17 0.00644 0.00195 0.00751
O18 -0.02167 0.00918 0.01768
O19 -0.00364 0.00372 -0.00144
O20 0.00491 -0.00179 -0.00602
O21 -0.00087 0.00286 -0.02095
Mg1 0.00223 0.00401 -0.00793
Hg1 0.00255 0.01566 -0.00112
Hg2 0.00054 -0.00176 0.00708

O9 moved by 0.01500 -0.00001 0.00004
B1 0.04705 0.00856 -0.00334
B2 -0.00653 0.00186 -0.00354
B3 -0.00299 0.00695 -0.00667
B4 -0.00157 0.00051 -0.00097
B5 0.18336 0.16860 -0.00016
B6 0.00223 -0.00364 0.00595
B7 -0.01541 -0.02055 -0.00014
B8 -0.01350 -0.00938 0.00309
B9 -0.00049 -0.00055 -0.00179
B10 0.00179 0.00096 0.00042
B11 -0.00177 0.00539 0.00020
B12 -0.00214 -0.00386 -0.00158
O1 0.00059 0.00043 -0.00077
O2 0.02143 0.05150 0.04494
O3 -0.00282 -0.00078 -0.00536
O4 0.00689 -0.00174 -0.00702
O5 0.00169 -0.00019 0.00288
O6 -0.00252 0.00188 -0.00135
O7 0.01097 0.00235 0.00669
O8 0.00512 0.00025 -0.00172
O9 -0.30445 -0.27349 -0.05012
O10 0.00176 -0.03659 -0.00682
O11 0.00647 -0.00322 0.00557
O12 0.00181 0.00169 0.00102
O13 0.00143 -0.00085 -0.00078
O14 0.00096 -0.00221 0.00074
O15 -0.00122 0.03939 -0.01737
O16 0.00172 0.01471 -0.00675
O17 0.05347 0.05225 0.04708
O18 0.00515 0.00402 -0.00516
O19 0.00150 -0.00191 0.00267
O20 0.00091 0.00102 -0.00148
O21 0.00145 0.00006 -0.00172
Mg1 -0.00117 -0.00393 -0.00021
Hg1 -0.00117 -0.00060 -0.00005
Hg2 0.00003 0.00111 0.00362

O9 moved by -0.01500 0.00001 -0.00004
B1 -0.07499 -0.01994 0.00128
B2 0.00127 -0.00460 0.00103
B3 0.00977 -0.01421 0.02284
B4 -0.00078 0.00151 0.00086
B5 -0.19747 -0.19062 -0.00681
B6 0.00024 0.00329 -0.00422
B7 0.01226 0.01402 0.00238
B8 0.01132 0.01382 -0.00568
B9 0.00360 -0.00051 0.00603
B10 -0.00212 -0.00804 -0.00013
B11 0.00062 -0.01081 0.00082
B12 0.00327 0.00139 0.00312
O1 0.00010 0.00283 -0.00322
O2 -0.02679 -0.05005 -0.03846
O3 0.00255 -0.00320 -0.00336
O4 -0.00111 -0.00113 -0.00149
O5 -0.00168 -0.00143 -0.00250
O6 -0.00159 0.00526 0.00056
O7 -0.00702 -0.00456 -0.00345
O8 -0.00399 0.00232 0.00384
O9 0.31018 0.30364 0.06005
O10 0.01540 0.02784 0.01558
O11 -0.01006 0.00951 -0.00481
O12 -0.00006 -0.00207 -0.00076
O13 0.00003 0.00026 -0.00362
O14 0.00439 0.00490 -0.00911
O15 -0.00149 -0.03562 0.01294
O16 -0.00258 -0.00644 -0.00487
O17 -0.04285 -0.05523 -0.02792
O18 -0.00017 -0.00806 0.00196
O19 -0.00690 -0.00006 -0.00954
O20 0.00282 0.00237 -0.00177
O21 0.00026 0.00169 -0.00385
Mg1 0.00157 0.00925 0.00764
Hg1 0.00477 0.01330 -0.00572
Hg2 -0.00275 -0.00059 0.00037

O9 moved by -0.00220 0.01484 0.00004
B1 -0.00767 0.36211 0.15827
B2 -0.00287 0.00434 -0.00228
B3 -0.00586 0.02348 -0.00747
B4 -0.00371 -0.00194 0.00182
B5 0.13477 0.26135 0.00856
B6 0.00957 -0.03094 -0.02681
B7 -0.01006 -0.02636 -0.00490
B8 -0.02147 -0.03466 0.00276
B9 -0.00181 0.00047 -0.00453
B10 0.00094 0.00399 0.00516
B11 -0.00113 0.00167 0.00627
B12 -0.00476 -0.00837 -0.00449
O1 -0.00175 0.00192 -0.00644
O2 0.04684 0.03609 0.04920
O3 0.00195 0.00679 0.00984
O4 0.00357 -0.00401 -0.00534
O5 0.00288 -0.00015 0.00548
O6 -0.00125 0.00159 -0.00424
O7 0.01017 0.00520 0.01017
O8 0.00859 0.00672 -0.00396
O9 -0.23282 -0.84466 -0.22500
O10 -0.03591 0.09434 0.05302
O11 -0.00065 -0.00821 -0.00371
O12 0.00314 0.00413 0.00021
O13 0.00145 -0.00068 -0.00142
O14 0.00177 -0.00776 -0.00061
O15 0.04893 0.10159 -0.03519
O16 0.00222 0.02003 -0.00465
O17 0.05614 0.02232 0.03301
O18 -0.00673 0.02299 -0.00323
O19 0.00230 -0.00453 0.00595
O20 0.00223 0.00139 -0.00376
O21 0.00114 -0.00020 -0.00107
Mg1 -0.00252 -0.00758 -0.00248
Hg1 0.00154 -0.00208 0.00455
Hg2 0.00086 -0.00038 -0.00267

O9 moved by 0.00220 -0.01484 -0.00004
B1 -0.01658 -0.33696 -0.13945
B2 -0.00241 -0.00701 -0.00032
B3 0.01252 -0.03027 0.02347
B4 0.00136 0.00395 -0.00191
B5 -0.16061 -0.28460 -0.01619
B6 -0.00716 0.03012 0.02805
B7 0.00665 0.01935 0.00722
B8 0.01928 0.03876 -0.00508
B9 0.00489 -0.00151 0.00867
B10 -0.00127 -0.01111 -0.00483
B11 -0.00005 -0.00727 -0.00521
B12 0.00579 0.00578 0.00598
O1 0.00241 0.00129 0.00242
O2 -0.05140 -0.03530 -0.04241
O3 -0.00211 -0.01064 -0.01827
O4 0.00219 0.00107 -0.00313
O5 -0.00283 -0.00146 -0.00502
O6 -0.00283 0.00557 0.00343
O7 -0.00599 -0.00728 -0.00681
O8 -0.00755 -0.00405 0.00608
O9 0.24841 0.83710 0.21093
O10 0.05144 -0.10050 -0.04267
O11 -0.00298 0.01448 0.00423
O12 -0.00136 -0.00444 0.00004
O13 0.00002 0.00008 -0.00297
O14 0.00352 0.01037 -0.00785
O15 -0.05319 -0.09927 0.03147
O16 -0.00309 -0.01145 -0.00711
O17 -0.04436 -0.02289 -0.01240
O18 0.01148 -0.02676 0.00008
O19 -0.00764 0.00249 -0.01267
O20 0.00150 0.00201 0.00051
O21 0.00057 0.00196 -0.00441
Mg1 0.00290 0.01282 0.00980
Hg1 0.00207 0.01473 -0.01017
Hg2 -0.00354 0.00086 0.00650

O9 moved by -0.00111 -0.00653 0.01346
B1 -0.02387 -0.02378 0.04627
B2 -0.00339 -0.00461 -0.00510
B3 0.00074 -0.01344 0.01130
B4 0.00175 0.00530 -0.00508
B5 -0.09730 -0.14303 0.04902
B6 -0.00158 0.00640 0.00098
B7 0.00189 -0.00565 0.00277
B8 0.01426 0.01572 -0.00009
B9 0.00061 -0.00093 0.00029
B10 0.00177 0.00208 -0.00653
B11 -0.00074 -0.00223 -0.00170
B12 0.00065 -0.00191 0.00034
O1 0.00265 -0.00293 0.00408
O2 -0.00357 0.00750 -0.01378
O3 0.00005 -0.00365 -0.00441
O4 0.00124 -0.00204 -0.00151
O5 0.00031 -0.00008 0.00095
O6 -0.00194 0.00236 0.00221
O7 0.00153 0.00040 0.00189
O8 -0.00297 -0.00093 0.00245
O9 0.10041 0.21433 -0.06635
O10 0.01720 -0.01318 -0.01728
O11 -0.00065 0.00527 0.00193
O12 0.00048 -0.00101 0.00060
O13 0.00142 -0.00190 -0.00018
O14 0.00717 0.00170 0.00647
O15 -0.03355 -0.06986 0.00362
O16 -0.00369 0.00206 -0.01096
O17 0.01745 0.01937 0.00194
O18 0.00342 -0.01054 0.00080
O19 -0.00262 0.00062 -0.00356
O20 -0.00108 -0.00053 0.00294
O21 0.00044 0.00244 0.00004
Mg1 0.00095 0.00431 0.00187
Hg1 0.00183 0.01198 -0.00195
Hg2 -0.00124 0.00041 -0.00427

O9 moved by 0.00111 0.00653 -0.01346
B1 -0.00403 0.01230 -0.04908
B2 -0.00184 0.00201 0.00259
B3 0.00596 0.00620 0.00493
B4 -0.00413 -0.00339 0.00500
B5 0.08674 0.13434 -0.05807
B6 0.00403 -0.00686 0.00069
B7 -0.00527 -0.00134 -0.00048
B8 -0.01641 -0.01142 -0.00244
B9 0.00249 -0.00017 0.00391
B10 -0.00209 -0.00905 0.00683
B11 -0.00047 -0.00322 0.00278
B12 0.00040 -0.00067 0.00114
O1 -0.00209 0.00630 -0.00822
O2 -0.00216 -0.00712 0.01962
O3 -0.00030 -0.00031 -0.00430
O4 0.00459 -0.00086 -0.00702
O5 -0.00027 -0.00152 -0.00053
O6 -0.00214 0.00476 -0.00304
O7 0.00265 -0.00249 0.00149
O8 0.00411 0.00352 -0.00035
O9 -0.09814 -0.19623 0.07819
O10 -0.00023 0.00416 0.02619
O11 -0.00298 0.00104 -0.00134
O12 0.00130 0.00071 -0.00033
O13 0.00004 0.00136 -0.00424
O14 -0.00168 0.00099 -0.01449
O15 0.02991 0.07210 -0.00826
O16 0.00280 0.00641 -0.00076
O17 -0.00532 -0.02043 0.01868
O18 0.00149 0.00655 -0.00399
O19 -0.00276 -0.00258 -0.00330
O20 0.00480 0.00391 -0.00620
O21 0.00127 -0.00073 -0.00560
Mg1 -0.00055 0.00100 0.00558
Hg1 0.00178 0.00063 -0.00385
Hg2 -0.00147 0.00015 0.00831

O10 moved by 0.01500 -0.00001 0.00004
B1 0.28649 -0.16800 0.00325
B2 -0.00416 -0.00145 -0.00051
B3 -0.00463 0.01243 -0.01288
B4 -0.00058 0.00180 -0.00070
B5 0.00944 0.01319 -0.00280
B6 0.08182 -0.02009 -0.01634
B7 -0.00133 0.00114 0.00027
B8 -0.00741 0.02300 -0.01521
B9 0.00159 -0.00064 0.00325
B10 0.00023 0.00078 -0.00087
B11 -0.00129 0.00395 0.00137
B12 0.00076 -0.00097 0.00048
O1 -0.00027 0.00182 0.00015
O2 0.08736 -0.03140 0.03985
O3 -0.02378 0.00564 0.01047
O4 0.00433 -0.00103 -0.00453
O5 0.00015 -0.00110 0.00023
O6 -0.00104 0.00143 -0.00133
O7 0.00219 -0.00208 0.00167
O8 0.00720 -0.00720 0.00085
O9 -0.00678 -0.04002 -0.00935
O10 -0.47437 0.30158 0.02060
O11 0.00240 -0.00477 0.00227
O12 0.00109 -0.00043 0.00041
O13 0.00077 -0.00033 -0.00200
O14 0.00132 -0.00247 0.00033
O15 -0.00541 -0.01148 0.00274
O16 0.00128 0.00106 -0.00162
O17 0.00186 -0.00502 0.00815
O18 0.04654 -0.07136 -0.02723
O19 0.00400 0.00056 0.00070
O20 0.00079 0.00047 -0.00089
O21 0.00098 0.00074 -0.00457
Mg1 -0.00571 -0.00457 0.00296
Hg1 -0.00553 0.00448 -0.00319
Hg2 -0.00029 0.00039 0.00402

O10 moved by -0.01500 0.00001 -0.00004
B1 -0.29526 0.13956 -0.00494
B2 -0.00113 -0.00119 -0.00197
B3 0.01126 -0.01922 0.02856
B4 -0.00179 0.00019 0.00060
B5 -0.01808 -0.01992 -0.00319
B6 -0.07920 0.01837 0.01631
B7 -0.00194 -0.00794 0.00205
B8 0.00517 -0.01853 0.01261
B9 0.00142 -0.00043 0.00086
B10 -0.00055 -0.00768 0.00113
B11 0.00012 -0.00925 -0.00035
B12 0.00034 -0.00158 0.00102
O1 0.00095 0.00142 -0.00414
O2 -0.08959 0.03108 -0.03274
O3 0.02315 -0.01009 -0.01994
O4 0.00143 -0.00196 -0.00407
O5 -0.00008 -0.00046 0.00020
O6 -0.00306 0.00560 0.00054
O7 0.00188 -0.00006 0.00164
O8 -0.00607 0.00971 0.00126
O9 0.00688 0.05009 0.01620
O10 0.46933 -0.28765 -0.00983
O11 -0.00603 0.01083 -0.00163
O12 0.00067 0.00011 -0.00012
O13 0.00072 -0.00026 -0.00238
O14 0.00401 0.00503 -0.00852
O15 0.00232 0.01531 -0.00729
O16 -0.00215 0.00740 -0.01004
O17 0.00992 0.00349 0.01213
O18 -0.04185 0.06869 0.02464
O19 -0.00928 -0.00253 -0.00729
O20 0.00292 0.00286 -0.00235
O21 0.00075 0.00097 -0.00103
Mg1 0.00623 0.00969 0.00434
Hg1 0.00911 0.00810 -0.00240
Hg2 -0.00250 0.00026 0.00016

O10 moved by -0.00220 0.01484 0.00004
B1 -0.19823 0.20291 0.00368
B2 -0.00233 -0.00445 -0.00699
B3 0.01099 -0.00892 0.02183
B4 0.00013 0.00273 0.00073
B5 -0.03361 -0.04490 -0.00409
B6 -0.03927 0.20953 0.14679
B7 -0.00501 -0.01440 0.00069
B8 0.00405 -0.03014 0.01528
B9 0.00324 0.00083 0.00434
B10 -0.00087 -0.01249 0.00382
B11 0.00075 -0.01652 0.00135
B12 -0.00186 -0.00327 -0.00004
O1 0.00185 0.00026 0.00093
O2 -0.04596 -0.01005 -0.01157
O3 0.02056 0.01009 0.05516
O4 0.00259 0.00037 0.00032
O5 -0.00125 -0.00352 0.00166
O6 -0.00247 0.00952 -0.00082
O7 0.00413 0.00151 0.00379
O8 -0.00623 0.01517 0.00058
O9 -0.03011 0.10357 0.03755
O10 0.36071 -0.55670 -0.25971
O11 -0.00225 0.01191 -0.00348
O12 0.00167 0.00033 -0.00198
O13 -0.00005 -0.00117 -0.00296
O14 0.00070 0.00637 -0.01163
O15 0.00558 0.02605 -0.01139
O16 -0.00189 0.01095 -0.01191
O17 0.01534 0.00939 0.01641
O18 -0.06483 0.06633 0.03308
O19 -0.00644 -0.00482 -0.00823
O20 0.00260 0.00477 -0.00275
O21 -0.00084 0.00373 0.00303
Mg1 0.00089 0.01080 0.00227
Hg1 0.00528 0.01104 -0.00306
Hg2 0.00247 -0.00677 -0.01268

O10 moved by 0.00220 -0.01484 -0.00004
B1 0.19147 -0.22308 -0.00516
B2 -0.00294 0.00171 0.00444
B3 -0.00447 0.00166 -0.00567
B4 -0.00245 -0.00070 -0.00087
B5 0.02519 0.03816 -0.00191
B6 0.03831 -0.19732 -0.12853
B7 0.00172 0.00761 0.00162
B8 -0.00612 0.03432 -0.01768
B9 -0.00012 -0.00190 -0.00011
B10 0.00056 0.00550 -0.00357
B11 -0.00194 0.01100 -0.00034
B12 0.00296 0.00077 0.00155
O1 -0.00115 0.00303 -0.00480
O2 0.04027 0.01148 0.01731
O3 -0.02070 -0.01466 -0.06357
O4 0.00320 -0.00325 -0.00878
O5 0.00126 0.00189 -0.00124
O6 -0.00163 -0.00241 0.00004
O7 -0.00006 -0.00366 -0.00049
O8 0.00727 -0.01248 0.00153
O9 0.03177 -0.09511 -0.03162
O10 -0.36132 0.54843 0.25240
O11 -0.00142 -0.00554 0.00407
O12 0.00009 -0.00071 0.00225
O13 0.00152 0.00058 -0.00144
O14 0.00472 -0.00373 0.00337
O15 -0.00869 -0.02217 0.00683
O16 0.00100 -0.00254 0.00016
O17 -0.00361 -0.01091 0.00387
O18 0.06793 -0.06890 -0.03500
O19 0.00110 0.00284 0.00134
O20 0.00108 -0.00139 -0.00047
O21 0.00253 -0.00196 -0.00854
Mg1 -0.00044 -0.00547 0.00507
Hg1 -0.00170 0.00167 -0.00270
Hg2 -0.00518 0.00726 0.01665

O10 moved by -0.00111 -0.00653 0.01346
B1 0.03507 -0.07546 0.06712
B2 -0.00560 -0.00670 -0.00454
B3 0.00246 -0.00302 0.00843
B4 -0.00052 0.00345 -0.00743
B5 -0.00454 -0.00086 -0.00212
B6 -0.01518 0.03876 0.13996
B7 -0.00191 -0.00101 -0.00016
B8 -0.00154 0.00369 0.00320
B9 0.00028 0.00216 -0.00286
B10 0.00250 0.00023 -0.00244
B11 -0.00197 -0.00025 0.00142
B12 -0.00022 0.00397 -0.00232
O1 0.00379 0.00489 0.00982
O2 0.01842 0.00901 -0.01619
O3 0.01592 0.03755 0.02524
O4 0.00474 0.00095 -0.00183
O5 0.00149 -0.00263 0.00267
O6 -0.00172 0.00390 -0.00015
O7 0.00206 -0.00218 0.00251
O8 0.00233 -0.00003 -0.00043
O9 0.00465 0.01013 -0.01210
O10 -0.06944 -0.03419 -0.18563
O11 -0.00224 0.00079 0.00006
O12 0.00018 -0.00369 0.00469
O13 0.00162 -0.00306 0.00066
O14 0.00443 -0.00181 -0.00160
O15 -0.00072 0.00211 -0.00369
O16 -0.00021 0.00215 -0.00655
O17 0.00504 -0.00167 0.00975
O18 0.00681 0.00545 -0.02267
O19 -0.00360 -0.00165 -0.00059
O20 -0.00074 0.00149 0.00193
O21 0.00056 0.00415 0.00045
Mg1 -0.00420 0.00048 0.00496
Hg1 0.00029 0.00567 -0.00421
Hg2 0.00176 -0.00275 -0.00537

O10 moved by 0.00111 0.00653 -0.01346
B1 -0.06498 0.06905 -0.06951
B2 0.00038 0.00410 0.00202
B3 0.00412 -0.00417 0.00778
B4 -0.00184 -0.00148 0.00740
B5 -0.00442 -0.00624 -0.00391
B6 0.01728 -0.03671 -0.13892
B7 -0.00142 -0.00589 0.00243
B8 -0.00073 0.00066 -0.00586
B9 0.00281 -0.00324 0.00703
B10 -0.00282 -0.00717 0.00275
B11 0.00074 -0.00519 -0.00033
B12 0.00129 -0.00661 0.00382
O1 -0.00319 -0.00174 -0.01413
O2 -0.02391 -0.00787 0.02173
O3 -0.01587 -0.04079 -0.03373
O4 0.00102 -0.00389 -0.00667
O5 -0.00146 0.00106 -0.00225
O6 -0.00234 0.00320 -0.00069
O7 0.00207 0.00008 0.00085
O8 -0.00111 0.00260 0.00253
O9 -0.00441 0.00109 0.01926
O10 0.08833 0.02036 0.19736
O11 -0.00144 0.00549 0.00049
O12 0.00162 0.00342 -0.00451
O13 -0.00015 0.00250 -0.00507
O14 0.00105 0.00438 -0.00664
O15 -0.00231 0.00192 -0.00093
O16 -0.00065 0.00634 -0.00510
O17 0.00685 0.00024 0.01062
O18 -0.00169 -0.00969 0.01933
O19 -0.00183 -0.00032 -0.00623
O20 0.00447 0.00188 -0.00520
O21 0.00116 -0.00245 -0.00602
Mg1 0.00459 0.00478 0.00245
Hg1 0.00329 0.00698 -0.00151
Hg2 -0.00447 0.00333 0.00937

O11 moved by 0.01500 -0.00001 0.00004
B1 -0.02433 -0.00574 -0.00504
B2 -0.00117 -0.00208 -0.00067
B3 0.12703 -0.05460 -0.02968
B4 -0.00504 0.00273 0.00018
B5 -0.01489 -0.00624 0.00303
B6 -0.00172 0.00046 -0.00089
B7 0.00083 -0.00098 0.00375
B8 -0.00653 0.00866 0.00291
B9 -0.00029 -0.00320 -0.00067
B10 -0.01347 -0.01584 0.00706
B11 0.10602 0.06448 -0.04028
B12 0.00010 0.00046 0.00328
O1 0.00071 0.00124 -0.00224
O2 0.00648 -0.02657 0.01078
O3 0.00100 -0.00229 -0.00275
O4 0.00184 -0.00105 -0.00531
O5 0.00152 -0.00079 -0.00066
O6 0.00539 0.04060 -0.03168
O7 0.00034 -0.00174 -0.00002
O8 -0.01011 -0.03069 0.00281
O9 0.00840 0.00789 0.00662
O10 0.01259 -0.00400 0.00452
O11 -0.26157 0.02441 0.12331
O12 0.00156 -0.00070 -0.00092
O13 0.00098 0.00014 0.00289
O14 0.04947 -0.01348 -0.04147
O15 0.00370 -0.00073 -0.00525
O16 -0.00056 0.00220 -0.00758
O17 0.00748 -0.00246 0.00626
O18 0.00501 -0.00496 -0.00098
O19 -0.01429 0.00635 0.00130
O20 0.01082 0.00444 -0.00356
O21 0.00073 0.00162 -0.00242
Mg1 0.00218 0.00628 0.00308
Hg1 0.00290 0.00839 -0.00319
Hg2 -0.00307 -0.00221 0.00349

O11 moved by -0.01500 0.00001 -0.00004
B1 -0.00369 -0.00259 0.00448
B2 -0.00408 -0.00059 -0.00184
B3 -0.12262 0.05423 0.04839
B4 0.00271 -0.00075 -0.00030
B5 0.00600 -0.00061 -0.00894
B6 0.00426 -0.00118 0.00229
B7 -0.00412 -0.00582 -0.00150
B8 0.00457 -0.00441 -0.00556
B9 0.00344 0.00212 0.00484
B10 0.01284 0.00922 -0.00665
B11 -0.10446 -0.06794 0.04061
B12 0.00098 -0.00303 -0.00183
O1 -0.00005 0.00201 -0.00178
O2 -0.01188 0.02780 -0.00491
O3 -0.00123 -0.00158 -0.00584
O4 0.00393 -0.00187 -0.00318
O5 -0.00152 -0.00081 0.00110
O6 -0.00918 -0.03405 0.03135
O7 0.00378 -0.00038 0.00338
O8 0.01085 0.03345 -0.00073
O9 -0.00816 0.00310 0.00032
O10 0.00414 -0.00438 0.00453
O11 0.25904 -0.02718 -0.12629
O12 0.00020 0.00037 0.00120
O13 0.00045 -0.00074 -0.00729
O14 -0.04542 0.01655 0.03455
O15 -0.00668 0.00454 0.00061
O16 -0.00034 0.00625 -0.00405
O17 0.00436 0.00093 0.01399
O18 -0.00021 0.00117 -0.00220
O19 0.00897 -0.00858 -0.00815
O20 -0.00706 -0.00114 0.00031
O21 0.00096 0.00012 -0.00315
Mg1 -0.00182 -0.00113 0.00431
Hg1 0.00071 0.00424 -0.00252
Hg2 0.00037 0.00272 0.00045

O11 moved by -0.00220 0.01484 0.00004
B1 0.00610 0.00787 0.01193
B2 -0.00256 -0.00055 0.00148
B3 -0.07437 0.14538 0.05846
B4 -0.00533 0.00551 0.00308
B5 0.00179 0.01264 -0.00939
B6 0.00460 -0.01384 -0.00359
B7 -0.00332 -0.00203 -0.00603
B8 0.02907 -0.01329 -0.02322
B9 -0.01289 0.01398 -0.02094
B10 -0.01718 0.04151 0.00265
B11 0.04929 0.37183 -0.08464
B12 -0.00247 -0.00001 -0.00488
O1 0.00049 0.00046 -0.00292
O2 -0.04974 0.06094 -0.01862
O3 0.00024 0.00626 -0.00228
O4 0.00304 -0.00222 -0.00802
O5 0.00681 -0.00031 0.00763
O6 0.05082 0.01975 -0.04618
O7 0.00512 -0.00055 0.00575
O8 -0.02211 0.10132 0.00777
O9 -0.00731 -0.00721 -0.00107
O10 0.00002 0.00329 0.00494
O11 0.07319 -0.75895 0.02734
O12 0.00182 -0.00226 0.00094
O13 0.00344 -0.01055 0.00228
O14 -0.03024 -0.01498 0.02183
O15 -0.00830 -0.00277 0.00561
O16 -0.00170 0.00835 0.00425
O17 0.00455 -0.00257 0.01349
O18 -0.00931 0.01383 -0.00190
O19 0.00014 0.04836 0.05086
O20 0.00732 -0.00537 -0.00715
O21 -0.00037 0.00473 -0.00547
Mg1 0.00186 -0.02349 0.00839
Hg1 0.00046 0.00151 0.00196
Hg2 -0.00294 -0.00653 0.00567

O11 moved by 0.00220 -0.01484 -0.00004
B1 -0.03397 -0.01582 -0.01242
B2 -0.00268 -0.00214 -0.00407
B3 0.06846 -0.13678 -0.03389
B4 0.00301 -0.00356 -0.00313
B5 -0.01052 -0.01980 0.00331
B6 -0.00214 0.01323 0.00501
B7 -0.00001 -0.00499 0.00832
B8 -0.03172 0.01748 0.02105
B9 0.01581 -0.01475 0.02505
B10 0.01684 -0.04872 -0.00226
B11 -0.06044 -0.41611 0.09907
B12 0.00352 -0.00254 0.00637
O1 0.00018 0.00280 -0.00110
O2 0.04309 -0.05849 0.02397
O3 -0.00049 -0.01019 -0.00624
O4 0.00272 -0.00070 -0.00045
O5 -0.00670 -0.00133 -0.00714
O6 -0.05535 -0.01221 0.04569
O7 -0.00101 -0.00155 -0.00240
O8 0.02373 -0.10182 -0.00581
O9 0.00767 0.01805 0.00813
O10 0.01668 -0.01179 0.00406
O11 -0.05336 0.78871 -0.04964
O12 -0.00006 0.00193 -0.00070
O13 -0.00198 0.00988 -0.00684
O14 0.03593 0.01718 -0.03028
O15 0.00535 0.00693 -0.01030
O16 0.00085 0.00015 -0.01609
O17 0.00727 0.00122 0.00694
O18 0.01436 -0.01777 -0.00133
O19 -0.00539 -0.04927 -0.05623
O20 -0.00364 0.00881 0.00387
O21 0.00208 -0.00296 0.00001
Mg1 -0.00145 0.02880 -0.00115
Hg1 0.00314 0.01115 -0.00759
Hg2 0.00023 0.00701 -0.00179

O11 moved by -0.00111 -0.00653 0.01346
B1 -0.02531 -0.00499 -0.00234
B2 -0.00202 0.00008 -0.00523
B3 -0.01719 -0.02448 0.08662
B4 -0.00114 0.00143 -0.00682
B5 -0.00240 -0.01505 -0.00243
B6 0.00140 0.00661 0.00782
B7 -0.00387 -0.01102 -0.00088
B8 -0.01232 0.00356 0.00721
B9 0.00241 -0.00880 0.00623
B10 0.01762 -0.02096 -0.00366
B11 -0.07657 -0.28387 0.14890
B12 -0.00101 -0.00411 -0.00080
O1 -0.00050 0.00031 0.00078
O2 0.02722 -0.04015 0.00255
O3 -0.00066 -0.00677 -0.00927
O4 0.00305 -0.00189 -0.00007
O5 0.00029 0.00101 0.00044
O6 -0.05710 -0.04281 0.03052
O7 0.00410 0.00085 0.00370
O8 0.01235 -0.02515 -0.01744
O9 0.00696 0.00782 0.00572
O10 0.01323 -0.01072 0.00271
O11 0.12152 0.40374 -0.23678
O12 0.00244 0.00172 0.00235
O13 0.00202 0.00498 0.00562
O14 -0.01827 0.02059 -0.00603
O15 -0.00018 0.00861 -0.00718
O16 0.00062 0.00542 -0.00925
O17 0.00444 0.00557 0.01574
O18 0.00539 -0.00646 -0.00321
O19 -0.00457 0.00691 -0.01558
O20 -0.00488 0.00255 0.00522
O21 0.00063 -0.00026 -0.00059
Mg1 0.00008 0.01093 0.00657
Hg1 0.00248 0.00897 -0.00889
Hg2 -0.00023 0.00589 -0.00225

O11 moved by 0.00111 0.00653 -0.01346
B1 -0.00286 -0.00333 0.00169
B2 -0.00324 -0.00275 0.00268
B3 0.02512 0.01678 -0.07161
B4 -0.00121 0.00052 0.00670
B5 -0.00647 0.00808 -0.00357
B6 0.00112 -0.00723 -0.00638
B7 0.00058 0.00418 0.00318
B8 0.01003 0.00073 -0.00966
B9 0.00078 0.00766 -0.00184
B10 -0.01791 0.01344 0.00402
B11 0.07160 0.25786 -0.14654
B12 0.00209 0.00154 0.00234
O1 0.00116 0.00295 -0.00479
O2 -0.03287 0.04137 0.00357
O3 0.00043 0.00280 0.00067
O4 0.00272 -0.00101 -0.00839
O5 -0.00029 -0.00262 -0.00006
O6 0.05122 0.04845 -0.03069
O7 -0.00001 -0.00298 -0.00039
O8 -0.01113 0.02734 0.01923
O9 -0.00666 0.00320 0.00134
O10 0.00357 0.00229 0.00631
O11 -0.12067 -0.37432 0.23701
O12 -0.00066 -0.00202 -0.00209
O13 -0.00053 -0.00544 -0.00987
O14 0.02371 -0.01780 -0.00264
O15 -0.00285 -0.00459 0.00252
O16 -0.00149 0.00302 -0.00248
O17 0.00744 -0.00709 0.00453
O18 -0.00049 0.00255 0.00002
O19 -0.00084 -0.00926 0.00845
O20 0.00855 0.00093 -0.00841
O21 0.00108 0.00197 -0.00494
Mg1 0.00027 -0.00557 0.00078
Hg1 0.00116 0.00367 0.00316
Hg2 -0.00243 -0.00529 0.00613

O12 moved by 0.01500 -0.00001 0.00004
B1 -0.01290 -0.00620 -0.00043
B2 -0.01647 -0.00952 -0.00263
B3 -0.00123 -0.00480 0.00377
B4 0.08534 0.00637 0.02573
B5 -0.00706 -0.00508 -0.00568
B6 -0.00019 0.00069 -0.00028
B7 -0.01691 -0.00587 -0.00843
B8 -0.00253 0.00308 -0.00920
B9 0.00034 0.01606 -0.00739
B10 0.00048 -0.00047 -0.00027
B11 0.00011 -0.00530 -0.00259
B12 0.09191 0.01757 0.01552
O1 0.02238 0.03904 0.00091
O2 -0.00213 0.00037 0.00466
O3 -0.00033 -0.00239 -0.00278
O4 0.01057 -0.00581 -0.00878
O5 -0.00623 -0.04022 0.02072
O6 -0.00240 0.00426 0.00159
O7 0.01487 0.05134 0.00555
O8 -0.00082 0.00243 0.00355
O9 0.00109 0.00787 0.00431
O10 0.00859 -0.00339 0.00416
O11 -0.00116 0.00417 0.00258
O12 -0.24645 -0.08624 -0.10925
O13 0.05459 -0.00150 0.04454
O14 0.00450 0.00031 -0.00590
O15 -0.00001 0.00274 0.00014
O16 0.00714 0.00958 0.00328
O17 0.01242 0.00406 0.01315
O18 0.00375 -0.00365 0.00048
O19 0.00197 -0.00535 0.00271
O20 -0.01131 0.00262 -0.00069
O21 0.00519 0.00319 -0.00199
Mg1 -0.00036 0.00374 0.00239
Hg1 0.00167 0.00396 0.00329
Hg2 0.00162 0.00237 0.00327

O12 moved by -0.01500 0.00001 -0.00004
B1 -0.01512 -0.00205 -0.00014
B2 0.01115 0.00685 0.00016
B3 0.00784 -0.00231 0.01222
B4 -0.09072 -0.00970 -0.03013
B5 -0.00176 -0.00187 -0.00029
B6 0.00268 -0.00136 0.00167
B7 0.01385 -0.00109 0.01100
B8 0.00030 0.00117 0.00659
B9 0.00235 -0.01752 0.01134
B10 -0.00069 -0.00649 0.00056
B11 -0.00130 -0.00015 0.00366
B12 -0.09065 -0.02421 -0.01301
O1 -0.02195 -0.03642 -0.00502
O2 -0.00320 0.00041 0.00132
O3 0.00010 -0.00153 -0.00578
O4 -0.00476 0.00271 0.00019
O5 0.00678 0.03873 -0.02019
O6 -0.00172 0.00286 -0.00241
O7 -0.01118 -0.05278 -0.00230
O8 0.00196 0.00020 -0.00144
O9 -0.00078 0.00305 0.00272
O10 0.00817 -0.00505 0.00490
O11 -0.00250 0.00208 -0.00200
O12 0.25196 0.09527 0.11378
O13 -0.05462 0.00101 -0.05051
O14 0.00087 0.00232 -0.00239
O15 -0.00300 0.00130 -0.00476
O16 -0.00792 -0.00076 -0.01482
O17 -0.00062 -0.00553 0.00712
O18 0.00115 -0.00021 -0.00366
O19 -0.00727 0.00344 -0.00944
O20 0.01504 0.00115 -0.00223
O21 -0.00344 -0.00151 -0.00360
Mg1 0.00074 0.00152 0.00495
Hg1 0.00258 0.00826 -0.00872
Hg2 -0.00429 -0.00175 0.00068

O12 moved by -0.00220 0.01484 0.00004
B1 -0.01300 -0.00771 0.00090
B2 -0.00489 -0.01554 -0.01199
B3 0.00775 0.00018 0.01226
B4 -0.00483 0.08132 0.01055
B5 -0.00876 -0.00593 -0.01012
B6 0.00158 0.00183 0.00519
B7 -0.03265 0.00083 -0.02969
B8 -0.00070 0.00191 -0.00484
B9 0.02409 0.02874 0.01782
B10 0.01834 0.00923 -0.01264
B11 0.00179 -0.00144 -0.00445
B12 0.00001 0.45242 -0.09068
O1 0.04608 0.05622 0.00878
O2 -0.00392 0.00094 0.00085
O3 -0.00001 -0.00023 -0.00751
O4 0.00421 0.01198 0.00254
O5 -0.04639 0.05665 -0.05534
O6 -0.00874 0.00368 0.00407
O7 0.05807 0.06313 0.01478
O8 -0.00042 0.00239 0.00387
O9 0.00189 0.00971 0.00484
O10 0.00808 -0.00385 0.00087
O11 -0.00246 0.00079 0.00095
O12 -0.05336 -0.73879 0.06615
O13 0.00037 -0.02490 -0.00080
O14 -0.00097 -0.00647 -0.00302
O15 -0.00178 0.00102 0.00151
O16 0.00542 -0.01060 0.00096
O17 0.01584 0.00523 0.01932
O18 0.00246 -0.00257 -0.00137
O19 -0.01072 -0.00441 -0.01260
O20 0.00011 0.02860 0.06113
O21 -0.00154 0.01232 0.00327
Mg1 0.00020 -0.00075 0.00505
Hg1 -0.00017 0.01571 -0.00214
Hg2 -0.00095 -0.02160 0.00153

O12 moved by 0.00220 -0.01484 -0.00004
B1 -0.01503 -0.00060 -0.00149
B2 -0.00049 0.01264 0.00940
B3 -0.00108 -0.00719 0.00375
B4 -0.00176 -0.08332 -0.01435
B5 -0.00013 -0.00103 0.00399
B6 0.00096 -0.00248 -0.00369
B7 0.02884 -0.00748 0.03145
B8 -0.00149 0.00234 0.00238
B9 -0.02069 -0.02901 -0.01362
B10 -0.01858 -0.01621 0.01273
B11 -0.00297 -0.00402 0.00544
B12 0.00491 -0.40948 0.07987
O1 -0.04639 -0.05375 -0.01294
O2 -0.00142 -0.00015 0.00510
O3 -0.00022 -0.00366 -0.00115
O4 0.00154 -0.01490 -0.01105
O5 0.04519 -0.05682 0.05415
O6 0.00462 0.00346 -0.00483
O7 -0.05228 -0.06344 -0.01135
O8 0.00156 0.00024 -0.00177
O9 -0.00155 0.00130 0.00224
O10 0.00866 -0.00457 0.00815
O11 -0.00120 0.00544 -0.00033
O12 0.05517 0.69434 -0.04801
O13 0.00198 0.02410 -0.00289
O14 0.00632 0.00903 -0.00516
O15 -0.00127 0.00293 -0.00610
O16 -0.00626 0.01878 -0.01265
O17 -0.00384 -0.00664 0.00118
O18 0.00240 -0.00128 -0.00184
O19 0.00527 0.00229 0.00573
O20 0.00339 -0.02505 -0.06506
O21 0.00323 -0.01046 -0.00878
Mg1 0.00017 0.00597 0.00235
Hg1 0.00421 -0.00317 -0.00331
Hg2 -0.00174 0.02189 0.00247

O12 moved by -0.00111 -0.00653 0.01346
B1 -0.01706 0.00053 -0.00345
B2 -0.00282 0.00538 0.00697
B3 0.00333 -0.00210 0.00082
B4 0.01739 -0.02249 0.08232
B5 -0.00275 -0.00394 -0.00063
B6 0.00036 -0.00180 -0.00709
B7 0.01238 -0.01184 0.01807
B8 -0.00057 0.00086 -0.00731
B9 -0.01182 -0.01069 -0.00926
B10 0.00335 -0.00744 -0.00175
B11 0.00071 -0.00574 -0.00159
B12 0.00615 -0.25896 0.13195
O1 -0.02730 -0.03393 -0.01955
O2 -0.00093 -0.00203 0.00728
O3 0.00049 -0.00223 0.00018
O4 0.00279 -0.01063 -0.01123
O5 0.03713 -0.05348 0.01877
O6 -0.00438 0.00559 0.00068
O7 -0.02041 -0.02171 -0.02359
O8 -0.00075 0.00327 0.00324
O9 0.00007 0.00349 0.00346
O10 0.00869 -0.00641 0.00990
O11 -0.00260 0.00459 0.00214
O12 -0.04016 0.35567 -0.22071
O13 0.02516 0.01194 0.00240
O14 0.00082 0.00242 0.00175
O15 -0.00148 0.00456 -0.00104
O16 -0.00097 0.01749 -0.00554
O17 0.00213 -0.00128 0.00604
O18 0.00244 -0.00206 0.00090
O19 0.00170 -0.00145 0.00413
O20 0.00401 0.03241 0.01503
O21 0.00538 -0.00591 -0.00842
Mg1 0.00004 0.00496 0.00103
Hg1 -0.00107 0.00491 -0.00052
Hg2 0.00057 0.00808 0.00464

O12 moved by 0.00111 0.00653 -0.01346
B1 -0.01098 -0.00877 0.00288
B2 -0.00257 -0.00822 -0.00961
B3 0.00325 -0.00496 0.01516
B4 -0.01961 0.02386 -0.08211
B5 -0.00609 -0.00302 -0.00540
B6 0.00217 0.00114 0.00849
B7 -0.01574 0.00498 -0.01579
B8 -0.00164 0.00338 0.00477
B9 0.01496 0.01005 0.01340
B10 -0.00348 0.00055 0.00188
B11 -0.00189 0.00028 0.00259
B12 -0.00440 0.27471 -0.13004
O1 0.02788 0.03714 0.01542
O2 -0.00440 0.00280 -0.00132
O3 -0.00072 -0.00166 -0.00877
O4 0.00305 0.00766 0.00269
O5 -0.03822 0.05320 -0.01840
O6 0.00024 0.00154 -0.00144
O7 0.02474 0.01983 0.02711
O8 0.00188 -0.00064 -0.00112
O9 0.00025 0.00746 0.00357
O10 0.00804 -0.00207 -0.00082
O11 -0.00104 0.00164 -0.00153
O12 0.04209 -0.37486 0.21993
O13 -0.02370 -0.01276 -0.00640
O14 0.00459 0.00011 -0.01007
O15 -0.00156 -0.00056 -0.00355
O16 0.00014 -0.00894 -0.00612
O17 0.00974 -0.00016 0.01431
O18 0.00243 -0.00179 -0.00408
O19 -0.00706 -0.00061 -0.01092
O20 -0.00041 -0.02933 -0.01808
O21 -0.00368 0.00772 0.00291
Mg1 0.00033 0.00027 0.00632
Hg1 0.00469 0.00772 -0.00518
Hg2 -0.00326 -0.00768 -0.00069

O13 moved by 0.01500 -0.00001 0.00004
B1 -0.01633 -0.00452 -0.00195
B2 0.00294 0.00026 0.00046
B3 -0.00245 -0.00667 -0.00148
B4 0.13790 -0.03228 0.03041
B5 -0.00452 -0.00394 -0.00411
B6 0.00415 0.00057 0.00121
B7 -0.00506 -0.00028 0.00049
B8 0.00000 0.00301 -0.00016
B9 0.10306 0.04161 -0.00209
B10 -0.02021 -0.01579 0.01033
B11 0.00062 -0.00648 -0.00068
B12 -0.00694 -0.01510 0.00190
O1 -0.00941 -0.01234 0.00732
O2 0.00001 0.00041 0.00465
O3 0.00011 -0.00278 -0.00682
O4 0.00222 0.00126 -0.00266
O5 -0.00036 0.04691 0.00765
O6 0.00928 0.00723 0.00003
O7 0.00912 0.00238 0.00249
O8 0.00017 0.00193 0.00014
O9 0.00087 0.00631 0.00476
O10 0.00840 -0.00501 0.00514
O11 -0.00152 0.00596 0.00314
O12 0.05623 0.00716 0.03605
O13 -0.32211 0.03198 -0.09832
O14 0.01162 0.00609 -0.00226
O15 -0.00161 0.00170 -0.00220
O16 0.00111 0.00260 -0.00738
O17 0.00604 -0.00100 0.01125
O18 0.00127 -0.00331 -0.00120
O19 -0.01443 -0.03234 0.02319
O20 0.05984 -0.03743 -0.02015
O21 -0.00239 -0.00067 -0.00413
Mg1 -0.00205 0.00669 0.00473
Hg1 -0.00227 0.00387 -0.00237
Hg2 -0.00329 0.00203 0.00267

O13 moved by -0.01500 0.00001 -0.00004
B1 -0.01172 -0.00378 0.00138
B2 -0.00829 -0.00296 -0.00298
B3 0.00881 -0.00055 0.01736
B4 -0.12896 0.02534 -0.02492
B5 -0.00433 -0.00304 -0.00191
B6 -0.00163 -0.00121 0.00019
B7 0.00175 -0.00665 0.00179
B8 -0.00223 0.00125 -0.00242
B9 -0.10190 -0.04680 0.00783
B10 0.01987 0.00880 -0.00995
B11 -0.00187 0.00093 0.00175
B12 0.00838 0.01233 -0.00012
O1 0.00986 0.01566 -0.01129
O2 -0.00529 0.00038 0.00138
O3 -0.00034 -0.00116 -0.00176
O4 0.00360 -0.00425 -0.00586
O5 -0.00013 -0.04810 -0.00703
O6 -0.01330 -0.00018 -0.00097
O7 -0.00510 -0.00444 0.00080
O8 0.00098 0.00070 0.00197
O9 -0.00053 0.00467 0.00229
O10 0.00836 -0.00342 0.00391
O11 -0.00207 0.00036 -0.00250
O12 -0.05307 -0.00726 -0.03447
O13 0.31170 -0.01852 0.08581
O14 -0.00632 -0.00337 -0.00619
O15 -0.00143 0.00231 -0.00241
O16 -0.00196 0.00597 -0.00421
O17 0.00582 -0.00045 0.00908
O18 0.00361 -0.00058 -0.00196
O19 0.00967 0.03005 -0.03006
O20 -0.05483 0.03948 0.01644
O21 0.00410 0.00238 -0.00143
Mg1 0.00238 -0.00133 0.00260
Hg1 0.00581 0.00884 -0.00338
Hg2 0.00060 -0.00139 0.00126

O13 moved by -0.00220 0.01484 0.00004
B1 -0.01123 -0.00185 0.00408
B2 -0.01596 -0.02342 -0.01393
B3 0.02170 0.01789 0.02953
B4 -0.03877 0.08563 -0.01419
B5 -0.00500 -0.00398 -0.00453
B6 -0.00085 -0.00146 0.00536
B7 -0.00523 -0.00382 -0.00760
B8 0.00054 -0.00151 -0.00156
B9 0.03537 0.43170 -0.10558
B10 0.01185 0.01949 -0.01386
B11 0.00281 0.00151 -0.00969
B12 -0.02110 0.02849 -0.02112
O1 -0.01774 0.07157 -0.04398
O2 -0.00862 -0.00014 -0.00588
O3 0.00016 0.00141 -0.00642
O4 0.00815 0.00574 -0.00316
O5 0.06816 0.06764 0.01910
O6 -0.00444 0.00354 0.01208
O7 0.00994 -0.00214 0.01001
O8 -0.00117 0.00278 0.00349
O9 -0.00049 0.00489 0.00129
O10 0.00835 -0.00497 0.00093
O11 -0.00141 -0.00747 0.00082
O12 -0.00875 -0.02594 -0.00374
O13 0.06165 -0.72612 0.20273
O14 -0.00661 -0.01243 -0.00334
O15 -0.00142 0.00240 -0.00105
O16 0.00068 -0.00006 -0.00421
O17 0.00731 0.00171 0.01240
O18 0.00215 0.00220 -0.00423
O19 -0.02645 0.05267 -0.06993
O20 -0.06365 0.02205 0.01907
O21 -0.00042 0.01380 0.00643
Mg1 0.00465 -0.01093 0.00561
Hg1 -0.00370 0.01077 0.00523
Hg2 -0.00041 -0.02162 -0.00016

O13 moved by 0.00220 -0.01484 -0.00004
B1 -0.01678 -0.00640 -0.00463
B2 0.01079 0.02061 0.01138
B3 -0.01484 -0.02458 -0.01331
B4 0.04536 -0.08894 0.01832
B5 -0.00382 -0.00295 -0.00150
B6 0.00333 0.00077 -0.00385
B7 0.00189 -0.00293 0.00979
B8 -0.00270 0.00571 -0.00085
B9 -0.02547 -0.39233 0.09432
B10 -0.01209 -0.02640 0.01401
B11 -0.00397 -0.00699 0.01069
B12 0.02204 -0.03042 0.02231
O1 0.01918 -0.06959 0.04132
O2 0.00320 0.00092 0.01170
O3 -0.00040 -0.00529 -0.00222
O4 -0.00239 -0.00859 -0.00527
O5 -0.06633 -0.06774 -0.01827
O6 0.00029 0.00359 -0.01288
O7 -0.00575 -0.00006 -0.00655
O8 0.00231 -0.00015 -0.00141
O9 0.00080 0.00603 0.00575
O10 0.00841 -0.00347 0.00807
O11 -0.00221 0.01362 -0.00014
O12 0.00951 0.02551 0.00346
O13 -0.07813 0.68849 -0.19504
O14 0.01194 0.01491 -0.00487
O15 -0.00163 0.00159 -0.00358
O16 -0.00155 0.00841 -0.00756
O17 0.00452 -0.00322 0.00796
O18 0.00271 -0.00598 0.00097
O19 0.02073 -0.05335 0.06122
O20 0.06811 -0.01853 -0.02249
O21 0.00210 -0.01197 -0.01193
Mg1 -0.00422 0.01603 0.00180
Hg1 0.00738 0.00178 -0.01084
Hg2 -0.00230 0.02191 0.00410

O13 moved by -0.00111 -0.00653 0.01346
B1 -0.01702 -0.00501 -0.00628
B2 0.00833 0.01741 0.01330
B3 -0.01802 -0.01541 -0.01356
B4 0.02496 -0.04939 0.07135
B5 -0.00543 -0.00397 -0.00579
B6 0.00332 0.00114 -0.00430
B7 0.00099 -0.00902 0.00644
B8 -0.00287 0.00314 -0.00976
B9 -0.02974 -0.26249 0.13801
B10 -0.00512 -0.01446 0.00715
B11 -0.00264 -0.01455 0.00320
B12 0.01479 -0.02746 0.01943
O1 0.02122 -0.07063 0.02698
O2 0.00339 -0.00172 0.01429
O3 0.00048 -0.00394 -0.00360
O4 -0.00191 -0.01036 -0.00816
O5 -0.02891 -0.02698 -0.03351
O6 0.00043 0.00723 -0.00418
O7 -0.00245 0.00227 -0.00311
O8 -0.00111 0.00421 0.00305
O9 0.00160 0.00648 0.00690
O10 0.00855 -0.00445 0.00855
O11 0.00247 0.01210 0.01006
O12 0.04008 0.01747 0.00813
O13 -0.07119 0.46607 -0.26953
O14 0.00999 0.00867 -0.00403
O15 -0.00080 0.00268 -0.00018
O16 -0.00128 0.01207 0.00044
O17 0.00686 -0.00018 0.01060
O18 0.00250 -0.00567 0.00260
O19 0.02982 -0.07085 0.04927
O20 0.00703 0.01368 -0.01957
O21 0.00294 -0.01071 -0.01426
Mg1 -0.00424 0.01544 0.00152
Hg1 0.00420 0.00718 -0.01007
Hg2 -0.00119 0.01004 0.00863

O13 moved by 0.00111 0.00653 -0.01346
B1 -0.01098 -0.00323 0.00571
B2 -0.01348 -0.02011 -0.01576
B3 0.02484 0.00863 0.02967
B4 -0.02272 0.04819 -0.07045
B5 -0.00340 -0.00296 -0.00022
B6 -0.00088 -0.00184 0.00574
B7 -0.00427 0.00218 -0.00406
B8 0.00068 0.00107 0.00725
B9 0.03520 0.28439 -0.13701
B10 0.00487 0.00767 -0.00704
B11 0.00148 0.00915 -0.00233
B12 -0.01364 0.02497 -0.01791
O1 -0.01968 0.07209 -0.03027
O2 -0.00878 0.00249 -0.00839
O3 -0.00073 0.00006 -0.00494
O4 0.00764 0.00734 -0.00038
O5 0.02859 0.02479 0.03443
O6 -0.00453 -0.00008 0.00353
O7 0.00653 -0.00442 0.00641
O8 0.00224 -0.00157 -0.00092
O9 -0.00130 0.00443 0.00014
O10 0.00821 -0.00398 0.00047
O11 -0.00619 -0.00599 -0.00966
O12 -0.03814 -0.01766 -0.00815
O13 0.06646 -0.48707 0.26740
O14 -0.00467 -0.00619 -0.00416
O15 -0.00223 0.00132 -0.00443
O16 0.00037 -0.00351 -0.01210
O17 0.00497 -0.00131 0.00972
O18 0.00239 0.00187 -0.00583
O19 -0.03603 0.07115 -0.05737
O20 -0.00404 -0.00980 0.01642
O21 -0.00121 0.01246 0.00868
Mg1 0.00467 -0.01032 0.00585
Hg1 -0.00069 0.00535 0.00462
Hg2 -0.00152 -0.00955 -0.00467

O14 moved by 0.01500 -0.00001 0.00004
B1 -0.00248 0.00499 -0.00467
B2 -0.00438 -0.00291 -0.00203
B3 0.14742 -0.00279 -0.03122
B4 -0.01692 0.00998 0.01151
B5 -0.00805 -0.00397 -0.00397
B6 -0.00194 0.00038 0.00145
B7 -0.00082 -0.00317 0.00232
B8 -0.00482 0.00107 0.00112
B9 -0.01597 0.00866 -0.01526
B10 0.09517 0.03633 -0.02333
B11 0.00290 0.01802 -0.00546
B12 -0.00048 0.00483 0.00478
O1 0.00529 0.00219 -0.00547
O2 -0.01033 0.01636 -0.02010
O3 -0.00088 -0.00308 -0.00239
O4 0.00220 -0.00145 -0.00546
O5 0.00842 -0.00268 0.00346
O6 -0.01790 -0.02924 0.00177
O7 0.00060 -0.00202 0.00109
O8 0.00365 -0.00461 0.00050
O9 -0.00155 0.00432 0.00781
O10 0.00703 -0.00646 0.00521
O11 0.04616 -0.02356 -0.03251
O12 0.00272 -0.00360 -0.00346
O13 0.00975 -0.00842 0.00286
O14 -0.34261 -0.11212 0.13797
O15 0.00032 0.00381 -0.00121
O16 -0.00013 0.00444 -0.00707
O17 0.00705 -0.00115 0.00913
O18 0.00467 -0.00063 -0.00275
O19 0.05545 0.03778 0.00804
O20 0.02194 0.05727 -0.03603
O21 0.00383 0.00383 -0.00117
Mg1 0.00251 -0.00231 0.00231
Hg1 0.00150 0.00655 0.00071
Hg2 0.00075 -0.00661 0.00153

O14 moved by -0.01500 0.00001 -0.00004
B1 -0.02542 -0.01319 0.00411
B2 -0.00087 0.00021 -0.00050
B3 -0.12728 0.00119 0.03848
B4 0.01437 -0.00787 -0.01142
B5 -0.00083 -0.00295 -0.00203
B6 0.00440 -0.00109 -0.00004
B7 -0.00247 -0.00367 -0.00003
B8 0.00264 0.00315 -0.00365
B9 0.01903 -0.00958 0.01912
B10 -0.09465 -0.04019 0.02254
B11 -0.00360 -0.02316 0.00608
B12 0.00147 -0.00731 -0.00334
O1 -0.00459 0.00108 0.00142
O2 0.00473 -0.01530 0.02558
O3 0.00067 -0.00079 -0.00616
O4 0.00358 -0.00146 -0.00306
O5 -0.00834 0.00112 -0.00286
O6 0.01324 0.03670 -0.00248
O7 0.00352 -0.00012 0.00224
O8 -0.00259 0.00722 0.00169
O9 0.00187 0.00659 -0.00075
O10 0.00970 -0.00194 0.00383
O11 -0.04868 0.02896 0.03196
O12 -0.00092 0.00320 0.00370
O13 -0.00816 0.00768 -0.00714
O14 0.33104 0.10539 -0.13539
O15 -0.00334 0.00015 -0.00340
O16 -0.00074 0.00404 -0.00462
O17 0.00480 -0.00033 0.01119
O18 0.00021 -0.00317 -0.00046
O19 -0.05923 -0.03839 -0.01461
O20 -0.01791 -0.05456 0.03320
O21 -0.00215 -0.00203 -0.00435
Mg1 -0.00208 0.00740 0.00505
Hg1 0.00211 0.00608 -0.00634
Hg2 -0.00348 0.00701 0.00243

O14 moved by -0.00220 0.01484 0.00004
B1 -0.00299 0.00021 0.01810
B2 -0.00360 -0.00392 0.00103
B3 -0.00847 0.07437 0.00946
B4 -0.01419 0.01349 0.01648
B5 -0.00142 0.00481 -0.00691
B6 0.00277 -0.00750 -0.00046
B7 -0.00379 -0.00391 -0.00197
B8 0.00304 -0.00576 -0.00603
B9 -0.00323 0.01516 -0.01444
B10 0.00839 0.39670 -0.07784
B11 0.02442 0.00475 -0.02400
B12 0.00125 0.00417 -0.00731
O1 0.00431 0.00200 -0.00689
O2 0.01850 0.03079 -0.05056
O3 -0.00141 0.01046 -0.00270
O4 0.00281 -0.00187 -0.00904
O5 0.00044 -0.00111 0.00819
O6 -0.04335 0.08958 0.00376
O7 0.00324 -0.00078 0.00545
O8 -0.00923 0.00945 0.00969
O9 -0.00305 -0.00391 -0.00154
O10 0.00491 0.00059 0.00285
O11 -0.02397 -0.01098 0.01612
O12 -0.00038 -0.00750 -0.00195
O13 0.00402 -0.01200 -0.00069
O14 -0.05243 -0.63520 0.13280
O15 -0.00097 0.00148 0.00260
O16 0.00009 0.00670 -0.00318
O17 0.00622 -0.00067 0.01157
O18 -0.00049 0.00467 -0.00173
O19 0.04637 0.01057 0.00565
O20 0.04220 0.03129 -0.03569
O21 0.00176 0.00544 -0.00331
Mg1 -0.00005 -0.01284 0.00222
Hg1 -0.00042 0.00563 0.00543
Hg2 -0.00126 -0.01435 0.00484

O14 moved by 0.00220 -0.01484 -0.00004
B1 -0.02528 -0.00845 -0.01868
B2 -0.00166 0.00128 -0.00363
B3 0.01538 -0.08089 0.00635
B4 0.01208 -0.01177 -0.01680
B5 -0.00747 -0.01192 0.00086
B6 -0.00021 0.00693 0.00195
B7 0.00047 -0.00298 0.00426
B8 -0.00529 0.01002 0.00357
B9 0.00649 -0.01633 0.01885
B10 -0.01686 -0.44399 0.09169
B11 -0.02604 -0.01098 0.02560
B12 -0.00017 -0.00677 0.00888
O1 -0.00371 0.00126 0.00295
O2 -0.02333 -0.02999 0.05590
O3 0.00110 -0.01431 -0.00600
O4 0.00297 -0.00106 0.00060
O5 -0.00047 -0.00051 -0.00782
O6 0.04087 -0.08574 -0.00465
O7 0.00088 -0.00133 -0.00209
O8 0.01051 -0.00681 -0.00773
O9 0.00344 0.01488 0.00871
O10 0.01189 -0.00904 0.00612
O11 0.01994 0.01783 -0.01544
O12 0.00215 0.00728 0.00223
O13 -0.00269 0.01160 -0.00379
O14 0.06520 0.68189 -0.15496
O15 -0.00206 0.00259 -0.00726
O16 -0.00095 0.00180 -0.00853
O17 0.00565 -0.00076 0.00879
O18 0.00535 -0.00859 -0.00147
O19 -0.05157 -0.01299 -0.01252
O20 -0.03953 -0.02865 0.03323
O21 -0.00006 -0.00377 -0.00222
Mg1 0.00035 0.01826 0.00520
Hg1 0.00403 0.00697 -0.01117
Hg2 -0.00141 0.01506 -0.00098

O14 moved by -0.00111 -0.00653 0.01346
B1 -0.03079 -0.00220 -0.01883
B2 0.00029 0.00142 -0.00362
B3 -0.03785 -0.03768 0.09566
B4 0.01569 -0.00502 -0.01934
B5 -0.01121 -0.01535 -0.00598
B6 0.00158 0.00712 0.00710
B7 -0.00558 -0.00553 -0.00297
B8 -0.00401 0.00457 -0.00061
B9 0.00759 -0.01359 0.01617
B10 -0.04079 -0.28294 0.13133
B11 -0.02029 -0.02532 0.02464
B12 0.00320 -0.01093 -0.00346
O1 -0.00502 -0.00114 0.00476
O2 -0.03063 -0.05377 0.06734
O3 0.00066 -0.00956 -0.01065
O4 0.00269 -0.00109 0.00067
O5 -0.00455 0.00293 -0.00266
O6 0.02403 -0.03583 -0.03068
O7 0.00501 0.00157 0.00508
O8 0.00655 0.00117 -0.00421
O9 0.00617 0.01361 0.01774
O10 0.01405 -0.01220 0.00497
O11 -0.03293 0.03167 0.00252
O12 -0.00044 0.00429 0.00772
O13 -0.00020 0.00700 -0.00293
O14 0.19607 0.46451 -0.27782
O15 -0.00074 0.00630 -0.00453
O16 0.00058 0.00290 -0.00395
O17 0.00946 0.00238 0.01365
O18 0.00295 -0.00642 -0.00286
O19 -0.02686 -0.00566 -0.02472
O20 -0.04255 -0.05917 0.02847
O21 -0.00251 -0.00254 -0.00283
Mg1 0.00066 0.01283 0.01082
Hg1 0.00359 0.00955 -0.01631
Hg2 -0.00382 0.01217 0.00032

O14 moved by 0.00111 0.00653 -0.01346
B1 0.00277 -0.00621 0.01843
B2 -0.00555 -0.00408 0.00110
B3 0.05311 0.03353 -0.08339
B4 -0.01795 0.00693 0.01925
B5 0.00246 0.00852 -0.00014
B6 0.00092 -0.00779 -0.00576
B7 0.00228 -0.00135 0.00527
B8 0.00179 -0.00039 -0.00194
B9 -0.00445 0.01250 -0.01185
B10 0.03710 0.25490 -0.12884
B11 0.01921 0.01968 -0.02364
B12 -0.00211 0.00826 0.00499
O1 0.00566 0.00440 -0.00877
O2 0.02665 0.05650 -0.06331
O3 -0.00088 0.00567 0.00210
O4 0.00310 -0.00186 -0.00922
O5 0.00457 -0.00452 0.00304
O6 -0.02818 0.04324 0.02912
O7 -0.00090 -0.00369 -0.00176
O8 -0.00544 0.00152 0.00634
O9 -0.00594 -0.00279 -0.01109
O10 0.00266 0.00386 0.00405
O11 0.02921 -0.02549 -0.00153
O12 0.00215 -0.00460 -0.00738
O13 0.00170 -0.00752 -0.00152
O14 -0.19600 -0.44382 0.27311
O15 -0.00228 -0.00227 -0.00001
O16 -0.00144 0.00565 -0.00772
O17 0.00236 -0.00386 0.00669
O18 0.00195 0.00259 -0.00030
O19 0.02131 0.00334 0.01814
O20 0.04527 0.06108 -0.03161
O21 0.00417 0.00425 -0.00273
Mg1 -0.00028 -0.00759 -0.00351
Hg1 -0.00004 0.00303 0.01073
Hg2 0.00108 -0.01160 0.00366

O15 moved by 0.01500 -0.00001 0.00004
B1 -0.01697 -0.01741 -0.01040
B2 -0.00323 0.00129 -0.00160
B3 -0.00047 -0.00234 0.00729
B4 -0.00036 0.00069 -0.00054
B5 0.08715 -0.03694 0.03530
B6 0.00490 -0.00179 -0.00305
B7 -0.00932 -0.00330 -0.00377
B8 0.17005 0.08898 -0.00095
B9 0.00181 -0.00021 0.00150
B10 0.00116 -0.00458 -0.00686
B11 -0.01918 0.01137 0.00812
B12 -0.00173 -0.00160 0.00199
O1 -0.00072 0.00139 -0.00225
O2 0.00118 0.00299 0.00504
O3 0.00038 -0.00077 -0.00351
O4 0.00360 -0.00188 -0.00444
O5 0.00018 -0.00074 0.00047
O6 0.01114 0.00221 0.00541
O7 0.00763 -0.00142 0.00360
O8 0.05897 0.02686 -0.02331
O9 0.00004 0.05694 -0.00677
O10 0.00456 0.00231 0.00825
O11 0.00334 -0.00292 -0.00077
O12 0.00239 -0.00018 0.00029
O13 0.00065 -0.00020 -0.00136
O14 0.00451 0.00216 -0.00274
O15 -0.32182 -0.14204 -0.07170
O16 0.01691 0.03109 0.02138
O17 0.00387 -0.01661 0.05070
O18 -0.01060 0.00779 -0.00283
O19 -0.00191 -0.00081 -0.00279
O20 0.00029 0.00089 -0.00084
O21 0.00044 0.00023 -0.00283
Mg1 -0.00011 -0.00268 0.00540
Hg1 0.00170 0.00049 -0.00303
Hg2 -0.00040 0.00078 0.00159

O15 moved by -0.01500 0.00001 -0.00004
B1 -0.01102 0.00950 0.01001
B2 -0.00203 -0.00394 -0.00100
B3 0.00712 -0.00479 0.00875
B4 -0.00199 0.00132 0.00042
B5 -0.09378 0.02728 -0.03903
B6 -0.00246 0.00121 0.00453
B7 0.00578 -0.00390 0.00594
B8 -0.17990 -0.09659 -0.00057
B9 0.00126 -0.00086 0.00266
B10 -0.00139 -0.00245 0.00717
B11 0.01802 -0.01711 -0.00718
B12 0.00276 -0.00099 -0.00048
O1 0.00139 0.00185 -0.00175
O2 -0.00657 -0.00225 0.00085
O3 -0.00063 -0.00317 -0.00507
O4 0.00217 -0.00106 -0.00401
O5 -0.00013 -0.00086 -0.00002
O6 -0.01522 0.00496 -0.00594
O7 -0.00344 -0.00063 -0.00020
O8 -0.05966 -0.02523 0.02636
O9 -0.00022 -0.04603 0.01383
O10 0.01226 -0.01087 0.00073
O11 -0.00702 0.00929 0.00136
O12 -0.00062 -0.00014 -0.00004
O13 0.00083 -0.00038 -0.00304
O14 0.00085 0.00049 -0.00554
O15 0.32606 0.16227 0.06363
O16 -0.01789 -0.02312 -0.03372
O17 0.00845 0.01532 -0.03074
O18 0.01572 -0.01191 -0.00032
O19 -0.00346 -0.00118 -0.00401
O20 0.00341 0.00249 -0.00242
O21 0.00127 0.00151 -0.00265
Mg1 0.00049 0.00802 0.00192
Hg1 0.00192 0.01222 -0.00270
Hg2 -0.00229 -0.00026 0.00229

O15 moved by -0.00220 0.01484 0.00004
B1 -0.01590 -0.04579 -0.02301
B2 -0.00180 -0.00268 0.00354
B3 -0.00043 -0.00768 0.00321
B4 -0.00211 -0.00171 -0.00016
B5 -0.05396 0.28703 -0.19671
B6 0.02594 -0.02381 -0.00122
B7 0.01057 0.03819 -0.00167
B8 0.05518 0.14751 -0.01271
B9 0.00220 0.00007 0.00220
B10 -0.00260 0.00423 -0.00472
B11 -0.00394 0.01833 0.00163
B12 0.00245 0.00297 -0.00100
O1 -0.00040 0.00384 -0.00349
O2 0.00550 0.01012 0.00924
O3 -0.00521 0.00180 -0.00827
O4 0.00233 -0.00020 -0.00638
O5 0.00014 -0.00152 -0.00060
O6 -0.00032 -0.00325 -0.00358
O7 -0.00281 -0.00851 0.00064
O8 0.02538 -0.01150 -0.00624
O9 0.03786 0.10484 -0.01935
O10 -0.00432 0.01694 0.01370
O11 -0.00523 -0.00126 0.00496
O12 0.00138 -0.00100 0.00258
O13 0.00045 0.00004 -0.00141
O14 0.00423 0.00088 0.00041
O15 -0.09946 -0.59826 0.28126
O16 0.03483 0.01346 0.03230
O17 -0.02588 -0.01248 -0.04161
O18 0.01918 0.07169 -0.02414
O19 -0.00077 0.00237 -0.00349
O20 0.00194 0.00038 -0.00112
O21 0.00113 0.00060 -0.00807
Mg1 -0.00519 -0.00252 0.00956
Hg1 0.00152 -0.00374 -0.00527
Hg2 -0.00183 0.00063 0.00900

O15 moved by 0.00220 -0.01484 -0.00004
B1 -0.01218 0.03729 0.02221
B2 -0.00345 0.00003 -0.00608
B3 0.00701 0.00072 0.01276
B4 -0.00028 0.00370 0.00010
B5 0.04231 -0.27339 0.16930
B6 -0.02366 0.02314 0.00257
B7 -0.01395 -0.04512 0.00384
B8 -0.06740 -0.15158 0.01130
B9 0.00086 -0.00110 0.00193
B10 0.00230 -0.01106 0.00508
B11 0.00272 -0.02362 -0.00052
B12 -0.00139 -0.00554 0.00245
O1 0.00106 -0.00059 -0.00055
O2 -0.01074 -0.00930 -0.00319
O3 0.00504 -0.00567 -0.00024
O4 0.00346 -0.00273 -0.00212
O5 -0.00009 -0.00010 0.00106
O6 -0.00384 0.01032 0.00263
O7 0.00690 0.00641 0.00272
O8 -0.02390 0.01469 0.00813
O9 -0.03651 -0.09184 0.02521
O10 0.02104 -0.02530 -0.00464
O11 0.00155 0.00741 -0.00436
O12 0.00040 0.00068 -0.00232
O13 0.00103 -0.00065 -0.00298
O14 0.00116 0.00169 -0.00863
O15 0.10920 0.58987 -0.26418
O16 -0.03606 -0.00478 -0.04427
O17 0.03790 0.01036 0.06172
O18 -0.01511 -0.07752 0.02171
O19 -0.00458 -0.00441 -0.00325
O20 0.00179 0.00299 -0.00221
O21 0.00057 0.00116 0.00254
Mg1 0.00562 0.00768 -0.00222
Hg1 0.00209 0.01633 -0.00041
Hg2 -0.00087 -0.00014 -0.00509

O15 moved by -0.00111 -0.00653 0.01346
B1 -0.01089 0.02773 0.02011
B2 -0.00261 0.00205 -0.00942
B3 0.00586 -0.00711 0.01192
B4 0.00198 -0.00064 -0.00740
B5 0.04259 -0.26096 0.27309
B6 -0.01915 0.01886 0.00465
B7 -0.01992 -0.03996 -0.00150
B8 -0.05059 -0.07628 0.06983
B9 -0.00099 -0.00261 -0.00228
B10 -0.00060 -0.01460 -0.00541
B11 0.00634 -0.02544 -0.00094
B12 -0.00377 -0.00734 -0.00262
O1 -0.00057 -0.00025 0.00134
O2 -0.00962 -0.00548 -0.00426
O3 0.00287 -0.00620 -0.00053
O4 0.00392 -0.00325 -0.00074
O5 0.00210 0.00034 0.00411
O6 0.00178 0.01048 0.01029
O7 0.01102 0.00633 0.00857
O8 -0.05289 -0.00871 0.00694
O9 -0.02956 -0.07631 0.00387
O10 0.01896 -0.02193 -0.00470
O11 -0.00365 0.01267 -0.00337
O12 0.00267 0.00398 0.00232
O13 0.00096 0.00070 0.00004
O14 0.00275 0.00596 -0.00626
O15 0.03464 0.50890 -0.43153
O16 0.00654 0.02731 -0.01522
O17 0.06542 -0.02190 0.07148
O18 -0.00803 -0.06869 0.00757
O19 -0.00238 -0.00220 -0.00093
O20 -0.00097 0.00351 0.00850
O21 -0.00004 0.00048 0.00512
Mg1 0.00378 0.01011 -0.00292
Hg1 0.00302 0.00708 -0.00172
Hg2 -0.00094 0.00342 -0.00801

O15 moved by 0.00111 0.00653 -0.01346
B1 -0.01718 -0.03632 -0.02089
B2 -0.00262 -0.00478 0.00697
B3 0.00073 0.00012 0.00404
B4 -0.00434 0.00258 0.00730
B5 -0.05710 0.28619 -0.30122
B6 0.02169 -0.01967 -0.00326
B7 0.01673 0.03384 0.00364
B8 0.04523 0.07707 -0.07351
B9 0.00407 0.00158 0.00645
B10 0.00026 0.00767 0.00582
B11 -0.00763 0.02014 0.00206
B12 0.00487 0.00486 0.00408
O1 0.00123 0.00354 -0.00537
O2 0.00438 0.00635 0.01031
O3 -0.00311 0.00234 -0.00805
O4 0.00182 0.00037 -0.00777
O5 -0.00207 -0.00198 -0.00368
O6 -0.00572 -0.00335 -0.01111
O7 -0.00699 -0.00859 -0.00526
O8 0.05367 0.01146 -0.00522
O9 0.03043 0.08908 0.00306
O10 -0.00230 0.01368 0.01379
O11 0.00005 -0.00653 0.00395
O12 -0.00088 -0.00432 -0.00201
O13 0.00050 -0.00128 -0.00443
O14 0.00263 -0.00341 -0.00201
O15 -0.02736 -0.53599 0.45175
O16 -0.00689 -0.01857 0.00415
O17 -0.05552 0.02123 -0.05278
O18 0.01256 0.06381 -0.01089
O19 -0.00297 0.00020 -0.00586
O20 0.00469 -0.00010 -0.01165
O21 0.00174 0.00128 -0.01072
Mg1 -0.00341 -0.00495 0.01033
Hg1 0.00061 0.00539 -0.00400
Hg2 -0.00177 -0.00291 0.01197

O16 moved by 0.01500 -0.00001 0.00004
B1 -0.01556 -0.00511 -0.00139
B2 -0.00164 0.00075 0.00008
B3 0.00282 -0.00322 0.00662
B4 -0.00432 -0.00422 -0.00118
B5 -0.00060 -0.01324 0.00897
B6 -0.00838 0.00422 -0.00106
B7 0.08801 -0.04281 0.04295
B8 0.04660 0.00129 -0.00835
B9 -0.00011 -0.00275 -0.00006
B10 -0.00083 -0.00421 -0.00255
B11 -0.00444 0.00215 0.00117
B12 -0.01907 -0.01283 -0.00662
O1 0.00200 0.00186 -0.00402
O2 -0.00211 0.00008 0.00383
O3 0.00370 -0.00216 -0.00113
O4 -0.00127 -0.00449 -0.00724
O5 0.00769 -0.00080 0.00408
O6 0.00043 0.00322 -0.00012
O7 0.02616 -0.02748 0.04652
O8 -0.00351 -0.00730 -0.02611
O9 0.00227 0.00842 0.00150
O10 0.01011 -0.00546 0.00431
O11 -0.00194 0.00182 0.00081
O12 0.00839 0.00687 0.00348
O13 0.00226 0.00108 -0.00233
O14 0.00299 0.00187 -0.00271
O15 0.01594 0.04077 0.02546
O16 -0.16047 0.04111 -0.12573
O17 -0.01528 0.01315 0.00554
O18 0.00777 -0.01514 0.02665
O19 -0.00215 -0.00154 -0.00096
O20 0.00158 0.00275 -0.00014
O21 0.00000 -0.00013 -0.00232
Mg1 0.00273 0.00224 0.00171
Hg1 0.01188 0.01704 0.01043
Hg2 -0.00163 0.00222 -0.00009

O16 moved by -0.01500 0.00001 -0.00004
B1 -0.01247 -0.00306 0.00086
B2 -0.00371 -0.00337 -0.00262
B3 0.00379 -0.00383 0.00943
B4 0.00198 0.00627 0.00114
B5 -0.00801 0.00644 -0.01477
B6 0.01092 -0.00490 0.00245
B7 -0.09012 0.03606 -0.04109
B8 -0.04883 0.00278 0.00731
B9 0.00321 0.00166 0.00425
B10 0.00049 -0.00274 0.00287
B11 0.00317 -0.00747 -0.00008
B12 0.02010 0.01016 0.00810
O1 -0.00133 0.00136 0.00001
O2 -0.00323 0.00069 0.00212
O3 -0.00394 -0.00174 -0.00747
O4 0.00709 0.00133 -0.00141
O5 -0.00766 -0.00079 -0.00366
O6 -0.00446 0.00386 -0.00075
O7 -0.02213 0.02599 -0.04388
O8 0.00491 0.00987 0.02800
O9 -0.00202 0.00243 0.00550
O10 0.00665 -0.00301 0.00473
O11 -0.00170 0.00438 -0.00025
O12 -0.00670 -0.00722 -0.00335
O13 -0.00081 -0.00165 -0.00210
O14 0.00240 0.00073 -0.00558
O15 -0.01888 -0.03613 -0.02961
O16 0.15811 -0.03399 0.11301
O17 0.02692 -0.01511 0.01478
O18 -0.00301 0.01128 -0.02954
O19 -0.00322 -0.00045 -0.00586
O20 0.00214 0.00062 -0.00315
O21 0.00173 0.00185 -0.00323
Mg1 -0.00235 0.00296 0.00567
Hg1 -0.00797 -0.00355 -0.01587
Hg2 -0.00104 -0.00169 0.00405

O16 moved by -0.00220 0.01484 0.00004
B1 -0.01767 -0.02065 -0.00671
B2 -0.00087 -0.01208 0.00017
B3 0.00663 -0.01144 0.01000
B4 0.00180 0.00024 -0.00579
B5 -0.03140 -0.01361 -0.02652
B6 0.01247 -0.00589 0.00159
B7 -0.05501 0.27725 -0.09667
B8 -0.00443 0.08877 -0.00656
B9 0.00361 0.00828 0.00354
B10 0.00146 -0.00502 -0.00486
B11 0.00254 -0.00737 -0.00467
B12 0.02323 0.02776 0.00788
O1 -0.00429 0.00955 0.00387
O2 0.00010 0.00969 -0.00209
O3 -0.00560 -0.00204 -0.00809
O4 0.00279 -0.01073 -0.01415
O5 -0.00670 -0.00607 -0.00464
O6 -0.00455 0.00459 0.00348
O7 -0.03612 -0.00087 -0.04450
O8 -0.00350 -0.00770 0.02753
O9 0.01031 0.02228 0.01069
O10 0.00498 0.00226 0.00505
O11 -0.00381 0.00705 0.00322
O12 0.00483 -0.01511 0.00785
O13 -0.00118 -0.00499 0.00409
O14 0.00285 0.00368 -0.00463
O15 0.02279 0.00912 0.02753
O16 0.06272 -0.54747 0.12246
O17 0.03476 0.09391 -0.00033
O18 -0.01692 0.00602 -0.04431
O19 -0.00279 -0.00051 -0.00503
O20 -0.00068 0.00140 0.00250
O21 0.00112 0.00454 -0.00393
Mg1 -0.00254 0.00522 0.00795
Hg1 0.00074 0.09295 0.03003
Hg2 -0.00168 -0.00297 0.00407

O16 moved by 0.00220 -0.01484 -0.00004
B1 -0.01029 0.01241 0.00613
B2 -0.00448 0.00940 -0.00256
B3 -0.00007 0.00446 0.00601
B4 -0.00417 0.00168 0.00578
B5 0.02229 0.00719 0.01991
B6 -0.00975 0.00504 -0.00020
B7 0.04432 -0.26130 0.08216
B8 0.00247 -0.08458 0.00522
B9 -0.00051 -0.00930 0.00066
B10 -0.00181 -0.00187 0.00523
B11 -0.00395 0.00234 0.00580
B12 -0.02197 -0.03018 -0.00636
O1 0.00510 -0.00634 -0.00800
O2 -0.00547 -0.00898 0.00821
O3 0.00532 -0.00182 -0.00056
O4 0.00292 0.00788 0.00560
O5 0.00665 0.00446 0.00503
O6 0.00061 0.00244 -0.00441
O7 0.03966 -0.00139 0.04729
O8 0.00499 0.00968 -0.02614
O9 -0.00997 -0.01138 -0.00355
O10 0.01173 -0.01063 0.00405
O11 0.00019 -0.00098 -0.00263
O12 -0.00317 0.01483 -0.00761
O13 0.00266 0.00441 -0.00852
O14 0.00255 -0.00113 -0.00364
O15 -0.02570 -0.00583 -0.03206
O16 -0.05642 0.53840 -0.11383
O17 -0.02172 -0.09240 0.02013
O18 0.02183 -0.00957 0.04145
O19 -0.00257 -0.00149 -0.00180
O20 0.00442 0.00198 -0.00583
O21 0.00062 -0.00282 -0.00173
Mg1 0.00287 -0.00011 -0.00051
Hg1 0.00183 -0.08796 -0.03870
Hg2 -0.00099 0.00349 0.00000

O16 moved by -0.00111 -0.00653 0.01346
B1 -0.01330 0.00533 0.00446
B2 -0.00186 0.00210 -0.00699
B3 0.00276 -0.00347 0.00232
B4 -0.00099 -0.00633 -0.00390
B5 0.01892 -0.01067 0.03011
B6 -0.02088 0.01452 0.00215
B7 0.04775 -0.18555 0.17249
B8 -0.01363 -0.03735 0.02767
B9 -0.00283 -0.00198 -0.00833
B10 0.00327 -0.00761 -0.00343
B11 0.01093 -0.02452 -0.00182
B12 -0.02467 -0.02430 -0.01011
O1 0.00133 0.00155 -0.00312
O2 -0.00431 -0.00481 0.00502
O3 0.00801 -0.00448 0.00452
O4 0.00269 0.00355 -0.00270
O5 0.00944 0.00101 0.00957
O6 -0.01006 0.00810 0.00532
O7 0.05983 -0.03137 0.04524
O8 -0.02531 0.04030 0.06392
O9 -0.00540 -0.00132 -0.00400
O10 0.01341 -0.01180 0.00152
O11 -0.00252 0.01053 -0.00022
O12 0.00625 0.01272 0.00087
O13 -0.00006 0.00283 0.00185
O14 0.00147 0.00242 -0.00123
O15 0.00995 0.03157 -0.00847
O16 -0.10818 0.31792 -0.38087
O17 -0.01424 -0.06500 -0.01135
O18 0.04151 -0.03674 0.05874
O19 0.00007 -0.00287 0.00425
O20 -0.00102 0.00391 0.00280
O21 0.00036 -0.00065 0.00427
Mg1 0.00425 0.00900 -0.00680
Hg1 0.00862 -0.01057 0.01349
Hg2 -0.00152 0.00406 -0.00724

O16 moved by 0.00111 0.00653 -0.01346
B1 -0.01476 -0.01366 -0.00504
B2 -0.00339 -0.00484 0.00443
B3 0.00390 -0.00362 0.01373
B4 -0.00138 0.00830 0.00374
B5 -0.02801 0.00389 -0.03645
B6 0.02332 -0.01513 -0.00063
B7 -0.05863 0.19984 -0.18021
B8 0.01443 0.04294 -0.02174
B9 0.00591 0.00103 0.01255
B10 -0.00356 0.00067 0.00372
B11 -0.01214 0.01918 0.00293
B12 0.02603 0.02222 0.01167
O1 -0.00070 0.00176 -0.00085
O2 -0.00102 0.00565 0.00088
O3 -0.00817 0.00057 -0.01310
O4 0.00306 -0.00656 -0.00598
O5 -0.00950 -0.00270 -0.00923
O6 0.00595 -0.00099 -0.00614
O7 -0.05745 0.03009 -0.04267
O8 0.02609 -0.03690 -0.06085
O9 0.00578 0.01231 0.01109
O10 0.00334 0.00336 0.00749
O11 -0.00115 -0.00429 0.00081
O12 -0.00439 -0.01325 -0.00045
O13 0.00156 -0.00352 -0.00621
O14 0.00391 0.00018 -0.00705
O15 -0.01338 -0.02804 0.00342
O16 0.11279 -0.33421 0.36843
O17 0.02646 0.06461 0.03230
O18 -0.03564 0.03216 -0.06026
O19 -0.00545 0.00086 -0.01107
O20 0.00472 -0.00054 -0.00604
O21 0.00134 0.00244 -0.00980
Mg1 -0.00386 -0.00379 0.01419
Hg1 -0.00481 0.02364 -0.01877
Hg2 -0.00116 -0.00363 0.01117

O17 moved by 0.01500 -0.00001 0.00004
B1 -0.01502 -0.03375 -0.01055
B2 0.00236 0.00086 -0.00290
B3 -0.00063 -0.00252 0.00239
B4 -0.00310 -0.00452 -0.00406
B5 0.20085 -0.00256 0.15359
B6 0.00000 -0.00225 -0.00403
B7 0.15021 0.13413 0.03198
B8 0.02332 0.02125 0.01302
B9 0.00064 -0.00154 -0.00216
B10 -0.00007 -0.00405 -0.00544
B11 -0.00194 -0.00384 0.00105
B12 -0.02712 -0.01586 -0.00660
O1 -0.00058 0.00534 -0.00315
O2 0.00432 0.00709 0.00778
O3 0.00066 -0.00151 -0.00016
O4 0.00624 -0.00666 -0.00116
O5 0.01100 -0.00256 0.00387
O6 -0.00088 0.00396 0.00191
O7 0.07380 0.05256 0.05570
O8 -0.00397 -0.00047 -0.00070
O9 0.04884 0.06394 0.04882
O10 0.00432 0.00482 0.00754
O11 -0.00025 0.00199 -0.00178
O12 0.00741 0.01074 0.00174
O13 0.00084 0.00112 -0.00044
O14 0.00381 0.00175 0.00014
O15 -0.00414 -0.03101 0.04941
O16 -0.02132 0.02996 -0.01811
O17 -0.45482 -0.22767 -0.31787
O18 -0.00022 -0.00448 -0.00201
O19 -0.00087 -0.00114 0.00087
O20 0.00031 0.00249 0.00261
O21 -0.00183 0.00007 -0.00146
Mg1 0.00029 0.00276 0.00061
Hg1 0.00112 -0.00005 -0.00034
Hg2 -0.00356 0.00166 -0.00009

O17 moved by -0.01500 0.00001 -0.00004
B1 -0.01306 0.02528 0.00993
B2 -0.00765 -0.00340 0.00025
B3 0.00722 -0.00455 0.01361
B4 0.00077 0.00653 0.00395
B5 -0.19932 -0.00268 -0.14348
B6 0.00253 0.00155 0.00543
B7 -0.15600 -0.15116 -0.03232
B8 -0.02543 -0.01689 -0.01530
B9 0.00246 0.00050 0.00631
B10 -0.00024 -0.00290 0.00570
B11 0.00074 -0.00160 -0.00001
B12 0.02822 0.01336 0.00807
O1 0.00120 -0.00213 -0.00085
O2 -0.00959 -0.00622 -0.00180
O3 -0.00091 -0.00238 -0.00841
O4 -0.00046 0.00379 -0.00736
O5 -0.01105 0.00094 -0.00348
O6 -0.00320 0.00314 -0.00272
O7 -0.07064 -0.05599 -0.05366
O8 0.00509 0.00303 0.00278
O9 -0.04745 -0.05182 -0.04060
O10 0.01239 -0.01315 0.00151
O11 -0.00337 0.00425 0.00238
O12 -0.00564 -0.01113 -0.00144
O13 0.00062 -0.00173 -0.00394
O14 0.00159 0.00085 -0.00840
O15 0.00052 0.03471 -0.05352
O16 0.02082 -0.02074 0.00618
O17 0.45891 0.23439 0.32451
O18 0.00507 0.00063 -0.00121
O19 -0.00448 -0.00084 -0.00766
O20 0.00338 0.00087 -0.00583
O21 0.00352 0.00163 -0.00393
Mg1 0.00008 0.00246 0.00674
Hg1 0.00248 0.01261 -0.00542
Hg2 0.00089 -0.00116 0.00402

O17 moved by -0.00220 0.01484 0.00004
B1 -0.01458 -0.02556 -0.00997
B2 0.00125 -0.00820 0.00934
B3 0.00362 -0.00638 0.00300
B4 -0.00413 -0.00654 -0.00085
B5 -0.03578 0.08507 -0.03406
B6 0.00478 -0.00608 -0.00167
B7 0.11087 0.29964 0.04258
B8 0.00085 0.00575 0.01767
B9 -0.00052 -0.00140 -0.00235
B10 0.00090 -0.00195 -0.00020
B11 -0.00133 0.00582 -0.00055
B12 -0.00807 -0.00855 -0.00554
O1 0.00128 0.01044 -0.00468
O2 0.00176 0.00751 0.00586
O3 -0.00093 -0.00105 -0.00368
O4 -0.00410 0.00391 -0.00956
O5 0.00336 -0.00076 0.00488
O6 -0.00311 0.00218 -0.00107
O7 0.03361 0.00188 0.01885
O8 0.00330 -0.00343 -0.00391
O9 0.04646 0.02719 0.03806
O10 0.00477 0.00394 0.00729
O11 -0.00375 0.00111 0.00639
O12 0.00465 0.00489 0.00286
O13 0.00045 0.00194 -0.00071
O14 0.00211 0.00121 -0.00138
O15 -0.01678 -0.00668 -0.04132
O16 0.01640 0.09418 -0.02777
O17 -0.14701 -0.47802 0.00937
O18 -0.00112 0.00211 -0.00575
O19 -0.00104 -0.00052 -0.00031
O20 0.00158 0.00326 -0.00139
O21 0.00061 0.00083 -0.01088
Mg1 -0.00029 0.00201 0.00530
Hg1 0.00253 -0.01200 -0.00844
Hg2 -0.00260 0.00229 0.00460

O17 moved by 0.00220 -0.01484 -0.00004
B1 -0.01341 0.01763 0.00954
B2 -0.00649 0.00556 -0.01176
B3 0.00299 -0.00063 0.01307
B4 0.00175 0.00854 0.00083
B5 0.02487 -0.09065 0.02556
B6 -0.00225 0.00542 0.00314
B7 -0.13075 -0.32522 -0.04650
B8 -0.00346 -0.00210 -0.02033
B9 0.00360 0.00032 0.00658
B10 -0.00123 -0.00501 0.00058
B11 0.00012 -0.01128 0.00168
B12 0.00921 0.00601 0.00707
O1 -0.00055 -0.00706 0.00057
O2 -0.00716 -0.00681 0.00008
O3 0.00068 -0.00285 -0.00495
O4 0.00973 -0.00678 0.00095
O5 -0.00339 -0.00082 -0.00448
O6 -0.00096 0.00493 0.00019
O7 -0.03004 -0.00395 -0.01573
O8 -0.00209 0.00613 0.00602
O9 -0.04573 -0.01673 -0.03098
O10 0.01203 -0.01249 0.00172
O11 0.00012 0.00508 -0.00584
O12 -0.00293 -0.00522 -0.00264
O13 0.00103 -0.00250 -0.00374
O14 0.00327 0.00138 -0.00693
O15 0.01370 0.01129 0.03685
O16 -0.01800 -0.08892 0.01696
O17 0.17867 0.49685 0.01886
O18 0.00606 -0.00587 0.00258
O19 -0.00434 -0.00147 -0.00654
O20 0.00217 0.00011 -0.00193
O21 0.00112 0.00086 0.00528
Mg1 0.00067 0.00321 0.00208
Hg1 0.00109 0.02482 0.00284
Hg2 -0.00007 -0.00176 -0.00064

O17 moved by -0.00111 -0.00653 0.01346
B1 -0.01500 -0.00673 -0.00205
B2 -0.00783 0.01072 -0.00647
B3 0.00340 -0.00788 0.00457
B4 0.00041 0.00230 -0.00282
B5 0.11702 -0.04615 0.21297
B6 -0.00299 0.00248 -0.00233
B7 -0.04711 -0.12024 0.05983
B8 0.01384 0.02043 -0.00363
B9 -0.00135 -0.00491 -0.00288
B10 0.00136 -0.00523 -0.00525
B11 0.00079 -0.00348 -0.00380
B12 -0.00096 -0.00927 -0.00007
O1 -0.00071 -0.00424 -0.00163
O2 -0.00268 0.00033 0.00440
O3 0.00096 -0.00241 -0.00001
O4 0.00930 -0.00710 -0.00215
O5 -0.00015 0.00318 0.00508
O6 -0.00243 0.00378 0.00435
O7 0.03231 0.02634 0.00605
O8 -0.00313 -0.00021 0.00398
O9 0.00687 0.01337 -0.01115
O10 0.00875 -0.00366 0.00492
O11 -0.00470 0.00661 0.00442
O12 0.00105 0.00478 -0.00101
O13 0.00182 0.00070 -0.00154
O14 0.00185 0.00241 -0.00200
O15 0.04285 -0.03170 0.05364
O16 -0.00917 -0.04977 -0.02154
O17 -0.15296 0.19791 -0.30889
O18 0.00287 -0.00801 0.00177
O19 -0.00100 0.00038 0.00069
O20 -0.00034 0.00050 0.00228
O21 0.00168 -0.00592 0.01335
Mg1 0.00014 0.00319 -0.00261
Hg1 0.00268 0.01422 0.00334
Hg2 0.00257 0.00328 -0.00379

O17 moved by 0.00111 0.00653 -0.01346
B1 -0.01306 -0.00149 0.00150
B2 0.00264 -0.01347 0.00397
B3 0.00322 0.00078 0.01145
B4 -0.00279 -0.00038 0.00269
B5 -0.11566 0.04214 -0.21210
B6 0.00551 -0.00312 0.00377
B7 0.04439 0.11577 -0.05971
B8 -0.01582 -0.01614 0.00148
B9 0.00441 0.00383 0.00702
B10 -0.00168 -0.00178 0.00551
B11 -0.00202 -0.00198 0.00487
B12 0.00176 0.00654 0.00147
O1 0.00140 0.00761 -0.00241
O2 -0.00267 0.00045 0.00154
O3 -0.00120 -0.00151 -0.00858
O4 -0.00368 0.00428 -0.00637
O5 0.00029 -0.00481 -0.00461
O6 -0.00163 0.00334 -0.00514
O7 -0.02813 -0.02840 -0.00227
O8 0.00429 0.00279 -0.00196
O9 -0.00659 -0.00246 0.01800
O10 0.00801 -0.00478 0.00411
O11 0.00102 -0.00033 -0.00380
O12 0.00077 -0.00502 0.00130
O13 -0.00035 -0.00126 -0.00285
O14 0.00353 0.00023 -0.00626
O15 -0.04412 0.03461 -0.05657
O16 0.00829 0.05748 0.00933
O17 0.15233 -0.20307 0.32340
O18 0.00196 0.00415 -0.00501
O19 -0.00436 -0.00237 -0.00747
O20 0.00404 0.00291 -0.00550
O21 0.00001 0.00782 -0.01941
Mg1 0.00024 0.00208 0.01000
Hg1 0.00096 -0.00165 -0.00907
Hg2 -0.00530 -0.00274 0.00771

O18 moved by 0.01500 -0.00001 0.00004
B1 -0.04106 0.01017 -0.00201
B2 -0.00310 -0.00002 -0.00037
B3 -0.00057 0.00016 0.01087
B4 -0.00074 -0.00015 0.00099
B5 0.00012 0.00392 -0.00097
B6 0.26650 -0.11013 0.01965
B7 -0.00420 0.00732 -0.00276
B8 0.08355 -0.04068 0.00932
B9 0.00477 0.00197 0.00287
B10 -0.00217 -0.00025 0.00032
B11 -0.01344 0.01570 0.01571
B12 -0.00281 -0.00132 -0.00224
O1 -0.00003 0.00203 -0.00357
O2 0.01565 0.00732 0.00598
O3 0.08195 -0.02452 0.05664
O4 0.00398 -0.00008 -0.00258
O5 -0.00091 -0.00352 0.00238
O6 0.00671 0.00222 -0.00747
O7 0.00665 -0.00280 0.00564
O8 0.07367 -0.08694 -0.00933
O9 0.00277 -0.00355 0.00051
O10 0.05285 -0.06534 -0.01683
O11 0.00080 -0.00848 -0.00183
O12 0.00221 0.00006 0.00037
O13 -0.00044 -0.00076 -0.00244
O14 0.00493 -0.00135 -0.00466
O15 -0.01473 0.01673 -0.00712
O16 0.00512 -0.01481 0.02866
O17 0.00330 -0.00480 0.00856
O18 -0.54287 0.30863 -0.07376
O19 -0.00407 0.00063 -0.00627
O20 0.00213 0.00271 -0.00276
O21 0.00056 0.00054 -0.00749
Mg1 0.00432 -0.00291 0.00305
Hg1 0.00234 -0.00053 -0.00752
Hg2 0.00630 -0.00713 -0.00953

O18 moved by -0.01500 0.00001 -0.00004
B1 0.01273 -0.01809 0.00150
B2 -0.00215 -0.00262 -0.00217
B3 0.00712 -0.00718 0.00510
B4 -0.00162 0.00211 -0.00109
B5 -0.00895 -0.01049 -0.00529
B6 -0.24130 0.09217 -0.01449
B7 0.00085 -0.01402 0.00492
B8 -0.08645 0.04683 -0.01289
B9 -0.00163 -0.00299 0.00129
B10 0.00191 -0.00666 -0.00001
B11 0.01211 -0.02088 -0.01453
B12 0.00381 -0.00124 0.00364
O1 0.00069 0.00123 -0.00046
O2 -0.02093 -0.00675 0.00000
O3 -0.08006 0.01993 -0.06327
O4 0.00181 -0.00281 -0.00586
O5 0.00093 0.00186 -0.00188
O6 -0.01077 0.00490 0.00661
O7 -0.00245 0.00065 -0.00219
O8 -0.07347 0.09152 0.01147
O9 -0.00252 0.01410 0.00646
O10 -0.03552 0.05554 0.02518
O11 -0.00443 0.01469 0.00241
O12 -0.00040 -0.00038 -0.00009
O13 0.00190 0.00018 -0.00195
O14 0.00047 0.00390 -0.00359
O15 0.01155 -0.01380 0.00302
O16 -0.00562 0.02321 -0.04019
O17 0.00858 0.00327 0.01186
O18 0.52689 -0.29549 0.06417
O19 -0.00125 -0.00251 -0.00059
O20 0.00156 0.00068 -0.00050
O21 0.00117 0.00121 0.00193
Mg1 -0.00693 0.00744 0.00643
Hg1 0.00124 0.01303 0.00177
Hg2 -0.00883 0.00750 0.01328

O18 moved by -0.00220 0.01484 0.00004
B1 0.00045 -0.03120 -0.00414
B2 -0.00231 -0.00276 -0.00136
B3 0.00349 -0.02057 0.00760
B4 0.00137 0.00161 -0.00189
B5 -0.00737 -0.02911 0.01179
B6 -0.13114 0.14672 -0.02410
B7 0.00133 -0.01241 0.00661
B8 -0.05378 0.21072 -0.06739
B9 0.00630 -0.00569 0.01100
B10 0.00137 -0.01219 -0.00309
B11 0.00853 -0.02707 -0.01431
B12 0.00543 -0.00018 0.00564
O1 0.00026 0.00125 -0.00046
O2 -0.00212 0.01128 0.00218
O3 -0.04520 -0.01629 -0.02983
O4 0.00244 -0.00140 -0.00403
O5 -0.00263 0.00048 -0.00462
O6 -0.00945 0.00748 0.00845
O7 -0.00436 0.00021 -0.00451
O8 -0.08485 0.07291 0.01220
O9 0.00577 0.03256 0.00752
O10 -0.06661 0.06145 0.03743
O11 -0.00524 0.02022 0.00284
O12 -0.00100 -0.00109 -0.00061
O13 -0.00043 0.00368 -0.00453
O14 0.00363 0.00854 -0.00560
O15 0.01049 0.07668 -0.03728
O16 -0.01408 0.01264 -0.04701
O17 0.00376 0.00346 0.00523
O18 0.37654 -0.57043 0.15004
O19 0.00011 0.01366 -0.01473
O20 0.00059 0.00181 0.00147
O21 0.00121 -0.00097 -0.00224
Mg1 0.00215 0.02031 0.00016
Hg1 0.00012 0.01653 -0.00702
Hg2 -0.00474 0.00719 0.00861

O18 moved by 0.00220 -0.01484 -0.00004
B1 -0.02851 0.02288 0.00343
B2 -0.00295 0.00014 -0.00112
B3 0.00316 0.01338 0.00839
B4 -0.00371 0.00037 0.00177
B5 -0.00135 0.02212 -0.01773
B6 0.14730 -0.15213 0.02724
B7 -0.00461 0.00564 -0.00431
B8 0.04268 -0.18332 0.05286
B9 -0.00322 0.00460 -0.00682
B10 -0.00166 0.00517 0.00333
B11 -0.00976 0.02158 0.01532
B12 -0.00435 -0.00239 -0.00413
O1 0.00038 0.00197 -0.00358
O2 -0.00319 -0.01040 0.00386
O3 0.04452 0.01305 0.02102
O4 0.00333 -0.00154 -0.00448
O5 0.00267 -0.00207 0.00505
O6 0.00530 -0.00035 -0.00915
O7 0.00844 -0.00234 0.00783
O8 0.08368 -0.06884 -0.01012
O9 -0.00540 -0.02152 -0.00050
O10 0.08515 -0.07097 -0.02945
O11 0.00157 -0.01387 -0.00223
O12 0.00277 0.00077 0.00088
O13 0.00191 -0.00424 0.00014
O14 0.00176 -0.00588 -0.00266
O15 -0.01316 -0.07101 0.03181
O16 0.01323 -0.00463 0.03508
O17 0.00801 -0.00496 0.01503
O18 -0.37586 0.54572 -0.14049
O19 -0.00558 -0.01571 0.00809
O20 0.00310 0.00155 -0.00468
O21 0.00051 0.00264 -0.00340
Mg1 -0.00165 -0.01488 0.00710
Hg1 0.00347 -0.00389 0.00124
Hg2 0.00205 -0.00660 -0.00460

O18 moved by -0.00111 -0.00653 0.01346
B1 -0.01050 0.00817 0.00245
B2 -0.00017 -0.00612 -0.00771
B3 0.00722 0.00633 0.01391
B4 -0.00291 -0.00119 -0.00313
B5 -0.00350 0.01087 -0.01411
B6 0.05053 -0.07392 0.07790
B7 -0.00441 0.01216 -0.00550
B8 0.01135 -0.13113 0.09456
B9 -0.00453 0.00488 -0.00861
B10 -0.00056 -0.00115 0.00233
B11 -0.00323 0.00414 0.00555
B12 -0.00565 -0.00115 -0.00564
O1 0.00072 0.00457 0.00042
O2 -0.00773 -0.00543 -0.00280
O3 0.05541 -0.00492 0.00523
O4 0.00186 0.00082 -0.00086
O5 0.00403 -0.00265 0.00587
O6 0.00057 0.00293 -0.00436
O7 0.01014 -0.00407 0.01032
O8 0.02449 -0.01015 -0.01818
O9 -0.00585 -0.00707 0.00336
O10 0.01196 0.00294 -0.01682
O11 -0.00014 -0.00297 -0.00219
O12 0.00338 0.00068 0.00330
O13 0.00175 -0.00430 0.00198
O14 0.00094 -0.00176 -0.00492
O15 -0.00601 -0.05314 0.01263
O16 0.02936 -0.03178 0.05105
O17 0.00688 -0.00583 0.01407
O18 -0.14586 0.31635 -0.22972
O19 -0.00550 -0.01903 0.00729
O20 0.00210 0.00357 -0.00154
O21 -0.00247 0.00716 0.00885
Mg1 -0.01075 -0.00746 0.02113
Hg1 -0.00029 -0.00525 -0.00787
Hg2 -0.00259 -0.00504 -0.00826

O18 moved by 0.00111 0.00653 -0.01346
B1 -0.01737 -0.01659 -0.00305
B2 -0.00508 0.00342 0.00517
B3 -0.00056 -0.01341 0.00222
B4 0.00055 0.00321 0.00306
B5 -0.00541 -0.01791 0.00810
B6 -0.04809 0.07357 -0.07690
B7 0.00105 -0.01918 0.00773
B8 -0.01940 0.14996 -0.10134
B9 0.00757 -0.00593 0.01276
B10 0.00021 -0.00581 -0.00203
B11 0.00197 -0.00946 -0.00436
B12 0.00676 -0.00139 0.00716
O1 -0.00005 -0.00132 -0.00442
O2 0.00234 0.00630 0.00871
O3 -0.05506 0.00126 -0.01430
O4 0.00388 -0.00374 -0.00763
O5 -0.00399 0.00106 -0.00546
O6 -0.00463 0.00417 0.00352
O7 -0.00613 0.00201 -0.00708
O8 -0.02300 0.01231 0.02059
O9 0.00620 0.01824 0.00372
O10 0.00397 -0.01055 0.02602
O11 -0.00352 0.00917 0.00275
O12 -0.00162 -0.00103 -0.00305
O13 -0.00027 0.00369 -0.00639
O14 0.00444 0.00439 -0.00337
O15 0.00302 0.05808 -0.01711
O16 -0.03138 0.04128 -0.06457
O17 0.00501 0.00444 0.00630
O18 0.15948 -0.33745 0.23175
O19 -0.00002 0.01669 -0.01393
O20 0.00164 -0.00020 -0.00173
O21 0.00411 -0.00536 -0.01427
Mg1 0.00968 0.01252 -0.01301
Hg1 0.00391 0.01803 0.00212
Hg2 -0.00017 0.00557 0.01230

O19 moved by 0.01500 -0.00001 0.00004
B1 -0.03050 -0.00687 -0.00406
B2 -0.00255 0.00038 -0.00001
B3 0.07880 0.01393 0.02703
B4 -0.01228 0.01233 0.00141
B5 -0.00741 -0.00667 -0.00684
B6 -0.00200 -0.00289 0.00596
B7 -0.00328 -0.00451 -0.00224
B8 -0.00047 0.00066 -0.00428
B9 0.16274 -0.07417 0.14606
B10 -0.00015 -0.02486 0.01172
B11 0.00074 -0.00495 0.00035
B12 -0.02013 0.01058 -0.00653
O1 0.00131 -0.00301 -0.00183
O2 0.02729 -0.00058 0.05777
O3 0.00772 -0.00150 -0.00622
O4 0.00255 -0.00138 -0.00352
O5 0.04801 -0.00036 0.06465
O6 -0.00537 0.00858 -0.00114
O7 0.01225 0.00051 0.00452
O8 -0.00041 0.00236 0.00252
O9 0.00437 0.01114 0.00670
O10 0.01503 -0.00705 0.00270
O11 -0.01338 0.00463 -0.00204
O12 0.00549 -0.00762 0.00182
O13 -0.01165 -0.02604 0.02107
O14 0.05936 0.05858 0.00165
O15 -0.00075 0.00402 -0.00092
O16 0.00010 0.00418 -0.00272
O17 0.00773 0.00121 0.01315
O18 0.00098 0.00069 -0.00344
O19 -0.34532 0.03547 -0.31058
O20 0.00954 0.00504 -0.01025
O21 -0.00195 -0.00136 -0.00593
Mg1 0.01302 -0.00243 0.00772
Hg1 0.00339 0.00955 -0.00856
Hg2 -0.00279 -0.00755 0.00432

O19 moved by -0.01500 0.00001 -0.00004
B1 0.00244 -0.00139 0.00351
B2 -0.00275 -0.00306 -0.00250
B3 -0.07462 -0.02470 -0.01550
B4 0.01015 -0.01042 -0.00148
B5 -0.00140 -0.00029 0.00083
B6 0.00458 0.00218 -0.00443
B7 -0.00007 -0.00234 0.00449
B8 -0.00172 0.00359 0.00175
B9 -0.15763 0.06875 -0.13297
B10 -0.00025 0.01797 -0.01150
B11 -0.00200 -0.00068 0.00084
B12 0.02115 -0.01304 0.00800
O1 -0.00067 0.00629 -0.00223
O2 -0.03263 0.00142 -0.05276
O3 -0.00795 -0.00231 -0.00243
O4 0.00325 -0.00153 -0.00496
O5 -0.04734 -0.00114 -0.06260
O6 0.00138 -0.00147 0.00029
O7 -0.00804 -0.00262 -0.00113
O8 0.00154 0.00032 -0.00044
O9 -0.00406 -0.00021 0.00034
O10 0.00172 -0.00137 0.00631
O11 0.00984 0.00223 0.00296
O12 -0.00376 0.00722 -0.00156
O13 0.01242 0.02580 -0.02562
O14 -0.05538 -0.05747 -0.01029
O15 -0.00230 -0.00004 -0.00370
O16 -0.00097 0.00427 -0.00896
O17 0.00411 -0.00267 0.00720
O18 0.00381 -0.00457 0.00026
O19 0.34191 -0.02947 0.29908
O20 -0.00591 -0.00169 0.00708
O21 0.00369 0.00297 0.00032
Mg1 -0.01287 0.00837 -0.00063
Hg1 0.00020 0.00309 0.00286
Hg2 0.00013 0.00801 -0.00042

O19 moved by -0.00220 0.01484 0.00004
B1 -0.00955 0.00192 -0.00074
B2 -0.00039 -0.00949 -0.00883
B3 0.01135 0.10512 0.02449
B4 0.01772 -0.01192 0.00639
B5 -0.00319 -0.00297 -0.00450
B6 -0.00575 0.00214 0.00677
B7 -0.00222 -0.00302 -0.00086
B8 0.00518 -0.00856 0.00150
B9 -0.09054 0.17115 -0.12251
B10 -0.00118 -0.01073 0.00216
B11 -0.00172 -0.02331 0.00644
B12 0.00363 0.00431 0.00176
O1 0.00077 0.01337 -0.00342
O2 -0.01770 -0.01172 -0.02128
O3 -0.00164 0.00000 -0.00500
O4 0.00173 0.00128 -0.00288
O5 0.01088 -0.02122 0.00757
O6 0.00002 0.00846 -0.00175
O7 0.00109 -0.00248 0.00322
O8 -0.00461 0.01294 0.00086
O9 -0.00135 0.00103 0.00300
O10 0.00895 -0.00744 0.00244
O11 0.00713 0.05247 0.03379
O12 -0.00410 -0.00305 -0.00286
O13 -0.02787 0.05135 -0.06185
O14 0.03193 0.01041 0.00147
O15 -0.00145 0.00514 -0.00216
O16 -0.00104 0.00466 -0.00819
O17 0.00552 -0.00056 0.01147
O18 0.00428 0.01270 -0.01373
O19 0.07920 -0.39301 0.13647
O20 -0.00029 0.00760 -0.00309
O21 -0.00073 0.02008 0.01056
Mg1 -0.00958 0.02524 0.00185
Hg1 0.00038 0.00396 0.00300
Hg2 -0.00484 -0.00583 -0.00153

O19 moved by 0.00220 -0.01484 -0.00004
B1 -0.01855 -0.01023 0.00014
B2 -0.00482 0.00681 0.00625
B3 -0.00796 -0.11409 -0.01207
B4 -0.02016 0.01387 -0.00638
B5 -0.00566 -0.00401 -0.00151
B6 0.00821 -0.00272 -0.00528
B7 -0.00107 -0.00384 0.00317
B8 -0.00738 0.01275 -0.00398
B9 0.09695 -0.17142 0.13330
B10 0.00089 0.00354 -0.00178
B11 0.00056 0.01782 -0.00543
B12 -0.00240 -0.00700 -0.00018
O1 -0.00008 -0.01014 -0.00057
O2 0.01256 0.01246 0.02729
O3 0.00136 -0.00390 -0.00361
O4 0.00401 -0.00419 -0.00559
O5 -0.01098 0.01962 -0.00758
O6 -0.00415 -0.00127 0.00095
O7 0.00295 0.00036 0.00009
O8 0.00577 -0.01030 0.00124
O9 0.00168 0.00992 0.00406
O10 0.00781 -0.00104 0.00660
O11 -0.01094 -0.04711 -0.03439
O12 0.00590 0.00279 0.00312
O13 0.02976 -0.05309 0.05926
O14 -0.02661 -0.00733 -0.00980
O15 -0.00158 -0.00110 -0.00246
O16 0.00016 0.00382 -0.00353
O17 0.00633 -0.00091 0.00886
O18 0.00068 -0.01637 0.01030
O19 -0.08297 0.38986 -0.14541
O20 0.00404 -0.00415 -0.00022
O21 0.00241 -0.01798 -0.01589
Mg1 0.00794 -0.01643 0.00434
Hg1 0.00327 0.00869 -0.00874
Hg2 0.00210 0.00636 0.00544

O19 moved by -0.00111 -0.00653 0.01346
B1 -0.02922 -0.01704 -0.00363
B2 -0.00014 0.00355 0.00017
B3 -0.00265 -0.04175 0.07641
B4 -0.02545 0.02037 -0.00822
B5 -0.00904 -0.00834 -0.00876
B6 0.01230 0.00549 0.00257
B7 -0.00641 -0.00495 -0.00779
B8 -0.00571 0.01026 -0.01014
B9 0.15855 -0.17168 0.30779
B10 -0.00443 -0.00313 0.00549
B11 -0.00361 -0.00778 0.01071
B12 -0.01265 0.00634 -0.00974
O1 0.00042 -0.00900 0.00283
O2 0.05799 0.00708 0.07461
O3 -0.00017 -0.00473 -0.01213
O4 0.00181 -0.00263 -0.00308
O5 0.04564 0.00810 0.03630
O6 0.00199 0.00329 -0.00673
O7 0.01011 0.00128 0.00922
O8 0.00144 0.00084 0.00111
O9 0.00573 0.01590 0.00815
O10 0.01080 -0.00624 0.00695
O11 0.00007 0.03066 -0.00194
O12 0.00792 -0.00540 0.00556
O13 0.03948 -0.07687 0.05000
O14 -0.00763 -0.00050 -0.02336
O15 -0.00112 0.00033 -0.00006
O16 0.00194 0.00290 0.00207
O17 0.00968 0.00232 0.01525
O18 -0.00069 -0.01929 0.00907
O19 -0.27314 0.26201 -0.52515
O20 0.01131 -0.00296 -0.00703
O21 -0.00108 -0.00035 -0.00851
Mg1 0.00521 -0.00702 0.01918
Hg1 0.00395 0.01124 -0.01579
Hg2 -0.00320 -0.00226 0.00861

O19 moved by 0.00111 0.00653 -0.01346
B1 0.00102 0.00879 0.00291
B2 -0.00512 -0.00614 -0.00264
B3 0.00825 0.03381 -0.06128
B4 0.02280 -0.01823 0.00806
B5 0.00018 0.00135 0.00266
B6 -0.00983 -0.00615 -0.00122
B7 0.00307 -0.00195 0.00998
B8 0.00357 -0.00606 0.00754
B9 -0.13562 0.15849 -0.28007
B10 0.00406 -0.00417 -0.00499
B11 0.00240 0.00198 -0.00946
B12 0.01361 -0.00883 0.01116
O1 0.00027 0.01209 -0.00681
O2 -0.06452 -0.00645 -0.07012
O3 -0.00004 0.00080 0.00353
O4 0.00396 -0.00032 -0.00542
O5 -0.04458 -0.00948 -0.03531
O6 -0.00605 0.00393 0.00582
O7 -0.00590 -0.00336 -0.00580
O8 -0.00037 0.00191 0.00102
O9 -0.00540 -0.00495 -0.00107
O10 0.00598 -0.00220 0.00208
O11 -0.00369 -0.02366 0.00297
O12 -0.00608 0.00503 -0.00526
O13 -0.03685 0.07416 -0.05312
O14 0.01359 0.00378 0.01497
O15 -0.00192 0.00371 -0.00453
O16 -0.00280 0.00559 -0.01369
O17 0.00219 -0.00375 0.00514
O18 0.00565 0.01576 -0.01242
O19 0.24830 -0.25170 0.49548
O20 -0.00737 0.00634 0.00360
O21 0.00278 0.00197 0.00284
Mg1 -0.00570 0.01378 -0.01196
Hg1 -0.00031 0.00145 0.00999
Hg2 0.00050 0.00271 -0.00460

O20 moved by 0.01500 -0.00001 0.00004
B1 -0.01125 -0.00659 0.00571
B2 -0.01896 -0.01185 -0.00609
B3 -0.01574 -0.01576 0.01099
B4 0.07416 -0.01175 -0.04775
B5 -0.00220 -0.00440 0.00173
B6 0.00271 0.00056 0.00262
B7 -0.00108 -0.00179 0.00359
B8 -0.00219 0.00453 0.00339
B9 0.00652 0.02224 -0.01343
B10 0.29620 0.09641 -0.15456
B11 -0.02918 -0.00997 0.01599
B12 0.00336 0.00156 -0.00021
O1 0.03614 0.02176 -0.05262
O2 -0.00119 0.00552 -0.00219
O3 -0.00142 -0.00379 -0.00423
O4 0.01374 0.00150 0.00095
O5 -0.00487 -0.00488 0.00062
O6 0.09817 -0.01052 -0.06446
O7 0.00036 -0.00269 0.00069
O8 0.01284 -0.00519 -0.00449
O9 -0.00079 0.00571 0.00027
O10 0.00733 -0.00359 0.00183
O11 0.00712 0.01007 -0.00314
O12 -0.01226 -0.00400 -0.00048
O13 0.05744 -0.05764 -0.01916
O14 0.02235 0.04569 -0.02994
O15 -0.00307 0.00186 -0.00561
O16 -0.00071 0.00163 -0.01034
O17 0.00440 -0.00126 0.00735
O18 0.00274 -0.00316 -0.00191
O19 0.00499 -0.00206 0.00709
O20 -0.55222 -0.06869 0.36223
O21 0.00477 0.00873 -0.00103
Mg1 -0.00265 0.00338 0.00038
Hg1 -0.00388 0.00523 0.00020
Hg2 0.00831 -0.00677 -0.00398

O20 moved by -0.01500 0.00001 -0.00004
B1 -0.01676 -0.00172 -0.00621
B2 0.01367 0.00917 0.00353
B3 0.02241 0.00855 0.00499
B4 -0.07986 0.01650 0.05465
B5 -0.00662 -0.00252 -0.00770
B6 -0.00021 -0.00123 -0.00119
B7 -0.00218 -0.00506 -0.00127
B8 -0.00013 -0.00027 -0.00583
B9 -0.00363 -0.02339 0.01765
B10 -0.27624 -0.09213 0.13747
B11 0.02782 0.00443 -0.01469
B12 -0.00228 -0.00383 0.00150
O1 -0.03546 -0.01873 0.04942
O2 -0.00416 -0.00467 0.00809
O3 0.00115 -0.00012 -0.00434
O4 -0.00796 -0.00445 -0.00942
O5 0.00505 0.00325 -0.00009
O6 -0.09940 0.01706 0.06153
O7 0.00366 0.00051 0.00265
O8 -0.01150 0.00764 0.00642
O9 0.00109 0.00524 0.00673
O10 0.00943 -0.00482 0.00719
O11 -0.01077 -0.00366 0.00365
O12 0.01409 0.00288 0.00005
O13 -0.05718 0.05839 0.01543
O14 -0.01742 -0.04271 0.02146
O15 0.00002 0.00215 0.00104
O16 -0.00017 0.00681 -0.00140
O17 0.00743 -0.00023 0.01296
O18 0.00218 -0.00072 -0.00128
O19 -0.01034 0.00012 -0.01392
O20 0.53776 0.05814 -0.35358
O21 -0.00297 -0.00708 -0.00444
Mg1 0.00301 0.00188 0.00694
Hg1 0.00756 0.00742 -0.00586
Hg2 -0.01108 0.00719 0.00790

O20 moved by -0.00220 0.01484 0.00004
B1 -0.01125 -0.00603 0.00446
B2 -0.00182 0.00542 0.00376
B3 -0.01119 -0.00744 0.01971
B4 -0.02574 0.09132 0.03421
B5 -0.00400 -0.00224 -0.00223
B6 -0.00232 -0.00350 -0.00449
B7 -0.00501 -0.00602 -0.00243
B8 -0.00059 0.00289 -0.00627
B9 -0.00138 -0.01569 0.00720
B10 0.03668 0.10091 -0.02214
B11 0.00318 0.00622 -0.00530
B12 -0.00162 -0.01808 0.00314
O1 0.01024 -0.01430 -0.01729
O2 -0.00267 0.00596 -0.00369
O3 -0.00040 0.00336 0.00113
O4 -0.00411 -0.00645 -0.01337
O5 0.00057 0.00451 -0.00003
O6 -0.04172 -0.01272 0.02436
O7 0.00739 0.00430 0.00363
O8 -0.00058 0.00050 0.00491
O9 -0.00036 0.00503 0.00132
O10 0.00735 -0.00142 0.00601
O11 -0.00038 -0.00460 -0.00130
O12 0.00349 0.02733 0.04782
O13 -0.04625 0.02286 0.01735
O14 0.05547 0.03316 -0.04376
O15 -0.00208 0.00060 -0.00054
O16 0.00065 0.00450 -0.00269
O17 0.00696 0.00103 0.01016
O18 0.00338 -0.00146 0.00074
O19 -0.00050 0.00551 -0.00671
O20 0.02077 -0.25833 -0.05022
O21 0.01826 0.00553 -0.00690
Mg1 0.00109 -0.00388 -0.00074
Hg1 -0.00188 0.01506 -0.00239
Hg2 -0.00963 0.01617 0.00260

O20 moved by 0.00220 -0.01484 -0.00004
B1 -0.01678 -0.00221 -0.00504
B2 -0.00349 -0.00823 -0.00633
B3 0.01791 0.00043 -0.00381
B4 0.02127 -0.09040 -0.03108
B5 -0.00485 -0.00469 -0.00382
B6 0.00488 0.00284 0.00597
B7 0.00171 -0.00083 0.00472
B8 -0.00161 0.00131 0.00374
B9 0.00443 0.01468 -0.00305
B10 -0.03726 -0.11122 0.02283
B11 -0.00421 -0.01160 0.00624
B12 0.00271 0.01557 -0.00163
O1 -0.00953 0.01757 0.01342
O2 -0.00266 -0.00518 0.00965
O3 0.00020 -0.00735 -0.00980
O4 0.01008 0.00364 0.00510
O5 -0.00051 -0.00607 0.00046
O6 0.03787 0.02011 -0.02510
O7 -0.00331 -0.00644 -0.00030
O8 0.00167 0.00217 -0.00279
O9 0.00068 0.00591 0.00574
O10 0.00941 -0.00704 0.00302
O11 -0.00328 0.01080 0.00190
O12 -0.00160 -0.02765 -0.04672
O13 0.04681 -0.02347 -0.02140
O14 -0.04940 -0.03024 0.03485
O15 -0.00095 0.00341 -0.00405
O16 -0.00152 0.00399 -0.00899
O17 0.00489 -0.00251 0.01019
O18 0.00147 -0.00238 -0.00395
O19 -0.00487 -0.00755 -0.00007
O20 -0.01563 0.26797 0.04207
O21 -0.01700 -0.00384 0.00142
Mg1 -0.00072 0.00913 0.00816
Hg1 0.00551 -0.00247 -0.00332
Hg2 0.00772 -0.01813 0.00180

O20 moved by -0.00111 -0.00653 0.01346
B1 -0.01761 0.00060 -0.00902
B2 0.00687 0.01093 0.01030
B3 0.02252 0.01140 -0.00554
B4 -0.04795 -0.00575 0.12311
B5 -0.00727 0.00093 -0.01320
B6 0.00356 -0.00088 0.00072
B7 -0.00428 -0.00476 -0.00177
B8 -0.00129 -0.00523 -0.01007
B9 0.00458 -0.00229 0.01290
B10 -0.17632 -0.10795 0.16828
B11 0.00885 -0.00429 -0.01222
B12 -0.00096 -0.01422 0.01260
O1 -0.06142 -0.01561 0.05999
O2 -0.00263 -0.00725 0.01164
O3 0.00061 -0.00276 -0.00738
O4 0.00152 -0.00499 -0.00401
O5 -0.00326 0.00117 -0.00580
O6 -0.06045 0.02007 0.01571
O7 0.00639 0.00197 0.00199
O8 -0.00524 0.00929 0.00737
O9 0.00064 0.00371 0.00858
O10 0.00962 -0.00647 0.00740
O11 -0.00547 0.00026 0.00559
O12 0.00218 0.04567 0.02368
O13 -0.00277 0.01375 -0.01984
O14 -0.05365 -0.05413 0.02668
O15 -0.00038 0.00318 0.00774
O16 0.00045 0.00845 -0.00016
O17 0.00944 -0.00065 0.01515
O18 0.00096 0.00068 -0.00129
O19 -0.01241 -0.00615 -0.01049
O20 0.38588 0.12860 -0.42056
O21 -0.00887 -0.00712 -0.00927
Mg1 0.00099 0.00397 0.00927
Hg1 0.00543 0.00065 -0.01015
Hg2 0.00177 -0.01477 0.01207

O20 moved by 0.00111 0.00653 -0.01346
B1 -0.01041 -0.00892 0.00852
B2 -0.01221 -0.01360 -0.01275
B3 -0.01599 -0.01848 0.02164
B4 0.03961 0.01158 -0.11651
B5 -0.00155 -0.00790 0.00725
B6 -0.00108 0.00020 0.00068
B7 0.00099 -0.00206 0.00409
B8 -0.00087 0.00952 0.00756
B9 -0.00143 0.00147 -0.00895
B10 0.19378 0.10654 -0.17573
B11 -0.00996 -0.00111 0.01326
B12 0.00207 0.01184 -0.01117
O1 0.06036 0.01854 -0.06219
O2 -0.00270 0.00809 -0.00574
O3 -0.00087 -0.00113 -0.00114
O4 0.00428 0.00201 -0.00449
O5 0.00326 -0.00281 0.00626
O6 0.05668 -0.01324 -0.01581
O7 -0.00230 -0.00412 0.00133
O8 0.00637 -0.00669 -0.00528
O9 -0.00032 0.00725 -0.00157
O10 0.00713 -0.00193 0.00164
O11 0.00179 0.00594 -0.00501
O12 -0.00045 -0.04570 -0.02364
O13 0.00497 -0.01492 0.01520
O14 0.06037 0.05795 -0.03520
O15 -0.00267 0.00077 -0.01248
O16 -0.00134 0.00003 -0.01155
O17 0.00238 -0.00083 0.00516
O18 0.00392 -0.00454 -0.00190
O19 0.00718 0.00417 0.00380
O20 -0.39490 -0.13442 0.41666
O21 0.01049 0.00883 0.00373
Mg1 -0.00061 0.00125 -0.00191
Hg1 -0.00175 0.01192 0.00449
Hg2 -0.00422 0.01450 -0.00825

O21 moved by 0.01500 -0.00001 0.00004
B1 -0.01629 -0.00418 0.00077
B2 0.10678 -0.06787 -0.06666
B3 0.00384 -0.00398 0.01111
B4 0.00303 -0.00080 -0.00681
B5 -0.00379 -0.00348 -0.00308
B6 0.00380 0.00154 0.00475
B7 -0.00038 -0.00321 0.00149
B8 0.00138 0.00032 0.00133
B9 0.00603 0.00245 0.00524
B10 -0.01192 -0.00311 0.00670
B11 0.00017 -0.00013 -0.00079
B12 -0.00798 -0.00087 -0.00489
O1 -0.02166 0.01876 0.01117
O2 -0.00165 0.00138 -0.00060
O3 0.01436 -0.00218 -0.00737
O4 0.04918 -0.04679 -0.06080
O5 0.00390 -0.01371 0.00226
O6 0.00460 -0.00082 -0.00001
O7 0.00636 0.00246 0.00068
O8 -0.00096 0.00054 0.00260
O9 0.00075 0.00585 0.00329
O10 0.00849 -0.00591 0.00336
O11 -0.00193 0.00185 -0.00057
O12 0.00516 -0.00197 0.00467
O13 -0.00253 -0.00208 -0.00100
O14 0.00570 0.00268 -0.00695
O15 -0.00194 0.00222 -0.00322
O16 -0.00129 0.00440 -0.00637
O17 0.00324 -0.00138 0.01055
O18 0.00212 -0.00159 -0.00512
O19 -0.00553 -0.00297 -0.00675
O20 0.00569 0.02027 -0.00319
O21 -0.20074 0.07772 0.08730
Mg1 0.01047 0.00592 0.01416
Hg1 0.00650 0.01542 0.00020
Hg2 0.02707 0.00331 0.01254

O21 moved by -0.01500 0.00001 -0.00004
B1 -0.01171 -0.00407 -0.00131
B2 -0.11008 0.06687 0.06621
B3 0.00274 -0.00309 0.00490
B4 -0.00514 0.00305 0.00644
B5 -0.00498 -0.00347 -0.00288
B6 -0.00122 -0.00217 -0.00324
B7 -0.00297 -0.00374 0.00080
B8 -0.00355 0.00388 -0.00385
B9 -0.00286 -0.00346 -0.00102
B10 0.01154 -0.00386 -0.00637
B11 -0.00141 -0.00526 0.00185
B12 0.00895 -0.00167 0.00631
O1 0.02208 -0.01614 -0.01567
O2 -0.00369 -0.00061 0.00657
O3 -0.01453 -0.00182 -0.00147
O4 -0.04371 0.04445 0.05318
O5 -0.00385 0.01181 -0.00180
O6 -0.00865 0.00796 -0.00083
O7 -0.00219 -0.00459 0.00270
O8 0.00212 0.00205 -0.00043
O9 -0.00045 0.00508 0.00373
O10 0.00826 -0.00256 0.00561
O11 -0.00171 0.00437 0.00115
O12 -0.00344 0.00158 -0.00438
O13 0.00397 0.00140 -0.00335
O14 -0.00029 -0.00006 -0.00133
O15 -0.00112 0.00180 -0.00143
O16 0.00043 0.00416 -0.00531
O17 0.00858 -0.00002 0.00967
O18 0.00273 -0.00224 0.00188
O19 0.00011 0.00097 -0.00004
O20 -0.00208 -0.01651 -0.00006
O21 0.19575 -0.07820 -0.09543
Mg1 -0.00968 -0.00071 -0.00683
Hg1 -0.00304 -0.00274 -0.00583
Hg2 -0.02490 -0.00240 -0.00813

O21 moved by -0.00220 0.01484 0.00004
B1 -0.01440 -0.00486 -0.00355
B2 -0.09586 0.25592 0.19758
B3 -0.00317 -0.00941 0.00140
B4 -0.01091 -0.02272 0.01352
B5 -0.00166 -0.00144 -0.00093
B6 0.00055 -0.00465 -0.00715
B7 -0.00023 -0.00806 0.00795
B8 -0.00383 0.00615 -0.00396
B9 0.00357 -0.01699 0.00741
B10 -0.00180 -0.00888 0.00345
B11 -0.00241 -0.00529 0.00597
B12 0.00339 -0.01164 0.00566
O1 0.01609 0.05693 0.05121
O2 -0.00128 0.00111 0.00759
O3 0.00012 -0.00130 0.00377
O4 -0.03739 0.00576 0.02621
O5 -0.00615 0.01099 -0.00344
O6 -0.00368 0.00611 -0.00418
O7 0.00425 0.00295 -0.00285
O8 0.00160 -0.00058 -0.00222
O9 -0.00074 0.00421 0.00466
O10 0.00823 -0.00113 0.00971
O11 -0.00107 0.00723 0.00116
O12 0.00261 0.01186 -0.00217
O13 -0.00026 0.01267 -0.00914
O14 0.00515 0.00613 -0.00479
O15 -0.00210 0.00158 -0.00284
O16 -0.00129 0.00776 -0.00581
O17 0.00557 -0.00074 0.00245
O18 0.00212 -0.00384 0.00491
O19 -0.00441 0.01785 0.00460
O20 0.00918 0.00482 -0.00674
O21 0.11201 -0.35168 -0.31983
Mg1 0.00441 0.02117 0.02517
Hg1 0.00614 -0.00385 -0.00922
Hg2 0.00765 0.01589 0.00439

O21 moved by 0.00220 -0.01484 -0.00004
B1 -0.01363 -0.00341 0.00297
B2 0.08267 -0.24723 -0.18155
B3 0.00983 0.00235 0.01466
B4 0.00843 0.02462 -0.01349
B5 -0.00715 -0.00549 -0.00506
B6 0.00193 0.00395 0.00853
B7 -0.00310 0.00116 -0.00571
B8 0.00165 -0.00191 0.00141
B9 -0.00054 0.01599 -0.00328
B10 0.00153 0.00195 -0.00318
B11 0.00117 -0.00007 -0.00489
B12 -0.00235 0.00908 -0.00420
O1 -0.01492 -0.05282 -0.05365
O2 -0.00407 -0.00031 -0.00165
O3 -0.00034 -0.00259 -0.01234
O4 0.04279 -0.00896 -0.03430
O5 0.00633 -0.01268 0.00392
O6 -0.00044 0.00102 0.00333
O7 -0.00015 -0.00508 0.00624
O8 -0.00043 0.00314 0.00437
O9 0.00105 0.00672 0.00238
O10 0.00852 -0.00728 -0.00064
O11 -0.00259 -0.00103 -0.00060
O12 -0.00080 -0.01218 0.00243
O13 0.00174 -0.01327 0.00474
O14 0.00021 -0.00354 -0.00348
O15 -0.00096 0.00242 -0.00179
O16 0.00041 0.00074 -0.00587
O17 0.00628 -0.00067 0.01786
O18 0.00276 0.00000 -0.00812
O19 -0.00091 -0.02018 -0.01161
O20 -0.00536 -0.00148 0.00346
O21 -0.10232 0.34178 0.29481
Mg1 -0.00427 -0.01579 -0.01870
Hg1 -0.00248 0.01648 0.00350
Hg2 -0.01049 -0.01540 -0.00051

O21 moved by -0.00111 -0.00653 0.01346
B1 -0.01354 -0.00746 -0.00384
B2 -0.05078 0.07031 0.16346
B3 0.00268 -0.00209 0.00737
B4 -0.00735 -0.00123 0.01505
B5 -0.01111 -0.00259 -0.01212
B6 0.00341 -0.00537 -0.00420
B7 0.00069 0.00541 -0.00184
B8 0.00420 0.00575 -0.01433
B9 0.00375 -0.00060 0.00751
B10 -0.00056 -0.00020 0.00056
B11 -0.00413 0.00766 -0.00091
B12 0.00310 -0.00012 0.00273
O1 0.00795 0.03350 -0.00788
O2 -0.00205 0.00118 0.00629
O3 0.00257 0.00171 -0.00099
O4 -0.02611 0.02539 0.00599
O5 -0.00030 -0.00183 -0.00277
O6 0.00230 -0.00026 -0.00091
O7 -0.00167 -0.00482 0.00286
O8 0.00129 -0.00674 0.01619
O9 0.00143 0.00765 0.00675
O10 0.00682 -0.00034 0.00792
O11 -0.00183 -0.00094 0.00105
O12 0.00026 0.00035 -0.00238
O13 0.00044 0.00241 -0.00691
O14 0.00261 -0.00129 -0.00353
O15 -0.00129 -0.00269 0.00362
O16 0.00045 0.00168 0.00081
O17 0.00751 -0.00794 0.02670
O18 -0.00160 -0.00129 0.00711
O19 -0.00433 0.00252 -0.00677
O20 -0.00030 -0.00575 -0.00721
O21 0.06558 -0.12433 -0.26016
Mg1 0.01091 0.01376 0.05024
Hg1 0.00135 0.00160 -0.00872
Hg2 -0.00232 -0.00296 0.01330

O21 moved by 0.00111 0.00653 -0.01346
B1 -0.01448 -0.00085 0.00329
B2 0.04433 -0.06887 -0.16591
B3 0.00394 -0.00503 0.00862
B4 0.00509 0.00341 -0.01528
B5 0.00221 -0.00443 0.00609
B6 -0.00098 0.00477 0.00563
B7 -0.00397 -0.01218 0.00416
B8 -0.00647 -0.00148 0.01194
B9 -0.00066 -0.00043 -0.00335
B10 0.00029 -0.00679 -0.00030
B11 0.00301 -0.01322 0.00192
B12 -0.00201 -0.00239 -0.00124
O1 -0.00732 -0.03044 0.00323
O2 -0.00330 -0.00038 -0.00035
O3 -0.00278 -0.00564 -0.00755
O4 0.03184 -0.02809 -0.01473
O5 0.00036 0.00019 0.00320
O6 -0.00645 0.00741 0.00013
O7 0.00569 0.00263 0.00049
O8 -0.00021 0.00952 -0.01445
O9 -0.00109 0.00335 0.00029
O10 0.00994 -0.00811 0.00109
O11 -0.00184 0.00724 -0.00045
O12 0.00148 -0.00074 0.00266
O13 0.00103 -0.00303 0.00254
O14 0.00276 0.00391 -0.00474
O15 -0.00171 0.00670 -0.00824
O16 -0.00132 0.00672 -0.01255
O17 0.00432 0.00628 -0.00596
O18 0.00657 -0.00263 -0.01044
O19 -0.00104 -0.00450 0.00001
O20 0.00407 0.00919 0.00406
O21 -0.06125 0.12365 0.25782
Mg1 -0.01136 -0.01022 -0.04524
Hg1 0.00221 0.01116 0.00307
Hg2 -0.00087 0.00336 -0.00947

Mg1 moved by 0.01500 -0.00001 0.00004
B1 -0.01169 0.00338 0.00524
B2 -0.00653 0.00105 0.00116
B3 -0.01250 -0.00682 -0.00155
B4 0.00133 0.00035 -0.00014
B5 -0.00337 -0.00109 -0.00346
B6 0.06035 -0.00686 0.01957
B7 -0.00345 -0.00230 0.00019
B8 -0.00782 0.02698 -0.01685
B9 0.01140 -0.00686 0.01283
B10 0.00435 -0.00408 -0.00173
B11 -0.00565 -0.00683 0.00517
B12 0.00221 -0.00075 -0.00006
O1 0.00009 0.00108 -0.00369
O2 0.00631 -0.00459 0.00206
O3 0.07073 0.00416 -0.00626
O4 0.00639 -0.00118 -0.00363
O5 -0.00507 -0.00322 -0.00143
O6 -0.00202 0.00702 -0.00076
O7 0.00288 -0.00181 0.00329
O8 0.01472 -0.00073 -0.00094
O9 -0.00123 0.00252 0.00280
O10 0.00241 -0.00437 -0.00092
O11 0.00016 0.00513 0.00133
O12 0.00033 -0.00022 -0.00011
O13 -0.00146 0.00388 -0.00531
O14 0.00497 0.00144 -0.00333
O15 -0.00181 -0.00351 -0.00101
O16 0.00210 0.00185 -0.00230
O17 0.00602 -0.00121 0.00988
O18 0.00945 0.00110 -0.01203
O19 0.01041 -0.00827 0.00056
O20 -0.00098 0.00217 -0.00071
O21 0.01075 0.00675 0.01346
Mg1 -0.18357 -0.00543 -0.00075
Hg1 0.00022 0.00424 -0.00382
Hg2 0.01958 -0.00296 -0.00672

Mg1 moved by -0.01500 0.00001 -0.00004
B1 -0.01615 -0.01176 -0.00581
B2 0.00139 -0.00379 -0.00379
B3 0.01914 -0.00004 0.01758
B4 -0.00373 0.00162 0.00005
B5 -0.00549 -0.00586 -0.00256
B6 -0.05816 0.00622 -0.01840
B7 0.00015 -0.00455 0.00210
B8 0.00532 -0.02258 0.01427
B9 -0.00844 0.00573 -0.00876
B10 -0.00467 -0.00287 0.00202
B11 0.00462 0.00129 -0.00417
B12 -0.00111 -0.00181 0.00157
O1 0.00058 0.00222 -0.00028
O2 -0.01179 0.00545 0.00389
O3 -0.08044 -0.00877 -0.00259
O4 -0.00069 -0.00176 -0.00487
O5 0.00515 0.00163 0.00187
O6 -0.00212 0.00004 -0.00002
O7 0.00120 -0.00031 0.00005
O8 -0.01357 0.00316 0.00309
O9 0.00152 0.00843 0.00423
O10 0.01431 -0.00397 0.01005
O11 -0.00383 0.00113 -0.00073
O12 0.00144 -0.00010 0.00038
O13 0.00295 -0.00448 0.00096
O14 0.00039 0.00117 -0.00492
O15 -0.00121 0.00747 -0.00359
O16 -0.00295 0.00657 -0.00939
O17 0.00583 -0.00028 0.01047
O18 -0.00187 -0.00443 0.00703
O19 -0.01548 0.00561 -0.00712
O20 0.00470 0.00120 -0.00254
O21 -0.00936 -0.00502 -0.01900
Mg1 0.19137 0.01142 0.00990
Hg1 0.00338 0.00842 -0.00188
Hg2 -0.02236 0.00363 0.01093

Mg1 moved by -0.00220 0.01484 0.00004
B1 0.00513 0.00369 0.01018
B2 -0.00532 0.00751 0.01173
B3 0.00670 0.04779 0.02144
B4 -0.00555 0.00860 -0.00002
B5 -0.00169 0.00619 -0.00577
B6 -0.00414 -0.01354 -0.00218
B7 -0.00404 -0.00215 -0.00534
B8 0.02761 -0.00256 -0.02558
B9 -0.01646 0.01535 -0.02482
B10 -0.00423 0.01536 -0.00020
B11 -0.01193 0.03903 0.00295
B12 -0.00193 0.00217 -0.00462
O1 -0.00066 -0.00406 -0.00327
O2 -0.01294 0.00007 -0.00829
O3 -0.00616 0.00767 -0.00299
O4 0.00570 -0.00402 -0.00843
O5 0.00759 0.00198 0.00902
O6 0.00920 -0.00851 -0.00557
O7 0.00460 -0.00056 0.00618
O8 -0.00292 0.00833 0.00066
O9 -0.00616 -0.00527 -0.00051
O10 0.00224 0.00282 0.00578
O11 0.00153 -0.02273 -0.00283
O12 0.00206 -0.00335 0.00127
O13 0.00498 -0.01381 0.00651
O14 -0.00244 -0.01497 -0.00127
O15 -0.00678 -0.00305 0.00251
O16 -0.00121 0.00720 0.00188
O17 0.00605 -0.00124 0.01055
O18 -0.00365 0.01451 -0.00338
O19 -0.00896 0.01833 -0.00554
O20 0.00303 -0.00475 -0.00333
O21 0.00275 0.01893 0.01797
Mg1 0.01787 -0.11976 -0.00235
Hg1 0.00029 0.00454 0.00163
Hg2 -0.00013 -0.00571 0.00604

Mg1 moved by 0.00220 -0.01484 -0.00004
B1 -0.03328 -0.01193 -0.01081
B2 0.00016 -0.01030 -0.01423
B3 -0.00008 -0.05560 -0.00568
B4 0.00318 -0.00665 0.00002
B5 -0.00716 -0.01315 -0.00028
B6 0.00664 0.01310 0.00376
B7 0.00073 -0.00471 0.00761
B8 -0.02958 0.00648 0.02296
B9 0.01967 -0.01658 0.02907
B10 0.00378 -0.02236 0.00058
B11 0.01078 -0.04412 -0.00212
B12 0.00300 -0.00472 0.00612
O1 0.00134 0.00741 -0.00073
O2 0.00756 -0.00006 0.01386
O3 0.00661 -0.01171 -0.00557
O4 0.00003 0.00115 -0.00002
O5 -0.00762 -0.00365 -0.00864
O6 -0.01313 0.01553 0.00470
O7 -0.00050 -0.00157 -0.00284
O8 0.00408 -0.00323 0.00028
O9 0.00649 0.01621 0.00756
O10 0.01459 -0.01141 0.00319
O11 -0.00520 0.02900 0.00346
O12 -0.00029 0.00303 -0.00103
O13 -0.00354 0.01324 -0.01092
O14 0.00789 0.01763 -0.00701
O15 0.00374 0.00709 -0.00710
O16 0.00030 0.00130 -0.01356
O17 0.00580 -0.00023 0.00981
O18 0.00822 -0.01836 0.00026
O19 0.00550 -0.02380 -0.00011
O20 0.00073 0.00820 0.00000
O21 -0.00081 -0.01728 -0.02293
Mg1 -0.02031 0.12788 0.00986
Hg1 0.00334 0.00811 -0.00732
Hg2 -0.00264 0.00608 -0.00219

Mg1 moved by -0.00111 -0.00653 0.01346
B1 -0.01033 0.00055 0.00235
B2 -0.00943 0.00852 0.01329
B3 -0.00297 -0.01886 -0.02192
B4 0.00271 0.00172 -0.00016
B5 -0.00166 -0.00842 0.00450
B6 -0.01579 0.01341 -0.01208
B7 0.00431 -0.01013 0.01388
B8 -0.02556 -0.01927 0.02816
B9 0.01198 -0.01540 0.01590
B10 0.00481 -0.01112 -0.00309
B11 0.01561 -0.03041 -0.01287
B12 0.00228 -0.00700 0.00702
O1 -0.00093 -0.00469 -0.00810
O2 -0.00273 -0.00834 0.01411
O3 -0.00283 -0.00760 0.01670
O4 0.00729 -0.00443 -0.00841
O5 -0.00493 0.00097 -0.00480
O6 -0.01153 0.00867 0.00861
O7 -0.00141 0.00070 -0.00696
O8 -0.00305 0.00322 0.01413
O9 -0.00041 0.00448 0.00028
O10 0.01130 -0.00871 0.00521
O11 -0.00414 0.01844 0.00645
O12 -0.00068 0.00234 -0.00256
O13 0.00013 0.00695 -0.00675
O14 0.00340 0.00692 0.00083
O15 0.00241 0.01058 -0.00839
O16 -0.00223 0.00686 -0.01864
O17 0.00309 0.00059 0.00401
O18 0.00335 -0.01279 0.01539
O19 0.00278 -0.01052 0.01305
O20 -0.00122 0.00000 0.00216
O21 0.00834 0.01402 0.04601
Mg1 0.01127 0.05084 -0.12349
Hg1 0.00076 0.01159 0.00857
Hg2 0.00605 0.00635 -0.00237

Mg1 moved by 0.00111 0.00653 -0.01346
B1 -0.01760 -0.00876 -0.00284
B2 0.00430 -0.01114 -0.01581
B3 0.00959 0.01200 0.03780
B4 -0.00510 0.00021 0.00004
B5 -0.00713 0.00153 -0.01048
B6 0.01833 -0.01405 0.01368
B7 -0.00757 0.00334 -0.01154
B8 0.02387 0.02386 -0.03083
B9 -0.00884 0.01417 -0.01185
B10 -0.00512 0.00411 0.00338
B11 -0.01687 0.02509 0.01399
B12 -0.00133 0.00437 -0.00556
O1 0.00158 0.00802 0.00410
O2 -0.00266 0.00903 -0.00834
O3 0.00323 0.00381 -0.02534
O4 -0.00151 0.00151 -0.00005
O5 0.00500 -0.00259 0.00529
O6 0.00747 -0.00154 -0.00946
O7 0.00557 -0.00279 0.01024
O8 0.00432 0.00127 -0.01308
O9 0.00068 0.00638 0.00673
O10 0.00545 0.00024 0.00375
O11 0.00050 -0.01224 -0.00585
O12 0.00248 -0.00261 0.00285
O13 0.00135 -0.00754 0.00241
O14 0.00198 -0.00427 -0.00907
O15 -0.00547 -0.00660 0.00377
O16 0.00131 0.00159 0.00696
O17 0.00870 -0.00213 0.01629
O18 0.00280 0.00929 -0.01947
O19 -0.00739 0.00730 -0.01948
O20 0.00492 0.00341 -0.00540
O21 -0.00586 -0.01074 -0.04918
Mg1 -0.01506 -0.04867 0.13055
Hg1 0.00288 0.00096 -0.01432
Hg2 -0.00877 -0.00580 0.00614

Hg1 moved by 0.01500 -0.00001 0.00004
B1 0.00058 -0.00248 -0.00430
B2 -0.01762 -0.03534 -0.02266
B3 -0.00159 0.00023 0.00409
B4 0.03299 0.02655 -0.00614
B5 -0.00210 -0.00327 -0.00154
B6 0.00516 0.00034 0.00470
B7 -0.00702 -0.00341 -0.00681
B8 -0.00156 0.00819 -0.00080
B9 0.00490 0.00739 0.00170
B10 -0.00048 -0.00136 0.00283
B11 -0.00093 -0.00220 -0.00011
B12 0.00087 -0.02297 0.00595
O1 0.00511 -0.00436 0.00247
O2 -0.00310 -0.00247 0.00552
O3 -0.00157 -0.00199 -0.00523
O4 0.02682 0.00132 -0.00476
O5 -0.00580 0.00338 -0.00449
O6 -0.00132 0.00276 -0.00023
O7 0.00708 0.00357 0.00431
O8 0.00177 0.00088 0.00020
O9 -0.00279 0.00487 0.00299
O10 0.00104 -0.00176 0.00332
O11 -0.00075 0.00198 0.00055
O12 0.00019 -0.00246 -0.00418
O13 -0.00321 -0.00653 -0.00281
O14 0.00238 -0.00096 -0.00327
O15 -0.00157 0.00174 -0.00108
O16 0.00943 0.00541 0.00302
O17 0.00530 0.00000 0.01137
O18 0.00307 -0.00361 -0.00465
O19 -0.00109 -0.00223 -0.00151
O20 -0.00395 -0.00285 -0.00022
O21 0.00577 0.00597 -0.00042
Mg1 -0.00138 0.00090 0.00154
Hg1 -0.05527 0.02423 0.01852
Hg2 0.00068 0.00056 0.00212

Hg1 moved by -0.01500 0.00001 -0.00004
B1 -0.02840 -0.00605 0.00380
B2 0.01119 0.03192 0.01983
B3 0.00824 -0.00737 0.01187
B4 -0.03527 -0.02451 0.00521
B5 -0.00688 -0.00386 -0.00453
B6 -0.00274 -0.00076 -0.00302
B7 0.00405 -0.00383 0.00956
B8 -0.00086 -0.00391 -0.00223
B9 -0.00186 -0.00833 0.00239
B10 0.00032 -0.00569 -0.00263
B11 -0.00025 -0.00334 0.00112
B12 0.00040 0.02122 -0.00453
O1 -0.00339 0.00751 -0.00657
O2 -0.00234 0.00330 0.00041
O3 0.00133 -0.00200 -0.00349
O4 -0.02067 -0.00447 -0.00413
O5 0.00589 -0.00525 0.00500
O6 -0.00283 0.00442 -0.00058
O7 -0.00328 -0.00587 -0.00117
O8 -0.00068 0.00178 0.00203
O9 0.00312 0.00621 0.00409
O10 0.01567 -0.00665 0.00552
O11 -0.00292 0.00433 0.00008
O12 0.00104 0.00208 0.00449
O13 0.00486 0.00583 -0.00155
O14 0.00297 0.00359 -0.00496
O15 -0.00135 0.00236 -0.00345
O16 -0.01042 0.00358 -0.01462
O17 0.00664 -0.00123 0.00893
O18 0.00196 -0.00037 0.00153
O19 -0.00423 0.00020 -0.00523
O20 0.00748 0.00633 -0.00278
O21 -0.00377 -0.00413 -0.00512
Mg1 0.00177 0.00441 0.00579
Hg1 0.05834 -0.01141 -0.02305
Hg2 -0.00314 -0.00002 0.00198

Hg1 moved by -0.00220 0.01484 0.00004
B1 -0.00680 -0.00137 -0.00184
B2 -0.03580 0.02637 0.02533
B3 0.00024 0.00149 0.00042
B4 -0.00937 -0.03094 -0.00034
B5 0.00323 0.01220 -0.00210
B6 0.00994 -0.00886 0.00120
B7 -0.00604 0.04481 -0.01237
B8 0.01043 0.00735 0.03976
B9 0.00103 0.00416 -0.00556
B10 -0.00108 -0.00649 0.00153
B11 -0.00654 0.00496 0.00585
B12 -0.00957 0.00962 -0.00980
O1 0.00093 0.01885 -0.00258
O2 -0.00401 -0.00156 0.00574
O3 -0.00234 -0.00157 -0.00863
O4 -0.00675 0.11138 0.05407
O5 0.00420 -0.00737 0.00571
O6 0.00040 0.00417 -0.00607
O7 0.01013 -0.01058 0.00996
O8 0.00546 -0.00414 -0.01135
O9 -0.00629 -0.00387 0.00471
O10 0.00765 -0.00018 0.00596
O11 0.00006 -0.00122 0.00112
O12 -0.00139 0.00939 0.00333
O13 -0.00112 0.00479 0.00064
O14 0.00297 0.00101 -0.00099
O15 -0.00730 -0.00884 -0.00733
O16 0.00892 0.10008 0.02108
O17 -0.00027 -0.02015 0.00882
O18 -0.00435 0.00759 -0.01008
O19 0.00026 -0.00270 0.00103
O20 0.00164 0.01097 -0.00398
O21 0.00915 -0.00868 -0.01193
Mg1 -0.00167 0.00077 0.00869
Hg1 0.02711 -0.27194 -0.12666
Hg2 0.00695 0.01052 0.01669

Hg1 moved by 0.00220 -0.01484 -0.00004
B1 -0.02118 -0.00674 0.00129
B2 0.03104 -0.02948 -0.02858
B3 0.00634 -0.00850 0.01559
B4 0.00693 0.03292 0.00035
B5 -0.01202 -0.01915 -0.00385
B6 -0.00742 0.00816 0.00020
B7 0.00286 -0.05110 0.01488
B8 -0.01252 -0.00298 -0.04198
B9 0.00205 -0.00532 0.00970
B10 0.00076 -0.00047 -0.00120
B11 0.00531 -0.01038 -0.00475
B12 0.01038 -0.01233 0.01117
O1 0.00014 -0.01587 -0.00175
O2 -0.00133 0.00234 0.00032
O3 0.00211 -0.00234 0.00002
O4 0.01264 -0.12144 -0.06822
O5 -0.00413 0.00582 -0.00523
O6 -0.00445 0.00293 0.00525
O7 -0.00591 0.00843 -0.00652
O8 -0.00430 0.00672 0.01337
O9 0.00659 0.01474 0.00228
O10 0.00910 -0.00829 0.00310
O11 -0.00370 0.00744 -0.00057
O12 0.00270 -0.00952 -0.00335
O13 0.00261 -0.00532 -0.00513
O14 0.00241 0.00159 -0.00727
O15 0.00425 0.01284 0.00267
O16 -0.00863 -0.08365 -0.02967
O17 0.01206 0.01874 0.01144
O18 0.00919 -0.01135 0.00686
O19 -0.00561 0.00072 -0.00782
O20 0.00209 -0.00760 0.00069
O21 -0.00747 0.01044 0.00642
Mg1 0.00204 0.00444 -0.00135
Hg1 -0.02521 0.28360 0.12447
Hg2 -0.00972 -0.01002 -0.01283

Hg1 moved by -0.00111 -0.00653 0.01346
B1 -0.03425 -0.01941 -0.00415
B2 -0.00704 0.01417 0.00531
B3 0.01129 -0.01921 0.03055
B4 -0.01014 0.01304 0.00658
B5 -0.01022 -0.01276 -0.00608
B6 0.00603 0.00513 0.01162
B7 -0.00836 -0.01780 -0.00628
B8 -0.00643 0.01621 -0.01496
B9 0.00302 -0.01882 0.01560
B10 -0.00242 -0.00857 0.00930
B11 -0.00342 -0.00599 0.00593
B12 0.00302 -0.01396 0.00448
O1 -0.00516 -0.00281 0.00510
O2 0.00098 0.01076 -0.00648
O3 -0.00127 -0.00459 -0.01332
O4 0.00022 -0.00403 0.00585
O5 -0.00035 0.00598 -0.00321
O6 0.00009 0.00406 -0.00509
O7 0.00402 0.00358 0.00425
O8 0.00162 -0.00072 0.00302
O9 0.00601 0.01684 0.00772
O10 0.00939 -0.00660 0.00258
O11 -0.00312 0.00960 -0.00409
O12 0.00715 -0.00267 0.00265
O13 0.00262 0.00576 -0.00727
O14 0.00585 0.00989 -0.01507
O15 0.00093 0.00462 -0.00017
O16 0.00604 -0.00315 0.01473
O17 0.01106 0.00307 0.01466
O18 0.00119 -0.01033 -0.00487
O19 -0.00932 0.00451 -0.01676
O20 0.00549 -0.00083 -0.00751
O21 -0.00063 -0.00103 -0.00743
Mg1 0.00031 0.00767 0.01515
Hg1 0.01710 0.01472 -0.05006
Hg2 -0.00126 0.00369 0.00773

Hg1 moved by 0.00111 0.00653 -0.01346
B1 0.00563 0.01080 0.00334
B2 0.00132 -0.01686 -0.00757
B3 -0.00450 0.01179 -0.01422
B4 0.00803 -0.01137 -0.00649
B5 0.00120 0.00559 -0.00006
B6 -0.00344 -0.00567 -0.01005
B7 0.00527 0.01066 0.00907
B8 0.00410 -0.01183 0.01188
B9 0.00021 0.01803 -0.01140
B10 0.00202 0.00139 -0.00903
B11 0.00223 0.00037 -0.00490
B12 -0.00189 0.01153 -0.00288
O1 0.00595 0.00621 -0.00911
O2 -0.00625 -0.00986 0.01259
O3 0.00104 0.00060 0.00455
O4 0.00557 0.00123 -0.01468
O5 0.00026 -0.00772 0.00354
O6 -0.00416 0.00315 0.00426
O7 -0.00005 -0.00571 -0.00107
O8 -0.00050 0.00338 -0.00081
O9 -0.00555 -0.00564 -0.00053
O10 0.00743 -0.00192 0.00649
O11 -0.00058 -0.00316 0.00466
O12 -0.00554 0.00237 -0.00244
O13 -0.00109 -0.00627 0.00258
O14 -0.00039 -0.00708 0.00668
O15 -0.00388 -0.00054 -0.00433
O16 -0.00700 0.01220 -0.02664
O17 0.00091 -0.00428 0.00569
O18 0.00369 0.00626 0.00173
O19 0.00390 -0.00654 0.00986
O20 -0.00178 0.00437 0.00418
O21 0.00254 0.00266 0.00171
Mg1 0.00006 -0.00223 -0.00758
Hg1 -0.01341 -0.00282 0.04450
Hg2 -0.00132 -0.00308 -0.00350

Hg2 moved by 0.01500 -0.00001 0.00004
B1 -0.01310 -0.00820 -0.00173
B2 0.06122 -0.03018 -0.03849
B3 0.00614 -0.00261 0.01237
B4 -0.00045 -0.01086 -0.00331
B5 -0.00679 -0.00450 -0.00612
B6 -0.01720 -0.00063 -0.01015
B7 0.00279 -0.00007 0.00157
B8 -0.00093 0.00239 0.00132
B9 0.00098 0.00465 0.00211
B10 -0.01574 0.00124 0.00551
B11 0.00759 -0.00363 -0.00316
B12 -0.00480 -0.00398 -0.00104
O1 -0.00938 0.00909 0.00641
O2 -0.00397 0.00245 0.00125
O3 0.01053 -0.01525 -0.02239
O4 0.01712 0.01626 0.02979
O5 0.00460 0.00368 -0.00044
O6 0.00098 0.00435 -0.00217
O7 0.00114 0.00000 0.00163
O8 -0.00288 0.00272 -0.00066
O9 0.00155 0.00789 0.00491
O10 0.00947 -0.00024 0.00997
O11 -0.00353 0.00127 0.00045
O12 0.00386 0.00064 0.00297
O13 -0.00127 0.00033 -0.00182
O14 0.00487 0.00175 -0.00654
O15 -0.00059 0.00167 -0.00198
O16 -0.00074 0.00386 -0.00629
O17 0.00367 -0.00233 0.01353
O18 0.00995 -0.00422 -0.00346
O19 -0.00415 -0.00466 -0.00738
O20 0.01155 -0.00539 -0.00101
O21 0.02413 0.01383 0.00490
Mg1 0.02105 0.00687 0.01558
Hg1 0.00369 0.01511 0.00162
Hg2 -0.12135 -0.00329 0.00223

Hg2 moved by -0.01500 0.00001 -0.00004
B1 -0.01493 -0.00008 0.00119
B2 -0.06694 0.02799 0.03654
B3 0.00041 -0.00451 0.00369
B4 -0.00165 0.01304 0.00290
B5 -0.00199 -0.00246 0.00015
B6 0.01975 0.00000 0.01172
B7 -0.00616 -0.00686 0.00068
B8 -0.00123 0.00187 -0.00384
B9 0.00235 -0.00569 0.00223
B10 0.01513 -0.00831 -0.00505
B11 -0.00885 -0.00170 0.00425
B12 0.00561 0.00147 0.00237
O1 0.00980 -0.00599 -0.01043
O2 -0.00136 -0.00164 0.00466
O3 -0.01108 0.01114 0.01335
O4 -0.00975 -0.01813 -0.03655
O5 -0.00447 -0.00555 0.00086
O6 -0.00484 0.00293 0.00112
O7 0.00313 -0.00212 0.00181
O8 0.00406 -0.00016 0.00281
O9 -0.00124 0.00307 0.00212
O10 0.00728 -0.00820 -0.00096
O11 -0.00010 0.00496 0.00010
O12 -0.00204 -0.00105 -0.00260
O13 0.00263 -0.00101 -0.00254
O14 0.00061 0.00092 -0.00180
O15 -0.00248 0.00233 -0.00267
O16 -0.00013 0.00463 -0.00539
O17 0.00816 0.00090 0.00674
O18 -0.00513 0.00037 0.00027
O19 -0.00127 0.00276 0.00055
O20 -0.00779 0.00928 -0.00225
O21 -0.02787 -0.01216 -0.01046
Mg1 -0.02078 -0.00183 -0.00857
Hg1 -0.00011 -0.00234 -0.00727
Hg2 0.12331 0.00216 0.00028

Hg2 moved by -0.00220 0.01484 0.00004
B1 -0.01768 0.00125 0.00174
B2 -0.00879 -0.01163 -0.00480
B3 0.00895 0.00759 0.01020
B4 -0.02088 0.03215 0.02035
B5 -0.00518 -0.00257 -0.00848
B6 0.01675 0.00443 0.02394
B7 -0.00873 -0.00259 -0.00829
B8 0.00161 -0.00541 -0.00417
B9 0.02082 0.02590 0.01284
B10 0.02020 0.02954 -0.02222
B11 0.00958 -0.00178 -0.01175
B12 -0.01629 0.02659 -0.01552
O1 0.00566 0.00025 -0.00497
O2 -0.00200 -0.00350 0.00129
O3 -0.01708 0.01523 0.01037
O4 0.01512 0.00908 0.00686
O5 0.00077 0.00527 -0.00309
O6 -0.01142 0.00772 0.00757
O7 0.01111 -0.00333 0.00893
O8 -0.00295 0.00739 0.00618
O9 0.00079 0.00459 0.00328
O10 0.00829 -0.01188 -0.00311
O11 -0.00403 -0.00373 0.00278
O12 0.00246 -0.02169 -0.00188
O13 0.00276 -0.02185 -0.00175
O14 -0.00443 -0.01451 0.00120
O15 -0.00115 0.00253 0.00137
O16 0.00150 0.00135 -0.00289
O17 0.00761 0.00169 0.01415
O18 -0.00595 0.00428 -0.00502
O19 -0.01008 -0.00771 -0.00960
O20 -0.00684 0.02019 -0.01091
O21 -0.00019 0.01509 0.00073
Mg1 -0.00618 -0.00432 0.00529
Hg1 0.00184 0.01527 0.00528
Hg2 0.01406 -0.12086 -0.02589

Hg2 moved by 0.00220 -0.01484 -0.00004
B1 -0.01038 -0.00946 -0.00233
B2 0.00325 0.00851 0.00201
B3 -0.00232 -0.01460 0.00565
B4 0.01809 -0.02997 -0.02004
B5 -0.00363 -0.00432 0.00246
B6 -0.01402 -0.00499 -0.02238
B7 0.00556 -0.00421 0.01072
B8 -0.00379 0.00955 0.00176
B9 -0.01811 -0.02723 -0.00894
B10 -0.02011 -0.03597 0.02202
B11 -0.01070 -0.00373 0.01272
B12 0.01769 -0.02951 0.01732
O1 -0.00477 0.00343 0.00092
O2 -0.00330 0.00420 0.00473
O3 0.01734 -0.01937 -0.02029
O4 -0.00903 -0.01197 -0.01499
O5 -0.00094 -0.00854 0.00391
O6 0.00727 -0.00030 -0.00844
O7 -0.00722 0.00110 -0.00571
O8 0.00406 -0.00467 -0.00409
O9 -0.00049 0.00631 0.00379
O10 0.00844 0.00334 0.01205
O11 0.00036 0.00998 -0.00214
O12 -0.00074 0.02144 0.00200
O13 -0.00117 0.02139 -0.00269
O14 0.00971 0.01703 -0.00934
O15 -0.00188 0.00149 -0.00597
O16 -0.00242 0.00714 -0.00890
O17 0.00420 -0.00324 0.00616
O18 0.01077 -0.00809 0.00173
O19 0.00485 0.00565 0.00296
O20 0.00979 -0.01426 0.00698
O21 0.00173 -0.01323 -0.00618
Mg1 0.00655 0.00972 0.00220
Hg1 0.00186 -0.00283 -0.01098
Hg2 -0.01645 0.12023 0.03131

Hg2 moved by -0.00111 -0.00653 0.01346
B1 -0.01760 0.00598 0.00773
B2 0.00132 -0.00089 -0.01049
B3 -0.00029 -0.00942 0.00704
B4 0.01297 -0.00303 -0.02557
B5 -0.00230 -0.00947 0.01047
B6 0.01423 0.01335 0.02930
B7 0.00304 -0.00857 0.00930
B8 0.00089 -0.00365 0.01506
B9 -0.01301 -0.01092 -0.01363
B10 -0.00340 -0.02971 0.00600
B11 -0.01154 -0.00790 0.01107
B12 0.00920 -0.01743 0.00674
O1 -0.01084 -0.00539 0.00482
O2 -0.00112 -0.00138 -0.00210
O3 -0.01586 0.00745 0.01352
O4 0.00717 -0.00369 0.00101
O5 0.00072 -0.00353 0.00777
O6 0.00247 0.00282 -0.00010
O7 -0.00429 0.00255 -0.00199
O8 0.00433 0.00151 -0.00446
O9 0.00117 0.00155 -0.00467
O10 0.01002 -0.01448 -0.00648
O11 0.00075 0.00996 -0.00315
O12 0.00093 0.00899 0.00321
O13 0.00077 0.00730 0.00334
O14 0.00510 0.01073 -0.00656
O15 -0.00209 0.00820 -0.01089
O16 -0.00310 0.00719 -0.01571
O17 0.00366 0.00052 0.00306
O18 -0.00517 0.00019 -0.00888
O19 0.00293 -0.00043 0.00532
O20 -0.00123 -0.00505 0.01174
O21 0.00704 -0.00358 0.00861
Mg1 -0.00781 0.00768 -0.00225
Hg1 0.00160 0.01443 0.00504
Hg2 0.00934 0.02813 -0.05322

Hg2 moved by 0.00111 0.00653 -0.01346
B1 -0.01043 -0.01412 -0.00826
B2 -0.00663 -0.00196 0.00776
B3 0.00692 0.00243 0.00897
B4 -0.01540 0.00485 0.02564
B5 -0.00657 0.00253 -0.01646
B6 -0.01151 -0.01420 -0.02795
B7 -0.00632 0.00167 -0.00697
B8 -0.00314 0.00783 -0.01762
B9 0.01597 0.00983 0.01769
B10 0.00308 0.02321 -0.00572
B11 0.01048 0.00250 -0.01011
B12 -0.00807 0.01464 -0.00523
O1 0.01161 0.00881 -0.00886
O2 -0.00423 0.00212 0.00806
O3 0.01619 -0.01221 -0.02317
O4 -0.00137 0.00100 -0.00937
O5 -0.00069 0.00158 -0.00731
O6 -0.00630 0.00473 -0.00101
O7 0.00835 -0.00468 0.00535
O8 -0.00321 0.00116 0.00657
O9 -0.00085 0.00932 0.01166
O10 0.00672 0.00597 0.01548
O11 -0.00441 -0.00378 0.00374
O12 0.00084 -0.00923 -0.00299
O13 0.00073 -0.00783 -0.00778
O14 0.00027 -0.00821 -0.00168
O15 -0.00093 -0.00420 0.00631
O16 0.00221 0.00134 0.00401
O17 0.00821 -0.00200 0.01729
O18 0.01002 -0.00402 0.00555
O19 -0.00827 -0.00161 -0.01211
O20 0.00488 0.00895 -0.01499
O21 -0.00509 0.00536 -0.01402
Mg1 0.00823 -0.00245 0.00979
Hg1 0.00205 -0.00194 -0.01082
Hg2 -0.01333 -0.02736 0.05858
```

### The stretched cell

Its vectors, as rows in Å, are:

```
 5.7457   0.0042  -0.0123
-1.1969   8.1176  -0.0128
-0.7220  -3.9829   8.2658
```

It returned this stress in GPa, positive in tension:

```
 0.5074  -0.0043   0.0055
-0.0043   0.5076   0.0009
 0.0055   0.0009   0.4936
```

So its pressure is -0.5031 GPa from the relaxed cell's 0.0002, at a volume +1.20% from it. The largest force left on an atom is 13.6 meV/Å. Its displaced cells returned these forces in eV/Å, with the shifts in Å:

```
at rest
B1 -0.01310 -0.00354 -0.00048
B2 -0.00259 -0.00148 -0.00132
B3 0.00313 -0.00323 0.00765
B4 -0.00128 0.00103 0.00017
B5 -0.00437 -0.00351 -0.00321
B6 0.00136 -0.00075 0.00059
B7 -0.00196 -0.00323 0.00072
B8 -0.00101 0.00207 -0.00109
B9 0.00128 -0.00068 0.00167
B10 -0.00051 -0.00336 0.00050
B11 -0.00075 -0.00244 0.00089
B12 0.00045 -0.00150 0.00050
O1 0.00042 0.00155 -0.00201
O2 -0.00233 0.00082 0.00162
O3 -0.00021 -0.00197 -0.00436
O4 0.00259 -0.00116 -0.00366
O5 -0.00008 -0.00083 0.00054
O6 -0.00175 0.00361 -0.00049
O7 0.00214 -0.00095 0.00209
O8 0.00067 0.00133 0.00118
O9 0.00054 0.00579 0.00309
O10 0.00789 -0.00461 0.00492
O11 -0.00165 0.00293 0.00009
O12 0.00086 -0.00002 0.00009
O13 0.00083 -0.00009 -0.00193
O14 0.00266 0.00108 -0.00438
O15 -0.00127 0.00191 -0.00265
O16 -0.00019 0.00377 -0.00628
O17 0.00548 -0.00053 0.01029
O18 0.00241 -0.00157 -0.00153
O19 -0.00243 -0.00108 -0.00307
O20 0.00193 0.00158 -0.00196
O21 0.00063 0.00093 -0.00226
Mg1 0.00033 0.00248 0.00351
Hg1 0.00097 0.00531 -0.00149
Hg2 -0.00108 0.00034 0.00211

B1 moved by 0.01500 0.00001 -0.00003
B1 -0.73034 0.05986 -0.15225
B2 0.00390 0.00058 0.00080
B3 0.04564 -0.05413 0.07450
B4 -0.00114 -0.00246 0.00537
B5 0.01383 0.02282 0.00624
B6 0.02340 -0.06016 -0.05817
B7 -0.00026 -0.00041 0.00092
B8 0.00813 -0.00215 0.00175
B9 0.00695 -0.00250 0.00763
B10 -0.00295 -0.01119 0.00062
B11 -0.00349 -0.01390 0.00207
B12 0.00029 -0.00231 0.00268
O1 -0.00198 0.00240 -0.00822
O2 0.31114 0.07353 0.11575
O3 0.01971 0.00801 0.02246
O4 -0.00069 0.00109 0.00061
O5 -0.00368 -0.00246 -0.00229
O6 -0.00048 0.00820 -0.00131
O7 0.00163 -0.00120 0.00090
O8 -0.00359 0.00675 0.00263
O9 0.06278 0.02712 0.00689
O10 0.27534 -0.14515 0.01824
O11 -0.01194 0.02278 -0.00415
O12 0.00167 0.00112 -0.00267
O13 -0.00152 0.00263 -0.00470
O14 0.01417 0.01557 -0.01720
O15 -0.00466 -0.00111 -0.00006
O16 -0.00168 0.00072 -0.00742
O17 0.00384 -0.00137 0.00867
O18 -0.02413 0.00815 0.00558
O19 -0.01950 0.00120 -0.02056
O20 0.00485 0.00514 -0.00441
O21 -0.00130 0.00000 -0.00268
Mg1 0.00297 0.02355 0.01762
Hg1 0.01300 0.01227 -0.01294
Hg2 0.00012 -0.00298 -0.00290

B1 moved by -0.01500 -0.00001 0.00003
B1 0.69428 -0.10082 0.13280
B2 -0.00905 -0.00354 -0.00342
B3 -0.03895 0.04722 -0.05791
B4 -0.00139 0.00450 -0.00498
B5 -0.02175 -0.02973 -0.01260
B6 -0.02113 0.05941 0.05949
B7 -0.00361 -0.00592 0.00054
B8 -0.01002 0.00648 -0.00402
B9 -0.00432 0.00113 -0.00416
B10 0.00190 0.00447 0.00032
B11 0.00192 0.00879 -0.00028
B12 0.00064 -0.00066 -0.00162
O1 0.00280 0.00071 0.00417
O2 -0.28836 -0.06239 -0.09668
O3 -0.02004 -0.01215 -0.03152
O4 0.00588 -0.00342 -0.00796
O5 0.00348 0.00081 0.00332
O6 -0.00296 -0.00094 0.00030
O7 0.00261 -0.00073 0.00322
O8 0.00485 -0.00405 -0.00022
O9 -0.06109 -0.01170 0.00082
O10 -0.27825 0.15589 -0.00872
O11 0.00859 -0.01654 0.00420
O12 0.00004 -0.00117 0.00281
O13 0.00316 -0.00280 0.00082
O14 -0.00865 -0.01317 0.00827
O15 0.00192 0.00451 -0.00509
O16 0.00130 0.00679 -0.00512
O17 0.00682 0.00020 0.01183
O18 0.02881 -0.01133 -0.00843
O19 0.01467 -0.00338 0.01448
O20 -0.00099 -0.00197 0.00049
O21 0.00254 0.00184 -0.00187
Mg1 -0.00220 -0.01839 -0.01041
Hg1 -0.01112 -0.00161 0.00992
Hg2 -0.00231 0.00368 0.00722

B1 moved by -0.00219 0.01484 -0.00002
B1 0.18525 -0.75745 -0.16583
B2 -0.00242 -0.00394 0.00276
B3 -0.02151 -0.03924 0.00420
B4 -0.00023 0.00072 -0.00415
B5 0.04783 0.08928 0.00960
B6 -0.03772 0.07832 0.05423
B7 0.00601 0.01960 0.00251
B8 0.00739 0.03374 -0.00827
B9 0.00328 -0.00403 0.00637
B10 0.00058 0.00549 -0.00924
B11 -0.00340 0.00691 -0.00390
B12 0.00619 0.00619 0.00383
O1 -0.00004 0.00526 0.00063
O2 0.01681 0.10808 0.01188
O3 -0.00888 -0.01860 -0.03738
O4 0.00360 0.00121 -0.00542
O5 -0.00182 -0.00013 -0.00415
O6 -0.00129 -0.00086 0.00206
O7 -0.00481 -0.00742 -0.00461
O8 -0.00054 -0.00865 0.00275
O9 0.00860 0.33955 0.13834
O10 -0.19137 0.21813 -0.00355
O11 -0.00180 0.01111 0.00561
O12 -0.00137 -0.00401 0.00309
O13 0.00087 0.00159 -0.00151
O14 0.00942 0.00500 0.00193
O15 -0.01463 -0.04190 0.01047
O16 -0.00109 -0.01229 -0.00375
O17 -0.02356 -0.02683 -0.00798
O18 0.02092 -0.02863 0.00011
O19 -0.00289 0.00400 -0.01158
O20 -0.00058 -0.00136 0.00201
O21 0.00103 0.00024 -0.00612
Mg1 0.00778 0.00812 0.01163
Hg1 -0.00031 0.00711 -0.01197
Hg2 -0.00526 0.00569 0.01541

B1 moved by 0.00219 -0.01484 0.00002
B1 -0.18232 0.77297 0.18521
B2 -0.00280 0.00100 -0.00539
B3 0.02752 0.03348 0.01107
B4 -0.00236 0.00132 0.00449
B5 -0.05679 -0.09747 -0.01702
B6 0.03906 -0.07919 -0.05245
B7 -0.00996 -0.02608 -0.00108
B8 -0.00949 -0.02972 0.00611
B9 -0.00074 0.00271 -0.00308
B10 -0.00163 -0.01225 0.01033
B11 0.00192 -0.01182 0.00571
B12 -0.00532 -0.00915 -0.00284
O1 0.00089 -0.00214 -0.00467
O2 -0.02358 -0.10789 -0.01017
O3 0.00847 0.01458 0.02842
O4 0.00162 -0.00357 -0.00196
O5 0.00169 -0.00152 0.00526
O6 -0.00221 0.00807 -0.00307
O7 0.00910 0.00552 0.00879
O8 0.00185 0.01132 -0.00040
O9 -0.01187 -0.36259 -0.15124
O10 0.18637 -0.21400 0.01357
O11 -0.00152 -0.00532 -0.00551
O12 0.00308 0.00396 -0.00289
O13 0.00081 -0.00181 -0.00234
O14 -0.00420 -0.00296 -0.01075
O15 0.01223 0.04592 -0.01571
O16 0.00073 0.01992 -0.00878
O17 0.03448 0.02590 0.02869
O18 -0.01615 0.02580 -0.00308
O19 -0.00186 -0.00622 0.00565
O20 0.00446 0.00453 -0.00596
O21 0.00023 0.00161 0.00159
Mg1 -0.00700 -0.00326 -0.00454
Hg1 0.00221 0.00337 0.00915
Hg2 0.00308 -0.00501 -0.01109

B1 moved by -0.00118 -0.00649 0.01347
B1 -0.12056 0.13964 -0.22805
B2 -0.00221 0.00243 0.00261
B3 0.04648 0.00428 0.02454
B4 -0.00357 -0.00281 0.00954
B5 -0.00538 -0.01538 -0.00132
B6 -0.00436 -0.01289 -0.01662
B7 -0.00117 -0.00563 0.00168
B8 0.00048 -0.00178 -0.00245
B9 0.00275 -0.00092 0.00665
B10 -0.00620 -0.02685 0.00896
B11 0.00183 -0.00989 -0.00040
B12 -0.00006 -0.00404 0.00402
O1 -0.00090 0.00204 -0.00826
O2 0.04345 -0.03110 0.09319
O3 0.00583 0.00073 0.00560
O4 0.00254 -0.00191 -0.00554
O5 -0.00095 -0.00138 -0.00168
O6 -0.00414 0.01086 -0.00034
O7 0.00211 -0.00050 0.00126
O8 -0.00219 0.00554 0.00325
O9 -0.01259 -0.01999 0.04712
O10 0.06230 -0.08027 0.08004
O11 -0.00444 0.00744 0.00074
O12 0.00146 0.00256 -0.00358
O13 -0.00034 0.00246 -0.00596
O14 -0.00515 0.01270 -0.01587
O15 -0.00414 0.00007 0.00011
O16 -0.00061 0.00586 -0.00563
O17 0.00983 0.00134 0.01114
O18 -0.00432 0.00606 -0.00179
O19 -0.00331 -0.00430 -0.00126
O20 0.00772 0.00726 -0.00895
O21 0.00167 -0.00144 -0.00518
Mg1 0.00184 0.00803 0.00614
Hg1 -0.00307 0.00187 0.00136
Hg2 -0.00059 -0.00006 0.00493

B1 moved by 0.00118 0.00649 -0.01347
B1 0.09382 -0.14976 0.22673
B2 -0.00301 -0.00553 -0.00527
B3 -0.03908 -0.01031 -0.00995
B4 0.00096 0.00492 -0.00916
B5 -0.00299 0.00884 -0.00539
B6 0.00695 0.01120 0.01726
B7 -0.00262 -0.00066 -0.00016
B8 -0.00237 0.00587 0.00035
B9 -0.00020 -0.00032 -0.00329
B10 0.00498 0.01915 -0.00783
B11 -0.00314 0.00495 0.00195
B12 0.00098 0.00121 -0.00290
O1 0.00184 0.00114 0.00426
O2 -0.04857 0.03340 -0.09157
O3 -0.00619 -0.00463 -0.01400
O4 0.00266 -0.00038 -0.00184
O5 0.00079 -0.00034 0.00273
O6 0.00045 -0.00338 -0.00048
O7 0.00208 -0.00147 0.00280
O8 0.00340 -0.00280 -0.00080
O9 0.01390 0.03480 -0.03949
O10 -0.04601 0.06990 -0.06855
O11 0.00108 -0.00169 -0.00035
O12 0.00022 -0.00268 0.00370
O13 0.00199 -0.00272 0.00211
O14 0.00995 -0.00991 0.00655
O15 0.00152 0.00352 -0.00524
O16 0.00021 0.00165 -0.00699
O17 0.00085 -0.00262 0.00926
O18 0.00900 -0.00891 -0.00116
O19 -0.00158 0.00200 -0.00465
O20 -0.00372 -0.00392 0.00492
O21 -0.00042 0.00337 0.00072
Mg1 -0.00116 -0.00315 0.00063
Hg1 0.00501 0.00868 -0.00411
Hg2 -0.00154 0.00062 -0.00076

B2 moved by 0.01500 0.00001 -0.00003
B1 -0.00663 -0.00240 0.00107
B2 -0.59491 -0.02171 0.10571
B3 0.00021 -0.00318 0.00220
B4 0.03300 0.05186 -0.01944
B5 -0.00297 -0.00458 -0.00064
B6 0.00322 -0.00075 0.00057
B7 -0.00472 -0.00770 0.00212
B8 -0.00124 0.00171 -0.00717
B9 0.00477 0.00014 0.00320
B10 0.00933 -0.00561 -0.00073
B11 -0.00613 -0.00068 0.00264
B12 0.00226 -0.00060 0.00242
O1 0.15890 0.09330 0.05257
O2 -0.00399 -0.00136 0.00754
O3 0.00055 -0.00296 -0.00683
O4 0.26811 0.00499 -0.06262
O5 -0.00371 -0.00139 -0.00140
O6 -0.00346 0.00610 -0.00483
O7 0.00232 -0.00359 0.00040
O8 0.00176 -0.00084 0.00499
O9 -0.00234 0.00541 0.00158
O10 0.00696 -0.00462 0.00195
O11 -0.00036 0.00347 0.00105
O12 -0.01315 -0.00458 -0.00330
O13 0.00620 -0.01320 0.00472
O14 0.00104 0.00009 -0.00211
O15 -0.00157 0.00276 -0.00202
O16 0.00084 0.00687 -0.00430
O17 0.01030 0.00354 0.00765
O18 0.00211 -0.00150 0.00150
O19 -0.00245 0.00106 0.00057
O20 -0.01471 -0.00003 0.00664
O21 0.10636 -0.07135 -0.07916
Mg1 -0.00334 -0.00071 -0.00617
Hg1 -0.01292 -0.03106 -0.02267
Hg2 0.06037 0.00312 0.01230

B2 moved by -0.01500 -0.00001 0.00003
B1 -0.01958 -0.00468 -0.00203
B2 0.61895 0.00703 -0.12524
B3 0.00610 -0.00327 0.01311
B4 -0.03546 -0.04901 0.01977
B5 -0.00584 -0.00250 -0.00583
B6 -0.00057 -0.00071 0.00059
B7 0.00088 0.00125 -0.00064
B8 -0.00082 0.00242 0.00495
B9 -0.00222 -0.00142 0.00013
B10 -0.01024 -0.00104 0.00163
B11 0.00473 -0.00427 -0.00091
B12 -0.00132 -0.00229 -0.00141
O1 -0.15237 -0.08028 -0.05111
O2 -0.00067 0.00300 -0.00431
O3 -0.00096 -0.00096 -0.00184
O4 -0.29620 -0.00538 0.06774
O5 0.00357 -0.00031 0.00250
O6 -0.00013 0.00113 0.00396
O7 0.00190 0.00171 0.00375
O8 -0.00045 0.00354 -0.00264
O9 0.00344 0.00620 0.00460
O10 0.00886 -0.00461 0.00790
O11 -0.00297 0.00239 -0.00086
O12 0.01500 0.00460 0.00345
O13 -0.00450 0.01284 -0.00850
O14 0.00424 0.00202 -0.00664
O15 -0.00093 0.00109 -0.00325
O16 -0.00119 0.00101 -0.00817
O17 0.00070 -0.00457 0.01296
O18 0.00275 -0.00167 -0.00457
O19 -0.00241 -0.00332 -0.00674
O20 0.01841 0.00318 -0.01035
O21 -0.10707 0.07195 0.07315
Mg1 0.00409 0.00573 0.01322
Hg1 0.01483 0.04208 0.02005
Hg2 -0.06249 -0.00288 -0.00840

B2 moved by -0.00219 0.01484 -0.00002
B1 -0.01201 -0.00584 0.00278
B2 0.06237 -0.54645 -0.28457
B3 0.00508 -0.00096 0.00793
B4 0.03692 0.05705 -0.01724
B5 -0.01354 -0.00877 -0.01175
B6 0.00139 0.00575 0.00924
B7 0.00239 0.01214 -0.00337
B8 -0.00065 0.00162 0.00452
B9 0.00264 0.01808 -0.00240
B10 -0.00045 0.00014 -0.00366
B11 0.00417 -0.00743 -0.00561
B12 0.00253 0.01075 -0.00131
O1 0.07872 0.16475 0.04682
O2 -0.00296 0.00001 -0.00039
O3 -0.00091 -0.00450 -0.01121
O4 -0.02717 0.07725 0.01894
O5 0.00003 -0.01248 0.00113
O6 -0.00392 0.00514 0.00490
O7 -0.00392 -0.00690 0.00199
O8 -0.00166 0.00653 -0.00307
O9 0.00372 0.01098 0.00304
O10 0.00813 -0.00759 -0.00177
O11 -0.00246 0.00341 0.00165
O12 -0.00502 -0.01415 0.00017
O13 0.00132 -0.01998 0.00752
O14 0.00145 -0.00157 -0.00316
O15 0.00097 0.00118 0.00011
O16 0.00163 -0.00566 -0.00786
O17 0.00607 -0.00649 0.01960
O18 0.00363 -0.00250 -0.00773
O19 -0.00061 -0.00942 -0.00178
O20 -0.00613 0.00720 0.01193
O21 -0.07598 0.24832 0.18541
Mg1 0.00328 0.01232 0.02019
Hg1 -0.03018 0.03263 0.02704
Hg2 -0.03884 -0.01455 -0.00803

B2 moved by 0.00219 -0.01484 0.00002
B1 -0.01420 -0.00117 -0.00379
B2 -0.08540 0.54829 0.29527
B3 0.00111 -0.00549 0.00730
B4 -0.03864 -0.05478 0.01767
B5 0.00506 0.00189 0.00551
B6 0.00137 -0.00725 -0.00806
B7 -0.00642 -0.01890 0.00489
B8 -0.00138 0.00243 -0.00666
B9 -0.00002 -0.01931 0.00567
B10 -0.00064 -0.00688 0.00469
B11 -0.00567 0.00252 0.00737
B12 -0.00170 -0.01386 0.00231
O1 -0.06923 -0.15470 -0.04517
O2 -0.00168 0.00159 0.00369
O3 0.00054 0.00053 0.00241
O4 0.03345 -0.08044 -0.02668
O5 -0.00029 0.01072 -0.00006
O6 0.00048 0.00210 -0.00589
O7 0.00835 0.00511 0.00219
O8 0.00299 -0.00385 0.00543
O9 -0.00271 0.00049 0.00313
O10 0.00766 -0.00164 0.01163
O11 -0.00082 0.00245 -0.00147
O12 0.00683 0.01442 -0.00005
O13 0.00027 0.01973 -0.01134
O14 0.00391 0.00375 -0.00559
O15 -0.00354 0.00271 -0.00551
O16 -0.00202 0.01345 -0.00473
O17 0.00482 0.00560 0.00063
O18 0.00118 -0.00061 0.00463
O19 -0.00424 0.00724 -0.00428
O20 0.00992 -0.00393 -0.01588
O21 0.08460 -0.25830 -0.20874
Mg1 -0.00260 -0.00739 -0.01353
Hg1 0.03171 -0.02195 -0.02945
Hg2 0.03698 0.01546 0.01247

B2 moved by -0.00118 -0.00649 0.01347
B1 -0.01258 0.00139 0.00390
B2 0.15540 -0.00606 -0.33326
B3 0.00477 -0.00419 0.01253
B4 -0.01976 -0.02055 -0.01784
B5 0.00467 -0.00496 0.00968
B6 0.00233 0.00201 0.00645
B7 -0.00921 -0.01594 -0.00305
B8 -0.00441 -0.00056 0.00780
B9 -0.00051 -0.00087 0.00086
B10 0.00231 -0.00822 0.00073
B11 -0.00219 -0.00760 0.01062
B12 -0.00545 -0.00129 -0.00498
O1 0.00006 -0.02500 0.08112
O2 -0.00363 0.00058 -0.00275
O3 -0.00102 -0.00332 -0.00791
O4 -0.07494 -0.02207 0.08431
O5 0.00527 -0.00326 0.00479
O6 -0.00557 0.00628 -0.00233
O7 0.00690 0.00194 0.00706
O8 0.00336 0.00144 -0.00514
O9 -0.00231 0.00238 -0.00113
O10 0.00852 -0.00816 0.00261
O11 -0.00102 0.00506 -0.00318
O12 0.00433 -0.00292 0.00397
O13 0.00139 -0.00082 0.00230
O14 0.00267 0.00417 -0.00640
O15 -0.00231 0.00619 -0.00977
O16 0.00008 0.00855 -0.01082
O17 0.00332 0.00975 0.00523
O18 0.00265 -0.00106 -0.00543
O19 -0.00203 -0.00444 -0.00570
O20 0.00342 0.00309 0.00392
O21 -0.03659 0.06038 0.15997
Mg1 0.00167 0.01025 0.01739
Hg1 -0.00251 0.01999 0.00472
Hg2 -0.02705 -0.00215 -0.01027

B2 moved by 0.00118 0.00649 -0.01347
B1 -0.01359 -0.00830 -0.00483
B2 -0.15783 0.00761 0.33289
B3 0.00148 -0.00214 0.00284
B4 0.01729 0.02251 0.01882
B5 -0.01305 -0.00196 -0.01578
B6 0.00047 -0.00350 -0.00518
B7 0.00498 0.00896 0.00435
B8 0.00238 0.00453 -0.01002
B9 0.00310 -0.00037 0.00245
B10 -0.00354 0.00163 0.00040
B11 0.00073 0.00278 -0.00901
B12 0.00622 -0.00186 0.00594
O1 -0.00082 0.02633 -0.08645
O2 -0.00104 0.00100 0.00599
O3 0.00062 -0.00063 -0.00097
O4 0.07760 0.02060 -0.09218
O5 -0.00544 0.00148 -0.00369
O6 0.00227 0.00085 0.00138
O7 -0.00241 -0.00370 -0.00273
O8 -0.00205 0.00127 0.00756
O9 0.00328 0.00904 0.00725
O10 0.00727 -0.00114 0.00721
O11 -0.00227 0.00071 0.00331
O12 -0.00250 0.00317 -0.00384
O13 0.00020 0.00067 -0.00627
O14 0.00269 -0.00207 -0.00240
O15 -0.00026 -0.00224 0.00433
O16 -0.00042 -0.00064 -0.00169
O17 0.00758 -0.01028 0.01507
O18 0.00212 -0.00202 0.00234
O19 -0.00286 0.00217 -0.00053
O20 0.00051 0.00026 -0.00805
O21 0.03913 -0.06256 -0.16494
Mg1 -0.00101 -0.00549 -0.01038
Hg1 0.00442 -0.00946 -0.00796
Hg2 0.02478 0.00280 0.01483

B3 moved by 0.01500 0.00001 -0.00003
B1 0.02929 -0.02180 0.04152
B2 -0.00553 0.00009 0.00100
B3 -0.44120 0.02934 0.00493
B4 0.01584 -0.00730 -0.00217
B5 0.00742 0.00459 -0.00182
B6 0.01165 -0.00150 -0.00212
B7 -0.00201 -0.00474 0.00097
B8 0.00623 0.00114 -0.00673
B9 0.04440 -0.01475 0.05574
B10 0.00822 0.07585 -0.01699
B11 -0.02236 -0.04815 0.02705
B12 0.00829 -0.01049 -0.00155
O1 -0.00214 0.00279 -0.00289
O2 0.06133 0.00345 0.01027
O3 -0.00431 0.00144 -0.00330
O4 0.00497 -0.00269 -0.00537
O5 -0.01882 -0.00094 -0.00886
O6 0.02937 -0.00972 -0.01751
O7 0.00158 0.00011 0.00204
O8 -0.00527 0.01910 -0.00029
O9 -0.00631 -0.00510 -0.00540
O10 -0.00013 0.00204 0.00696
O11 0.12213 -0.05122 -0.03973
O12 -0.00374 0.00368 0.00151
O13 -0.00494 0.01773 -0.01777
O14 0.12993 0.00557 -0.03491
O15 -0.00517 -0.00249 -0.00208
O16 -0.00073 0.00641 -0.00532
O17 0.00162 -0.00112 0.00960
O18 -0.00145 -0.00178 0.00211
O19 0.07517 0.02026 0.00771
O20 -0.01718 -0.01620 0.00947
O21 0.00106 -0.00550 -0.00591
Mg1 -0.01581 0.00326 -0.00468
Hg1 -0.00318 0.00205 0.00353
Hg2 0.00179 0.00659 0.00101

B3 moved by -0.01500 -0.00001 0.00003
B1 -0.05516 0.01522 -0.04321
B2 0.00033 -0.00307 -0.00365
B3 0.45612 -0.02815 0.00048
B4 -0.01841 0.00935 0.00258
B5 -0.01619 -0.01166 -0.00468
B6 -0.00894 0.00007 0.00327
B7 -0.00191 -0.00174 0.00047
B8 -0.00832 0.00296 0.00453
B9 -0.04174 0.01384 -0.05192
B10 -0.00980 -0.08298 0.01852
B11 0.02120 0.04318 -0.02547
B12 -0.00741 0.00751 0.00257
O1 0.00300 0.00033 -0.00114
O2 -0.06637 -0.00124 -0.00763
O3 0.00389 -0.00541 -0.00542
O4 0.00024 0.00036 -0.00199
O5 0.01884 -0.00075 0.01010
O6 -0.03297 0.01728 0.01646
O7 0.00273 -0.00200 0.00214
O8 0.00658 -0.01661 0.00270
O9 0.00730 0.01653 0.01158
O10 0.01564 -0.01128 0.00301
O11 -0.12274 0.05121 0.03740
O12 0.00545 -0.00376 -0.00135
O13 0.00660 -0.01796 0.01388
O14 -0.13863 -0.00890 0.03492
O15 0.00266 0.00635 -0.00320
O16 0.00037 0.00119 -0.00723
O17 0.00937 0.00008 0.01100
O18 0.00630 -0.00136 -0.00517
O19 -0.07683 -0.01920 -0.01002
O20 0.02108 0.01920 -0.01337
O21 0.00018 0.00737 0.00140
Mg1 0.01650 0.00147 0.01164
Hg1 0.00507 0.00854 -0.00643
Hg2 -0.00398 -0.00596 0.00324

B3 moved by -0.00219 0.01484 -0.00002
B1 -0.06953 -0.04469 -0.02418
B2 -0.00212 0.00057 -0.00168
B3 0.09147 -0.51625 0.00325
B4 0.00374 -0.00051 -0.00898
B5 -0.01414 -0.01246 0.00742
B6 0.00100 0.01048 0.00384
B7 -0.00069 0.00209 0.00624
B8 -0.01392 0.02299 0.00718
B9 0.01589 -0.04105 0.02568
B10 0.03956 0.01818 -0.02748
B11 -0.00465 0.10914 -0.00956
B12 0.00666 -0.00760 0.00251
O1 -0.00144 0.00064 0.00017
O2 -0.00608 0.10578 -0.02438
O3 0.00318 -0.01156 -0.00990
O4 0.00221 -0.00006 0.00048
O5 -0.01370 0.00205 -0.01380
O6 -0.02096 -0.01295 0.01936
O7 -0.00084 -0.00152 -0.00164
O8 0.01539 -0.03421 -0.00642
O9 0.01259 0.03667 0.00861
O10 0.02535 -0.00993 0.00557
O11 -0.06548 0.13332 0.03853
O12 0.00019 0.00305 0.00277
O13 -0.00131 0.01825 -0.00336
O14 -0.01866 0.07696 -0.00124
O15 0.00082 -0.00114 -0.00855
O16 0.00029 -0.00354 -0.01012
O17 0.00718 -0.00261 0.00494
O18 0.00694 -0.01790 0.00118
O19 0.00486 0.10780 0.00783
O20 -0.00745 -0.00175 0.00893
O21 0.00034 -0.00433 -0.00319
Mg1 -0.00054 0.05469 0.01185
Hg1 0.00425 0.01041 -0.01347
Hg2 -0.00037 0.01098 0.00163

B3 moved by 0.00219 -0.01484 0.00002
B1 0.04332 0.03750 0.02318
B2 -0.00308 -0.00351 -0.00093
B3 -0.09748 0.51725 0.02570
B4 -0.00624 0.00257 0.00933
B5 0.00538 0.00547 -0.01385
B6 0.00169 -0.01208 -0.00276
B7 -0.00324 -0.00856 -0.00484
B8 0.01191 -0.01883 -0.00946
B9 -0.01366 0.03991 -0.02269
B10 -0.04131 -0.02451 0.02885
B11 0.00395 -0.11603 0.01083
B12 -0.00576 0.00458 -0.00155
O1 0.00227 0.00245 -0.00420
O2 -0.00143 -0.09741 0.01998
O3 -0.00344 0.00758 0.00114
O4 0.00300 -0.00229 -0.00785
O5 0.01366 -0.00371 0.01500
O6 0.01770 0.02005 -0.02048
O7 0.00515 -0.00036 0.00584
O8 -0.01414 0.03666 0.00890
O9 -0.01138 -0.02504 -0.00244
O10 -0.00967 0.00075 0.00443
O11 0.07347 -0.14298 -0.04627
O12 0.00150 -0.00312 -0.00259
O13 0.00297 -0.01855 -0.00052
O14 0.02508 -0.07489 -0.00828
O15 -0.00333 0.00492 0.00328
O16 -0.00065 0.01114 -0.00238
O17 0.00379 0.00155 0.01565
O18 -0.00217 0.01473 -0.00420
O19 -0.00705 -0.10717 -0.01124
O20 0.01124 0.00468 -0.01278
O21 0.00090 0.00618 -0.00138
Mg1 0.00129 -0.04882 -0.00458
Hg1 -0.00238 0.00018 0.01055
Hg2 -0.00182 -0.01032 0.00265

B3 moved by -0.00118 -0.00649 0.01347
B1 0.06472 0.02290 0.02874
B2 -0.00726 -0.00305 0.00270
B3 0.03502 0.20229 -0.36688
B4 -0.00044 -0.00604 0.01368
B5 0.00636 0.01309 -0.00439
B6 0.00185 -0.01263 -0.01834
B7 0.00400 -0.00231 0.00860
B8 0.00141 -0.00536 0.00017
B9 0.02829 0.01355 0.03619
B10 -0.02699 -0.07211 0.02560
B11 0.02161 -0.02387 -0.01993
B12 0.00204 0.00034 0.01025
O1 0.00334 0.00613 -0.00884
O2 -0.00779 -0.06401 0.09136
O3 -0.00288 0.00295 0.01201
O4 0.00421 -0.00206 -0.01018
O5 -0.00366 -0.00689 -0.00761
O6 -0.01559 0.02117 0.00883
O7 -0.00267 -0.00347 -0.00488
O8 -0.00638 0.00491 0.00395
O9 -0.01734 -0.02260 -0.00409
O10 -0.01745 0.00733 0.00697
O11 -0.02384 -0.01387 0.08197
O12 -0.00192 0.00108 -0.00708
O13 -0.00584 0.00688 -0.01186
O14 -0.04281 -0.03785 0.08768
O15 -0.00236 -0.00072 0.00140
O16 -0.00166 0.00755 -0.00984
O17 0.00012 -0.00512 0.00604
O18 0.00345 0.00589 0.00246
O19 0.00162 -0.03422 0.06918
O20 0.01148 0.01709 -0.01636
O21 0.00330 -0.00114 -0.00395
Mg1 -0.00554 -0.01050 -0.02468
Hg1 -0.00243 -0.00232 0.01883
Hg2 0.00205 -0.00301 0.00228

B3 moved by 0.00118 0.00649 -0.01347
B1 -0.09151 -0.02970 -0.03024
B2 0.00209 0.00004 -0.00539
B3 -0.01220 -0.22055 0.39044
B4 -0.00203 0.00801 -0.01331
B5 -0.01516 -0.02024 -0.00199
B6 0.00085 0.01115 0.01956
B7 -0.00792 -0.00416 -0.00715
B8 -0.00352 0.00956 -0.00235
B9 -0.02535 -0.01421 -0.03308
B10 0.02497 0.06480 -0.02448
B11 -0.02301 0.01913 0.02114
B12 -0.00120 -0.00328 -0.00928
O1 -0.00249 -0.00299 0.00482
O2 -0.00272 0.07801 -0.10177
O3 0.00253 -0.00693 -0.02084
O4 0.00099 -0.00026 0.00286
O5 0.00366 0.00519 0.00889
O6 0.01200 -0.01398 -0.00963
O7 0.00698 0.00157 0.00906
O8 0.00776 -0.00248 -0.00156
O9 0.01862 0.03439 0.01031
O10 0.03316 -0.01663 0.00306
O11 0.01910 0.02170 -0.08080
O12 0.00359 -0.00117 0.00724
O13 0.00734 -0.00718 0.00807
O14 0.04020 0.03744 -0.09202
O15 -0.00014 0.00456 -0.00673
O16 0.00130 0.00005 -0.00273
O17 0.01087 0.00410 0.01456
O18 0.00135 -0.00910 -0.00553
O19 -0.00667 0.03223 -0.07525
O20 -0.00765 -0.01412 0.01252
O21 -0.00208 0.00306 -0.00053
Mg1 0.00624 0.01543 0.03194
Hg1 0.00430 0.01294 -0.02176
Hg2 -0.00424 0.00365 0.00194

B4 moved by 0.01500 0.00001 -0.00003
B1 -0.01301 -0.00244 -0.00250
B2 0.03184 0.04163 0.00207
B3 0.02026 0.00439 0.01365
B4 -0.44277 -0.03112 0.03164
B5 -0.00490 0.00114 -0.00611
B6 -0.00018 -0.00341 -0.00006
B7 0.00787 -0.00360 0.00524
B8 -0.00268 -0.00073 -0.00270
B9 -0.02017 -0.06802 0.01795
B10 0.05568 0.00728 -0.03486
B11 0.00559 0.00458 0.00108
B12 -0.00564 0.05670 -0.02158
O1 0.06461 0.03593 -0.02219
O2 -0.00525 -0.00087 0.00145
O3 -0.00054 0.00007 -0.00337
O4 -0.00979 -0.00483 -0.00401
O5 0.03217 0.00659 0.01892
O6 -0.02215 0.00625 0.00398
O7 -0.01147 -0.01334 0.00248
O8 -0.00009 0.00208 0.00239
O9 0.00000 0.00326 0.00482
O10 0.00835 -0.00323 0.00641
O11 -0.00569 -0.00187 -0.00244
O12 0.09138 0.01527 0.03680
O13 0.12944 -0.01923 0.02315
O14 -0.01300 -0.01459 0.00549
O15 -0.00053 0.00113 0.00041
O16 -0.00325 0.00611 -0.00550
O17 0.00351 -0.00363 0.01029
O18 0.00281 0.00098 -0.00214
O19 -0.01392 0.01635 -0.02221
O20 0.08033 -0.01057 -0.05048
O21 0.00463 -0.00859 -0.01369
Mg1 0.00293 -0.00148 0.00625
Hg1 0.03433 0.00191 -0.00913
Hg2 -0.00068 -0.02007 0.00850

B4 moved by -0.01500 -0.00001 0.00003
B1 -0.01323 -0.00464 0.00152
B2 -0.03672 -0.04502 -0.00447
B3 -0.01399 -0.01082 0.00164
B4 0.44431 0.02346 -0.02378
B5 -0.00385 -0.00817 -0.00035
B6 0.00290 0.00193 0.00124
B7 -0.01182 -0.00284 -0.00384
B8 0.00067 0.00487 0.00052
B9 0.02242 0.06680 -0.01477
B10 -0.05636 -0.01434 0.03504
B11 -0.00706 -0.00952 0.00067
B12 0.00681 -0.05963 0.02282
O1 -0.06384 -0.03382 0.01870
O2 0.00061 0.00250 0.00180
O3 0.00013 -0.00402 -0.00537
O4 0.01482 0.00258 -0.00335
O5 -0.03251 -0.00852 -0.01776
O6 0.01892 0.00100 -0.00495
O7 0.01582 0.01165 0.00162
O8 0.00142 0.00059 -0.00003
O9 0.00110 0.00833 0.00137
O10 0.00745 -0.00599 0.00344
O11 0.00240 0.00775 0.00263
O12 -0.08607 -0.01074 -0.03284
O13 -0.13971 0.02780 -0.03249
O14 0.01827 0.01675 -0.01422
O15 -0.00200 0.00270 -0.00570
O16 0.00290 0.00145 -0.00703
O17 0.00745 0.00255 0.01031
O18 0.00200 -0.00413 -0.00093
O19 0.00919 -0.01849 0.01591
O20 -0.07273 0.01172 0.04067
O21 -0.00341 0.01037 0.00908
Mg1 -0.00226 0.00646 0.00078
Hg1 -0.03244 0.00869 0.00643
Hg2 -0.00156 0.02073 -0.00431

B4 moved by -0.00219 0.01484 -0.00002
B1 -0.01657 -0.00451 -0.00515
B2 0.04193 0.05511 0.00964
B3 -0.00761 -0.00711 -0.00303
B4 0.04151 -0.51968 0.03623
B5 -0.00169 0.00097 -0.00116
B6 0.00403 -0.00150 0.00072
B7 0.00732 0.00553 0.01155
B8 -0.00005 0.00348 0.00886
B9 -0.01830 0.07164 -0.03508
B10 -0.02860 -0.02872 0.01142
B11 -0.00550 -0.01063 0.00532
B12 0.02664 0.06255 0.01000
O1 0.01960 0.14932 -0.06413
O2 0.00140 0.00084 0.00501
O3 -0.00095 -0.00454 -0.00538
O4 -0.02239 -0.00725 -0.00410
O5 -0.00319 -0.02758 0.00195
O6 0.01221 0.00504 -0.00757
O7 -0.01114 -0.01490 -0.00572
O8 0.00192 0.00096 -0.00429
O9 0.00006 0.00333 0.00562
O10 0.00856 -0.00340 0.00798
O11 0.00080 0.00853 0.00334
O12 -0.00190 0.08512 0.01340
O13 -0.05139 0.09007 -0.02426
O14 0.01371 0.01746 -0.00517
O15 -0.00174 -0.00027 -0.00626
O16 -0.00502 0.00260 -0.01541
O17 0.00041 -0.00775 0.00700
O18 0.00125 -0.00152 -0.00369
O19 0.01078 -0.01480 0.01604
O20 -0.02167 0.09191 0.03256
O21 -0.00203 -0.02158 -0.01511
Mg1 -0.00069 0.01061 0.00751
Hg1 0.02102 -0.02171 0.00121
Hg2 -0.01269 0.03239 0.01016

B4 moved by 0.00219 -0.01484 0.00002
B1 -0.00961 -0.00256 0.00421
B2 -0.04790 -0.05892 -0.01181
B3 0.01388 0.00063 0.01835
B4 -0.03443 0.52400 -0.04162
B5 -0.00706 -0.00803 -0.00526
B6 -0.00134 0.00002 0.00044
B7 -0.01128 -0.01205 -0.01011
B8 -0.00200 0.00067 -0.01110
B9 0.01969 -0.07235 0.03770
B10 0.02759 0.02170 -0.01036
B11 0.00401 0.00574 -0.00350
B12 -0.02474 -0.06485 -0.00829
O1 -0.02459 -0.15766 0.06875
O2 -0.00607 0.00081 -0.00177
O3 0.00055 0.00059 -0.00334
O4 0.02762 0.00490 -0.00339
O5 0.00298 0.02603 -0.00087
O6 -0.01549 0.00217 0.00655
O7 0.01549 0.01324 0.00978
O8 -0.00056 0.00167 0.00667
O9 0.00104 0.00827 0.00053
O10 0.00723 -0.00583 0.00184
O11 -0.00410 -0.00265 -0.00317
O12 0.00622 -0.08179 -0.01047
O13 0.04552 -0.08495 0.01715
O14 -0.00845 -0.01528 -0.00360
O15 -0.00078 0.00411 0.00094
O16 0.00467 0.00509 0.00293
O17 0.01058 0.00671 0.01358
O18 0.00358 -0.00164 0.00066
O19 -0.01555 0.01283 -0.02237
O20 0.02687 -0.08900 -0.03884
O21 0.00338 0.02361 0.01065
Mg1 0.00135 -0.00567 -0.00057
Hg1 -0.01910 0.03246 -0.00424
Hg2 0.01083 -0.03204 -0.00605

B4 moved by -0.00118 -0.00649 0.01347
B1 -0.00690 -0.00651 0.01008
B2 -0.04497 -0.05141 -0.03517
B3 0.00332 -0.01120 0.02065
B4 0.07310 0.28100 -0.41520
B5 -0.00375 -0.00895 0.00455
B6 0.00086 0.00299 0.00846
B7 -0.00165 -0.00400 -0.00214
B8 -0.00269 0.00612 0.00793
B9 0.00719 -0.06094 0.02193
B10 -0.03222 -0.01013 0.03312
B11 -0.00357 0.00337 0.01102
B12 -0.01915 0.00062 -0.02288
O1 -0.03481 -0.13910 0.14831
O2 -0.00626 0.00531 -0.00708
O3 -0.00069 -0.00375 -0.00706
O4 0.03360 0.01232 0.00719
O5 0.01604 0.01066 0.01387
O6 0.01470 -0.00238 -0.01222
O7 0.00214 -0.00765 0.00311
O8 0.00510 -0.00486 -0.00388
O9 -0.00006 0.00844 -0.00249
O10 0.00697 -0.00477 -0.00364
O11 -0.00184 0.00374 -0.00620
O12 0.01577 -0.02269 0.08299
O13 0.02693 -0.04602 0.07128
O14 0.00978 0.01210 -0.01529
O15 -0.00163 0.00278 -0.00884
O16 0.00126 -0.00131 -0.00925
O17 0.00427 0.00153 0.00789
O18 0.00366 -0.00326 -0.00421
O19 -0.00529 0.00865 -0.01418
O20 -0.03950 -0.01820 0.10648
O21 -0.00459 0.02408 0.02552
Mg1 0.00025 -0.00082 0.00111
Hg1 -0.01670 0.01653 0.00341
Hg2 0.00135 0.00769 -0.01916

B4 moved by 0.00118 0.00649 -0.01347
B1 -0.01924 -0.00062 -0.01098
B2 0.03936 0.04774 0.03264
B3 0.00299 0.00477 -0.00530
B4 -0.06819 -0.25979 0.41258
B5 -0.00504 0.00183 -0.01102
B6 0.00186 -0.00439 -0.00715
B7 -0.00235 -0.00251 0.00349
B8 0.00065 -0.00197 -0.01017
B9 -0.00529 0.06011 -0.01846
B10 0.03180 0.00276 -0.03254
B11 0.00201 -0.00833 -0.00920
B12 0.01998 -0.00402 0.02424
O1 0.02795 0.12394 -0.14132
O2 0.00157 -0.00367 0.01029
O3 0.00027 -0.00024 -0.00179
O4 -0.02819 -0.01449 -0.01458
O5 -0.01628 -0.01214 -0.01289
O6 -0.01794 0.00964 0.01117
O7 0.00229 0.00594 0.00103
O8 -0.00375 0.00752 0.00625
O9 0.00117 0.00321 0.00866
O10 0.00882 -0.00447 0.01334
O11 -0.00144 0.00217 0.00637
O12 -0.01419 0.02215 -0.08306
O13 -0.02926 0.04820 -0.07656
O14 -0.00460 -0.00994 0.00653
O15 -0.00089 0.00108 0.00354
O16 -0.00160 0.00893 -0.00320
O17 0.00674 -0.00256 0.01274
O18 0.00117 0.00009 0.00114
O19 0.00044 -0.01067 0.00780
O20 0.04804 0.01856 -0.11658
O21 0.00585 -0.02191 -0.02984
Mg1 0.00041 0.00578 0.00590
Hg1 0.01836 -0.00569 -0.00643
Hg2 -0.00348 -0.00699 0.02335

B5 moved by 0.01500 0.00001 -0.00003
B1 0.00482 0.05233 0.02654
B2 -0.00112 -0.01066 0.00422
B3 0.01491 -0.01123 0.01683
B4 -0.00178 0.00367 0.00210
B5 -0.52364 -0.23556 -0.20554
B6 0.00020 0.00850 0.01153
B7 0.05583 0.05844 0.02751
B8 -0.01127 0.01717 -0.02875
B9 0.00275 0.00034 0.00724
B10 -0.00169 -0.00837 0.00589
B11 0.00656 0.00006 -0.00041
B12 0.00900 0.00573 0.00330
O1 0.00293 0.00234 -0.00087
O2 -0.01821 -0.00690 -0.00787
O3 -0.00137 -0.00472 -0.01130
O4 -0.00140 0.00109 -0.00403
O5 -0.00208 -0.00174 -0.00400
O6 -0.00364 0.00390 -0.00039
O7 -0.02253 -0.00876 -0.00904
O8 0.00603 0.00217 0.00368
O9 0.19236 0.19027 0.00579
O10 0.02161 -0.03313 -0.00692
O11 -0.01176 0.00751 0.00327
O12 -0.00190 -0.00471 -0.00071
O13 0.00067 -0.00063 -0.00346
O14 -0.00057 0.00377 -0.01091
O15 0.08543 -0.02498 0.03668
O16 0.00248 -0.02195 0.00664
O17 0.18969 -0.00219 0.14448
O18 0.00675 -0.00491 -0.00101
O19 -0.00560 -0.00032 -0.00819
O20 0.00410 0.00234 -0.00451
O21 0.00127 0.00331 -0.00741
Mg1 0.00149 0.00559 0.00804
Hg1 0.00284 0.01284 -0.00275
Hg2 -0.00311 -0.00062 0.00435

B5 moved by -0.01500 -0.00001 0.00003
B1 -0.03077 -0.05881 -0.02743
B2 -0.00402 0.00767 -0.00686
B3 -0.00876 0.00504 -0.00139
B4 -0.00076 -0.00162 -0.00175
B5 0.51923 0.21283 0.21632
B6 0.00241 -0.00988 -0.01032
B7 -0.05985 -0.06532 -0.02709
B8 0.01004 -0.01286 0.02660
B9 -0.00016 -0.00168 -0.00384
B10 0.00054 0.00159 -0.00491
B11 -0.00806 -0.00532 0.00235
B12 -0.00818 -0.00875 -0.00227
O1 -0.00209 0.00076 -0.00316
O2 0.01365 0.00849 0.01121
O3 0.00099 0.00077 0.00258
O4 0.00658 -0.00344 -0.00327
O5 0.00190 0.00008 0.00504
O6 0.00023 0.00338 -0.00064
O7 0.02655 0.00680 0.01322
O8 -0.00491 0.00057 -0.00128
O9 -0.18514 -0.16369 0.00154
O10 -0.00578 0.02372 0.01669
O11 0.00859 -0.00169 -0.00338
O12 0.00361 0.00466 0.00086
O13 0.00099 0.00044 -0.00043
O14 0.00599 -0.00160 0.00208
O15 -0.08941 0.03159 -0.04407
O16 -0.00296 0.02951 -0.01933
O17 -0.18815 -0.00072 -0.13917
O18 -0.00199 0.00149 -0.00198
O19 0.00071 -0.00190 0.00199
O20 -0.00022 0.00084 0.00061
O21 -0.00002 -0.00144 0.00288
Mg1 -0.00080 -0.00061 -0.00102
Hg1 -0.00090 -0.00217 -0.00022
Hg2 0.00093 0.00128 -0.00015

B5 moved by -0.00219 0.01484 -0.00002
B1 0.01090 0.08590 0.03146
B2 -0.00386 -0.00565 -0.00656
B3 0.00946 -0.00979 0.02164
B4 0.00340 0.00583 -0.00318
B5 -0.15976 -0.74642 0.15957
B6 -0.01021 0.02452 0.01382
B7 0.01850 -0.00769 0.02839
B8 0.04524 0.08792 -0.01556
B9 0.00346 -0.00166 0.00631
B10 -0.00360 -0.01890 -0.00606
B11 0.00257 -0.02807 -0.00370
B12 -0.00017 -0.00170 0.00588
O1 0.00135 -0.00232 0.00312
O2 -0.02009 -0.01472 -0.01378
O3 0.00021 -0.00871 -0.00874
O4 0.00167 -0.00084 -0.00049
O5 -0.00136 -0.00060 -0.00243
O6 0.00008 0.01026 0.00627
O7 0.00421 0.00204 -0.00078
O8 -0.02105 -0.00243 0.01094
O9 0.15838 0.28644 0.01444
O10 0.02233 -0.04026 -0.00742
O11 -0.00332 0.01837 -0.00564
O12 -0.00037 -0.00162 -0.00181
O13 0.00030 -0.00021 -0.00275
O14 0.00278 0.00906 -0.01237
O15 -0.03795 0.26772 -0.16823
O16 -0.00977 -0.00428 -0.02306
O17 -0.01998 0.08685 -0.01443
O18 0.00911 -0.02582 0.00298
O19 -0.00527 -0.00100 -0.00803
O20 0.00092 0.00260 0.00334
O21 0.00059 0.00225 0.00049
Mg1 0.00260 0.01239 0.00269
Hg1 0.00051 0.01888 -0.00282
Hg2 -0.00177 0.00166 -0.00351

B5 moved by 0.00219 -0.01484 0.00002
B1 -0.03589 -0.09237 -0.03224
B2 -0.00135 0.00262 0.00387
B3 -0.00324 0.00338 -0.00634
B4 -0.00595 -0.00374 0.00350
B5 0.12929 0.74344 -0.19208
B6 0.01292 -0.02594 -0.01252
B7 -0.02253 0.00208 -0.02705
B8 -0.04784 -0.08457 0.01446
B9 -0.00087 0.00034 -0.00294
B10 0.00254 0.01220 0.00704
B11 -0.00403 0.02322 0.00543
B12 0.00114 -0.00118 -0.00487
O1 -0.00048 0.00541 -0.00710
O2 0.01550 0.01652 0.01728
O3 -0.00064 0.00476 -0.00005
O4 0.00354 -0.00147 -0.00684
O5 0.00118 -0.00108 0.00348
O6 -0.00357 -0.00306 -0.00728
O7 -0.00018 -0.00412 0.00482
O8 0.02244 0.00512 -0.00864
O9 -0.14061 -0.25843 -0.00711
O10 -0.00661 0.03092 0.01712
O11 0.00003 -0.01246 0.00580
O12 0.00206 0.00152 0.00201
O13 0.00137 0.00000 -0.00109
O14 0.00255 -0.00689 0.00359
O15 0.03727 -0.28422 0.18394
O16 0.00954 0.01160 0.01067
O17 0.03371 -0.08836 0.03774
O18 -0.00429 0.02250 -0.00613
O19 0.00041 -0.00117 0.00188
O20 0.00294 0.00056 -0.00724
O21 0.00066 -0.00036 -0.00504
Mg1 -0.00193 -0.00746 0.00435
Hg1 0.00139 -0.00830 -0.00018
Hg2 -0.00041 -0.00102 0.00777

B5 moved by -0.00118 -0.00649 0.01347
B1 -0.01742 -0.03716 -0.00911
B2 0.00005 -0.00581 0.00949
B3 -0.00005 0.01071 0.00383
B4 -0.00582 0.00010 0.00965
B5 -0.05514 0.50240 -0.58655
B6 0.01314 -0.01739 -0.00350
B7 0.02029 0.05591 -0.00246
B8 -0.05782 -0.08252 -0.00165
B9 0.00539 0.00419 0.00882
B10 0.00047 0.00535 0.01682
B11 -0.00521 0.00857 0.00866
B12 0.00727 0.01063 0.00256
O1 0.00168 0.00654 -0.00707
O2 0.00785 0.01067 0.00986
O3 -0.00148 0.00247 -0.00710
O4 0.00052 0.00172 -0.00764
O5 -0.00286 -0.00434 -0.00570
O6 -0.00170 0.00073 -0.01108
O7 -0.01412 -0.01530 -0.01080
O8 0.02031 0.00957 -0.00567
O9 -0.08543 -0.12224 0.05884
O10 -0.00002 0.01382 0.01228
O11 0.00581 -0.00939 0.00052
O12 -0.00086 -0.00574 -0.00036
O13 0.00011 -0.00147 -0.00509
O14 0.00232 -0.00623 -0.00494
O15 0.03343 -0.29294 0.29438
O16 0.01353 -0.00908 0.02491
O17 0.11451 -0.04726 0.22513
O18 0.00064 0.02324 -0.00784
O19 -0.00426 -0.00304 -0.00709
O20 0.00629 0.00227 -0.01309
O21 0.00066 0.00168 -0.01065
Mg1 -0.00122 -0.00484 0.00944
Hg1 0.00207 -0.00061 -0.00240
Hg2 -0.00287 -0.00521 0.01461

B5 moved by 0.00118 0.00649 -0.01347
B1 -0.00882 0.02996 0.00803
B2 -0.00533 0.00289 -0.01215
B3 0.00629 -0.01704 0.01135
B4 0.00326 0.00204 -0.00926
B5 0.05134 -0.47406 0.56269
B6 -0.01044 0.01582 0.00455
B7 -0.02417 -0.06194 0.00378
B8 0.05570 0.08531 -0.00025
B9 -0.00283 -0.00551 -0.00549
B10 -0.00143 -0.01195 -0.01572
B11 0.00367 -0.01332 -0.00693
B12 -0.00632 -0.01358 -0.00149
O1 -0.00082 -0.00349 0.00304
O2 -0.01237 -0.00892 -0.00638
O3 0.00109 -0.00636 -0.00156
O4 0.00469 -0.00405 0.00027
O5 0.00266 0.00270 0.00676
O6 -0.00184 0.00645 0.01006
O7 0.01822 0.01324 0.01483
O8 -0.01878 -0.00682 0.00802
O9 0.08797 0.13489 -0.05030
O10 0.01573 -0.02279 -0.00237
O11 -0.00902 0.01510 -0.00029
O12 0.00255 0.00563 0.00050
O13 0.00157 0.00124 0.00123
O14 0.00298 0.00830 -0.00379
O15 -0.03138 0.26373 -0.27650
O16 -0.01367 0.01688 -0.03716
O17 -0.11456 0.04359 -0.21316
O18 0.00402 -0.02657 0.00485
O19 -0.00060 0.00085 0.00099
O20 -0.00244 0.00086 0.00910
O21 0.00062 0.00017 0.00616
Mg1 0.00189 0.00972 -0.00246
Hg1 -0.00015 0.01119 -0.00053
Hg2 0.00077 0.00583 -0.01042

B6 moved by 0.01500 0.00001 -0.00003
B1 0.00872 -0.03923 -0.02212
B2 -0.00070 -0.00118 0.00002
B3 0.01340 -0.00214 0.00973
B4 -0.00281 0.00349 0.00067
B5 -0.00542 -0.01525 0.00407
B6 -0.63298 0.13102 -0.19601
B7 0.00201 -0.01107 0.00698
B8 0.03949 -0.06596 0.03043
B9 -0.00821 -0.00014 -0.00785
B10 -0.00189 -0.00380 -0.00143
B11 0.00837 -0.00899 -0.00824
B12 0.00521 -0.00216 0.00554
O1 -0.00093 -0.00024 -0.00095
O2 -0.01576 0.00107 0.00182
O3 0.25179 0.03276 0.19219
O4 -0.00009 -0.00610 -0.01029
O5 0.00373 0.00743 -0.00264
O6 -0.00743 -0.00045 0.00554
O7 -0.00368 0.00067 -0.00382
O8 -0.02537 0.01687 0.00632
O9 0.00154 0.01503 0.00435
O10 0.08947 -0.03448 -0.02316
O11 -0.00474 0.00608 0.00162
O12 -0.00070 0.00009 -0.00116
O13 0.00366 -0.00157 -0.00028
O14 -0.00036 0.00194 -0.00369
O15 0.00255 0.02793 -0.01277
O16 -0.00938 0.01328 -0.02694
O17 0.00428 0.00277 0.00700
O18 0.24205 -0.09138 0.02090
O19 -0.00526 -0.00814 0.00506
O20 0.00338 -0.00217 -0.00102
O21 0.00325 0.00048 0.00017
Mg1 0.05812 0.00615 -0.00916
Hg1 0.00416 0.01444 0.00844
Hg2 -0.01943 0.01297 0.02067

B6 moved by -0.01500 -0.00001 0.00003
B1 -0.03594 0.03197 0.02082
B2 -0.00450 -0.00173 -0.00263
B3 -0.00721 -0.00450 0.00561
B4 0.00027 -0.00148 -0.00030
B5 -0.00322 0.00844 -0.01057
B6 0.65462 -0.15455 0.18353
B7 -0.00595 0.00472 -0.00560
B8 -0.04248 0.07076 -0.03290
B9 0.01095 -0.00125 0.01135
B10 0.00084 -0.00294 0.00246
B11 -0.00998 0.00421 0.01008
B12 -0.00434 -0.00084 -0.00455
O1 0.00178 0.00335 -0.00315
O2 0.01152 0.00071 0.00157
O3 -0.24446 -0.03347 -0.18440
O4 0.00533 0.00383 0.00300
O5 -0.00397 -0.00916 0.00369
O6 0.00399 0.00769 -0.00656
O7 0.00800 -0.00259 0.00803
O8 0.02661 -0.01418 -0.00388
O9 -0.00034 -0.00382 0.00177
O10 -0.07445 0.02657 0.03424
O11 0.00143 -0.00019 -0.00145
O12 0.00243 -0.00012 0.00132
O13 -0.00204 0.00144 -0.00363
O14 0.00577 0.00027 -0.00510
O15 -0.00513 -0.02452 0.00767
O16 0.00909 -0.00581 0.01456
O17 0.00666 -0.00389 0.01359
O18 -0.26163 0.10556 -0.02833
O19 0.00036 0.00615 -0.01140
O20 0.00047 0.00539 -0.00292
O21 -0.00202 0.00134 -0.00477
Mg1 -0.05758 -0.00106 0.01680
Hg1 -0.00219 -0.00391 -0.01149
Hg2 0.01733 -0.01237 -0.01645

B6 moved by -0.00219 0.01484 -0.00002
B1 -0.07500 0.07131 0.01741
B2 -0.00289 0.00496 0.00461
B3 0.00083 0.00773 -0.00038
B4 -0.00369 -0.00048 0.00339
B5 0.00483 0.02478 -0.00907
B6 0.24297 -0.49330 -0.15184
B7 -0.00241 0.00438 -0.00229
B8 -0.03886 0.05853 -0.02647
B9 0.00011 0.00149 -0.00537
B10 -0.00103 0.00819 0.00102
B11 -0.00412 0.01614 0.00440
B12 -0.00149 -0.00366 -0.00185
O1 -0.00121 -0.00008 -0.00824
O2 0.02465 -0.00034 0.01509
O3 -0.00170 0.07815 0.01683
O4 0.00344 -0.00287 -0.00601
O5 0.00195 0.00066 0.00217
O6 0.00055 -0.00138 -0.00457
O7 0.00485 -0.00176 0.00469
O8 0.01148 -0.01528 -0.00168
O9 -0.00345 -0.02642 -0.00461
O10 -0.02464 0.18828 0.13576
O11 -0.00031 -0.01062 0.00104
O12 0.00203 0.00196 -0.00015
O13 0.00131 -0.00089 -0.00103
O14 0.00350 -0.00597 0.00012
O15 -0.00323 -0.02541 0.00845
O16 0.00531 -0.00224 0.01068
O17 0.00378 -0.00699 0.01089
O18 -0.13634 0.14610 -0.02949
O19 -0.00405 0.00171 0.00270
O20 0.00259 -0.00073 -0.00410
O21 0.00196 -0.00276 -0.00964
Mg1 -0.01449 -0.01225 0.01268
Hg1 0.00140 -0.00369 -0.00153
Hg2 0.00141 0.00275 0.01640

B6 moved by 0.00219 -0.01484 0.00002
B1 0.04963 -0.07903 -0.01951
B2 -0.00231 -0.00795 -0.00730
B3 0.00543 -0.01421 0.01574
B4 0.00113 0.00252 -0.00301
B5 -0.01357 -0.03175 0.00250
B6 -0.22777 0.50128 0.17601
B7 -0.00154 -0.01088 0.00369
B8 0.03575 -0.05436 0.02402
B9 0.00253 -0.00284 0.00885
B10 -0.00004 -0.01497 0.00006
B11 0.00269 -0.02111 -0.00265
B12 0.00235 0.00069 0.00284
O1 0.00209 0.00321 0.00421
O2 -0.02940 0.00198 -0.01185
O3 -0.00185 -0.08351 -0.02941
O4 0.00177 0.00059 -0.00127
O5 -0.00216 -0.00241 -0.00107
O6 -0.00408 0.00863 0.00356
O7 -0.00055 -0.00014 -0.00049
O8 -0.01030 0.01830 0.00410
O9 0.00450 0.03781 0.01093
O10 0.04423 -0.20965 -0.14222
O11 -0.00298 0.01657 -0.00088
O12 -0.00032 -0.00202 0.00031
O13 0.00033 0.00071 -0.00286
O14 0.00182 0.00818 -0.00894
O15 0.00080 0.02915 -0.01365
O16 -0.00565 0.00987 -0.02326
O17 0.00724 0.00595 0.00977
O18 0.12831 -0.14461 0.02478
O19 -0.00078 -0.00391 -0.00898
O20 0.00129 0.00395 0.00013
O21 -0.00072 0.00466 0.00517
Mg1 0.01514 0.01730 -0.00568
Hg1 0.00054 0.01428 -0.00141
Hg2 -0.00352 -0.00228 -0.01223

B6 moved by -0.00118 -0.00649 0.01347
B1 -0.04194 0.00930 -0.00754
B2 -0.00273 0.00351 0.00547
B3 0.00017 -0.00564 -0.00716
B4 -0.00056 0.00135 0.00645
B5 0.00160 -0.00075 0.00157
B6 -0.18739 0.02059 -0.50950
B7 0.00217 -0.00557 0.00765
B8 0.02670 -0.01933 0.00726
B9 0.00023 -0.00963 0.00993
B10 -0.00168 -0.00400 -0.00061
B11 0.00442 -0.00473 -0.00689
B12 0.00631 -0.00750 0.00910
O1 -0.00132 -0.00101 -0.00638
O2 0.00789 -0.00099 0.01613
O3 0.15381 0.00753 0.26271
O4 0.00164 -0.00563 -0.01042
O5 -0.00239 0.00432 -0.00647
O6 -0.00538 -0.00085 0.00345
O7 -0.00216 -0.00052 -0.00365
O8 -0.01243 0.00763 0.00630
O9 0.00659 -0.00676 -0.00427
O10 -0.00694 0.03112 0.14792
O11 -0.00316 0.00440 0.00453
O12 -0.00042 0.00268 -0.00543
O13 0.00079 0.00454 -0.00537
O14 0.00296 0.00293 -0.00073
O15 -0.00449 0.00763 -0.00329
O16 -0.00281 0.00538 -0.00931
O17 0.00208 -0.00123 0.00569
O18 0.03830 -0.07201 0.07634
O19 0.00356 0.00461 -0.00157
O20 0.00314 -0.00160 -0.00319
O21 0.00331 -0.00390 -0.00707
Mg1 0.01573 0.00789 -0.01072
Hg1 0.00380 0.00923 0.00828
Hg2 -0.00936 0.01702 0.03079

B6 moved by 0.00118 0.00649 -0.01347
B1 0.01552 -0.01623 0.00646
B2 -0.00246 -0.00650 -0.00813
B3 0.00601 -0.00091 0.02216
B4 -0.00198 0.00063 -0.00615
B5 -0.01026 -0.00618 -0.00798
B6 0.17786 -0.02420 0.49999
B7 -0.00603 -0.00086 -0.00615
B8 -0.02902 0.02327 -0.00887
B9 0.00235 0.00809 -0.00640
B10 0.00068 -0.00284 0.00159
B11 -0.00587 -0.00029 0.00861
B12 -0.00533 0.00450 -0.00802
O1 0.00219 0.00416 0.00235
O2 -0.01248 0.00257 -0.01271
O3 -0.14179 -0.00625 -0.26144
O4 0.00355 0.00332 0.00309
O5 0.00220 -0.00597 0.00747
O6 0.00183 0.00815 -0.00439
O7 0.00638 -0.00140 0.00777
O8 0.01351 -0.00464 -0.00390
O9 -0.00542 0.01808 0.01041
O10 0.02284 -0.04347 -0.13843
O11 -0.00016 0.00155 -0.00430
O12 0.00210 -0.00269 0.00563
O13 0.00086 -0.00462 0.00148
O14 0.00238 -0.00067 -0.00799
O15 0.00202 -0.00369 -0.00209
O16 0.00243 0.00220 -0.00337
O17 0.00884 0.00013 0.01485
O18 -0.03356 0.06823 -0.07884
O19 -0.00821 -0.00664 -0.00458
O20 0.00069 0.00483 -0.00070
O21 -0.00202 0.00575 0.00262
Mg1 -0.01495 -0.00272 0.01753
Hg1 -0.00185 0.00135 -0.01117
Hg2 0.00716 -0.01604 -0.02639

B7 moved by 0.01500 0.00001 -0.00003
B1 -0.01141 0.00483 0.00449
B2 -0.00543 0.00256 -0.00749
B3 0.00308 -0.00194 0.01486
B4 0.00852 0.01181 0.00662
B5 0.05350 0.02623 0.04107
B6 0.00531 -0.00058 0.00556
B7 -0.58616 -0.13859 -0.30794
B8 -0.00439 -0.01287 0.01608
B9 0.00754 0.00502 0.00340
B10 -0.00174 0.00029 0.00473
B11 -0.00335 -0.00166 0.00097
B12 0.08867 0.03840 0.04252
O1 -0.00244 -0.00396 0.00052
O2 -0.00408 0.00063 -0.00303
O3 -0.00187 -0.00142 -0.00952
O4 0.00465 0.00012 -0.00149
O5 -0.02781 0.00129 -0.00986
O6 0.00011 0.00248 -0.00303
O7 0.24983 -0.01672 0.17367
O8 0.00692 -0.00127 -0.00421
O9 -0.01385 -0.00551 0.00015
O10 0.00826 -0.00826 0.00296
O11 0.00069 0.00165 -0.00275
O12 -0.01440 -0.03276 -0.00177
O13 -0.00258 -0.00409 -0.00150
O14 0.00346 -0.00102 -0.00962
O15 -0.00780 0.01399 -0.01889
O16 0.08436 -0.02581 0.03772
O17 0.16455 0.15212 0.04276
O18 0.00043 0.00095 -0.00300
O19 -0.00429 -0.00184 -0.00882
O20 0.00262 -0.00177 -0.00649
O21 0.00160 0.00246 0.00063
Mg1 -0.00124 -0.00004 0.00847
Hg1 -0.00394 0.00114 -0.01251
Hg2 0.00276 -0.00587 0.00473

B7 moved by -0.01500 -0.00001 0.00003
B1 -0.01477 -0.01186 -0.00545
B2 0.00021 -0.00554 0.00489
B3 0.00316 -0.00450 0.00040
B4 -0.01116 -0.00988 -0.00634
B5 -0.06230 -0.03233 -0.04687
B6 -0.00264 -0.00091 -0.00438
B7 0.59738 0.11953 0.32779
B8 0.00194 0.01681 -0.01830
B9 -0.00513 -0.00644 -0.00012
B10 0.00075 -0.00700 -0.00373
B11 0.00189 -0.00324 0.00080
B12 -0.08840 -0.04168 -0.04286
O1 0.00335 0.00710 -0.00459
O2 -0.00058 0.00099 0.00632
O3 0.00147 -0.00252 0.00081
O4 0.00054 -0.00251 -0.00587
O5 0.02740 -0.00290 0.01107
O6 -0.00362 0.00475 0.00205
O7 -0.26172 0.01594 -0.18978
O8 -0.00563 0.00398 0.00663
O9 0.01515 0.01703 0.00606
O10 0.00754 -0.00097 0.00688
O11 -0.00399 0.00420 0.00293
O12 0.01620 0.03293 0.00204
O13 0.00431 0.00392 -0.00236
O14 0.00186 0.00318 0.00086
O15 0.00538 -0.01020 0.01358
O16 -0.08577 0.03403 -0.05070
O17 -0.15065 -0.14296 -0.01961
O18 0.00450 -0.00414 0.00008
O19 -0.00054 -0.00033 0.00269
O20 0.00123 0.00496 0.00259
O21 -0.00031 -0.00062 -0.00516
Mg1 0.00191 0.00500 -0.00148
Hg1 0.00597 0.00960 0.00966
Hg2 -0.00489 0.00657 -0.00052

B7 moved by -0.00219 0.01484 -0.00002
B1 -0.01061 0.01853 0.00752
B2 -0.00661 0.01284 -0.00743
B3 0.00165 0.00172 0.00997
B4 -0.00306 0.00821 0.00258
B5 0.04875 -0.00336 0.06273
B6 -0.00706 0.00573 -0.00028
B7 -0.05545 -0.68151 0.08408
B8 -0.03523 -0.03458 -0.07191
B9 -0.00209 -0.01017 0.00530
B10 -0.00063 -0.00496 0.00364
B11 0.00310 -0.01739 0.00376
B12 -0.00021 -0.01626 0.01096
O1 0.00119 -0.00647 -0.00324
O2 -0.00571 -0.00670 0.00136
O3 0.00250 -0.00294 -0.00164
O4 0.00711 -0.00910 -0.00265
O5 0.00284 0.00324 0.00232
O6 -0.00367 0.00586 -0.00058
O7 -0.05155 0.07615 -0.04176
O8 -0.00565 0.01684 0.01972
O9 -0.01415 -0.01795 -0.01265
O10 0.01244 -0.01469 0.00346
O11 0.00015 0.00534 -0.00644
O12 0.00093 0.00931 -0.00723
O13 0.00402 0.00097 -0.00766
O14 0.00286 0.00132 -0.00617
O15 0.00086 0.04176 -0.02135
O16 -0.04118 0.25296 -0.09049
O17 0.13542 0.31777 0.05112
O18 0.01323 -0.00913 0.01299
O19 -0.00324 -0.00071 -0.00378
O20 0.00338 0.00014 -0.00384
O21 0.00100 -0.00372 0.00361
Mg1 0.00172 0.00462 -0.00324
Hg1 0.00165 0.05357 0.00952
Hg2 0.00135 0.00276 -0.00228

B7 moved by 0.00219 -0.01484 0.00002
B1 -0.01558 -0.02555 -0.00845
B2 0.00148 -0.01570 0.00464
B3 0.00460 -0.00811 0.00542
B4 0.00058 -0.00606 -0.00224
B5 -0.05702 -0.00326 -0.06907
B6 0.00975 -0.00718 0.00151
B7 0.02509 0.68141 -0.10817
B8 0.03326 0.03850 0.07034
B9 0.00470 0.00902 -0.00186
B10 -0.00039 -0.00169 -0.00262
B11 -0.00462 0.01252 -0.00202
B12 0.00133 0.01400 -0.00979
O1 -0.00037 0.00953 -0.00076
O2 0.00105 0.00833 0.00186
O3 -0.00289 -0.00099 -0.00710
O4 -0.00188 0.00662 -0.00470
O5 -0.00333 -0.00494 -0.00142
O6 0.00020 0.00134 -0.00041
O7 0.05824 -0.08002 0.04791
O8 0.00709 -0.01425 -0.01755
O9 0.01531 0.02956 0.01894
O10 0.00335 0.00544 0.00636
O11 -0.00343 0.00049 0.00655
O12 0.00073 -0.00961 0.00742
O13 -0.00237 -0.00126 0.00385
O14 0.00247 0.00080 -0.00263
O15 -0.00365 -0.03802 0.01565
O16 0.04748 -0.26896 0.09502
O17 -0.10761 -0.29965 -0.02460
O18 -0.00831 0.00597 -0.01587
O19 -0.00166 -0.00149 -0.00245
O20 0.00047 0.00297 -0.00010
O21 0.00023 0.00562 -0.00805
Mg1 -0.00105 0.00029 0.01027
Hg1 0.00028 -0.04347 -0.01231
Hg2 -0.00351 -0.00219 0.00646

B7 moved by -0.00118 -0.00649 0.01347
B1 -0.01426 -0.01278 -0.00300
B2 0.00078 -0.01178 -0.00305
B3 0.00400 -0.00048 0.01593
B4 0.00217 0.00678 0.00078
B5 -0.01137 0.02126 -0.02580
B6 0.01013 -0.00549 0.00672
B7 -0.18333 0.37031 -0.49923
B8 0.02982 0.00008 0.06419
B9 0.00455 0.01300 0.01101
B10 -0.00284 0.00168 0.00289
B11 -0.00831 0.01077 0.00968
B12 0.03808 0.03945 0.01743
O1 -0.00264 0.00360 0.00247
O2 -0.00154 0.00541 -0.00249
O3 -0.00265 -0.00036 -0.01160
O4 0.00042 0.00490 -0.00195
O5 -0.01325 -0.00642 -0.01319
O6 0.00313 0.00065 -0.00489
O7 0.15129 -0.04996 0.21511
O8 0.00513 -0.00569 -0.01538
O9 0.00796 0.01219 0.00936
O10 0.00493 -0.00015 0.00411
O11 -0.00040 -0.00396 -0.00153
O12 -0.00605 -0.02926 0.00561
O13 -0.00063 -0.00778 0.00140
O14 0.00351 -0.00154 -0.00817
O15 -0.00545 -0.02056 0.00321
O16 0.04431 -0.19170 0.17885
O17 -0.04151 -0.11294 0.07452
O18 -0.00538 0.00577 -0.01245
O19 -0.00506 -0.00320 -0.01192
O20 0.00339 -0.00048 -0.00461
O21 0.00028 0.00866 -0.00555
Mg1 -0.00088 -0.00383 0.01508
Hg1 -0.00584 -0.02798 -0.02137
Hg2 -0.00246 -0.00815 0.00782

B7 moved by 0.00118 0.00649 -0.01347
B1 -0.01196 0.00556 0.00194
B2 -0.00603 0.00899 0.00053
B3 0.00221 -0.00597 -0.00069
B4 -0.00476 -0.00474 -0.00041
B5 0.00237 -0.02798 0.01859
B6 -0.00741 0.00394 -0.00562
B7 0.18579 -0.35058 0.49413
B8 -0.03093 0.00366 -0.06520
B9 -0.00191 -0.01438 -0.00766
B10 0.00181 -0.00835 -0.00189
B11 0.00670 -0.01541 -0.00781
B12 -0.03751 -0.04214 -0.01656
O1 0.00352 -0.00053 -0.00658
O2 -0.00308 -0.00374 0.00582
O3 0.00227 -0.00355 0.00290
O4 0.00480 -0.00737 -0.00553
O5 0.01287 0.00472 0.01408
O6 -0.00657 0.00653 0.00387
O7 -0.15987 0.04642 -0.21782
O8 -0.00377 0.00826 0.01753
O9 -0.00664 -0.00043 -0.00301
O10 0.01084 -0.00898 0.00577
O11 -0.00289 0.00972 0.00174
O12 0.00784 0.02929 -0.00537
O13 0.00230 0.00758 -0.00528
O14 0.00182 0.00368 -0.00057
O15 0.00283 0.02408 -0.00833
O16 -0.03797 0.17647 -0.18053
O17 0.05184 0.11027 -0.05200
O18 0.01018 -0.00884 0.00960
O19 0.00016 0.00106 0.00579
O20 0.00046 0.00363 0.00069
O21 0.00094 -0.00694 0.00102
Mg1 0.00155 0.00872 -0.00812
Hg1 0.00790 0.03853 0.01856
Hg2 0.00035 0.00882 -0.00357

B8 moved by 0.01500 0.00001 -0.00003
B1 -0.00405 0.00645 0.00666
B2 -0.00282 -0.00114 -0.00498
B3 0.01039 -0.01513 0.00529
B4 -0.00297 0.00175 -0.00149
B5 -0.01501 0.04226 -0.04564
B6 0.04205 -0.03258 0.02009
B7 -0.00509 -0.03833 0.01723
B8 -0.51192 -0.02925 0.06746
B9 0.00102 -0.00456 0.00368
B10 0.00986 -0.00910 0.00638
B11 0.04776 -0.06214 -0.02622
B12 0.00396 -0.00144 0.00084
O1 0.00169 0.00072 -0.00085
O2 -0.00746 0.00162 -0.00187
O3 -0.01478 -0.00406 -0.01337
O4 0.00231 -0.00223 -0.00240
O5 -0.00042 0.00042 -0.00002
O6 -0.03064 0.01305 0.01286
O7 -0.00209 0.00219 0.00125
O8 0.16235 -0.01657 -0.05987
O9 -0.01227 -0.01628 0.00805
O10 0.00140 -0.00060 0.00605
O11 -0.00706 0.03292 0.00181
O12 -0.00051 0.00023 0.00046
O13 0.00180 0.00179 -0.00281
O14 -0.00095 0.00492 -0.00602
O15 0.17533 0.09600 0.00050
O16 0.04604 0.00667 -0.01919
O17 0.02898 0.00513 0.03227
O18 0.08808 -0.03765 0.00457
O19 -0.00188 0.00517 -0.00504
O20 0.00059 0.00191 -0.00211
O21 0.00309 -0.00147 0.00250
Mg1 -0.00644 0.02995 -0.01037
Hg1 0.00058 0.01629 -0.00173
Hg2 -0.00088 0.00312 0.00604

B8 moved by -0.01500 -0.00001 0.00003
B1 -0.02219 -0.01339 -0.00765
B2 -0.00241 -0.00179 0.00236
B3 -0.00420 0.00884 0.01009
B4 0.00039 0.00032 0.00187
B5 0.00641 -0.04874 0.03893
B6 -0.03982 0.03050 -0.01864
B7 0.00122 0.03153 -0.01588
B8 0.52052 0.01768 -0.08149
B9 0.00155 0.00321 -0.00031
B10 -0.01096 0.00246 -0.00527
B11 -0.05019 0.05735 0.02869
B12 -0.00302 -0.00155 0.00017
O1 -0.00082 0.00236 -0.00320
O2 0.00283 -0.00004 0.00515
O3 0.01465 0.00024 0.00468
O4 0.00291 -0.00013 -0.00496
O5 0.00024 -0.00206 0.00109
O6 0.02706 -0.00571 -0.01378
O7 0.00623 -0.00394 0.00287
O8 -0.17885 0.02486 0.07376
O9 0.01333 0.02789 -0.00191
O10 0.01457 -0.00875 0.00367
O11 0.00391 -0.02739 -0.00175
O12 0.00216 -0.00027 -0.00030
O13 -0.00012 -0.00198 -0.00109
O14 0.00630 -0.00278 -0.00279
O15 -0.16976 -0.08085 -0.00642
O16 -0.04692 0.00086 0.00612
O17 -0.01782 -0.00618 -0.01146
O18 -0.08296 0.03348 -0.00704
O19 -0.00302 -0.00740 -0.00113
O20 0.00329 0.00126 -0.00184
O21 -0.00185 0.00333 -0.00706
Mg1 0.00729 -0.02524 0.01758
Hg1 0.00138 -0.00551 -0.00122
Hg2 -0.00129 -0.00247 -0.00182

B8 moved by -0.00219 0.01484 -0.00002
B1 -0.01868 0.02613 0.00885
B2 -0.00293 -0.00198 -0.00386
B3 0.00115 0.01927 0.00975
B4 -0.00379 0.00193 0.00510
B5 0.01238 0.07865 -0.04592
B6 -0.07217 0.04980 -0.00887
B7 -0.01626 -0.03708 -0.02370
B8 0.04239 -0.58377 0.07991
B9 -0.00089 0.00423 -0.00243
B10 -0.00167 0.00433 0.01119
B11 -0.03131 0.02261 0.02640
B12 -0.00074 -0.00209 -0.00210
O1 0.00143 0.00201 -0.00307
O2 -0.00492 -0.01400 0.00147
O3 0.03181 -0.00317 0.01573
O4 0.00261 -0.00069 -0.00369
O5 0.00033 -0.00253 0.00358
O6 0.00554 0.00064 -0.01290
O7 0.00226 0.00658 0.00215
O8 -0.04279 0.09316 0.01620
O9 -0.00953 -0.02999 -0.00220
O10 0.02969 -0.03420 -0.00601
O11 0.00572 -0.01529 -0.00526
O12 0.00198 -0.00015 -0.00108
O13 0.00150 -0.00370 -0.00229
O14 0.00222 -0.00705 -0.00556
O15 0.06991 0.15851 -0.00128
O16 -0.00791 0.08848 -0.00875
O17 0.02071 0.00530 0.03269
O18 -0.04777 0.17937 -0.05995
O19 -0.00392 -0.01251 0.00069
O20 0.00436 0.00298 -0.00902
O21 -0.00141 0.00500 0.00245
Mg1 0.02529 -0.00196 -0.01620
Hg1 0.00636 0.00873 0.01632
Hg2 -0.00094 -0.00756 -0.00834

B8 moved by 0.00219 -0.01484 0.00002
B1 -0.00748 -0.03324 -0.00989
B2 -0.00229 -0.00095 0.00122
B3 0.00509 -0.02577 0.00563
B4 0.00124 0.00017 -0.00474
B5 -0.02022 -0.08485 0.03889
B6 0.07527 -0.05242 0.01077
B7 0.01230 0.02996 0.02514
B8 -0.06288 0.60266 -0.09404
B9 0.00349 -0.00563 0.00586
B10 0.00069 -0.01114 -0.01016
B11 0.02931 -0.02799 -0.02423
B12 0.00169 -0.00092 0.00317
O1 -0.00058 0.00107 -0.00096
O2 0.00033 0.01572 0.00180
O3 -0.03232 -0.00063 -0.02464
O4 0.00260 -0.00168 -0.00364
O5 -0.00053 0.00090 -0.00255
O6 -0.00927 0.00675 0.01210
O7 0.00193 -0.00836 0.00196
O8 0.04327 -0.09017 -0.01331
O9 0.01058 0.04180 0.00836
O10 -0.01402 0.02516 0.01579
O11 -0.00895 0.02125 0.00537
O12 -0.00031 0.00009 0.00121
O13 0.00017 0.00353 -0.00162
O14 0.00313 0.00928 -0.00326
O15 -0.06297 -0.14624 -0.00452
O16 0.00777 -0.08137 -0.00379
O17 -0.00965 -0.00615 -0.01202
O18 0.06217 -0.20553 0.06834
O19 -0.00099 0.01038 -0.00690
O20 -0.00053 0.00018 0.00510
O21 0.00267 -0.00319 -0.00699
Mg1 -0.02490 0.00702 0.02349
Hg1 -0.00453 0.00201 -0.01951
Hg2 -0.00122 0.00828 0.01259

B8 moved by -0.00118 -0.00649 0.01347
B1 -0.00936 -0.02410 -0.00977
B2 -0.00789 0.00304 0.01084
B3 -0.00211 -0.00461 0.01118
B4 -0.00136 0.00941 0.01144
B5 -0.03452 -0.06269 0.01031
B6 0.05627 -0.03760 0.00373
B7 0.01996 -0.04585 0.04445
B8 0.11416 0.35789 -0.33209
B9 0.00690 -0.00507 0.01504
B10 -0.00757 0.00330 -0.00060
B11 -0.01933 0.03378 0.01563
B12 0.01187 0.00037 0.01230
O1 0.00189 -0.00349 -0.00672
O2 0.00165 0.00765 0.00691
O3 -0.01660 0.00472 -0.02175
O4 0.00483 -0.00413 -0.00851
O5 -0.00631 0.00193 -0.00895
O6 0.01116 -0.00344 -0.01067
O7 -0.01503 0.00419 -0.01527
O8 -0.05386 -0.03348 0.08683
O9 0.01089 0.02921 0.00840
O10 -0.01317 0.02058 0.01948
O11 -0.00028 -0.01285 0.00123
O12 -0.00673 -0.00408 -0.00834
O13 0.00107 0.00122 -0.00996
O14 0.00567 0.00030 -0.00521
O15 -0.05435 -0.08784 0.06238
O16 -0.01278 -0.04171 0.00266
O17 0.00835 0.01505 0.00568
O18 0.02593 -0.13793 0.09941
O19 -0.00473 0.00500 -0.01248
O20 0.00527 -0.00273 -0.00921
O21 0.00375 -0.00288 -0.01906
Mg1 -0.02340 -0.02333 0.03114
Hg1 -0.00152 0.03885 -0.00225
Hg2 0.00129 0.00134 0.02179

B8 moved by 0.00118 0.00649 -0.01347
B1 -0.01684 0.01697 0.00873
B2 0.00261 -0.00590 -0.01341
B3 0.00834 -0.00194 0.00410
B4 -0.00120 -0.00733 -0.01110
B5 0.02638 0.05633 -0.01640
B6 -0.05341 0.03551 -0.00241
B7 -0.02452 0.03919 -0.04426
B8 -0.11834 -0.34346 0.33214
B9 -0.00433 0.00368 -0.01168
B10 0.00660 -0.01002 0.00154
B11 0.01771 -0.03877 -0.01379
B12 -0.01091 -0.00335 -0.01126
O1 -0.00103 0.00655 0.00267
O2 -0.00626 -0.00595 -0.00361
O3 0.01613 -0.00857 0.01301
O4 0.00041 0.00166 0.00108
O5 0.00611 -0.00356 0.01002
O6 -0.01480 0.01076 0.00987
O7 0.01916 -0.00591 0.01942
O8 0.05224 0.03702 -0.08377
O9 -0.00979 -0.01737 -0.00229
O10 0.02887 -0.02964 -0.00966
O11 -0.00303 0.01875 -0.00107
O12 0.00841 0.00404 0.00850
O13 0.00061 -0.00140 0.00609
O14 -0.00034 0.00190 -0.00355
O15 0.05418 0.09367 -0.06693
O16 0.01082 0.04943 -0.02277
O17 0.00254 -0.01612 0.01478
O18 -0.01580 0.12143 -0.09797
O19 -0.00016 -0.00710 0.00633
O20 -0.00147 0.00586 0.00531
O21 -0.00247 0.00468 0.01438
Mg1 0.02353 0.02785 -0.02382
Hg1 0.00341 -0.02823 -0.00072
Hg2 -0.00336 -0.00065 -0.01749

B9 moved by 0.01500 0.00001 -0.00003
B1 -0.00747 -0.00067 0.00298
B2 0.00092 0.00044 -0.00211
B3 0.04636 0.01811 0.05103
B4 -0.02294 -0.02132 -0.00554
B5 -0.00291 -0.00111 0.00262
B6 -0.00824 -0.00338 -0.00273
B7 0.00446 -0.00575 0.00369
B8 -0.00128 -0.00017 0.00403
B9 -0.52154 -0.06499 -0.28473
B10 0.00617 0.00057 -0.00267
B11 0.00050 0.00664 -0.00101
B12 0.07397 -0.01554 0.05074
O1 0.00113 -0.00306 0.00251
O2 -0.01222 0.00185 -0.00752
O3 -0.00181 -0.00260 0.00391
O4 0.00007 -0.00298 -0.00456
O5 0.18544 0.09537 0.08286
O6 -0.00323 0.00112 0.00136
O7 -0.02186 -0.00372 -0.00384
O8 0.00203 -0.00149 -0.00009
O9 -0.00164 0.00206 0.00008
O10 0.00772 -0.00272 0.00445
O11 -0.00376 -0.01211 -0.00627
O12 0.00017 0.02273 -0.00410
O13 0.10403 0.04657 -0.00791
O14 -0.01528 -0.00663 -0.00222
O15 -0.00108 0.00261 -0.00507
O16 -0.00203 0.00545 -0.01061
O17 0.00417 -0.00278 0.00589
O18 0.00560 0.00354 -0.00537
O19 0.15982 -0.07018 0.13456
O20 0.00683 -0.00051 0.00100
O21 0.00490 0.00392 0.00201
Mg1 0.01051 -0.01433 0.00778
Hg1 0.00442 0.00530 0.00004
Hg2 -0.00190 0.01973 -0.00519

B9 moved by -0.01500 -0.00001 0.00003
B1 -0.01872 -0.00637 -0.00402
B2 -0.00607 -0.00333 -0.00051
B3 -0.03968 -0.02441 -0.03656
B4 0.01981 0.02312 0.00591
B5 -0.00582 -0.00591 -0.00907
B6 0.01089 0.00186 0.00388
B7 -0.00822 -0.00073 -0.00217
B8 -0.00075 0.00429 -0.00621
B9 0.51443 0.04420 0.28819
B10 -0.00722 -0.00766 0.00370
B11 -0.00192 -0.01153 0.00277
B12 -0.07259 0.01297 -0.04859
O1 -0.00019 0.00600 -0.00644
O2 0.00736 -0.00026 0.01061
O3 0.00144 -0.00138 -0.01263
O4 0.00512 0.00068 -0.00275
O5 -0.17560 -0.08583 -0.07191
O6 -0.00035 0.00618 -0.00232
O7 0.02639 0.00175 0.00791
O8 -0.00070 0.00416 0.00247
O9 0.00272 0.00949 0.00612
O10 0.00807 -0.00649 0.00539
O11 0.00038 0.01797 0.00647
O12 0.00163 -0.02269 0.00428
O13 -0.10094 -0.04328 0.00302
O14 0.02048 0.00894 -0.00637
O15 -0.00144 0.00123 -0.00023
O16 0.00162 0.00213 -0.00193
O17 0.00676 0.00171 0.01470
O18 -0.00077 -0.00665 0.00230
O19 -0.16710 0.07270 -0.15006
O20 -0.00280 0.00373 -0.00499
O21 -0.00368 -0.00209 -0.00655
Mg1 -0.00978 0.01934 -0.00084
Hg1 -0.00239 0.00530 -0.00305
Hg2 -0.00031 -0.01914 0.00949

B9 moved by -0.00219 0.01484 -0.00002
B1 -0.01571 -0.00759 -0.00324
B2 -0.00236 0.01709 0.00773
B3 -0.01730 -0.04873 -0.00525
B4 -0.06464 0.06572 -0.04112
B5 -0.00357 -0.00471 0.00092
B6 0.00329 0.00184 -0.00758
B7 0.00280 -0.01164 0.01158
B8 -0.00482 0.00675 -0.00496
B9 0.02682 -0.75782 0.20517
B10 -0.00465 -0.01285 0.01247
B11 -0.00144 0.00046 0.01429
B12 0.01527 -0.05152 0.01971
O1 0.00004 -0.02036 0.00402
O2 0.00654 0.00120 0.01397
O3 -0.00105 -0.00647 -0.00161
O4 0.00233 -0.00959 -0.00601
O5 0.06860 0.17244 0.05258
O6 -0.00111 0.00229 -0.00857
O7 -0.01163 0.00204 -0.01018
O8 0.00243 -0.00150 -0.00001
O9 0.00100 0.00758 0.00358
O10 0.00803 -0.00377 0.00849
O11 -0.00399 0.01912 -0.00137
O12 0.01786 0.02769 0.00563
O13 0.02527 0.38728 -0.08812
O14 0.01412 0.01925 -0.01021
O15 -0.00100 0.00246 -0.00418
O16 -0.00200 0.01142 -0.00365
O17 0.00472 -0.00098 0.00576
O18 0.00434 -0.00700 0.00272
O19 -0.09923 0.17005 -0.13532
O20 0.02343 -0.00977 -0.00810
O21 0.00288 -0.01555 -0.01048
Mg1 -0.00729 0.01962 -0.00639
Hg1 0.00792 0.01073 -0.01748
Hg2 0.00417 0.02482 0.00524

B9 moved by 0.00219 -0.01484 0.00002
B1 -0.01046 0.00055 0.00229
B2 -0.00290 -0.02002 -0.01025
B3 0.02370 0.04275 0.02067
B4 0.06286 -0.06506 0.04244
B5 -0.00515 -0.00230 -0.00739
B6 -0.00059 -0.00342 0.00874
B7 -0.00674 0.00512 -0.01026
B8 0.00282 -0.00263 0.00270
B9 -0.01901 0.79610 -0.21396
B10 0.00375 0.00634 -0.01161
B11 -0.00005 -0.00541 -0.01265
B12 -0.01468 0.04921 -0.01906
O1 0.00099 0.02331 -0.00801
O2 -0.01136 0.00044 -0.01097
O3 0.00064 0.00259 -0.00710
O4 0.00291 0.00724 -0.00135
O5 -0.06311 -0.17235 -0.04777
O6 -0.00238 0.00493 0.00768
O7 0.01617 -0.00395 0.01454
O8 -0.00113 0.00419 0.00244
O9 0.00008 0.00396 0.00259
O10 0.00775 -0.00541 0.00133
O11 0.00075 -0.01331 0.00162
O12 -0.01651 -0.02795 -0.00562
O13 -0.03070 -0.42842 0.09973
O14 -0.00882 -0.01725 0.00147
O15 -0.00153 0.00136 -0.00108
O16 0.00164 -0.00386 -0.00880
O17 0.00627 -0.00004 0.01485
O18 0.00046 0.00388 -0.00576
O19 0.09016 -0.17204 0.12165
O20 -0.01990 0.01304 0.00424
O21 -0.00159 0.01731 0.00589
Mg1 0.00783 -0.01469 0.01323
Hg1 -0.00594 -0.00004 0.01449
Hg2 -0.00616 -0.02417 -0.00098

B9 moved by -0.00118 -0.00649 0.01347
B1 -0.00743 0.00288 0.00807
B2 -0.00184 -0.01333 -0.00750
B3 0.05393 0.04280 0.05972
B4 0.04454 -0.05569 0.02575
B5 0.00006 0.00161 0.00406
B6 -0.00667 -0.00919 0.00830
B7 -0.00340 0.00434 0.00661
B8 0.00251 -0.00310 0.01166
B9 -0.18158 0.50376 -0.57655
B10 0.00511 0.01583 -0.01582
B11 0.00205 0.00998 -0.01186
B12 0.02498 0.01955 0.01286
O1 0.00167 0.01463 -0.00563
O2 -0.01399 0.00208 -0.01749
O3 -0.00025 0.00386 0.00065
O4 0.00231 0.00351 -0.00248
O5 0.01980 -0.03847 0.08463
O6 -0.00377 0.00029 0.00947
O7 0.00202 -0.00530 -0.00067
O8 0.00165 -0.00090 -0.00068
O9 -0.00298 -0.00097 -0.00186
O10 0.00847 -0.00284 -0.00006
O11 -0.00290 -0.02294 -0.00450
O12 -0.01490 -0.00290 -0.00735
O13 -0.03150 -0.28691 0.13480
O14 -0.01506 -0.02316 0.00285
O15 -0.00195 0.00160 -0.00593
O16 -0.00109 0.00102 -0.01640
O17 0.00224 -0.00444 0.00535
O18 0.00188 0.00776 -0.00910
O19 0.13092 -0.15562 0.27335
O20 -0.02225 0.00956 0.01114
O21 0.00165 0.01321 0.00898
Mg1 0.01180 -0.02526 0.01077
Hg1 -0.00260 -0.00328 0.01426
Hg2 -0.00337 -0.00391 -0.00941

B9 moved by 0.00118 0.00649 -0.01347
B1 -0.01873 -0.01003 -0.00911
B2 -0.00336 0.01036 0.00482
B3 -0.04852 -0.04946 -0.04489
B4 -0.04672 0.05680 -0.02563
B5 -0.00882 -0.00865 -0.01058
B6 0.00950 0.00779 -0.00716
B7 -0.00063 -0.01071 -0.00531
B8 -0.00455 0.00731 -0.01389
B9 0.20798 -0.49338 0.60171
B10 -0.00615 -0.02258 0.01688
B11 -0.00355 -0.01497 0.01371
B12 -0.02391 -0.02203 -0.01242
O1 -0.00074 -0.01154 0.00175
O2 0.00932 -0.00042 0.02055
O3 -0.00021 -0.00784 -0.00948
O4 0.00290 -0.00580 -0.00482
O5 -0.02160 0.03570 -0.08477
O6 0.00029 0.00695 -0.01048
O7 0.00257 0.00339 0.00506
O8 -0.00030 0.00356 0.00304
O9 0.00407 0.01258 0.00808
O10 0.00727 -0.00637 0.00993
O11 -0.00035 0.02903 0.00472
O12 0.01651 0.00260 0.00764
O13 0.03113 0.26409 -0.13524
O14 0.02063 0.02550 -0.01167
O15 -0.00058 0.00219 0.00065
O16 0.00076 0.00649 0.00391
O17 0.00876 0.00340 0.01531
O18 0.00292 -0.01100 0.00609
O19 -0.15583 0.16605 -0.30248
O20 0.02609 -0.00633 -0.01509
O21 -0.00044 -0.01135 -0.01356
Mg1 -0.01135 0.03039 -0.00376
Hg1 0.00450 0.01384 -0.01725
Hg2 0.00119 0.00443 0.01377

B10 moved by 0.01500 0.00001 -0.00003
B1 -0.01552 -0.00278 -0.00652
B2 0.00719 0.00006 0.00356
B3 0.01190 0.03928 -0.00037
B4 0.05450 -0.01951 -0.03985
B5 -0.00546 -0.00673 -0.00387
B6 0.00002 -0.00145 -0.00116
B7 -0.00322 -0.00355 -0.00213
B8 0.00937 0.00234 -0.00793
B9 0.00800 -0.00377 0.00696
B10 -0.65435 0.01786 0.27476
B11 0.08045 -0.01359 -0.05161
B12 -0.00214 -0.01316 0.00481
O1 -0.01539 -0.00316 0.00852
O2 -0.00211 -0.00328 0.00469
O3 0.00402 0.00135 -0.00670
O4 0.00387 -0.00102 -0.00527
O5 -0.00177 0.00102 -0.00302
O6 0.21099 -0.14434 -0.05773
O7 0.00575 0.00146 0.00283
O8 -0.02162 0.01451 0.01184
O9 0.00257 0.00717 0.00589
O10 0.00825 -0.00522 0.00733
O11 -0.01445 -0.01616 0.00949
O12 0.00111 0.01850 0.01238
O13 -0.01871 0.00884 -0.00485
O14 0.09700 0.02844 -0.02749
O15 -0.00019 -0.00035 -0.00404
O16 -0.00085 0.00544 -0.00177
O17 0.00564 0.00066 0.01245
O18 0.00022 -0.00031 -0.00157
O19 -0.00242 -0.00216 -0.00836
O20 0.26978 0.07302 -0.13565
O21 -0.01112 -0.00232 -0.00552
Mg1 0.00472 -0.00076 0.00785
Hg1 0.00032 0.00402 -0.00423
Hg2 -0.01634 0.01965 0.00631

B10 moved by -0.01500 -0.00001 0.00003
B1 -0.01063 -0.00433 0.00567
B2 -0.01240 -0.00305 -0.00616
B3 -0.00621 -0.04526 0.01539
B4 -0.05756 0.02097 0.04132
B5 -0.00320 -0.00019 -0.00257
B6 0.00275 -0.00006 0.00237
B7 -0.00070 -0.00291 0.00358
B8 -0.01138 0.00172 0.00571
B9 -0.00544 0.00279 -0.00371
B10 0.66252 0.00561 -0.28533
B11 -0.08136 0.00765 0.05245
B12 0.00314 0.01024 -0.00388
O1 0.01609 0.00632 -0.01236
O2 -0.00242 0.00505 -0.00164
O3 -0.00445 -0.00532 -0.00210
O4 0.00138 -0.00128 -0.00203
O5 0.00153 -0.00276 0.00410
O6 -0.20301 0.13623 0.05099
O7 -0.00149 -0.00337 0.00136
O8 0.02320 -0.01185 -0.00963
O9 -0.00152 0.00436 0.00023
O10 0.00751 -0.00398 0.00249
O11 0.01134 0.02190 -0.00930
O12 0.00052 -0.01876 -0.01243
O13 0.02047 -0.00926 0.00082
O14 -0.09286 -0.02948 0.01979
O15 -0.00236 0.00417 -0.00116
O16 0.00047 0.00213 -0.01080
O17 0.00532 -0.00174 0.00814
O18 0.00456 -0.00281 -0.00150
O19 -0.00229 -0.00008 0.00229
O20 -0.28566 -0.08015 0.14861
O21 0.01235 0.00420 0.00100
Mg1 -0.00411 0.00570 -0.00085
Hg1 0.00161 0.00655 0.00131
Hg2 0.01429 -0.01896 -0.00215

B10 moved by -0.00219 0.01484 -0.00002
B1 -0.02055 0.00403 -0.02195
B2 -0.00625 0.00153 -0.00610
B3 0.08053 0.02395 -0.04420
B4 0.00146 -0.01998 -0.01166
B5 -0.00912 -0.01934 -0.00186
B6 0.00110 0.01088 0.00568
B7 0.00185 -0.00430 0.00646
B8 -0.00825 0.00895 0.01003
B9 0.00442 -0.00927 0.01819
B10 0.08688 -0.86358 0.09100
B11 -0.05773 -0.03996 0.05500
B12 -0.00391 0.00024 0.01621
O1 0.00065 0.00243 0.00051
O2 -0.00693 -0.01534 0.02107
O3 -0.00056 -0.01406 -0.00770
O4 0.00385 -0.00145 0.00344
O5 0.00104 -0.00354 -0.00687
O6 -0.16861 0.26576 0.04623
O7 -0.00007 -0.00238 -0.00365
O8 0.02055 -0.00987 -0.01604
O9 0.00481 0.01354 0.01253
O10 0.01211 -0.01252 0.00455
O11 -0.01222 0.04938 0.00045
O12 0.00363 0.01085 0.00042
O13 -0.00858 0.01969 -0.00488
O14 0.03346 0.44840 -0.09310
O15 -0.00233 0.00979 -0.01082
O16 -0.00075 0.00253 -0.01231
O17 0.00498 0.00088 0.00867
O18 0.00582 -0.00967 -0.00259
O19 -0.02368 -0.01125 -0.00807
O20 0.05144 0.11234 -0.03406
O21 0.00288 -0.00416 -0.00085
Mg1 -0.00096 0.02188 0.00346
Hg1 0.00286 0.00219 -0.00661
Hg2 0.00621 0.03143 -0.01056

B10 moved by 0.00219 -0.01484 0.00002
B1 -0.00567 -0.01115 0.02091
B2 0.00114 -0.00437 0.00350
B3 -0.07376 -0.02950 0.05903
B4 -0.00367 0.02148 0.01178
B5 0.00040 0.01223 -0.00451
B6 0.00153 -0.01237 -0.00460
B7 -0.00574 -0.00219 -0.00499
B8 0.00620 -0.00474 -0.01228
B9 -0.00186 0.00774 -0.01470
B10 -0.11812 0.82938 -0.06818
B11 0.05644 0.03464 -0.05316
B12 0.00478 -0.00335 -0.01501
O1 -0.00001 0.00055 -0.00432
O2 0.00237 0.01703 -0.01794
O3 0.00019 0.01014 -0.00099
O4 0.00132 -0.00093 -0.01082
O5 -0.00119 0.00195 0.00787
O6 0.18612 -0.27496 -0.05498
O7 0.00435 0.00052 0.00779
O8 -0.01911 0.01246 0.01823
O9 -0.00369 -0.00192 -0.00633
O10 0.00369 0.00331 0.00534
O11 0.00846 -0.04346 0.00005
O12 -0.00191 -0.01068 -0.00016
O13 0.01021 -0.01971 0.00097
O14 -0.01930 -0.40416 0.07076
O15 -0.00019 -0.00601 0.00550
O16 0.00037 0.00506 -0.00025
O17 0.00598 -0.00193 0.01191
O18 -0.00095 0.00648 -0.00043
O19 0.01872 0.00902 0.00188
O20 -0.04761 -0.10702 0.02966
O21 -0.00164 0.00592 -0.00371
Mg1 0.00166 -0.01685 0.00356
Hg1 -0.00095 0.00843 0.00356
Hg2 -0.00854 -0.03104 0.01510

B10 moved by -0.00118 -0.00649 0.01347
B1 -0.00938 -0.01574 0.01388
B2 -0.00338 -0.00694 -0.00180
B3 -0.04742 -0.04837 0.04167
B4 -0.04209 0.01819 0.04371
B5 0.00270 -0.00135 0.01041
B6 -0.00009 -0.00553 -0.00253
B7 0.00035 0.00067 0.00297
B8 0.00580 0.00944 -0.00049
B9 -0.00395 0.01398 -0.01785
B10 0.30745 0.46560 -0.44441
B11 -0.02250 0.03197 0.00230
B12 0.00380 0.01341 -0.00945
O1 0.00630 0.00488 -0.00877
O2 -0.00130 0.01064 -0.00699
O3 -0.00215 0.00315 0.00133
O4 -0.00083 0.00116 -0.00738
O5 0.00027 -0.00315 0.00829
O6 -0.00125 -0.05727 0.07047
O7 -0.00152 -0.00380 0.00217
O8 -0.00331 -0.00207 0.00457
O9 -0.00149 0.00664 -0.00574
O10 0.00513 0.00207 0.00369
O11 0.01090 -0.01067 -0.00352
O12 -0.00068 -0.01902 -0.00908
O13 0.01700 -0.02145 0.00238
O14 -0.04206 -0.25634 0.12295
O15 -0.00705 -0.00632 -0.00726
O16 -0.00206 -0.00088 -0.01060
O17 0.00089 -0.00257 0.00440
O18 0.00159 -0.00118 -0.00030
O19 0.01720 0.00682 0.00743
O20 -0.19833 -0.10015 0.17931
O21 0.00734 0.00741 0.00072
Mg1 -0.00148 -0.00594 -0.00085
Hg1 0.00285 0.00887 0.01111
Hg2 0.00277 -0.03620 0.00329

B10 moved by 0.00118 0.00649 -0.01347
B1 -0.01688 0.00882 -0.01487
B2 -0.00171 0.00397 -0.00097
B3 0.05439 0.04276 -0.02610
B4 0.03866 -0.01633 -0.04333
B5 -0.01154 -0.00569 -0.01697
B6 0.00282 0.00410 0.00380
B7 -0.00430 -0.00716 -0.00156
B8 -0.00801 -0.00539 -0.00153
B9 0.00648 -0.01534 0.02113
B10 -0.29092 -0.48960 0.43755
B11 0.02088 -0.03730 0.00020
B12 -0.00290 -0.01631 0.01036
O1 -0.00544 -0.00180 0.00492
O2 -0.00341 -0.00909 0.01018
O3 0.00170 -0.00716 -0.01010
O4 0.00598 -0.00345 0.00010
O5 -0.00039 0.00151 -0.00715
O6 -0.00475 0.06720 -0.07099
O7 0.00582 0.00191 0.00204
O8 0.00493 0.00460 -0.00246
O9 0.00260 0.00488 0.01195
O10 0.01069 -0.01136 0.00611
O11 -0.01416 0.01681 0.00351
O12 0.00242 0.01888 0.00926
O13 -0.01520 0.02126 -0.00620
O14 0.05063 0.27919 -0.13341
O15 0.00466 0.01035 0.00200
O16 0.00173 0.00846 -0.00197
O17 0.01013 0.00152 0.01623
O18 0.00325 -0.00198 -0.00280
O19 -0.02189 -0.00896 -0.01357
O20 0.18361 0.09699 -0.17487
O21 -0.00612 -0.00556 -0.00516
Mg1 0.00211 0.01096 0.00790
Hg1 -0.00086 0.00177 -0.01404
Hg2 -0.00498 0.03652 0.00083

B11 moved by 0.01500 0.00001 -0.00003
B1 -0.01578 -0.00654 0.00058
B2 -0.00804 0.00270 -0.00144
B3 -0.01837 -0.01068 0.02699
B4 0.00499 -0.00284 -0.00424
B5 0.00292 0.00101 -0.00556
B6 0.01056 -0.00282 0.00614
B7 -0.00461 0.00021 -0.00619
B8 0.04774 -0.02191 -0.02897
B9 0.00248 -0.00121 0.00465
B10 0.08012 -0.04918 -0.03809
B11 -0.54294 0.05210 0.28247
B12 -0.00068 -0.00409 -0.00203
O1 -0.00057 0.00144 -0.00059
O2 0.00461 -0.00411 0.00083
O3 -0.00087 -0.00586 -0.01187
O4 0.00512 -0.00239 0.00223
O5 -0.00055 -0.00032 0.00111
O6 0.21874 0.05469 -0.13565
O7 0.00549 -0.00069 0.00518
O8 0.14351 -0.11360 -0.06467
O9 -0.00067 0.00504 0.00251
O10 0.00724 -0.00359 0.00392
O11 0.10228 0.07307 -0.03904
O12 0.00152 0.00253 0.00284
O13 0.00184 0.00334 -0.00259
O14 0.00615 0.02717 -0.01326
O15 -0.01977 -0.00425 0.00104
O16 -0.00381 0.00648 0.00727
O17 0.00448 -0.00142 0.01132
O18 -0.01030 0.00566 -0.00193
O19 -0.00117 -0.00194 -0.00673
O20 -0.02608 0.00124 0.00655
O21 0.00147 -0.00075 -0.00693
Mg1 -0.00478 -0.00956 0.01535
Hg1 0.00066 -0.00073 -0.00742
Hg2 0.00713 0.01183 -0.00377

B11 moved by -0.01500 -0.00001 0.00003
B1 -0.01035 -0.00040 -0.00151
B2 0.00283 -0.00566 -0.00122
B3 0.02526 0.00417 -0.01179
B4 -0.00766 0.00495 0.00466
B5 -0.01169 -0.00779 -0.00116
B6 -0.00785 0.00132 -0.00497
B7 0.00065 -0.00676 0.00765
B8 -0.05015 0.02509 0.02638
B9 0.00002 -0.00012 -0.00136
B10 -0.08180 0.04276 0.04033
B11 0.55765 -0.04181 -0.29631
B12 0.00158 0.00112 0.00305
O1 0.00145 0.00168 -0.00345
O2 -0.00943 0.00583 0.00238
O3 0.00046 0.00194 0.00314
O4 0.00008 0.00008 -0.00953
O5 0.00040 -0.00133 -0.00001
O6 -0.23698 -0.05313 0.15254
O7 -0.00121 -0.00120 -0.00101
O8 -0.14077 0.10905 0.06379
O9 0.00170 0.00641 0.00369
O10 0.00855 -0.00566 0.00591
O11 -0.10791 -0.06927 0.03959
O12 0.00019 -0.00261 -0.00270
O13 -0.00016 -0.00357 -0.00125
O14 -0.00092 -0.02514 0.00454
O15 0.01742 0.00816 -0.00616
O16 0.00351 0.00112 -0.01999
O17 0.00659 0.00036 0.00935
O18 0.01534 -0.00884 -0.00111
O19 -0.00370 -0.00013 0.00069
O20 0.02963 0.00201 -0.01062
O21 -0.00018 0.00262 0.00244
Mg1 0.00545 0.01458 -0.00839
Hg1 0.00129 0.01136 0.00446
Hg2 -0.00926 -0.01117 0.00799

B11 moved by -0.00219 0.01484 -0.00002
B1 -0.02399 0.00461 -0.00610
B2 -0.00007 -0.00675 -0.00915
B3 -0.03906 0.10480 0.02829
B4 0.00482 -0.00560 0.00434
B5 -0.00278 -0.02942 -0.00278
B6 -0.00649 0.01721 0.00528
B7 -0.00078 -0.01854 0.00905
B8 -0.06690 0.02176 0.04557
B9 0.01016 0.00364 0.01792
B10 -0.02255 -0.03606 0.02470
B11 0.11098 -0.91098 0.01245
B12 0.00315 -0.00165 0.00669
O1 0.00135 0.00496 -0.00190
O2 0.00855 -0.02071 0.00989
O3 -0.00395 -0.01041 -0.00017
O4 0.00060 -0.00025 -0.00173
O5 -0.00543 -0.00428 -0.00460
O6 0.02265 0.11175 -0.03936
O7 -0.00144 0.00022 -0.00199
O8 -0.12457 0.29617 0.09066
O9 0.00906 0.01147 0.00714
O10 0.01491 -0.01749 0.00228
O11 0.05401 0.41829 -0.09695
O12 -0.00183 0.00075 -0.00345
O13 -0.00321 0.00327 -0.01341
O14 0.02268 0.00880 -0.02148
O15 0.01548 0.02619 -0.01573
O16 0.00507 -0.00013 -0.03338
O17 0.00463 0.00782 0.01297
O18 0.02266 -0.02392 -0.00295
O19 -0.00506 -0.02160 -0.01816
O20 -0.00116 0.00954 -0.00151
O21 0.00304 -0.00113 0.00870
Mg1 -0.00285 0.04482 -0.00920
Hg1 0.00142 0.01319 0.00040
Hg2 -0.00307 -0.00034 -0.00231

B11 moved by 0.00219 -0.01484 0.00002
B1 -0.00228 -0.01170 0.00509
B2 -0.00518 0.00391 0.00653
B3 0.04509 -0.10932 -0.01299
B4 -0.00731 0.00757 -0.00414
B5 -0.00601 0.02236 -0.00364
B6 0.00922 -0.01873 -0.00413
B7 -0.00317 0.01214 -0.00762
B8 0.06534 -0.01835 -0.04809
B9 -0.00754 -0.00506 -0.01443
B10 0.02174 0.02834 -0.02375
B11 -0.14307 0.89155 0.01895
B12 -0.00225 -0.00137 -0.00565
O1 -0.00052 -0.00189 -0.00211
O2 -0.01325 0.02238 -0.00664
O3 0.00366 0.00650 -0.00863
O4 0.00462 -0.00210 -0.00555
O5 0.00525 0.00266 0.00564
O6 -0.02386 -0.10280 0.03638
O7 0.00573 -0.00212 0.00616
O8 0.14426 -0.32045 -0.10277
O9 -0.00790 0.00015 -0.00093
O10 0.00088 0.00828 0.00757
O11 -0.04755 -0.37288 0.08418
O12 0.00354 -0.00075 0.00365
O13 0.00483 -0.00333 0.00950
O14 -0.01720 -0.00630 0.01255
O15 -0.01834 -0.02247 0.01050
O16 -0.00550 0.00773 0.02094
O17 0.00635 -0.00887 0.00761
O18 -0.01774 0.02066 -0.00003
O19 0.00015 0.01940 0.01196
O20 0.00472 -0.00628 -0.00220
O21 -0.00181 0.00294 -0.01336
Mg1 0.00363 -0.04035 0.01639
Hg1 0.00053 -0.00261 -0.00345
Hg2 0.00096 0.00118 0.00652

B11 moved by -0.00118 -0.00649 0.01347
B1 -0.00695 -0.01083 -0.00128
B2 -0.00131 -0.00539 0.00941
B3 0.04828 -0.05461 -0.02542
B4 -0.00459 0.00852 0.01100
B5 -0.00729 0.00279 0.00257
B6 -0.00481 -0.00629 -0.00978
B7 -0.00200 0.00555 0.00808
B8 -0.00381 0.01592 0.00456
B9 -0.00450 0.00947 -0.01304
B10 -0.04927 0.05937 0.01283
B11 0.28971 0.40926 -0.46468
B12 0.00306 0.00402 0.00211
O1 0.00137 0.00119 -0.00643
O2 -0.01028 0.01230 0.00017
O3 0.00284 0.00567 0.00354
O4 0.00276 0.00006 -0.01054
O5 0.00080 -0.00222 0.00198
O6 -0.18766 -0.10282 0.22986
O7 -0.00054 -0.00355 -0.00168
O8 -0.01944 -0.03941 0.06675
O9 -0.00333 0.00852 0.00169
O10 0.00567 0.00185 0.00765
O11 -0.07299 -0.25719 0.14586
O12 -0.00081 -0.00557 -0.00344
O13 0.00133 -0.01136 0.00154
O14 -0.01171 -0.02957 0.01643
O15 0.00118 -0.00561 0.00220
O16 -0.00139 0.00049 -0.00123
O17 0.00617 -0.00509 0.00441
O18 0.00945 -0.00441 -0.00027
O19 -0.00148 0.01334 0.01670
O20 0.02107 -0.00480 -0.01659
O21 -0.00180 0.00681 -0.00561
Mg1 0.00672 -0.01150 -0.00464
Hg1 0.00031 0.00770 0.00603
Hg2 -0.00474 -0.01260 0.00928

B11 moved by 0.00118 0.00649 -0.01347
B1 -0.01931 0.00384 0.00033
B2 -0.00384 0.00241 -0.01193
B3 -0.04175 0.04853 0.04066
B4 0.00210 -0.00644 -0.01069
B5 -0.00136 -0.00998 -0.00888
B6 0.00741 0.00490 0.01094
B7 -0.00189 -0.01218 -0.00665
B8 0.00147 -0.01195 -0.00612
B9 0.00703 -0.01078 0.01629
B10 0.04772 -0.06624 -0.01173
B11 -0.27335 -0.43437 0.45330
B12 -0.00218 -0.00703 -0.00109
O1 -0.00055 0.00188 0.00239
O2 0.00560 -0.01071 0.00305
O3 -0.00320 -0.00963 -0.01219
O4 0.00245 -0.00237 0.00318
O5 -0.00097 0.00056 -0.00089
O6 0.16418 0.10632 -0.21746
O7 0.00481 0.00169 0.00586
O8 0.01897 0.04517 -0.06359
O9 0.00448 0.00306 0.00446
O10 0.01017 -0.01114 0.00216
O11 0.07379 0.28412 -0.14726
O12 0.00252 0.00553 0.00360
O13 0.00030 0.01109 -0.00537
O14 0.01722 0.03148 -0.02527
O15 -0.00358 0.00962 -0.00765
O16 0.00103 0.00710 -0.01151
O17 0.00473 0.00410 0.01617
O18 -0.00434 0.00099 -0.00277
O19 -0.00341 -0.01548 -0.02269
O20 -0.01741 0.00807 0.01289
O21 0.00299 -0.00489 0.00109
Mg1 -0.00600 0.01645 0.01146
Hg1 0.00163 0.00300 -0.00895
Hg2 0.00258 0.01328 -0.00514

B12 moved by 0.01500 0.00001 -0.00003
B1 -0.01329 0.00227 0.00169
B2 -0.00082 0.00093 -0.00649
B3 0.01098 0.00421 0.01368
B4 -0.00709 0.02599 -0.01006
B5 0.00429 -0.00289 0.00543
B6 0.00616 -0.00197 0.00687
B7 0.08704 0.00967 0.05694
B8 0.00252 0.00140 0.01161
B9 0.07420 0.02544 0.04713
B10 -0.00322 -0.00821 0.00175
B11 -0.00188 0.00010 0.00493
B12 -0.64321 -0.12864 -0.24688
O1 0.00287 0.00453 0.00127
O2 -0.00442 -0.00061 -0.00193
O3 0.00169 -0.00040 -0.01213
O4 0.00429 -0.00457 -0.00172
O5 0.19976 -0.07787 0.10089
O6 -0.00124 0.00409 -0.00264
O7 0.26219 0.16130 0.07572
O8 0.00247 0.00039 -0.00314
O9 -0.00237 -0.00022 0.00006
O10 0.00803 -0.00713 0.00284
O11 -0.00212 -0.00012 -0.00318
O12 0.09222 0.01698 0.01709
O13 -0.00682 -0.02250 0.00210
O14 0.00176 0.00178 -0.00109
O15 -0.00339 0.00357 -0.00725
O16 -0.01865 0.02426 -0.02706
O17 -0.02210 -0.01327 -0.00051
O18 -0.00102 0.00294 -0.00669
O19 -0.02284 -0.00113 -0.01888
O20 0.00487 -0.00048 -0.00475
O21 -0.00755 0.00259 0.00058
Mg1 0.00179 0.00022 0.00484
Hg1 0.00113 -0.00520 -0.00416
Hg2 -0.00616 -0.01744 0.00312

B12 moved by -0.01500 -0.00001 0.00003
B1 -0.01293 -0.00931 -0.00268
B2 -0.00437 -0.00388 0.00385
B3 -0.00474 -0.01066 0.00158
B4 0.00526 -0.02413 0.01034
B5 -0.01292 -0.00410 -0.01180
B6 -0.00339 0.00047 -0.00569
B7 -0.09013 -0.01502 -0.05459
B8 -0.00451 0.00276 -0.01364
B9 -0.07229 -0.02643 -0.04508
B10 0.00209 0.00142 -0.00067
B11 0.00037 -0.00500 -0.00316
B12 0.63941 0.09302 0.25299
O1 -0.00213 -0.00149 -0.00532
O2 -0.00022 0.00224 0.00518
O3 -0.00209 -0.00355 0.00334
O4 0.00093 0.00222 -0.00560
O5 -0.21301 0.08628 -0.11245
O6 -0.00223 0.00315 0.00165
O7 -0.24088 -0.14626 -0.06264
O8 -0.00111 0.00225 0.00548
O9 0.00345 0.01178 0.00613
O10 0.00775 -0.00211 0.00701
O11 -0.00117 0.00599 0.00336
O12 -0.09024 -0.01244 -0.01759
O13 0.00836 0.02246 -0.00595
O14 0.00361 0.00045 -0.00764
O15 0.00083 0.00025 0.00192
O16 0.01817 -0.01658 0.01427
O17 0.03322 0.01220 0.02116
O18 0.00580 -0.00607 0.00360
O19 0.01783 -0.00118 0.01263
O20 -0.00101 0.00355 0.00063
O21 0.00875 -0.00076 -0.00510
Mg1 -0.00114 0.00476 0.00217
Hg1 0.00073 0.01567 0.00119
Hg2 0.00401 0.01805 0.00113

B12 moved by -0.00219 0.01484 -0.00002
B1 -0.01389 0.00315 -0.00014
B2 -0.00201 0.01057 0.00581
B3 -0.00689 -0.01169 0.00441
B4 0.05686 0.06890 0.04397
B5 0.00153 -0.00281 0.00985
B6 -0.00003 -0.00285 -0.00812
B7 0.02465 -0.01412 0.03634
B8 -0.00147 0.00161 -0.00120
B9 -0.02344 -0.05664 -0.00867
B10 -0.01159 -0.00253 0.01566
B11 -0.00313 -0.00334 0.00586
B12 -0.01187 -0.80511 0.11703
O1 -0.01394 -0.01866 -0.00452
O2 -0.00038 0.00049 0.00396
O3 0.00064 -0.00401 0.00181
O4 0.00376 -0.01426 -0.00964
O5 -0.12265 0.17004 -0.08828
O6 0.00341 0.00202 -0.00464
O7 0.11964 0.17783 0.04626
O8 0.00201 0.00054 -0.00034
O9 -0.00152 -0.00035 -0.00089
O10 0.00820 -0.00626 0.00987
O11 0.00010 0.00509 -0.00165
O12 0.00982 0.40615 -0.08038
O13 -0.01126 0.03062 -0.01943
O14 0.00877 0.00755 -0.01187
O15 -0.00131 0.00597 -0.00656
O16 -0.00798 0.02794 -0.01617
O17 -0.00457 -0.00759 -0.00287
O18 0.00291 -0.00128 -0.00022
O19 0.01236 0.00620 0.01158
O20 0.00447 -0.01427 -0.02345
O21 0.00225 -0.00953 -0.00654
Mg1 0.00057 0.00636 -0.00086
Hg1 -0.02105 0.01442 -0.01337
Hg2 -0.00296 0.02984 -0.00260

B12 moved by 0.00219 -0.01484 0.00002
B1 -0.01230 -0.01024 -0.00083
B2 -0.00317 -0.01361 -0.00849
B3 0.01320 0.00530 0.01093
B4 -0.06021 -0.06830 -0.04392
B5 -0.01034 -0.00425 -0.01633
B6 0.00272 0.00136 0.00930
B7 -0.02878 0.00795 -0.03523
B8 -0.00055 0.00255 -0.00102
B9 0.02627 0.05592 0.01210
B10 0.01073 -0.00410 -0.01484
B11 0.00166 -0.00155 -0.00417
B12 0.01788 0.84456 -0.12471
O1 0.01468 0.02169 0.00046
O2 -0.00429 0.00115 -0.00073
O3 -0.00104 0.00009 -0.01053
O4 0.00139 0.01185 0.00227
O5 0.11401 -0.16948 0.08255
O6 -0.00696 0.00520 0.00372
O7 -0.10729 -0.17773 -0.03929
O8 -0.00068 0.00212 0.00275
O9 0.00265 0.01196 0.00707
O10 0.00758 -0.00295 -0.00004
O11 -0.00341 0.00074 0.00183
O12 -0.01245 -0.45224 0.09339
O13 0.01328 -0.03093 0.01586
O14 -0.00349 -0.00549 0.00315
O15 -0.00123 -0.00215 0.00130
O16 0.00765 -0.02046 0.00362
O17 0.01575 0.00670 0.02368
O18 0.00191 -0.00188 -0.00283
O19 -0.01739 -0.00848 -0.01793
O20 -0.00067 0.01758 0.01979
O21 -0.00100 0.01144 0.00205
Mg1 0.00011 -0.00145 0.00787
Hg1 0.02307 -0.00380 0.01051
Hg2 0.00075 -0.02906 0.00669

B12 moved by -0.00118 -0.00649 0.01347
B1 -0.01078 -0.00403 0.00424
B2 -0.00141 -0.00853 -0.00968
B3 0.00466 0.00105 0.01854
B4 -0.04590 -0.02742 -0.04032
B5 -0.00574 0.00135 -0.00549
B6 0.00579 -0.00109 0.01173
B7 0.01199 0.01511 0.00439
B8 -0.00100 0.00006 0.00777
B9 0.04612 0.04453 0.02790
B10 0.00861 0.01162 -0.00875
B11 -0.00180 0.00284 0.00204
B12 -0.11824 0.45821 -0.36580
O1 0.00992 0.01412 0.00147
O2 -0.00495 0.00217 -0.00475
O3 -0.00186 0.00121 -0.01303
O4 0.00206 0.00656 0.00216
O5 0.11078 -0.12167 0.15831
O6 -0.00282 0.00105 0.00042
O7 -0.02265 -0.05325 0.05908
O8 0.00197 0.00017 -0.00201
O9 -0.00037 0.00416 0.00206
O10 0.00743 -0.00435 -0.00049
O11 -0.00008 -0.00244 -0.00251
O12 -0.00585 -0.27643 0.13256
O13 0.00823 -0.03030 0.01483
O14 0.00375 -0.00876 -0.00867
O15 -0.00019 -0.00121 -0.00430
O16 -0.00080 -0.00394 -0.00842
O17 0.00705 -0.00248 0.01233
O18 -0.00001 0.00166 -0.00608
O19 -0.01298 -0.00465 -0.01868
O20 -0.00057 0.01090 0.02093
O21 -0.00397 0.00927 0.00269
Mg1 -0.00066 -0.00389 0.00914
Hg1 0.01558 -0.00625 0.00344
Hg2 -0.00123 -0.02536 0.00297

B12 moved by 0.00118 0.00649 -0.01347
B1 -0.01540 -0.00315 -0.00528
B2 -0.00381 0.00553 0.00706
B3 0.00176 -0.00744 -0.00331
B4 0.04346 0.02909 0.04065
B5 -0.00311 -0.00836 -0.00114
B6 -0.00315 -0.00040 -0.01060
B7 -0.01613 -0.02124 -0.00366
B8 -0.00106 0.00410 -0.01006
B9 -0.04396 -0.04571 -0.02443
B10 -0.00967 -0.01851 0.00985
B11 0.00034 -0.00774 -0.00029
B12 0.13629 -0.44590 0.37310
O1 -0.00914 -0.01105 -0.00549
O2 0.00028 -0.00052 0.00803
O3 0.00148 -0.00521 0.00435
O4 0.00313 -0.00892 -0.00953
O5 -0.12416 0.12638 -0.16327
O6 -0.00071 0.00623 -0.00139
O7 0.02406 0.04870 -0.05533
O8 -0.00066 0.00249 0.00441
O9 0.00150 0.00751 0.00420
O10 0.00835 -0.00481 0.01033
O11 -0.00327 0.00831 0.00272
O12 0.00669 0.25702 -0.13206
O13 -0.00639 0.03019 -0.01856
O14 0.00148 0.01108 0.00002
O15 -0.00230 0.00498 -0.00094
O16 0.00054 0.01136 -0.00388
O17 0.00424 0.00157 0.00853
O18 0.00488 -0.00484 0.00305
O19 0.00803 0.00241 0.01232
O20 0.00446 -0.00763 -0.02490
O21 0.00520 -0.00738 -0.00725
Mg1 0.00139 0.00888 -0.00212
Hg1 -0.01362 0.01688 -0.00650
Hg2 -0.00100 0.02612 0.00138

O1 moved by 0.01500 0.00001 -0.00003
B1 -0.01546 -0.00439 -0.00261
B2 0.15009 0.09099 0.05695
B3 0.00053 -0.00550 0.00958
B4 0.06336 0.03421 -0.01478
B5 -0.00185 -0.00223 -0.00097
B6 0.00001 -0.00259 -0.00234
B7 -0.00488 -0.00286 -0.00281
B8 0.00025 0.00329 0.00123
B9 0.00203 -0.00093 0.00290
B10 -0.01629 -0.00536 0.00470
B11 -0.00178 -0.00165 0.00226
B12 0.00298 -0.01551 0.00455
O1 -0.33251 -0.23463 -0.01532
O2 -0.00139 0.00258 0.00010
O3 0.00045 -0.00070 -0.00006
O4 0.10246 0.05046 0.01167
O5 -0.00283 0.00384 -0.00171
O6 0.00401 0.00088 -0.00196
O7 0.00619 0.00581 0.00401
O8 0.00137 -0.00013 0.00036
O9 0.00047 0.00425 0.00424
O10 0.00719 -0.00328 0.00879
O11 -0.00122 0.00311 -0.00069
O12 0.02333 0.05023 -0.00465
O13 -0.00899 -0.01987 0.01021
O14 0.00752 0.00581 -0.00759
O15 -0.00225 0.00104 -0.00411
O16 0.00143 -0.00059 -0.00715
O17 0.00469 0.00002 0.00956
O18 0.00210 -0.00172 -0.00118
O19 -0.00144 -0.00045 -0.00264
O20 0.03875 0.01723 -0.05967
O21 -0.02083 0.01466 0.01167
Mg1 0.00001 0.00134 0.00145
Hg1 0.00304 0.00768 -0.00575
Hg2 -0.01049 0.00498 -0.00823

O1 moved by -0.01500 -0.00001 0.00003
B1 -0.01070 -0.00273 0.00162
B2 -0.16125 -0.10472 -0.06511
B3 0.00566 -0.00100 0.00567
B4 -0.06513 -0.02972 0.01373
B5 -0.00688 -0.00480 -0.00547
B6 0.00274 0.00113 0.00358
B7 0.00094 -0.00356 0.00424
B8 -0.00227 0.00087 -0.00342
B9 0.00072 -0.00011 0.00045
B10 0.01522 -0.00139 -0.00373
B11 0.00024 -0.00326 -0.00049
B12 -0.00204 0.01268 -0.00353
O1 0.34192 0.24607 0.01795
O2 -0.00325 -0.00094 0.00316
O3 -0.00089 -0.00326 -0.00873
O4 -0.10043 -0.05463 -0.01937
O5 0.00256 -0.00564 0.00274
O6 -0.00746 0.00637 0.00096
O7 -0.00189 -0.00774 0.00016
O8 -0.00003 0.00278 0.00201
O9 0.00060 0.00735 0.00196
O10 0.00855 -0.00593 0.00098
O11 -0.00207 0.00278 0.00088
O12 -0.02149 -0.04950 0.00476
O13 0.01085 0.01883 -0.01356
O14 -0.00214 -0.00359 -0.00117
O15 -0.00028 0.00277 -0.00120
O16 -0.00182 0.00815 -0.00539
O17 0.00629 -0.00110 0.01103
O18 0.00271 -0.00144 -0.00188
O19 -0.00339 -0.00181 -0.00340
O20 -0.03505 -0.01356 0.05482
O21 0.02237 -0.01210 -0.01580
Mg1 0.00062 0.00366 0.00553
Hg1 -0.00208 0.00329 0.00320
Hg2 0.00857 -0.00421 0.01278

O1 moved by -0.00219 0.01484 -0.00002
B1 -0.01190 0.00039 0.00226
B2 0.05613 0.15325 0.04934
B3 0.00477 -0.00361 0.01218
B4 0.02695 0.16092 -0.06833
B5 -0.00397 -0.00745 0.00022
B6 -0.00025 -0.00236 -0.00288
B7 -0.00700 -0.01207 -0.00123
B8 -0.00203 0.00224 -0.00687
B9 -0.00332 -0.02313 0.00464
B10 -0.00280 -0.00278 0.00325
B11 -0.00070 0.00085 0.00192
B12 0.00310 -0.01914 0.00454
O1 -0.18638 -0.47020 0.02704
O2 -0.00340 0.00115 0.00024
O3 0.00156 -0.00034 -0.00079
O4 0.04320 -0.01512 -0.00278
O5 0.00064 0.01155 -0.00034
O6 0.00020 0.00075 -0.00111
O7 0.00788 0.00783 0.00455
O8 0.00099 -0.00062 0.00410
O9 -0.00022 0.00622 -0.00128
O10 0.00799 -0.00584 0.00693
O11 -0.00215 0.00165 -0.00177
O12 0.03560 0.05350 -0.00623
O13 -0.01098 0.07193 -0.05141
O14 0.00235 0.00067 -0.00651
O15 -0.00128 0.00389 -0.00325
O16 -0.00011 0.01132 -0.00227
O17 0.00908 0.00708 0.00919
O18 0.00288 -0.00197 0.00147
O19 -0.00739 0.00996 -0.00977
O20 0.01621 -0.01389 -0.01609
O21 0.02133 0.05589 0.05983
Mg1 -0.00019 -0.00327 -0.00609
Hg1 -0.00471 0.02142 0.00128
Hg2 0.00792 -0.00066 -0.00398

O1 moved by 0.00219 -0.01484 0.00002
B1 -0.01429 -0.00751 -0.00322
B2 -0.07001 -0.16302 -0.05719
B3 0.00156 -0.00283 0.00315
B4 -0.02306 -0.14694 0.05886
B5 -0.00482 0.00042 -0.00672
B6 0.00292 0.00090 0.00408
B7 0.00310 0.00564 0.00266
B8 -0.00001 0.00190 0.00465
B9 0.00580 0.02174 -0.00138
B10 0.00200 -0.00386 -0.00232
B11 -0.00075 -0.00573 -0.00020
B12 -0.00216 0.01619 -0.00351
O1 0.19010 0.46593 -0.01375
O2 -0.00127 0.00049 0.00299
O3 -0.00199 -0.00358 -0.00790
O4 -0.03740 0.01361 -0.00451
O5 -0.00077 -0.01316 0.00143
O6 -0.00380 0.00648 0.00019
O7 -0.00359 -0.00965 -0.00036
O8 0.00033 0.00330 -0.00173
O9 0.00134 0.00539 0.00749
O10 0.00779 -0.00338 0.00286
O11 -0.00117 0.00419 0.00194
O12 -0.03283 -0.05255 0.00628
O13 0.01224 -0.07062 0.04594
O14 0.00289 0.00139 -0.00222
O15 -0.00124 -0.00006 -0.00202
O16 -0.00025 -0.00374 -0.01024
O17 0.00187 -0.00824 0.01145
O18 0.00196 -0.00119 -0.00453
O19 0.00246 -0.01206 0.00354
O20 -0.01308 0.01658 0.01308
O21 -0.02081 -0.05480 -0.06583
Mg1 0.00087 0.00823 0.01312
Hg1 0.00629 -0.01063 -0.00414
Hg2 -0.01022 0.00116 0.00808

O1 moved by -0.00118 -0.00649 0.01347
B1 -0.01887 -0.00360 -0.00734
B2 -0.00471 -0.03490 0.07886
B3 0.00199 -0.00091 -0.00058
B4 -0.03569 -0.12478 0.13760
B5 -0.00389 0.00282 -0.00771
B6 0.00322 -0.00530 -0.00441
B7 0.00297 -0.00017 0.00642
B8 0.00030 0.00103 -0.00389
B9 0.00714 0.01519 -0.00024
B10 0.01214 0.00023 -0.00563
B11 0.00065 -0.00370 -0.00391
B12 0.00190 0.00641 0.00103
O1 0.10945 0.24477 -0.28525
O2 0.00097 -0.00059 0.00634
O3 0.00040 -0.00086 -0.00216
O4 -0.03509 -0.00893 -0.03224
O5 -0.00420 -0.00844 -0.00136
O6 -0.00748 0.00643 0.00285
O7 -0.00226 -0.00520 -0.00145
O8 -0.00127 0.00344 0.00333
O9 0.00164 0.00260 0.00872
O10 0.00927 -0.00175 0.01526
O11 -0.00170 0.00273 0.00329
O12 -0.01453 -0.01983 -0.00875
O13 0.01492 -0.06540 0.02882
O14 -0.00084 -0.00405 0.00088
O15 -0.00133 -0.00010 0.00043
O16 -0.00222 0.00605 -0.00649
O17 0.00316 -0.00608 0.01013
O18 0.00093 -0.00034 -0.00006
O19 -0.00021 -0.00721 0.00383
O20 -0.05453 -0.01389 0.05740
O21 0.00706 0.02403 -0.01275
Mg1 -0.00087 0.00385 0.00118
Hg1 0.00759 -0.00195 0.00495
Hg2 0.00402 -0.00161 0.01287

O1 moved by 0.00118 0.00649 -0.01347
B1 -0.00736 -0.00352 0.00641
B2 0.00134 0.03378 -0.07973
B3 0.00427 -0.00560 0.01593
B4 0.04074 0.14464 -0.14778
B5 -0.00484 -0.00982 0.00128
B6 -0.00050 0.00377 0.00557
B7 -0.00688 -0.00627 -0.00499
B8 -0.00232 0.00314 0.00171
B9 -0.00468 -0.01663 0.00360
B10 -0.01315 -0.00699 0.00661
B11 -0.00216 -0.00115 0.00572
B12 -0.00102 -0.00942 -0.00001
O1 -0.12023 -0.26482 0.29180
O2 -0.00562 0.00227 -0.00313
O3 -0.00079 -0.00307 -0.00654
O4 0.04073 0.00700 0.02461
O5 0.00409 0.00689 0.00246
O6 0.00409 0.00075 -0.00387
O7 0.00657 0.00335 0.00562
O8 0.00263 -0.00083 -0.00096
O9 -0.00051 0.00895 -0.00249
O10 0.00657 -0.00740 -0.00525
O11 -0.00160 0.00312 -0.00314
O12 0.01652 0.01996 0.00925
O13 -0.01387 0.06704 -0.03346
O14 0.00619 0.00627 -0.00968
O15 -0.00121 0.00391 -0.00575
O16 0.00183 0.00150 -0.00607
O17 0.00778 0.00493 0.01046
O18 0.00387 -0.00282 -0.00298
O19 -0.00468 0.00517 -0.01005
O20 0.06012 0.01764 -0.06312
O21 -0.00569 -0.02178 0.00888
Mg1 0.00152 0.00105 0.00572
Hg1 -0.00563 0.01270 -0.00787
Hg2 -0.00609 0.00229 -0.00876

O2 moved by 0.01500 0.00001 -0.00003
B1 0.27350 0.05659 0.10012
B2 -0.00425 -0.00236 -0.00331
B3 0.06726 0.00328 0.01413
B4 -0.00423 0.00434 -0.00277
B5 -0.02014 -0.02370 -0.00311
B6 -0.01230 0.02431 0.02259
B7 -0.00368 -0.00688 -0.00033
B8 -0.00607 -0.00136 0.00122
B9 -0.00848 0.00686 -0.00837
B10 -0.00038 -0.00823 -0.00057
B11 0.00623 0.00946 -0.00155
B12 -0.00165 0.00016 -0.00175
O1 0.00137 0.00063 0.00124
O2 -0.50183 -0.05238 -0.21466
O3 0.00305 -0.01247 -0.01767
O4 0.00291 -0.00255 -0.00515
O5 0.00651 0.00024 0.00586
O6 -0.00672 0.00252 0.00265
O7 0.00382 0.00002 0.00415
O8 0.00278 -0.00375 -0.00045
O9 0.02518 0.05942 0.03039
O10 0.09231 -0.03660 0.02261
O11 0.00745 -0.04340 0.01190
O12 0.00152 -0.00123 0.00158
O13 0.00353 -0.00597 0.00265
O14 -0.00537 0.01962 -0.02575
O15 0.00272 0.01079 -0.00601
O16 0.00046 0.00617 -0.00661
O17 0.01246 0.00506 0.01376
O18 0.02050 0.00163 -0.00458
O19 0.02964 -0.01236 0.06434
O20 0.00326 0.00151 -0.00154
O21 0.00147 0.00264 -0.00058
Mg1 0.00966 -0.00666 0.00026
Hg1 0.00012 0.00399 0.00136
Hg2 -0.00256 0.00069 0.00396

O2 moved by -0.01500 -0.00001 0.00003
B1 -0.32603 -0.07335 -0.11718
B2 -0.00089 -0.00057 0.00071
B3 -0.06042 -0.01116 0.00248
B4 0.00165 -0.00232 0.00320
B5 0.01166 0.01691 -0.00325
B6 0.01491 -0.02633 -0.02203
B7 -0.00021 0.00048 0.00178
B8 0.00419 0.00547 -0.00339
B9 0.01111 -0.00826 0.01190
B10 -0.00067 0.00124 0.00155
B11 -0.00778 -0.01456 0.00330
B12 0.00255 -0.00315 0.00282
O1 -0.00052 0.00249 -0.00535
O2 0.52557 0.06450 0.23335
O3 -0.00327 0.00863 0.00917
O4 0.00225 0.00026 -0.00216
O5 -0.00669 -0.00191 -0.00483
O6 0.00320 0.00479 -0.00362
O7 0.00044 -0.00194 -0.00001
O8 -0.00150 0.00646 0.00285
O9 -0.02411 -0.04868 -0.02475
O10 -0.07953 0.02859 -0.01357
O11 -0.01094 0.04914 -0.01158
O12 0.00020 0.00119 -0.00145
O13 -0.00188 0.00580 -0.00655
O14 0.01106 -0.01690 0.01664
O15 -0.00531 -0.00707 0.00075
O16 -0.00086 0.00132 -0.00596
O17 -0.00159 -0.00619 0.00678
O18 -0.01579 -0.00450 0.00162
O19 -0.03466 0.01021 -0.06961
O20 0.00067 0.00175 -0.00244
O21 -0.00023 -0.00081 -0.00397
Mg1 -0.00887 0.01188 0.00691
Hg1 0.00193 0.00663 -0.00439
Hg2 0.00041 -0.00004 0.00027

O2 moved by -0.00219 0.01484 -0.00002
B1 0.01115 0.10582 0.01129
B2 -0.00452 -0.00247 -0.00199
B3 -0.00260 0.09471 -0.01817
B4 -0.00250 0.00032 0.00531
B5 -0.00972 -0.01736 -0.00120
B6 0.00343 -0.00548 -0.00509
B7 -0.00187 -0.01026 0.00228
B8 0.00052 -0.01218 -0.00097
B9 0.00378 -0.00128 0.00493
B10 -0.00464 -0.01954 0.00307
B11 -0.00659 -0.02644 0.00273
B12 -0.00065 -0.00228 0.00195
O1 0.00203 0.00227 -0.00364
O2 0.01318 -0.30002 0.04692
O3 -0.01357 0.00832 0.01181
O4 0.00338 -0.00238 -0.00558
O5 -0.00155 -0.00269 -0.00037
O6 0.00047 0.01145 -0.00356
O7 0.00252 0.00010 0.00212
O8 -0.00284 0.01649 0.00463
O9 0.04683 0.04009 0.03171
O10 -0.03789 -0.01414 0.00025
O11 -0.02953 0.06498 -0.02099
O12 0.00084 0.00064 -0.00228
O13 0.00040 -0.00001 -0.00479
O14 0.01871 0.03020 -0.04377
O15 0.00070 0.01070 -0.00379
O16 -0.00061 0.01131 -0.00762
O17 0.01080 0.00645 0.01419
O18 0.00610 0.01004 -0.00171
O19 -0.00754 -0.01182 -0.01063
O20 0.00665 0.00789 -0.00672
O21 0.00120 0.00176 -0.00083
Mg1 -0.00573 0.00493 -0.00476
Hg1 -0.00131 0.00339 0.00738
Hg2 0.00102 -0.00352 -0.00211

O2 moved by 0.00219 -0.01484 0.00002
B1 -0.03516 -0.11101 -0.01092
B2 -0.00067 -0.00051 -0.00068
B3 0.01177 -0.10701 0.04162
B4 -0.00005 0.00175 -0.00499
B5 0.00080 0.01014 -0.00530
B6 -0.00089 0.00423 0.00649
B7 -0.00205 0.00374 -0.00083
B8 -0.00266 0.01630 -0.00120
B9 -0.00121 -0.00010 -0.00155
B10 0.00361 0.01273 -0.00207
B11 0.00524 0.02163 -0.00101
B12 0.00154 -0.00072 -0.00094
O1 -0.00117 0.00083 -0.00037
O2 -0.02273 0.30621 -0.05492
O3 0.01289 -0.01220 -0.02038
O4 0.00182 0.00005 -0.00174
O5 0.00139 0.00104 0.00146
O6 -0.00403 -0.00421 0.00264
O7 0.00177 -0.00198 0.00206
O8 0.00420 -0.01390 -0.00229
O9 -0.04639 -0.02851 -0.02629
O10 0.05350 0.00445 0.00969
O11 0.02738 -0.06062 0.02189
O12 0.00086 -0.00069 0.00245
O13 0.00127 -0.00018 0.00094
O14 -0.01362 -0.02794 0.03556
O15 -0.00318 -0.00678 -0.00155
O16 0.00026 -0.00367 -0.00496
O17 0.00019 -0.00747 0.00641
O18 -0.00108 -0.01319 -0.00136
O19 0.00255 0.00985 0.00437
O20 -0.00281 -0.00472 0.00281
O21 0.00005 0.00011 -0.00366
Mg1 0.00661 0.00095 0.01260
Hg1 0.00318 0.00720 -0.01026
Hg2 -0.00318 0.00420 0.00631

O2 moved by -0.00118 -0.00649 0.01347
B1 0.03020 -0.03613 0.09224
B2 0.00375 -0.00199 -0.00517
B3 0.00847 -0.07343 0.11448
B4 -0.00050 0.00391 -0.00889
B5 -0.00843 -0.01011 -0.00415
B6 0.00243 0.01013 0.02037
B7 -0.00596 -0.00056 -0.00474
B8 -0.00416 0.00819 0.00315
B9 -0.00655 0.00858 -0.01315
B10 0.00406 0.02248 -0.00003
B11 0.00011 0.01370 0.00249
B12 -0.00198 0.00023 -0.00568
O1 -0.00177 -0.00008 0.00216
O2 -0.14290 0.16504 -0.30077
O3 -0.00787 0.00216 -0.01224
O4 0.00008 0.00238 0.00403
O5 0.00654 0.00063 0.00843
O6 0.00041 -0.00554 -0.00048
O7 0.00533 -0.00026 0.00613
O8 0.00531 -0.00849 -0.00334
O9 0.01510 0.03157 -0.00379
O10 0.05151 -0.00614 -0.01405
O11 0.01607 -0.03496 -0.00178
O12 0.00225 -0.00172 0.00444
O13 0.00225 -0.00678 0.00588
O14 -0.02338 -0.06588 0.05519
O15 -0.00047 0.00316 -0.00578
O16 0.00085 -0.00280 -0.00556
O17 0.00681 -0.00045 0.01194
O18 0.00082 -0.00834 -0.00679
O19 0.04625 -0.00938 0.05906
O20 -0.00482 -0.00776 0.00476
O21 -0.00245 0.00380 0.00124
Mg1 0.00134 -0.00552 0.01646
Hg1 0.00450 0.00979 -0.01475
Hg2 -0.00318 0.00060 -0.00131

O2 moved by 0.00118 0.00649 -0.01347
B1 -0.05486 0.02868 -0.09178
B2 -0.00903 -0.00095 0.00254
B3 0.00369 0.05453 -0.08631
B4 -0.00205 -0.00183 0.00922
B5 -0.00047 0.00278 -0.00228
B6 0.00016 -0.01145 -0.01901
B7 0.00204 -0.00601 0.00619
B8 0.00205 -0.00403 -0.00547
B9 0.00919 -0.00993 0.01651
B10 -0.00516 -0.02918 0.00114
B11 -0.00169 -0.01869 -0.00069
B12 0.00287 -0.00327 0.00667
O1 0.00263 0.00317 -0.00616
O2 0.12964 -0.14889 0.28570
O3 0.00756 -0.00619 0.00325
O4 0.00517 -0.00482 -0.01151
O5 -0.00667 -0.00224 -0.00731
O6 -0.00383 0.01273 -0.00054
O7 -0.00103 -0.00161 -0.00194
O8 -0.00395 0.01114 0.00573
O9 -0.01360 -0.01944 0.01034
O10 -0.03542 -0.00337 0.02455
O11 -0.01925 0.04089 0.00167
O12 -0.00055 0.00168 -0.00427
O13 -0.00058 0.00659 -0.00975
O14 0.02794 0.06627 -0.06208
O15 -0.00202 0.00074 0.00047
O16 -0.00120 0.01055 -0.00696
O17 0.00427 -0.00049 0.00871
O18 0.00404 0.00511 0.00375
O19 -0.04996 0.00721 -0.06407
O20 0.00861 0.01082 -0.00867
O21 0.00374 -0.00197 -0.00581
Mg1 -0.00056 0.01059 -0.00930
Hg1 -0.00270 0.00078 0.01185
Hg2 0.00102 0.00012 0.00563

O3 moved by 0.01500 0.00001 -0.00003
B1 0.00687 -0.00938 0.00515
B2 -0.00181 -0.00212 -0.00249
B3 -0.00097 -0.00046 0.00558
B4 -0.00163 0.00023 -0.00079
B5 -0.00555 -0.00328 -0.00461
B6 0.24577 0.03474 0.19577
B7 -0.00363 -0.00078 -0.00096
B8 -0.01578 0.03214 -0.00598
B9 -0.00040 -0.00178 0.00092
B10 0.00372 -0.00309 -0.00117
B11 -0.00134 -0.00644 0.00223
B12 0.00238 -0.00037 -0.00062
O1 0.00108 0.00344 -0.00037
O2 0.00084 -0.01226 -0.01303
O3 -0.42736 -0.02118 -0.24067
O4 0.00580 -0.00038 -0.00247
O5 -0.00050 0.00093 -0.00151
O6 -0.00437 0.00897 0.00021
O7 0.00316 -0.00196 0.00433
O8 0.01565 0.00399 -0.00551
O9 -0.00222 0.00729 0.00373
O10 -0.01588 0.01203 0.02834
O11 -0.00049 0.00336 -0.00017
O12 0.00072 0.00006 0.00076
O13 0.00107 0.00020 -0.00113
O14 0.00190 -0.00015 -0.00411
O15 -0.00074 -0.00330 -0.00173
O16 0.00341 -0.00105 0.00052
O17 0.00621 -0.00122 0.01122
O18 0.08163 -0.03422 0.04891
O19 0.00493 -0.00132 -0.00273
O20 0.00061 0.00103 -0.00156
O21 0.01486 0.00326 0.00290
Mg1 0.07112 0.00604 0.00856
Hg1 -0.00019 0.00294 -0.00436
Hg2 0.01117 -0.01593 -0.02316

O3 moved by -0.01500 -0.00001 0.00003
B1 -0.03281 0.00216 -0.00610
B2 -0.00333 -0.00090 -0.00023
B3 0.00724 -0.00594 0.00976
B4 -0.00095 0.00185 0.00111
B5 -0.00321 -0.00380 -0.00181
B6 -0.25057 -0.03934 -0.21121
B7 -0.00030 -0.00572 0.00239
B8 0.01368 -0.02822 0.00385
B9 0.00288 0.00044 0.00233
B10 -0.00475 -0.00358 0.00216
B11 -0.00005 0.00147 -0.00054
B12 -0.00143 -0.00260 0.00165
O1 -0.00024 -0.00034 -0.00362
O2 -0.00549 0.01366 0.01604
O3 0.42649 0.01891 0.24932
O4 -0.00069 -0.00198 -0.00492
O5 0.00037 -0.00254 0.00259
O6 0.00076 -0.00183 -0.00117
O7 0.00109 0.00006 -0.00015
O8 -0.01427 -0.00110 0.00783
O9 0.00329 0.00435 0.00245
O10 0.03204 -0.02098 -0.01799
O11 -0.00283 0.00251 0.00036
O12 0.00098 -0.00013 -0.00060
O13 0.00062 -0.00042 -0.00270
O14 0.00339 0.00228 -0.00465
O15 -0.00174 0.00719 -0.00359
O16 -0.00381 0.00865 -0.01321
O17 0.00477 0.00018 0.00937
O18 -0.07844 0.03185 -0.05377
O19 -0.00975 -0.00095 -0.00338
O20 0.00326 0.00212 -0.00236
O21 -0.01345 -0.00135 -0.00731
Mg1 -0.06174 -0.00067 -0.00152
Hg1 0.00212 0.00774 0.00141
Hg2 -0.01310 0.01699 0.02821

O3 moved by -0.00219 0.01484 -0.00002
B1 -0.00594 -0.01790 -0.00479
B2 -0.00371 -0.00406 -0.00401
B3 0.00711 -0.01272 0.00935
B4 0.00080 -0.00113 -0.00257
B5 -0.00691 -0.01070 -0.00182
B6 -0.00117 0.08009 0.02377
B7 -0.00117 -0.00447 0.00232
B8 -0.00100 -0.00381 0.00598
B9 0.00094 -0.00513 0.00595
B10 0.00221 -0.01502 0.00111
B11 -0.00454 -0.01088 0.00447
B12 0.00173 -0.00347 0.00346
O1 0.00160 0.00308 -0.00005
O2 -0.01312 0.01138 0.01149
O3 0.04153 -0.12650 -0.08797
O4 0.00296 0.00120 0.00055
O5 0.00151 -0.00043 -0.00488
O6 0.00071 0.02249 0.00110
O7 0.00103 -0.00092 0.00061
O8 0.00486 0.00660 -0.00128
O9 0.00235 0.01449 0.00535
O10 0.01846 0.00560 0.05114
O11 -0.00210 0.01109 -0.00132
O12 0.00047 0.00167 0.00048
O13 -0.00005 0.00307 -0.00271
O14 0.00186 0.01301 -0.00713
O15 -0.00015 0.00658 -0.00550
O16 -0.00086 0.00445 -0.01003
O17 0.00585 0.00065 0.01015
O18 -0.03048 -0.01477 -0.02244
O19 -0.00306 0.00095 -0.00522
O20 0.00018 0.00701 -0.00049
O21 -0.00142 0.00107 0.00120
Mg1 -0.00460 0.01315 0.00232
Hg1 0.00104 0.00586 -0.00336
Hg2 -0.01689 0.01842 0.02481

O3 moved by 0.00219 -0.01484 0.00002
B1 -0.02001 0.01056 0.00377
B2 -0.00151 0.00107 0.00133
B3 -0.00088 0.00619 0.00606
B4 -0.00333 0.00318 0.00285
B5 -0.00187 0.00362 -0.00464
B6 0.00640 -0.08044 -0.01901
B7 -0.00278 -0.00196 -0.00094
B8 -0.00111 0.00821 -0.00825
B9 0.00168 0.00378 -0.00257
B10 -0.00318 0.00826 -0.00011
B11 0.00293 0.00602 -0.00258
B12 -0.00088 0.00051 -0.00249
O1 -0.00073 0.00003 -0.00396
O2 0.00862 -0.00983 -0.00856
O3 -0.04400 0.12127 0.07508
O4 0.00228 -0.00346 -0.00779
O5 -0.00175 -0.00133 0.00606
O6 -0.00403 -0.01479 -0.00206
O7 0.00329 -0.00099 0.00362
O8 -0.00339 -0.00402 0.00358
O9 -0.00127 -0.00280 0.00088
O10 -0.00290 -0.01443 -0.04170
O11 -0.00117 -0.00520 0.00144
O12 0.00125 -0.00174 -0.00028
O13 0.00170 -0.00326 -0.00114
O14 0.00352 -0.01092 -0.00167
O15 -0.00239 -0.00280 0.00021
O16 0.00052 0.00306 -0.00245
O17 0.00514 -0.00170 0.01047
O18 0.03546 0.01113 0.01937
O19 -0.00184 -0.00309 -0.00099
O20 0.00363 -0.00377 -0.00341
O21 0.00265 0.00080 -0.00569
Mg1 0.00475 -0.00800 0.00491
Hg1 0.00090 0.00472 0.00031
Hg2 0.01435 -0.01787 -0.01964

O3 moved by -0.00118 -0.00649 0.01347
B1 0.00520 -0.02280 -0.00019
B2 -0.00448 -0.00680 -0.00681
B3 0.00297 -0.00436 0.02141
B4 -0.00125 0.00131 -0.00144
B5 -0.00934 -0.00530 -0.00930
B6 0.13125 0.00281 0.25640
B7 -0.00673 -0.00125 -0.00656
B8 -0.00707 0.01753 -0.01335
B9 0.00915 0.00504 0.00740
B10 -0.00434 -0.00165 0.00439
B11 -0.00573 0.00466 0.00778
B12 -0.00738 0.00380 -0.00774
O1 0.00374 0.00441 0.00126
O2 -0.01010 0.01087 -0.00322
O3 -0.17163 -0.04947 -0.35198
O4 0.00483 0.00703 0.00646
O5 -0.00520 -0.01521 0.01089
O6 0.00285 -0.00054 -0.00907
O7 0.00744 -0.00135 0.00822
O8 0.00066 -0.00952 -0.00102
O9 -0.00058 0.01480 0.00763
O10 0.01942 0.04417 0.04029
O11 -0.00024 0.00130 -0.00331
O12 0.00248 -0.00335 0.00319
O13 -0.00120 -0.00375 -0.00230
O14 0.00505 -0.00212 -0.00865
O15 -0.00108 -0.00281 0.00052
O16 0.00233 0.00159 0.00199
O17 0.00897 0.00045 0.01540
O18 0.05834 -0.00612 0.00699
O19 -0.00530 -0.00278 -0.01067
O20 0.00286 0.00455 -0.00315
O21 -0.00302 0.00745 0.00183
Mg1 -0.00924 -0.00162 0.02559
Hg1 0.00022 0.00109 -0.01042
Hg2 -0.01379 0.00795 0.02156

O3 moved by 0.00118 0.00649 -0.01347
B1 -0.03146 0.01564 -0.00084
B2 -0.00073 0.00382 0.00414
B3 0.00332 -0.00217 -0.00607
B4 -0.00132 0.00079 0.00179
B5 0.00059 -0.00176 0.00285
B6 -0.14045 -0.00946 -0.26495
B7 0.00279 -0.00520 0.00797
B8 0.00505 -0.01331 0.01115
B9 -0.00651 -0.00636 -0.00396
B10 0.00332 -0.00508 -0.00339
B11 0.00425 -0.00957 -0.00603
B12 0.00821 -0.00674 0.00872
O1 -0.00284 -0.00132 -0.00529
O2 0.00540 -0.00917 0.00663
O3 0.18549 0.05085 0.35095
O4 0.00042 -0.00925 -0.01368
O5 0.00485 0.01327 -0.00956
O6 -0.00635 0.00777 0.00810
O7 -0.00312 -0.00055 -0.00402
O8 0.00073 0.01225 0.00341
O9 0.00171 -0.00319 -0.00145
O10 -0.00404 -0.05421 -0.03048
O11 -0.00307 0.00458 0.00349
O12 -0.00076 0.00326 -0.00302
O13 0.00285 0.00352 -0.00157
O14 0.00029 0.00427 -0.00014
O15 -0.00146 0.00664 -0.00582
O16 -0.00269 0.00595 -0.01450
O17 0.00201 -0.00150 0.00520
O18 -0.05405 0.00265 -0.00973
O19 0.00041 0.00062 0.00447
O20 0.00100 -0.00141 -0.00076
O21 0.00421 -0.00554 -0.00633
Mg1 0.00940 0.00661 -0.01844
Hg1 0.00173 0.00952 0.00742
Hg2 0.01084 -0.00619 -0.01626

O4 moved by 0.01500 0.00001 -0.00003
B1 -0.01643 -0.00307 -0.00062
B2 0.29586 0.00825 -0.06305
B3 0.00551 -0.00331 0.00967
B4 -0.01349 -0.02619 0.02046
B5 -0.00835 -0.00504 -0.00662
B6 -0.00134 -0.00029 -0.00046
B7 0.00009 0.00163 0.00077
B8 -0.00131 0.00205 0.00136
B9 -0.00123 -0.00130 0.00081
B10 0.00066 -0.00194 -0.00246
B11 0.00178 -0.00412 0.00049
B12 0.00212 0.00002 0.00073
O1 0.10324 0.05813 -0.00843
O2 -0.00198 0.00168 -0.00084
O3 0.00302 -0.00116 -0.00126
O4 -0.48528 -0.01534 0.08308
O5 0.00289 0.00008 0.00259
O6 -0.00431 0.00274 0.00279
O7 0.00004 -0.00102 0.00188
O8 0.00005 0.00244 -0.00033
O9 0.00353 0.00677 0.00285
O10 0.00907 -0.00460 0.00689
O11 -0.00260 0.00289 0.00012
O12 0.00876 0.00236 0.00191
O13 0.00022 0.00510 -0.00469
O14 0.00191 0.00079 -0.00462
O15 -0.00077 0.00131 -0.00190
O16 -0.00468 0.00328 -0.00717
O17 0.00775 -0.00603 0.01398
O18 0.00337 -0.00178 -0.00282
O19 -0.00271 -0.00236 -0.00478
O20 0.01306 -0.00383 -0.00517
O21 0.04600 -0.03317 -0.04822
Mg1 0.00371 0.00590 0.01046
Hg1 0.02659 -0.00182 -0.00726
Hg2 0.00530 0.01096 0.00987

O4 moved by -0.01500 -0.00001 0.00003
B1 -0.00984 -0.00411 -0.00043
B2 -0.26851 -0.01327 0.04811
B3 0.00077 -0.00320 0.00570
B4 0.01100 0.02791 -0.02010
B5 -0.00036 -0.00196 0.00017
B6 0.00406 -0.00118 0.00168
B7 -0.00400 -0.00804 0.00063
B8 -0.00071 0.00212 -0.00351
B9 0.00381 0.00003 0.00254
B10 -0.00182 -0.00482 0.00351
B11 -0.00324 -0.00079 0.00128
B12 -0.00122 -0.00288 0.00024
O1 -0.09954 -0.05323 0.00452
O2 -0.00263 0.00002 0.00400
O3 -0.00348 -0.00280 -0.00749
O4 0.45646 0.01556 -0.07556
O5 -0.00306 -0.00187 -0.00151
O6 0.00087 0.00446 -0.00369
O7 0.00424 -0.00089 0.00231
O8 0.00128 0.00022 0.00266
O9 -0.00245 0.00482 0.00340
O10 0.00670 -0.00460 0.00295
O11 -0.00071 0.00298 0.00005
O12 -0.00689 -0.00241 -0.00163
O13 0.00133 -0.00530 0.00089
O14 0.00346 0.00142 -0.00419
O15 -0.00176 0.00249 -0.00340
O16 0.00439 0.00456 -0.00531
O17 0.00318 0.00493 0.00665
O18 0.00144 -0.00140 -0.00027
O19 -0.00216 0.00017 -0.00140
O20 -0.00926 0.00726 0.00109
O21 -0.04444 0.03443 0.04278
Mg1 -0.00303 -0.00087 -0.00334
Hg1 -0.02475 0.01157 0.00381
Hg2 -0.00907 -0.01134 -0.00712

O4 moved by -0.00219 0.01484 -0.00002
B1 -0.01037 -0.00088 0.00019
B2 -0.03883 0.07706 0.02203
B3 0.00126 -0.00233 0.00665
B4 -0.00308 -0.00145 0.00841
B5 -0.00153 -0.00265 0.00098
B6 -0.00318 -0.00328 -0.00582
B7 -0.00095 -0.01166 0.00392
B8 -0.00203 0.00241 -0.00464
B9 -0.00014 -0.00928 0.00259
B10 -0.00054 -0.00379 0.00338
B11 -0.00232 -0.00145 0.00251
B12 -0.00312 -0.01526 0.00220
O1 0.03738 -0.01363 -0.00849
O2 -0.00377 -0.00073 0.00519
O3 0.00016 0.00037 0.00540
O4 0.05620 -0.20377 -0.11680
O5 0.00074 0.00885 -0.00016
O6 -0.00124 0.00262 -0.00457
O7 0.00346 0.00829 0.00190
O8 0.00114 0.00006 0.00247
O9 -0.00028 0.00358 0.00167
O10 0.00835 -0.00285 0.00830
O11 -0.00123 0.00250 -0.00064
O12 -0.00459 0.01211 -0.00445
O13 0.00344 0.00635 -0.00723
O14 0.00289 0.00106 -0.00439
O15 -0.00162 0.00317 -0.00395
O16 -0.00216 -0.00633 -0.00617
O17 0.00103 0.00438 0.00581
O18 0.00366 -0.00146 0.00154
O19 -0.00249 0.00188 -0.00300
O20 0.00307 -0.00217 -0.00752
O21 -0.05029 0.00710 0.03094
Mg1 0.00010 -0.00039 -0.00193
Hg1 -0.00041 0.13033 0.05959
Hg2 0.01134 0.01127 0.00411

O4 moved by 0.00219 -0.01484 0.00002
B1 -0.01577 -0.00618 -0.00118
B2 0.03278 -0.07902 -0.02436
B3 0.00497 -0.00410 0.00859
B4 0.00061 0.00384 -0.00817
B5 -0.00720 -0.00439 -0.00739
B6 0.00585 0.00177 0.00693
B7 -0.00297 0.00508 -0.00241
B8 -0.00002 0.00174 0.00229
B9 0.00272 0.00787 0.00076
B10 -0.00045 -0.00287 -0.00237
B11 0.00087 -0.00342 -0.00080
B12 0.00406 0.01223 -0.00113
O1 -0.03692 0.01606 0.00446
O2 -0.00091 0.00233 -0.00183
O3 -0.00052 -0.00430 -0.01409
O4 -0.04993 0.19332 0.10416
O5 -0.00093 -0.01046 0.00123
O6 -0.00226 0.00456 0.00364
O7 0.00082 -0.01033 0.00226
O8 0.00017 0.00260 -0.00002
O9 0.00135 0.00798 0.00451
O10 0.00745 -0.00635 0.00156
O11 -0.00208 0.00334 0.00083
O12 0.00609 -0.01214 0.00452
O13 -0.00168 -0.00653 0.00332
O14 0.00242 0.00105 -0.00435
O15 -0.00090 0.00068 -0.00132
O16 0.00179 0.01396 -0.00617
O17 0.01002 -0.00544 0.01481
O18 0.00117 -0.00170 -0.00453
O19 -0.00238 -0.00402 -0.00312
O20 0.00068 0.00525 0.00360
O21 0.05170 -0.00485 -0.03571
Mg1 0.00055 0.00528 0.00880
Hg1 0.00241 -0.11248 -0.05736
Hg2 -0.01354 -0.01036 0.00004

O4 moved by -0.00118 -0.00649 0.01347
B1 -0.00996 -0.00580 -0.00278
B2 -0.08395 -0.02549 0.08576
B3 0.00207 -0.00009 0.00283
B4 0.00101 0.00579 0.00425
B5 -0.00538 -0.00084 -0.00717
B6 -0.00226 -0.00275 -0.00522
B7 -0.00070 0.00094 0.00192
B8 0.00060 0.00207 -0.00458
B9 0.00146 0.00093 0.00141
B10 -0.00208 0.00287 -0.00121
B11 0.00482 -0.00013 -0.00496
B12 0.00354 -0.00081 0.00326
O1 -0.01667 0.00272 -0.02396
O2 -0.00308 -0.00055 0.00716
O3 0.00032 0.00085 0.00299
O4 0.11618 -0.00094 -0.11455
O5 -0.00186 0.00011 -0.00112
O6 -0.00205 -0.00108 0.01108
O7 0.00079 -0.00435 -0.00022
O8 -0.00152 0.00192 0.00403
O9 -0.00117 0.00579 0.00543
O10 0.00766 -0.00162 0.00762
O11 -0.00273 -0.00004 0.00265
O12 -0.00191 -0.00038 -0.00282
O13 0.00105 -0.00268 -0.00235
O14 0.00171 -0.00287 -0.00215
O15 -0.00129 -0.00026 0.00041
O16 -0.00115 0.00012 -0.01016
O17 0.00964 -0.00547 0.01209
O18 0.00320 -0.00134 0.00113
O19 -0.00192 -0.00085 -0.00132
O20 0.00449 -0.00351 -0.00217
O21 -0.03344 0.02302 0.00594
Mg1 0.00045 -0.00021 -0.00090
Hg1 -0.00308 0.00854 0.01533
Hg2 0.01726 0.00639 0.01233

O4 moved by 0.00118 0.00649 -0.01347
B1 -0.01622 -0.00132 0.00178
B2 0.08100 0.02131 -0.08768
B3 0.00418 -0.00641 0.01243
B4 -0.00353 -0.00353 -0.00410
B5 -0.00333 -0.00617 0.00076
B6 0.00498 0.00125 0.00638
B7 -0.00317 -0.00745 -0.00039
B8 -0.00264 0.00208 0.00234
B9 0.00111 -0.00230 0.00192
B10 0.00115 -0.00962 0.00216
B11 -0.00638 -0.00474 0.00675
B12 -0.00264 -0.00215 -0.00225
O1 0.01694 0.00000 0.02022
O2 -0.00158 0.00220 -0.00389
O3 -0.00071 -0.00480 -0.01173
O4 -0.11261 0.00093 0.10657
O5 0.00170 -0.00174 0.00221
O6 -0.00150 0.00843 -0.01239
O7 0.00348 0.00245 0.00434
O8 0.00288 0.00070 -0.00165
O9 0.00222 0.00579 0.00078
O10 0.00812 -0.00758 0.00222
O11 -0.00056 0.00593 -0.00247
O12 0.00360 0.00027 0.00299
O13 0.00067 0.00248 -0.00148
O14 0.00361 0.00505 -0.00660
O15 -0.00124 0.00409 -0.00571
O16 0.00079 0.00773 -0.00240
O17 0.00138 0.00437 0.00847
O18 0.00162 -0.00182 -0.00416
O19 -0.00294 -0.00129 -0.00480
O20 -0.00075 0.00666 -0.00168
O21 0.03480 -0.02133 -0.01008
Mg1 0.00019 0.00514 0.00783
Hg1 0.00488 0.00121 -0.01872
Hg2 -0.01944 -0.00585 -0.00796

O5 moved by 0.01500 0.00001 -0.00003
B1 -0.01667 -0.00585 -0.00287
B2 -0.00621 -0.00185 0.00414
B3 -0.01564 -0.01978 -0.00604
B4 0.03106 0.00266 0.02172
B5 -0.00638 -0.00509 -0.00723
B6 0.00516 0.00188 -0.00038
B7 -0.02964 -0.00419 -0.01675
B8 -0.00136 0.00244 -0.00787
B9 0.17706 0.08739 0.08043
B10 -0.00215 -0.00244 0.00113
B11 -0.00121 -0.00790 -0.00083
B12 0.21312 -0.09535 0.11266
O1 -0.00228 0.00186 -0.00671
O2 0.00425 0.00033 0.00926
O3 -0.00067 -0.00038 -0.00920
O4 0.00556 0.00012 -0.00477
O5 -0.53125 -0.03915 -0.33316
O6 -0.00023 0.00454 0.00036
O7 0.09722 0.00627 0.06894
O8 -0.00076 0.00341 0.00364
O9 0.00240 0.00907 0.00517
O10 0.00816 -0.00582 0.00595
O11 -0.00004 0.01003 0.00394
O12 -0.00738 -0.04596 0.01845
O13 0.00134 0.06722 -0.00130
O14 0.01128 0.00265 -0.00833
O15 -0.00102 0.00199 -0.00013
O16 0.00702 -0.00192 0.00261
O17 0.01639 0.00476 0.01422
O18 0.00162 -0.00439 0.00152
O19 0.04561 0.01681 0.05797
O20 -0.00284 0.00138 -0.00605
O21 0.00446 -0.00460 -0.00509
Mg1 -0.00470 0.00938 0.00086
Hg1 -0.00477 0.00880 -0.00037
Hg2 0.00353 0.00168 0.00412

O5 moved by -0.01500 -0.00001 0.00003
B1 -0.00951 -0.00126 0.00190
B2 0.00104 -0.00110 -0.00676
B3 0.02200 0.01340 0.02135
B4 -0.03364 -0.00067 -0.02147
B5 -0.00241 -0.00194 0.00076
B6 -0.00256 -0.00340 0.00147
B7 0.02559 -0.00224 0.01804
B8 -0.00068 0.00171 0.00563
B9 -0.18403 -0.09947 -0.08689
B10 0.00113 -0.00424 -0.00014
B11 -0.00026 0.00303 0.00256
B12 -0.19968 0.08222 -0.09858
O1 0.00312 0.00122 0.00268
O2 -0.00896 0.00134 -0.00608
O3 0.00021 -0.00356 0.00060
O4 -0.00039 -0.00246 -0.00258
O5 0.52655 0.05895 0.33059
O6 -0.00328 0.00267 -0.00131
O7 -0.09072 -0.00805 -0.06281
O8 0.00209 -0.00077 -0.00124
O9 -0.00130 0.00253 0.00102
O10 0.00763 -0.00336 0.00391
O11 -0.00327 -0.00422 -0.00376
O12 0.00841 0.04602 -0.01828
O13 0.00090 -0.06789 -0.00257
O14 -0.00599 -0.00055 -0.00046
O15 -0.00150 0.00182 -0.00515
O16 -0.00733 0.00936 -0.01508
O17 -0.00528 -0.00573 0.00646
O18 0.00323 0.00123 -0.00456
O19 -0.05105 -0.01934 -0.06556
O20 0.00672 0.00177 0.00215
O21 -0.00314 0.00653 0.00056
Mg1 0.00543 -0.00450 0.00616
Hg1 0.00674 0.00189 -0.00258
Hg2 -0.00579 -0.00097 0.00005

O5 moved by -0.00219 0.01484 -0.00002
B1 -0.01422 -0.00273 -0.00064
B2 -0.00262 -0.01317 -0.01048
B3 0.00573 0.00201 0.00430
B4 0.00149 -0.02509 -0.00211
B5 -0.00497 -0.00317 -0.00653
B6 0.00908 0.00164 0.00848
B7 0.00423 0.00130 -0.00048
B8 0.00027 0.00047 0.00231
B9 0.06166 0.17091 0.04393
B10 0.00163 -0.00598 -0.00320
B11 -0.00018 -0.00507 -0.00199
B12 -0.10722 0.16860 -0.07973
O1 0.00552 0.01460 -0.00309
O2 -0.00221 -0.00083 0.00137
O3 0.00159 -0.00155 -0.01903
O4 0.00316 0.00851 0.00236
O5 0.02837 -0.42539 0.07769
O6 -0.00266 0.00655 0.00170
O7 0.00973 -0.01806 0.00458
O8 0.00012 0.00334 0.00066
O9 0.00083 0.00583 0.00390
O10 0.00759 -0.00729 0.00127
O11 -0.00184 0.00238 0.00175
O12 -0.03529 0.05659 -0.03994
O13 0.04695 0.06304 0.00862
O14 -0.00057 0.00028 -0.00006
O15 -0.00125 0.00130 -0.00218
O16 -0.00134 -0.00024 -0.00821
O17 0.00239 -0.00166 0.01341
O18 -0.00025 -0.00017 -0.00383
O19 -0.00911 -0.02400 -0.01202
O20 -0.00132 0.00601 0.00278
O21 -0.01203 0.01145 0.00085
Mg1 -0.00143 0.00390 0.00673
Hg1 0.00614 -0.00110 0.00330
Hg2 0.00206 0.00677 0.00349

O5 moved by 0.00219 -0.01484 0.00002
B1 -0.01203 -0.00433 -0.00036
B2 -0.00259 0.01012 0.00772
B3 0.00042 -0.00860 0.01082
B4 -0.00399 0.02682 0.00261
B5 -0.00374 -0.00384 0.00009
B6 -0.00625 -0.00310 -0.00725
B7 -0.00800 -0.00776 0.00206
B8 -0.00230 0.00365 -0.00448
B9 -0.06443 -0.17302 -0.04416
B10 -0.00260 -0.00080 0.00419
B11 -0.00131 0.00012 0.00376
B12 0.11615 -0.17290 0.08711
O1 -0.00463 -0.01139 -0.00096
O2 -0.00239 0.00244 0.00195
O3 -0.00192 -0.00245 0.01001
O4 0.00209 -0.01074 -0.00963
O5 -0.03089 0.42735 -0.08025
O6 -0.00087 0.00071 -0.00268
O7 -0.00575 0.01615 -0.00071
O8 0.00122 -0.00066 0.00170
O9 0.00026 0.00574 0.00229
O10 0.00819 -0.00197 0.00854
O11 -0.00146 0.00353 -0.00155
O12 0.03796 -0.05812 0.04154
O13 -0.04686 -0.06461 -0.01266
O14 0.00593 0.00193 -0.00870
O15 -0.00128 0.00254 -0.00313
O16 0.00095 0.00788 -0.00437
O17 0.00852 0.00057 0.00717
O18 0.00503 -0.00298 0.00076
O19 0.00463 0.02184 0.00609
O20 0.00518 -0.00287 -0.00670
O21 0.01294 -0.00946 -0.00539
Mg1 0.00205 0.00115 0.00031
Hg1 -0.00427 0.01166 -0.00632
Hg2 -0.00393 -0.00458 0.00059

O5 moved by -0.00118 -0.00649 0.01347
B1 -0.01465 -0.00821 -0.00475
B2 -0.00382 0.00393 0.00610
B3 -0.00394 -0.01757 -0.00494
B4 0.00960 0.01579 0.01486
B5 -0.00789 -0.00674 -0.00939
B6 -0.00535 -0.00110 -0.00942
B7 -0.01012 -0.00478 -0.01057
B8 -0.00204 0.00541 -0.00986
B9 0.01803 -0.03261 0.08877
B10 -0.00439 -0.00951 0.00601
B11 -0.00042 -0.00513 0.00164
B12 0.12228 -0.12930 0.16340
O1 -0.00343 -0.00525 -0.00352
O2 0.00153 0.00149 0.00890
O3 -0.00265 -0.00753 0.01006
O4 0.00377 -0.00592 -0.00782
O5 -0.24343 0.22222 -0.29192
O6 -0.00137 0.00423 -0.00201
O7 0.04144 0.00763 0.01188
O8 -0.00063 0.00123 0.00370
O9 0.00265 0.01047 0.00593
O10 0.00814 -0.00202 0.00946
O11 -0.00254 0.00873 0.00216
O12 0.03670 -0.06714 0.01361
O13 -0.01322 -0.01997 -0.03173
O14 0.00555 0.00906 -0.00479
O15 -0.00101 0.00140 0.00037
O16 0.00289 0.00262 0.00127
O17 0.00905 0.00384 0.01587
O18 0.00559 -0.00578 0.00283
O19 0.04979 0.02142 0.03783
O20 0.00450 -0.00055 -0.00977
O21 0.00748 -0.00600 -0.00759
Mg1 0.00035 0.00861 0.00100
Hg1 -0.00502 0.01193 -0.00502
Hg2 -0.00342 -0.00490 0.00744

O5 moved by 0.00118 0.00649 -0.01347
B1 -0.01158 0.00113 0.00376
B2 -0.00139 -0.00695 -0.00876
B3 0.01008 0.01103 0.02010
B4 -0.01177 -0.01391 -0.01427
B5 -0.00085 -0.00031 0.00291
B6 0.00816 -0.00034 0.01062
B7 0.00620 -0.00167 0.01199
B8 0.00002 -0.00126 0.00764
B9 -0.01454 0.03255 -0.08421
B10 0.00336 0.00277 -0.00502
B11 -0.00107 0.00019 0.00009
B12 -0.10873 0.12103 -0.15676
O1 0.00425 0.00841 -0.00055
O2 -0.00614 0.00014 -0.00562
O3 0.00240 0.00375 -0.01911
O4 0.00142 0.00359 0.00046
O5 0.22858 -0.21906 0.28698
O6 -0.00214 0.00302 0.00106
O7 -0.03668 -0.00943 -0.00789
O8 0.00196 0.00145 -0.00131
O9 -0.00154 0.00113 0.00026
O10 0.00764 -0.00723 0.00038
O11 -0.00076 -0.00284 -0.00195
O12 -0.03400 0.06543 -0.01336
O13 0.01504 0.02026 0.02749
O14 -0.00021 -0.00689 -0.00395
O15 -0.00153 0.00242 -0.00566
O16 -0.00326 0.00494 -0.01379
O17 0.00192 -0.00487 0.00475
O18 -0.00080 0.00261 -0.00587
O19 -0.05547 -0.02391 -0.04421
O20 -0.00070 0.00369 0.00580
O21 -0.00629 0.00789 0.00307
Mg1 0.00027 -0.00361 0.00598
Hg1 0.00685 -0.00127 0.00206
Hg2 0.00131 0.00612 -0.00312

O6 moved by 0.01500 0.00001 -0.00003
B1 -0.01186 -0.00291 -0.00264
B2 -0.00420 -0.00396 -0.00704
B3 0.03439 -0.01823 -0.01230
B4 -0.02174 0.01201 0.02184
B5 -0.00631 -0.00197 -0.00254
B6 -0.00443 0.00076 -0.00326
B7 -0.00008 -0.00492 0.00549
B8 -0.02993 0.00534 0.01247
B9 -0.00017 -0.00026 -0.00052
B10 0.20092 -0.14415 -0.04821
B11 0.23428 0.05731 -0.15692
B12 0.00094 0.00381 0.00196
O1 0.00611 0.00439 -0.00655
O2 -0.00731 0.00239 0.00431
O3 -0.00271 0.00013 0.00155
O4 -0.00003 -0.00100 -0.00422
O5 0.00145 -0.00150 0.00077
O6 -0.60853 0.13864 0.35616
O7 -0.00093 -0.00227 -0.00065
O8 0.07262 -0.04062 -0.06474
O9 0.00004 0.00651 0.00346
O10 0.00883 -0.00472 0.00530
O11 0.00526 0.05825 -0.03333
O12 0.00060 -0.00686 -0.00577
O13 0.01164 -0.00098 0.00124
O14 -0.01324 -0.04353 0.00097
O15 0.01176 0.00557 0.00372
O16 0.00220 0.00158 -0.01598
O17 0.00641 -0.00144 0.00955
O18 0.01128 -0.00766 -0.00087
O19 -0.00564 0.00052 0.00202
O20 0.09744 -0.02286 -0.07152
O21 0.00723 0.00016 0.00301
Mg1 0.00043 0.01368 -0.00168
Hg1 0.00175 0.00793 0.00220
Hg2 0.00159 -0.00913 0.00275

O6 moved by -0.01500 -0.00001 0.00003
B1 -0.01434 -0.00418 0.00163
B2 -0.00087 0.00101 0.00436
B3 -0.02794 0.01182 0.02747
B4 0.01927 -0.01004 -0.02158
B5 -0.00244 -0.00507 -0.00390
B6 0.00704 -0.00223 0.00436
B7 -0.00383 -0.00157 -0.00404
B8 0.02775 -0.00121 -0.01459
B9 0.00273 -0.00114 0.00388
B10 -0.21313 0.15316 0.05538
B11 -0.22144 -0.05690 0.14122
B12 -0.00005 -0.00683 -0.00090
O1 -0.00534 -0.00133 0.00258
O2 0.00262 -0.00073 -0.00104
O3 0.00239 -0.00394 -0.01024
O4 0.00517 -0.00129 -0.00323
O5 -0.00161 -0.00013 0.00029
O6 0.60307 -0.15272 -0.34530
O7 0.00521 0.00039 0.00481
O8 -0.07022 0.04236 0.06531
O9 0.00105 0.00509 0.00273
O10 0.00696 -0.00450 0.00457
O11 -0.00905 -0.05183 0.03300
O12 0.00113 0.00689 0.00598
O13 -0.01005 0.00091 -0.00503
O14 0.01923 0.04516 -0.00970
O15 -0.01425 -0.00172 -0.00916
O16 -0.00255 0.00595 0.00332
O17 0.00456 0.00039 0.01104
O18 -0.00636 0.00444 -0.00217
O19 0.00075 -0.00267 -0.00819
O20 -0.09606 0.02705 0.06950
O21 -0.00596 0.00162 -0.00748
Mg1 0.00029 -0.00864 0.00867
Hg1 0.00020 0.00274 -0.00516
Hg2 -0.00391 0.00971 0.00161

O6 moved by -0.00219 0.01484 -0.00002
B1 -0.00876 -0.00741 0.00630
B2 0.00013 0.00077 0.00362
B3 -0.01500 -0.01932 0.01999
B4 0.00433 0.00121 -0.00851
B5 -0.00382 0.00299 -0.00323
B6 -0.00180 -0.00661 -0.00683
B7 -0.00337 -0.00089 -0.00233
B8 0.01256 -0.00015 -0.01097
B9 -0.00101 -0.00240 -0.00274
B10 -0.17947 0.27579 0.05150
B11 0.01837 0.10334 -0.03185
B12 0.00084 -0.00381 -0.00328
O1 -0.00313 -0.00213 -0.00002
O2 -0.00270 0.00825 -0.00529
O3 0.00543 0.01694 -0.00003
O4 0.00211 -0.00228 -0.00944
O5 0.00060 0.00233 0.00274
O6 0.24198 -0.49041 -0.05384
O7 0.00389 -0.00007 0.00435
O8 -0.06238 0.01401 0.05206
O9 -0.00114 0.00350 0.00065
O10 0.00554 0.00092 0.00796
O11 0.03480 0.01670 -0.03247
O12 0.00152 0.00113 0.00333
O13 0.00261 0.00028 0.00188
O14 -0.02756 0.09257 -0.00922
O15 -0.00456 -0.00561 0.00039
O16 -0.00087 0.00485 0.00059
O17 0.00574 -0.00174 0.01019
O18 -0.00021 0.00292 -0.00065
O19 0.00315 0.00424 -0.00114
O20 -0.02580 -0.01350 0.01698
O21 -0.00472 0.00297 -0.00671
Mg1 0.00377 -0.01080 0.00469
Hg1 0.00007 0.00558 -0.00183
Hg2 -0.00111 0.00584 0.00316

O6 moved by 0.00219 -0.01484 0.00002
B1 -0.01748 0.00035 -0.00715
B2 -0.00531 -0.00372 -0.00628
B3 0.02068 0.01327 -0.00436
B4 -0.00680 0.00079 0.00881
B5 -0.00489 -0.00993 -0.00326
B6 0.00462 0.00504 0.00810
B7 -0.00057 -0.00556 0.00370
B8 -0.01432 0.00417 0.00859
B9 0.00360 0.00110 0.00606
B10 0.15867 -0.26738 -0.04290
B11 -0.02182 -0.11028 0.03576
B12 0.00006 0.00079 0.00423
O1 0.00395 0.00523 -0.00398
O2 -0.00185 -0.00661 0.00844
O3 -0.00600 -0.02134 -0.00886
O4 0.00309 -0.00004 0.00215
O5 -0.00080 -0.00398 -0.00163
O6 -0.22271 0.48173 0.04385
O7 0.00043 -0.00181 -0.00012
O8 0.06413 -0.01108 -0.05023
O9 0.00223 0.00801 0.00550
O10 0.01025 -0.01014 0.00183
O11 -0.03749 -0.01108 0.03215
O12 0.00018 -0.00115 -0.00312
O13 -0.00098 -0.00050 -0.00575
O14 0.03163 -0.08687 0.00023
O15 0.00209 0.00942 -0.00561
O16 0.00049 0.00273 -0.01308
O17 0.00523 0.00067 0.01044
O18 0.00491 -0.00596 -0.00242
O19 -0.00793 -0.00644 -0.00506
O20 0.02920 0.01636 -0.02069
O21 0.00606 -0.00118 0.00222
Mg1 -0.00314 0.01565 0.00242
Hg1 0.00186 0.00501 -0.00118
Hg2 -0.00124 -0.00526 0.00122

O6 moved by -0.00118 -0.00649 0.01347
B1 -0.01591 0.00030 -0.00208
B2 -0.00753 0.00220 -0.00276
B3 -0.00845 0.02188 0.02048
B4 0.00310 -0.00644 -0.01319
B5 -0.00425 -0.00040 -0.01091
B6 0.00901 -0.00128 0.00739
B7 -0.00389 -0.00443 -0.00340
B8 0.00908 -0.00706 -0.01254
B9 0.00417 -0.00706 0.01058
B10 -0.00370 -0.06371 0.07223
B11 -0.16126 -0.10872 0.21721
B12 -0.00171 -0.00531 0.00073
O1 -0.00011 0.00200 0.00061
O2 0.00135 -0.00506 0.00340
O3 -0.00171 -0.00914 -0.01498
O4 0.00616 -0.00400 0.00956
O5 0.00014 -0.00002 -0.00092
O6 0.28541 0.19648 -0.33551
O7 0.00473 -0.00010 0.00426
O8 -0.03994 0.03140 0.01862
O9 0.00060 0.00312 0.00484
O10 0.00802 -0.00767 0.00341
O11 -0.04619 -0.05678 0.02481
O12 0.00233 0.00484 0.00283
O13 -0.00156 0.01089 -0.00280
O14 0.01948 -0.02600 -0.03073
O15 0.00289 0.00254 0.00468
O16 -0.00004 0.00730 -0.00033
O17 0.00729 0.00005 0.01517
O18 -0.00424 0.00436 -0.00307
O19 -0.00511 -0.00500 -0.01169
O20 -0.05743 0.02619 0.01983
O21 0.00247 -0.00326 -0.00325
Mg1 -0.00152 0.00196 0.01062
Hg1 0.00139 -0.00050 -0.00875
Hg2 -0.00304 0.00645 0.00568

O6 moved by 0.00118 0.00649 -0.01347
B1 -0.01031 -0.00736 0.00104
B2 0.00228 -0.00517 0.00018
B3 0.01524 -0.02835 -0.00559
B4 -0.00581 0.00856 0.01371
B5 -0.00451 -0.00660 0.00448
B6 -0.00630 -0.00020 -0.00623
B7 -0.00001 -0.00203 0.00487
B8 -0.01122 0.01118 0.01044
B9 -0.00161 0.00575 -0.00727
B10 0.00465 0.05395 -0.07150
B11 0.17886 0.10699 -0.22798
B12 0.00262 0.00235 0.00031
O1 0.00104 0.00115 -0.00470
O2 -0.00606 0.00668 -0.00008
O3 0.00135 0.00516 0.00616
O4 -0.00086 0.00161 -0.01645
O5 -0.00031 -0.00164 0.00199
O6 -0.31181 -0.19031 0.34758
O7 -0.00047 -0.00181 -0.00011
O8 0.04185 -0.02926 -0.01639
O9 0.00050 0.00847 0.00137
O10 0.00777 -0.00157 0.00642
O11 0.04442 0.06443 -0.02509
O12 -0.00063 -0.00493 -0.00271
O13 0.00321 -0.01110 -0.00110
O14 -0.01412 0.02786 0.02254
O15 -0.00546 0.00127 -0.00999
O16 -0.00033 0.00024 -0.01228
O17 0.00369 -0.00113 0.00540
O18 0.00912 -0.00756 0.00001
O19 0.00017 0.00285 0.00561
O20 0.06086 -0.02259 -0.02426
O21 -0.00114 0.00509 -0.00124
Mg1 0.00221 0.00306 -0.00365
Hg1 0.00056 0.01107 0.00578
Hg2 0.00062 -0.00612 -0.00125

O7 moved by 0.01500 0.00001 -0.00003
B1 -0.01360 -0.01065 -0.00393
B2 -0.00235 -0.00765 0.00089
B3 0.00256 -0.00633 0.00075
B4 -0.01498 -0.01448 -0.00866
B5 -0.02897 -0.00490 -0.02406
B6 -0.00448 0.00110 -0.00377
B7 0.26187 -0.02130 0.19775
B8 -0.00522 0.00161 -0.02062
B9 -0.02280 -0.01819 -0.00919
B10 0.00310 -0.00506 -0.00410
B11 0.00259 -0.00556 -0.00330
B12 0.24360 0.14170 0.06500
O1 0.00447 0.00796 -0.00349
O2 -0.00063 0.00146 0.00560
O3 0.00084 -0.00294 0.00112
O4 0.00049 -0.00017 -0.00484
O5 0.09275 0.02066 0.06182
O6 -0.00482 0.00491 0.00276
O7 -0.67506 -0.21489 -0.41783
O8 -0.00371 0.00411 0.00736
O9 0.00968 0.01567 0.00814
O10 0.00806 -0.00232 0.00608
O11 -0.00330 0.00574 0.00360
O12 0.01492 0.05862 0.00468
O13 0.00794 0.00861 -0.00195
O14 0.00120 0.00206 -0.00078
O15 0.00373 -0.00249 0.00620
O16 0.02029 -0.03029 0.04261
O17 0.07748 0.04217 0.07361
O18 0.00679 -0.00723 0.00492
O19 0.00765 -0.00046 0.00682
O20 0.00010 0.00680 0.00530
O21 0.00462 0.00338 -0.00427
Mg1 0.00112 0.00514 0.00079
Hg1 0.00603 0.01406 0.00604
Hg2 -0.00194 0.00915 -0.00103

O7 moved by -0.01500 -0.00001 0.00003
B1 -0.01261 0.00354 0.00295
B2 -0.00280 0.00469 -0.00354
B3 0.00374 -0.00010 0.01457
B4 0.01234 0.01648 0.00882
B5 0.02016 -0.00205 0.01758
B6 0.00719 -0.00261 0.00495
B7 -0.24972 0.01349 -0.17580
B8 0.00318 0.00256 0.01854
B9 0.02544 0.01700 0.01257
B10 -0.00412 -0.00167 0.00508
B11 -0.00408 0.00069 0.00507
B12 -0.25951 -0.16251 -0.07311
O1 -0.00360 -0.00482 -0.00052
O2 -0.00402 0.00019 -0.00237
O3 -0.00124 -0.00099 -0.00984
O4 0.00471 -0.00223 -0.00248
O5 -0.09516 -0.02287 -0.06254
O6 0.00131 0.00232 -0.00373
O7 0.68113 0.23191 0.41047
O8 0.00504 -0.00145 -0.00498
O9 -0.00850 -0.00403 -0.00193
O10 0.00772 -0.00688 0.00376
O11 -0.00001 0.00011 -0.00343
O12 -0.01258 -0.05867 -0.00440
O13 -0.00623 -0.00893 -0.00185
O14 0.00412 0.00011 -0.00795
O15 -0.00626 0.00623 -0.01148
O16 -0.02101 0.03766 -0.05471
O17 -0.06557 -0.04226 -0.05153
O18 -0.00197 0.00408 -0.00798
O19 -0.01265 -0.00171 -0.01309
O20 0.00376 -0.00366 -0.00921
O21 -0.00342 -0.00150 -0.00025
Mg1 -0.00042 -0.00018 0.00619
Hg1 -0.00408 -0.00342 -0.00901
Hg2 -0.00028 -0.00852 0.00521

O7 moved by -0.00219 0.01484 -0.00002
B1 -0.01326 -0.00898 -0.00259
B2 -0.00524 -0.00693 -0.00187
B3 0.00424 -0.00320 0.00580
B4 -0.01166 -0.01260 -0.01472
B5 -0.00839 -0.00137 -0.01552
B6 0.00385 -0.00160 0.00160
B7 -0.05690 0.07638 -0.04614
B8 0.00266 0.01007 0.01151
B9 0.00209 0.00446 -0.00051
B10 0.00134 -0.00420 -0.00228
B11 -0.00100 -0.00077 -0.00076
B12 0.11167 0.17610 0.04236
O1 0.00651 0.01030 -0.00123
O2 -0.00161 0.00191 0.00242
O3 -0.00137 -0.00193 -0.00577
O4 0.00284 0.00807 -0.00275
O5 -0.00681 -0.02002 -0.00626
O6 -0.00260 0.00409 0.00017
O7 -0.11352 -0.30789 0.01572
O8 0.00160 -0.00055 -0.00077
O9 0.00256 0.01099 0.00746
O10 0.00689 -0.00247 0.00462
O11 -0.00204 0.00279 0.00176
O12 0.05021 0.06150 0.01567
O13 0.00318 -0.00219 0.00192
O14 0.00194 0.00097 -0.00210
O15 -0.00258 -0.00496 0.00068
O16 -0.02840 0.00579 -0.05137
O17 0.04779 0.00325 0.04179
O18 0.00001 0.00031 -0.00540
O19 -0.00246 -0.00237 -0.00259
O20 0.00056 0.00576 0.00259
O21 0.00312 0.00477 -0.00333
Mg1 -0.00049 0.00236 0.00576
Hg1 0.00499 -0.00457 -0.00147
Hg2 0.00031 -0.00327 0.00562

O7 moved by 0.00219 -0.01484 0.00002
B1 -0.01294 0.00194 0.00163
B2 0.00006 0.00405 -0.00079
B3 0.00200 -0.00326 0.00953
B4 0.00913 0.01470 0.01520
B5 -0.00014 -0.00563 0.00929
B6 -0.00110 0.00009 -0.00040
B7 0.05081 -0.08011 0.04536
B8 -0.00466 -0.00594 -0.01358
B9 0.00045 -0.00589 0.00384
B10 -0.00237 -0.00251 0.00331
B11 -0.00052 -0.00410 0.00256
B12 -0.11859 -0.17999 -0.04447
O1 -0.00570 -0.00729 -0.00280
O2 -0.00305 -0.00027 0.00081
O3 0.00094 -0.00200 -0.00298
O4 0.00237 -0.01023 -0.00456
O5 0.00665 0.01849 0.00740
O6 -0.00087 0.00313 -0.00117
O7 0.12868 0.30566 -0.00682
O8 -0.00024 0.00319 0.00311
O9 -0.00152 0.00054 -0.00130
O10 0.00890 -0.00675 0.00522
O11 -0.00125 0.00306 -0.00160
O12 -0.05008 -0.06328 -0.01575
O13 -0.00155 0.00202 -0.00581
O14 0.00340 0.00119 -0.00670
O15 0.00002 0.00881 -0.00604
O16 0.02836 0.00193 0.03942
O17 -0.03659 -0.00447 -0.02113
O18 0.00479 -0.00344 0.00232
O19 -0.00241 0.00022 -0.00358
O20 0.00331 -0.00262 -0.00656
O21 -0.00185 -0.00292 -0.00120
Mg1 0.00115 0.00259 0.00127
Hg1 -0.00309 0.01512 -0.00158
Hg2 -0.00248 0.00398 -0.00141

O7 moved by -0.00118 -0.00649 0.01347
B1 -0.01400 -0.00638 -0.00294
B2 -0.00296 0.00148 0.00319
B3 0.00266 -0.00622 0.00083
B4 0.00552 0.00212 0.00556
B5 -0.00909 -0.00829 -0.01044
B6 -0.00424 0.00093 -0.00465
B7 0.15491 -0.05022 0.21998
B8 -0.00279 -0.00146 -0.02129
B9 -0.00102 -0.01248 -0.00499
B10 -0.00115 -0.00784 0.00002
B11 0.00166 -0.00604 -0.00292
B12 -0.02228 -0.05132 0.05745
O1 -0.00107 -0.00068 -0.00433
O2 -0.00100 0.00056 0.00505
O3 0.00216 -0.00290 0.00125
O4 0.00259 -0.00548 -0.00627
O5 0.04849 0.01559 0.01527
O6 -0.00339 0.00489 0.00155
O7 -0.22886 0.11759 -0.29548
O8 -0.00210 0.00339 0.00625
O9 0.00312 0.01070 0.00529
O10 0.00840 -0.00389 0.00669
O11 -0.00278 0.00606 0.00255
O12 -0.01885 -0.02229 -0.02669
O13 -0.00031 0.00725 -0.00444
O14 0.00263 0.00440 -0.00084
O15 0.00027 0.00467 0.00159
O16 0.04926 -0.02938 0.03868
O17 0.02708 0.01505 0.00880
O18 0.00638 -0.00671 0.00591
O19 -0.00084 0.00113 0.00392
O20 0.00185 0.00086 -0.00384
O21 -0.00157 -0.00509 -0.00227
Mg1 0.00193 0.00633 -0.00343
Hg1 0.00107 0.01626 0.00493
Hg2 -0.00166 0.00738 0.00005

O7 moved by 0.00118 0.00649 -0.01347
B1 -0.01220 -0.00071 0.00197
B2 -0.00223 -0.00446 -0.00586
B3 0.00359 -0.00025 0.01445
B4 -0.00824 -0.00027 -0.00544
B5 0.00034 0.00124 0.00403
B6 0.00692 -0.00239 0.00583
B7 -0.14626 0.04571 -0.21233
B8 0.00075 0.00552 0.01896
B9 0.00339 0.01104 0.00822
B10 0.00018 0.00112 0.00092
B11 -0.00314 0.00112 0.00465
B12 0.02568 0.05148 -0.05645
O1 0.00198 0.00387 0.00030
O2 -0.00365 0.00108 -0.00180
O3 -0.00259 -0.00104 -0.00997
O4 0.00260 0.00321 -0.00103
O5 -0.04890 -0.01736 -0.01384
O6 -0.00013 0.00234 -0.00249
O7 0.21649 -0.12391 0.29267
O8 0.00342 -0.00071 -0.00384
O9 -0.00201 0.00090 0.00089
O10 0.00739 -0.00533 0.00314
O11 -0.00052 -0.00018 -0.00236
O12 0.02072 0.02253 0.02661
O13 0.00205 -0.00742 0.00062
O14 0.00268 -0.00226 -0.00793
O15 -0.00279 -0.00080 -0.00689
O16 -0.04806 0.03589 -0.05021
O17 -0.01604 -0.01593 0.01163
O18 -0.00154 0.00351 -0.00889
O19 -0.00395 -0.00331 -0.01004
O20 0.00198 0.00235 0.00000
O21 0.00290 0.00702 -0.00225
Mg1 -0.00127 -0.00136 0.01044
Hg1 0.00097 -0.00556 -0.00781
Hg2 -0.00050 -0.00668 0.00413

O8 moved by 0.01500 0.00001 -0.00003
B1 -0.01738 -0.00542 -0.00490
B2 -0.00152 -0.00363 0.00080
B3 -0.00289 0.01094 0.00609
B4 -0.00201 0.00220 0.00562
B5 0.00121 -0.02483 0.00890
B6 -0.02475 0.00640 -0.01271
B7 0.00435 -0.00878 0.00361
B8 0.17814 -0.01895 -0.06056
B9 0.00267 0.00134 0.00387
B10 -0.02300 0.01344 0.00207
B11 0.14071 -0.11345 -0.06204
B12 0.00226 0.00015 0.00294
O1 0.00112 0.00197 -0.00394
O2 -0.00013 -0.00244 0.00544
O3 0.01481 0.00439 0.00004
O4 0.00199 -0.00077 -0.00599
O5 -0.00153 -0.00160 -0.00142
O6 0.06936 -0.04949 -0.06480
O7 -0.00228 -0.00067 -0.00128
O8 -0.50983 0.25188 0.26330
O9 0.00532 0.01480 0.00388
O10 0.01476 -0.01029 0.00448
O11 -0.01180 -0.02229 0.00019
O12 -0.00060 -0.00125 -0.00212
O13 0.00041 -0.00185 -0.00464
O14 0.00576 -0.00843 -0.00235
O15 0.05887 0.03713 -0.04129
O16 -0.00406 -0.00085 -0.03708
O17 0.00094 0.00147 0.00649
O18 0.07753 -0.07605 -0.00523
O19 -0.00345 -0.00645 -0.00474
O20 0.01381 0.00215 -0.00752
O21 -0.00081 0.00170 -0.00134
Mg1 0.01449 0.00084 -0.00013
Hg1 0.00205 0.01042 0.00243
Hg2 -0.00450 -0.00372 0.00396

O8 moved by -0.01500 -0.00001 0.00003
B1 -0.00892 -0.00171 0.00385
B2 -0.00372 0.00072 -0.00335
B3 0.00895 -0.01713 0.00935
B4 -0.00052 -0.00012 -0.00523
B5 -0.00981 0.01752 -0.01523
B6 0.02729 -0.00788 0.01384
B7 -0.00824 0.00228 -0.00213
B8 -0.16312 0.01806 0.04639
B9 -0.00007 -0.00267 -0.00048
B10 0.02186 -0.02008 -0.00097
B11 -0.14359 0.11602 0.06683
B12 -0.00133 -0.00312 -0.00188
O1 -0.00027 0.00111 -0.00012
O2 -0.00443 0.00402 -0.00214
O3 -0.01515 -0.00840 -0.00866
O4 0.00322 -0.00155 -0.00135
O5 0.00133 -0.00006 0.00247
O6 -0.07350 0.05775 0.06550
O7 0.00650 -0.00122 0.00540
O8 0.49276 -0.25056 -0.25200
O9 -0.00415 -0.00305 0.00233
O10 0.00114 0.00100 0.00532
O11 0.00899 0.02737 -0.00007
O12 0.00229 0.00119 0.00227
O13 0.00125 0.00165 0.00074
O14 -0.00035 0.01059 -0.00647
O15 -0.05973 -0.03239 0.03490
O16 0.00342 0.00841 0.02428
O17 0.00996 -0.00252 0.01403
O18 -0.07119 0.07069 0.00192
O19 -0.00144 0.00423 -0.00145
O20 -0.00999 0.00100 0.00358
O21 0.00202 0.00018 -0.00335
Mg1 -0.01369 0.00407 0.00705
Hg1 -0.00010 0.00026 -0.00539
Hg2 0.00237 0.00437 0.00024

O8 moved by -0.00219 0.01484 -0.00002
B1 -0.00708 -0.01243 0.00084
B2 -0.00494 0.00374 0.00064
B3 0.02181 -0.03829 -0.00242
B4 -0.00046 0.00061 -0.00754
B5 -0.00440 -0.00384 0.00226
B6 0.02063 -0.01637 0.00362
B7 -0.00552 0.01280 -0.00036
B8 -0.04517 0.09301 0.00789
B9 -0.00176 -0.00423 -0.00300
B10 0.01588 -0.01506 -0.00673
B11 -0.14088 0.31919 0.10166
B12 -0.00076 -0.00266 -0.00168
O1 -0.00112 -0.00069 -0.00055
O2 -0.00777 0.01580 -0.00328
O3 0.00013 0.00279 -0.01402
O4 0.00380 -0.00233 -0.00308
O5 0.00221 0.00160 0.00203
O6 -0.05341 0.01785 0.04238
O7 0.00556 -0.00245 0.00440
O8 0.33005 -0.56630 -0.19615
O9 -0.00120 0.00985 0.00293
O10 -0.00160 0.00859 0.00876
O11 -0.03194 0.10427 0.01651
O12 0.00218 0.00127 0.00319
O13 0.00161 0.00157 0.00241
O14 -0.00368 0.00948 -0.00151
O15 0.01629 -0.01209 -0.01062
O16 -0.00784 -0.00546 0.03346
O17 0.00429 -0.00581 0.00680
O18 -0.09515 0.06426 0.00725
O19 -0.00116 0.01132 0.00234
O20 -0.00631 -0.00049 0.00617
O21 0.00010 -0.00114 -0.01194
Mg1 -0.00366 0.00503 0.00924
Hg1 0.00049 -0.00052 -0.00703
Hg2 0.00080 0.00714 0.00514

O8 moved by 0.00219 -0.01484 0.00002
B1 -0.01901 0.00542 -0.00169
B2 -0.00027 -0.00665 -0.00329
B3 -0.01525 0.03147 0.01754
B4 -0.00212 0.00145 0.00778
B5 -0.00441 -0.00269 -0.00891
B6 -0.01769 0.01475 -0.00243
B7 0.00152 -0.01907 0.00165
B8 0.04524 -0.08966 -0.01149
B9 0.00424 0.00288 0.00618
B10 -0.01668 0.00829 0.00770
B11 0.12121 -0.29843 -0.08611
B12 0.00160 -0.00034 0.00261
O1 0.00196 0.00378 -0.00346
O2 0.00299 -0.01401 0.00641
O3 -0.00052 -0.00668 0.00532
O4 0.00141 0.00001 -0.00422
O5 -0.00232 -0.00324 -0.00088
O6 0.04915 -0.01074 -0.04247
O7 -0.00121 0.00055 -0.00015
O8 -0.31274 0.54451 0.18300
O9 0.00217 0.00149 0.00320
O10 0.01736 -0.01780 0.00105
O11 0.02782 -0.09522 -0.01586
O12 -0.00043 -0.00131 -0.00297
O13 0.00007 -0.00178 -0.00617
O14 0.00889 -0.00727 -0.00719
O15 -0.01963 0.01529 0.00588
O16 0.00734 0.01354 -0.04547
O17 0.00676 0.00467 0.01384
O18 0.10234 -0.06851 -0.01069
O19 -0.00367 -0.01332 -0.00833
O20 0.01000 0.00361 -0.01001
O21 0.00114 0.00303 0.00738
Mg1 0.00425 -0.00257 -0.00083
Hg1 0.00143 0.01098 0.00403
Hg2 -0.00292 -0.00643 -0.00096

O8 moved by -0.00118 -0.00649 0.01347
B1 -0.01384 0.00226 0.00248
B2 0.00171 -0.00684 -0.01015
B3 -0.00556 0.00302 0.01151
B4 -0.00047 -0.00378 -0.00451
B5 -0.00297 0.00894 -0.00963
B6 0.00128 0.00310 0.00574
B7 -0.00620 0.00673 -0.00831
B8 -0.06335 -0.03163 0.08437
B9 0.00127 -0.00069 0.00083
B10 0.00508 -0.01468 0.00104
B11 -0.02056 -0.04370 0.06719
B12 -0.00316 -0.00320 -0.00338
O1 0.00028 0.00502 0.00091
O2 -0.00175 -0.00236 -0.00004
O3 -0.00850 -0.00807 -0.00499
O4 0.00081 0.00023 -0.00041
O5 0.00131 -0.00193 0.00279
O6 -0.04799 0.04305 0.02079
O7 0.00682 -0.00126 0.00664
O8 0.15933 0.07450 -0.20735
O9 -0.00197 -0.00234 0.00178
O10 0.01083 -0.01005 0.00148
O11 0.01441 -0.03037 -0.02195
O12 0.00276 0.00234 0.00281
O13 -0.00011 0.00142 -0.00064
O14 0.00446 0.00651 -0.00723
O15 -0.03983 -0.00708 0.00604
O16 -0.01960 0.02762 0.04849
O17 0.00530 -0.00307 0.01273
O18 0.02530 -0.01118 -0.02074
O19 -0.00154 -0.00569 -0.00504
O20 -0.00134 0.00493 0.00243
O21 0.00228 -0.00077 0.01561
Mg1 -0.00177 0.00080 0.01531
Hg1 0.00028 -0.00403 -0.00366
Hg2 -0.00295 0.00223 -0.00293

O8 moved by 0.00118 0.00649 -0.01347
B1 -0.01240 -0.00932 -0.00348
B2 -0.00684 0.00381 0.00748
B3 0.01164 -0.00920 0.00393
B4 -0.00211 0.00583 0.00491
B5 -0.00583 -0.01599 0.00310
B6 0.00146 -0.00460 -0.00452
B7 0.00231 -0.01322 0.00978
B8 0.06481 0.03354 -0.08687
B9 0.00133 -0.00066 0.00258
B10 -0.00633 0.00812 0.00006
B11 0.02042 0.03517 -0.06569
B12 0.00407 0.00021 0.00443
O1 0.00060 -0.00189 -0.00496
O2 -0.00286 0.00393 0.00331
O3 0.00803 0.00409 -0.00376
O4 0.00435 -0.00255 -0.00692
O5 -0.00150 0.00026 -0.00174
O6 0.04405 -0.03537 -0.02188
O7 -0.00257 -0.00063 -0.00248
O8 -0.16339 -0.06331 0.20990
O9 0.00309 0.01393 0.00443
O10 0.00497 0.00081 0.00836
O11 -0.01764 0.03590 0.02228
O12 -0.00107 -0.00240 -0.00267
O13 0.00177 -0.00160 -0.00327
O14 0.00093 -0.00440 -0.00158
O15 0.03789 0.01088 -0.01107
O16 0.01977 -0.02092 -0.06231
O17 0.00573 0.00202 0.00789
O18 -0.02053 0.00802 0.01766
O19 -0.00334 0.00345 -0.00118
O20 0.00528 -0.00174 -0.00641
O21 -0.00097 0.00254 -0.01979
Mg1 0.00244 0.00217 -0.00737
Hg1 0.00171 0.01474 0.00066
Hg2 0.00075 -0.00159 0.00718

O9 moved by 0.01500 0.00001 -0.00003
B1 0.04877 0.01429 -0.00132
B2 -0.00549 0.00131 -0.00330
B3 -0.00363 0.00777 -0.00754
B4 -0.00183 0.00046 -0.00083
B5 0.18177 0.16804 0.00210
B6 0.00229 -0.00447 0.00566
B7 -0.01636 -0.02009 -0.00064
B8 -0.01380 -0.00989 0.00345
B9 -0.00088 -0.00054 -0.00234
B10 0.00152 0.00117 0.00064
B11 -0.00191 0.00596 0.00046
B12 -0.00243 -0.00399 -0.00198
O1 0.00037 0.00077 -0.00121
O2 0.02234 0.05194 0.04452
O3 -0.00299 -0.00058 -0.00527
O4 0.00559 -0.00153 -0.00549
O5 0.00175 -0.00026 0.00328
O6 -0.00227 0.00185 -0.00132
O7 0.01116 0.00242 0.00732
O8 0.00540 0.00030 -0.00169
O9 -0.30081 -0.28041 -0.05728
O10 0.00025 -0.03572 -0.00483
O11 0.00679 -0.00366 0.00543
O12 0.00189 0.00179 0.00106
O13 0.00156 -0.00069 -0.00042
O14 0.00085 -0.00266 0.00051
O15 0.00037 0.04111 -0.01808
O16 0.00213 0.01409 -0.00716
O17 0.05133 0.05168 0.04805
O18 0.00491 0.00484 -0.00522
O19 0.00202 -0.00205 0.00317
O20 0.00094 0.00086 -0.00173
O21 0.00105 0.00032 -0.00123
Mg1 -0.00113 -0.00446 -0.00045
Hg1 -0.00150 -0.00091 0.00041
Hg2 0.00002 0.00095 0.00330

O9 moved by -0.01500 -0.00001 0.00003
B1 -0.07511 -0.02435 -0.00101
B2 0.00029 -0.00433 0.00068
B3 0.01004 -0.01442 0.02301
B4 -0.00072 0.00163 0.00117
B5 -0.19577 -0.19008 -0.00973
B6 0.00038 0.00328 -0.00416
B7 0.01262 0.01393 0.00205
B8 0.01181 0.01422 -0.00573
B9 0.00348 -0.00081 0.00575
B10 -0.00255 -0.00799 0.00037
B11 0.00047 -0.01082 0.00127
B12 0.00339 0.00108 0.00305
O1 0.00051 0.00234 -0.00280
O2 -0.02702 -0.04962 -0.04076
O3 0.00253 -0.00343 -0.00360
O4 -0.00039 -0.00076 -0.00186
O5 -0.00195 -0.00140 -0.00225
O6 -0.00126 0.00539 0.00037
O7 -0.00703 -0.00440 -0.00326
O8 -0.00408 0.00231 0.00409
O9 0.30740 0.31107 0.06645
O10 0.01595 0.02613 0.01439
O11 -0.01002 0.00957 -0.00509
O12 -0.00021 -0.00189 -0.00089
O13 0.00010 0.00050 -0.00345
O14 0.00445 0.00491 -0.00938
O15 -0.00257 -0.03754 0.01296
O16 -0.00250 -0.00672 -0.00532
O17 -0.04148 -0.05420 -0.02863
O18 0.00001 -0.00817 0.00216
O19 -0.00694 -0.00009 -0.00940
O20 0.00293 0.00231 -0.00220
O21 0.00021 0.00154 -0.00332
Mg1 0.00181 0.00951 0.00754
Hg1 0.00343 0.01157 -0.00343
Hg2 -0.00219 -0.00028 0.00098

O9 moved by -0.00219 0.01484 -0.00002
B1 -0.00052 0.36455 0.15090
B2 -0.00257 0.00329 -0.00226
B3 -0.00660 0.02453 -0.00835
B4 -0.00370 -0.00172 0.00162
B5 0.13461 0.26043 0.01208
B6 0.01045 -0.03103 -0.02792
B7 -0.01104 -0.02621 -0.00533
B8 -0.02096 -0.03534 0.00323
B9 -0.00209 0.00057 -0.00493
B10 0.00057 0.00383 0.00542
B11 -0.00123 0.00182 0.00657
B12 -0.00508 -0.00817 -0.00488
O1 -0.00110 0.00184 -0.00568
O2 0.04797 0.03562 0.04896
O3 0.00171 0.00673 0.01015
O4 0.00313 -0.00317 -0.00430
O5 0.00290 -0.00038 0.00583
O6 -0.00098 0.00175 -0.00429
O7 0.01061 0.00525 0.01078
O8 0.00874 0.00698 -0.00393
O9 -0.24034 -0.84799 -0.22165
O10 -0.03601 0.09709 0.05136
O11 -0.00043 -0.00852 -0.00392
O12 0.00316 0.00408 0.00036
O13 0.00158 -0.00072 -0.00100
O14 0.00146 -0.00794 -0.00098
O15 0.04958 0.10137 -0.03503
O16 0.00248 0.01937 -0.00501
O17 0.05572 0.02327 0.03446
O18 -0.00728 0.02334 -0.00318
O19 0.00284 -0.00473 0.00630
O20 0.00217 0.00141 -0.00388
O21 0.00070 0.00019 -0.00055
Mg1 -0.00250 -0.00806 -0.00277
Hg1 0.00112 -0.00254 0.00439
Hg2 0.00102 -0.00079 -0.00256

O9 moved by 0.00219 -0.01484 0.00002
B1 -0.02113 -0.33762 -0.13323
B2 -0.00264 -0.00625 -0.00045
B3 0.01290 -0.03070 0.02364
B4 0.00115 0.00380 -0.00127
B5 -0.16032 -0.28388 -0.02052
B6 -0.00783 0.02939 0.02889
B7 0.00701 0.01958 0.00681
B8 0.01894 0.03932 -0.00524
B9 0.00465 -0.00190 0.00825
B10 -0.00161 -0.01068 -0.00439
B11 -0.00024 -0.00687 -0.00481
B12 0.00594 0.00515 0.00589
O1 0.00196 0.00123 0.00165
O2 -0.05185 -0.03401 -0.04488
O3 -0.00205 -0.01062 -0.01872
O4 0.00207 0.00083 -0.00301
O5 -0.00305 -0.00127 -0.00473
O6 -0.00252 0.00553 0.00332
O7 -0.00625 -0.00710 -0.00660
O8 -0.00750 -0.00426 0.00633
O9 0.25593 0.84044 0.20797
O10 0.05059 -0.10388 -0.04028
O11 -0.00285 0.01441 0.00402
O12 -0.00144 -0.00412 -0.00021
O13 0.00009 0.00051 -0.00285
O14 0.00378 0.01010 -0.00796
O15 -0.05335 -0.09917 0.03060
O16 -0.00286 -0.01170 -0.00762
O17 -0.04483 -0.02343 -0.01360
O18 0.01196 -0.02638 0.00017
O19 -0.00769 0.00251 -0.01237
O20 0.00169 0.00177 -0.00004
O21 0.00055 0.00168 -0.00393
Mg1 0.00317 0.01302 0.00975
Hg1 0.00082 0.01316 -0.00729
Hg2 -0.00315 0.00142 0.00669

O9 moved by -0.00118 -0.00649 0.01347
B1 -0.02348 -0.02966 0.04349
B2 -0.00355 -0.00419 -0.00505
B3 0.00078 -0.01309 0.01093
B4 0.00139 0.00481 -0.00453
B5 -0.09431 -0.13848 0.04692
B6 -0.00166 0.00622 0.00188
B7 0.00137 -0.00557 0.00243
B8 0.01404 0.01601 0.00013
B9 0.00036 -0.00122 -0.00004
B10 0.00125 0.00174 -0.00598
B11 -0.00090 -0.00196 -0.00124
B12 0.00053 -0.00225 -0.00003
O1 0.00210 -0.00224 0.00327
O2 -0.00314 0.00812 -0.01548
O3 -0.00006 -0.00387 -0.00501
O4 0.00171 -0.00155 -0.00147
O5 0.00022 -0.00008 0.00132
O6 -0.00168 0.00255 0.00201
O7 0.00172 0.00053 0.00238
O8 -0.00287 -0.00102 0.00257
O9 0.09737 0.21724 -0.05982
O10 0.01758 -0.01663 -0.01786
O11 -0.00050 0.00513 0.00165
O12 0.00051 -0.00068 0.00059
O13 0.00147 -0.00143 -0.00005
O14 0.00702 0.00171 0.00519
O15 -0.03363 -0.06961 0.00287
O16 -0.00328 0.00171 -0.01146
O17 0.01777 0.02028 0.00275
O18 0.00379 -0.01039 0.00065
O19 -0.00248 0.00053 -0.00331
O20 -0.00081 -0.00049 0.00236
O21 0.00029 0.00229 0.00039
Mg1 0.00114 0.00425 0.00186
Hg1 0.00098 0.01049 -0.00096
Hg2 -0.00098 0.00079 -0.00334

O9 moved by 0.00118 0.00649 -0.01347
B1 -0.00265 0.01934 -0.04644
B2 -0.00162 0.00129 0.00244
B3 0.00557 0.00647 0.00458
B4 -0.00397 -0.00282 0.00489
B5 0.08413 0.13003 -0.05632
B6 0.00432 -0.00752 -0.00046
B7 -0.00536 -0.00102 -0.00098
B8 -0.01601 -0.01183 -0.00235
B9 0.00223 -0.00017 0.00342
B10 -0.00227 -0.00844 0.00698
B11 -0.00061 -0.00294 0.00303
B12 0.00034 -0.00076 0.00104
O1 -0.00132 0.00544 -0.00741
O2 -0.00192 -0.00689 0.01861
O3 -0.00037 -0.00012 -0.00384
O4 0.00351 -0.00076 -0.00588
O5 -0.00039 -0.00156 -0.00025
O6 -0.00181 0.00468 -0.00301
O7 0.00263 -0.00240 0.00182
O8 0.00419 0.00365 -0.00020
O9 -0.09451 -0.19880 0.07038
O10 -0.00159 0.00684 0.02762
O11 -0.00277 0.00078 -0.00147
O12 0.00121 0.00066 -0.00041
O13 0.00019 0.00129 -0.00383
O14 -0.00159 0.00053 -0.01373
O15 0.03050 0.07172 -0.00821
O16 0.00289 0.00585 -0.00112
O17 -0.00653 -0.02095 0.01812
O18 0.00106 0.00711 -0.00370
O19 -0.00241 -0.00266 -0.00291
O20 0.00467 0.00366 -0.00629
O21 0.00097 -0.00047 -0.00494
Mg1 -0.00045 0.00078 0.00524
Hg1 0.00094 0.00008 -0.00209
Hg2 -0.00119 -0.00008 0.00767

O10 moved by 0.01500 0.00001 -0.00003
B1 0.27254 -0.16322 0.01155
B2 -0.00355 -0.00135 -0.00063
B3 -0.00480 0.01340 -0.01343
B4 -0.00084 0.00177 -0.00045
B5 0.00941 0.01324 -0.00276
B6 0.08345 -0.02401 -0.02077
B7 -0.00158 0.00144 -0.00028
B8 -0.00765 0.02326 -0.01497
B9 0.00108 -0.00056 0.00236
B10 -0.00015 0.00099 -0.00050
B11 -0.00139 0.00462 0.00166
B12 0.00061 -0.00117 0.00019
O1 -0.00026 0.00154 -0.00059
O2 0.08513 -0.03323 0.04210
O3 -0.02437 0.00495 0.00956
O4 0.00377 -0.00057 -0.00357
O5 0.00019 -0.00106 0.00070
O6 -0.00083 0.00132 -0.00133
O7 0.00230 -0.00195 0.00217
O8 0.00748 -0.00730 0.00092
O9 -0.00743 -0.03959 -0.00861
O10 -0.45835 0.30219 0.01446
O11 0.00246 -0.00547 0.00206
O12 0.00116 -0.00035 0.00037
O13 0.00092 -0.00029 -0.00158
O14 0.00100 -0.00290 0.00014
O15 -0.00523 -0.01172 0.00237
O16 0.00149 0.00031 -0.00206
O17 0.00143 -0.00490 0.00824
O18 0.04778 -0.07004 -0.02759
O19 0.00420 0.00031 0.00160
O20 0.00093 0.00027 -0.00124
O21 0.00063 0.00079 -0.00398
Mg1 -0.00556 -0.00524 0.00264
Hg1 -0.00575 0.00402 -0.00284
Hg2 -0.00018 0.00048 0.00409

O10 moved by -0.01500 -0.00001 0.00003
B1 -0.28108 0.13665 -0.01272
B2 -0.00167 -0.00157 -0.00196
B3 0.01107 -0.01958 0.02841
B4 -0.00174 0.00030 0.00078
B5 -0.01796 -0.02004 -0.00365
B6 -0.08050 0.02172 0.02072
B7 -0.00229 -0.00785 0.00175
B8 0.00560 -0.01891 0.01270
B9 0.00142 -0.00079 0.00092
B10 -0.00087 -0.00762 0.00147
B11 -0.00008 -0.00937 0.00006
B12 0.00032 -0.00182 0.00085
O1 0.00112 0.00155 -0.00343
O2 -0.08681 0.03370 -0.03758
O3 0.02358 -0.00943 -0.01920
O4 0.00142 -0.00181 -0.00386
O5 -0.00033 -0.00054 0.00037
O6 -0.00270 0.00581 0.00039
O7 0.00196 0.00004 0.00198
O8 -0.00615 0.00985 0.00146
O9 0.00827 0.05033 0.01465
O10 0.45402 -0.28997 -0.00417
O11 -0.00573 0.01114 -0.00183
O12 0.00053 0.00030 -0.00019
O13 0.00077 0.00009 -0.00226
O14 0.00427 0.00499 -0.00883
O15 0.00265 0.01539 -0.00762
O16 -0.00186 0.00725 -0.01046
O17 0.00947 0.00378 0.01229
O18 -0.04321 0.06809 0.02516
O19 -0.00899 -0.00246 -0.00755
O20 0.00292 0.00284 -0.00267
O21 0.00065 0.00103 -0.00059
Mg1 0.00637 0.01007 0.00431
Hg1 0.00767 0.00654 -0.00004
Hg2 -0.00207 0.00031 0.00037

O10 moved by -0.00219 0.01484 -0.00002
B1 -0.19184 0.20607 -0.00471
B2 -0.00247 -0.00450 -0.00672
B3 0.01085 -0.01006 0.02244
B4 0.00003 0.00236 0.00089
B5 -0.03423 -0.04553 -0.00470
B6 -0.04250 0.20319 0.14384
B7 -0.00559 -0.01447 0.00032
B8 0.00410 -0.03007 0.01496
B9 0.00320 0.00040 0.00424
B10 -0.00116 -0.01199 0.00412
B11 0.00039 -0.01622 0.00185
B12 -0.00204 -0.00355 -0.00036
O1 0.00185 0.00053 0.00054
O2 -0.04729 -0.00805 -0.01537
O3 0.01973 0.00908 0.05514
O4 0.00244 0.00051 0.00045
O5 -0.00135 -0.00363 0.00190
O6 -0.00201 0.00944 -0.00106
O7 0.00436 0.00166 0.00423
O8 -0.00597 0.01497 0.00073
O9 -0.02825 0.10697 0.03495
O10 0.35857 -0.55332 -0.24481
O11 -0.00232 0.01184 -0.00375
O12 0.00159 0.00056 -0.00173
O13 -0.00004 -0.00071 -0.00281
O14 0.00151 0.00597 -0.01139
O15 0.00611 0.02632 -0.01180
O16 -0.00148 0.01082 -0.01220
O17 0.01506 0.00991 0.01676
O18 -0.06444 0.06368 0.03292
O19 -0.00641 -0.00455 -0.00831
O20 0.00263 0.00481 -0.00305
O21 -0.00097 0.00361 0.00321
Mg1 0.00111 0.01125 0.00237
Hg1 0.00414 0.00923 -0.00110
Hg2 0.00275 -0.00657 -0.01199

O10 moved by 0.00219 -0.01484 0.00002
B1 0.18704 -0.22594 0.00360
B2 -0.00273 0.00148 0.00406
B3 -0.00469 0.00344 -0.00701
B4 -0.00256 -0.00026 -0.00059
B5 0.02592 0.03874 -0.00170
B6 0.04152 -0.19252 -0.12632
B7 0.00171 0.00807 0.00114
B8 -0.00599 0.03415 -0.01706
B9 -0.00060 -0.00176 -0.00084
B10 0.00015 0.00526 -0.00316
B11 -0.00188 0.01127 -0.00014
B12 0.00296 0.00061 0.00140
O1 -0.00097 0.00260 -0.00446
O2 0.04236 0.01033 0.01842
O3 -0.02008 -0.01370 -0.06374
O4 0.00277 -0.00280 -0.00776
O5 0.00116 0.00195 -0.00084
O6 -0.00151 -0.00222 0.00012
O7 -0.00011 -0.00358 -0.00010
O8 0.00721 -0.01225 0.00166
O9 0.03065 -0.09803 -0.02980
O10 -0.36011 0.54618 0.23803
O11 -0.00100 -0.00587 0.00393
O12 0.00011 -0.00065 0.00190
O13 0.00171 0.00052 -0.00105
O14 0.00385 -0.00378 0.00262
O15 -0.00871 -0.02263 0.00656
O16 0.00109 -0.00332 -0.00041
O17 -0.00421 -0.01103 0.00376
O18 0.06755 -0.06570 -0.03473
O19 0.00156 0.00239 0.00208
O20 0.00120 -0.00166 -0.00084
O21 0.00222 -0.00173 -0.00771
Mg1 -0.00037 -0.00621 0.00462
Hg1 -0.00224 0.00145 -0.00191
Hg2 -0.00493 0.00722 0.01627

O10 moved by -0.00118 -0.00649 0.01347
B1 0.04189 -0.08175 0.07106
B2 -0.00518 -0.00663 -0.00470
B3 0.00262 -0.00189 0.00677
B4 -0.00060 0.00331 -0.00697
B5 -0.00380 -0.00020 -0.00235
B6 -0.01763 0.03998 0.14430
B7 -0.00218 -0.00056 -0.00070
B8 -0.00121 0.00346 0.00377
B9 0.00005 0.00200 -0.00303
B10 0.00189 -0.00022 -0.00198
B11 -0.00205 0.00005 0.00180
B12 -0.00036 0.00354 -0.00259
O1 0.00341 0.00435 0.00827
O2 0.02120 0.00785 -0.01567
O3 0.01552 0.03764 0.02663
O4 0.00427 0.00134 -0.00103
O5 0.00135 -0.00271 0.00300
O6 -0.00144 0.00421 -0.00023
O7 0.00219 -0.00206 0.00294
O8 0.00223 0.00001 -0.00038
O9 0.00584 0.00776 -0.01344
O10 -0.07561 -0.02715 -0.19299
O11 -0.00187 0.00046 0.00001
O12 0.00029 -0.00330 0.00437
O13 0.00163 -0.00280 0.00089
O14 0.00377 -0.00142 -0.00237
O15 -0.00055 0.00178 -0.00397
O16 0.00000 0.00149 -0.00704
O17 0.00438 -0.00167 0.00973
O18 0.00591 0.00688 -0.02209
O19 -0.00303 -0.00178 -0.00030
O20 -0.00055 0.00156 0.00146
O21 0.00025 0.00417 0.00099
Mg1 -0.00395 0.00021 0.00478
Hg1 -0.00071 0.00486 -0.00345
Hg2 0.00205 -0.00278 -0.00548

O10 moved by 0.00118 0.00649 -0.01347
B1 -0.06933 0.07616 -0.07407
B2 0.00002 0.00374 0.00208
B3 0.00360 -0.00467 0.00873
B4 -0.00196 -0.00127 0.00738
B5 -0.00505 -0.00695 -0.00410
B6 0.01982 -0.03839 -0.14322
B7 -0.00175 -0.00594 0.00214
B8 -0.00087 0.00078 -0.00611
B9 0.00252 -0.00338 0.00638
B10 -0.00292 -0.00647 0.00300
B11 0.00053 -0.00493 0.00000
B12 0.00125 -0.00661 0.00362
O1 -0.00261 -0.00133 -0.01254
O2 -0.02592 -0.00585 0.01847
O3 -0.01564 -0.04088 -0.03525
O4 0.00092 -0.00369 -0.00631
O5 -0.00152 0.00109 -0.00195
O6 -0.00204 0.00301 -0.00077
O7 0.00211 0.00018 0.00124
O8 -0.00083 0.00260 0.00276
O9 -0.00482 0.00409 0.01970
O10 0.09288 0.01247 0.20545
O11 -0.00146 0.00543 0.00013
O12 0.00144 0.00330 -0.00427
O13 0.00002 0.00264 -0.00476
O14 0.00163 0.00356 -0.00639
O15 -0.00197 0.00207 -0.00133
O16 -0.00037 0.00610 -0.00548
O17 0.00663 0.00064 0.01089
O18 -0.00085 -0.01038 0.01887
O19 -0.00190 -0.00036 -0.00589
O20 0.00442 0.00160 -0.00541
O21 0.00102 -0.00236 -0.00556
Mg1 0.00462 0.00477 0.00229
Hg1 0.00263 0.00575 0.00048
Hg2 -0.00422 0.00350 0.00977

O11 moved by 0.01500 0.00001 -0.00003
B1 -0.02335 -0.00523 -0.00525
B2 -0.00129 -0.00211 -0.00080
B3 0.12455 -0.05210 -0.02956
B4 -0.00531 0.00291 0.00051
B5 -0.01456 -0.00662 0.00266
B6 -0.00172 0.00010 -0.00095
B7 0.00040 -0.00102 0.00334
B8 -0.00635 0.00869 0.00305
B9 -0.00076 -0.00338 -0.00124
B10 -0.01357 -0.01549 0.00746
B11 0.10574 0.06554 -0.04023
B12 -0.00001 0.00021 0.00305
O1 0.00085 0.00112 -0.00226
O2 0.00682 -0.02626 0.00887
O3 0.00097 -0.00224 -0.00282
O4 0.00165 -0.00086 -0.00483
O5 0.00151 -0.00078 -0.00028
O6 0.00557 0.04095 -0.03204
O7 0.00049 -0.00160 0.00037
O8 -0.00992 -0.03029 0.00287
O9 0.00889 0.00827 0.00622
O10 0.01196 -0.00463 0.00503
O11 -0.25766 0.01998 0.12346
O12 0.00156 -0.00058 -0.00099
O13 0.00121 0.00038 0.00332
O14 0.04784 -0.01338 -0.04225
O15 0.00410 -0.00094 -0.00577
O16 -0.00033 0.00191 -0.00807
O17 0.00688 -0.00192 0.00695
O18 0.00504 -0.00461 -0.00088
O19 -0.01390 0.00678 0.00205
O20 0.01071 0.00437 -0.00424
O21 0.00053 0.00165 -0.00189
Mg1 0.00242 0.00612 0.00292
Hg1 0.00187 0.00724 -0.00142
Hg2 -0.00278 -0.00217 0.00365

O11 moved by -0.01500 -0.00001 0.00003
B1 -0.00285 -0.00190 0.00429
B2 -0.00390 -0.00084 -0.00183
B3 -0.12033 0.05209 0.04748
B4 0.00277 -0.00085 -0.00018
B5 0.00577 -0.00030 -0.00900
B6 0.00446 -0.00165 0.00211
B7 -0.00430 -0.00538 -0.00193
B8 0.00457 -0.00455 -0.00540
B9 0.00339 0.00201 0.00458
B10 0.01224 0.00913 -0.00632
B11 -0.10447 -0.06848 0.04127
B12 0.00092 -0.00322 -0.00208
O1 0.00000 0.00198 -0.00178
O2 -0.01153 0.02834 -0.00569
O3 -0.00138 -0.00167 -0.00591
O4 0.00355 -0.00145 -0.00250
O5 -0.00171 -0.00086 0.00137
O6 -0.00877 -0.03430 0.03154
O7 0.00380 -0.00030 0.00381
O8 0.01086 0.03308 -0.00051
O9 -0.00789 0.00335 -0.00014
O10 0.00380 -0.00453 0.00482
O11 0.25521 -0.02285 -0.12680
O12 0.00014 0.00052 0.00117
O13 0.00042 -0.00058 -0.00717
O14 -0.04378 0.01598 0.03484
O15 -0.00656 0.00458 0.00045
O16 -0.00007 0.00563 -0.00443
O17 0.00408 0.00080 0.01355
O18 -0.00030 0.00152 -0.00215
O19 0.00906 -0.00918 -0.00825
O20 -0.00681 -0.00128 0.00032
O21 0.00071 0.00020 -0.00266
Mg1 -0.00176 -0.00125 0.00412
Hg1 0.00007 0.00336 -0.00156
Hg2 0.00063 0.00283 0.00059

O11 moved by -0.00219 0.01484 -0.00002
B1 0.00794 0.00796 0.01233
B2 -0.00224 -0.00084 0.00129
B3 -0.07156 0.14279 0.05643
B4 -0.00543 0.00562 0.00296
B5 0.00169 0.01294 -0.00945
B6 0.00488 -0.01400 -0.00369
B7 -0.00358 -0.00138 -0.00623
B8 0.02935 -0.01283 -0.02304
B9 -0.01342 0.01384 -0.02112
B10 -0.01751 0.04195 0.00380
B11 0.04916 0.37413 -0.08356
B12 -0.00252 -0.00001 -0.00521
O1 0.00054 0.00039 -0.00279
O2 -0.05022 0.06169 -0.01851
O3 0.00004 0.00627 -0.00237
O4 0.00268 -0.00164 -0.00699
O5 0.00678 -0.00037 0.00790
O6 0.05136 0.02022 -0.04719
O7 0.00517 -0.00057 0.00615
O8 -0.02220 0.10051 0.00854
O9 -0.00721 -0.00707 -0.00153
O10 -0.00096 0.00301 0.00512
O11 0.06886 -0.75782 0.02683
O12 0.00183 -0.00225 0.00103
O13 0.00361 -0.01045 0.00262
O14 -0.02970 -0.01557 0.02212
O15 -0.00828 -0.00308 0.00535
O16 -0.00146 0.00737 0.00374
O17 0.00428 -0.00264 0.01317
O18 -0.00947 0.01390 -0.00184
O19 0.00163 0.04766 0.05053
O20 0.00754 -0.00553 -0.00739
O21 -0.00072 0.00489 -0.00489
Mg1 0.00201 -0.02370 0.00821
Hg1 0.00000 0.00118 0.00197
Hg2 -0.00284 -0.00656 0.00571

O11 moved by 0.00219 -0.01484 0.00002
B1 -0.03400 -0.01472 -0.01321
B2 -0.00294 -0.00214 -0.00399
B3 0.06565 -0.13378 -0.03253
B4 0.00290 -0.00361 -0.00257
B5 -0.01032 -0.02015 0.00294
B6 -0.00222 0.01256 0.00487
B7 -0.00035 -0.00523 0.00767
B8 -0.03183 0.01690 0.02119
B9 0.01583 -0.01491 0.02441
B10 0.01646 -0.04892 -0.00270
B11 -0.06062 -0.41826 0.09858
B12 0.00340 -0.00297 0.00623
O1 0.00033 0.00274 -0.00125
O2 0.04425 -0.05838 0.02120
O3 -0.00046 -0.01023 -0.00630
O4 0.00251 -0.00068 -0.00032
O5 -0.00687 -0.00131 -0.00677
O6 -0.05533 -0.01259 0.04655
O7 -0.00088 -0.00131 -0.00197
O8 0.02401 -0.10095 -0.00634
O9 0.00835 0.01852 0.00773
O10 0.01669 -0.01230 0.00468
O11 -0.04904 0.78778 -0.04945
O12 -0.00013 0.00220 -0.00088
O13 -0.00196 0.01017 -0.00664
O14 0.03535 0.01733 -0.03109
O15 0.00584 0.00708 -0.01072
O16 0.00111 0.00023 -0.01644
O17 0.00666 0.00168 0.00750
O18 0.01446 -0.01713 -0.00125
O19 -0.00636 -0.04877 -0.05528
O20 -0.00371 0.00875 0.00344
O21 0.00198 -0.00300 0.00044
Mg1 -0.00131 0.02874 -0.00132
Hg1 0.00193 0.00946 -0.00489
Hg2 0.00067 0.00720 -0.00154

O11 moved by -0.00118 -0.00649 0.01347
B1 -0.02463 -0.00379 -0.00306
B2 -0.00209 -0.00014 -0.00498
B3 -0.01812 -0.02311 0.08761
B4 -0.00117 0.00133 -0.00632
B5 -0.00258 -0.01506 -0.00295
B6 0.00164 0.00604 0.00774
B7 -0.00413 -0.01064 -0.00148
B8 -0.01206 0.00306 0.00709
B9 0.00230 -0.00883 0.00598
B10 0.01719 -0.02032 -0.00396
B11 -0.07647 -0.28225 0.14843
B12 -0.00113 -0.00440 -0.00117
O1 -0.00038 0.00035 0.00065
O2 0.02740 -0.03924 -0.00007
O3 -0.00072 -0.00686 -0.00949
O4 0.00274 -0.00164 0.00022
O5 0.00014 0.00097 0.00074
O6 -0.05673 -0.04335 0.03097
O7 0.00420 0.00097 0.00423
O8 0.01236 -0.02374 -0.01748
O9 0.00747 0.00816 0.00524
O10 0.01293 -0.01118 0.00334
O11 0.12308 0.39980 -0.23691
O12 0.00240 0.00193 0.00228
O13 0.00221 0.00524 0.00563
O14 -0.01922 0.02058 -0.00492
O15 -0.00001 0.00868 -0.00732
O16 0.00089 0.00515 -0.00947
O17 0.00439 0.00549 0.01535
O18 0.00526 -0.00588 -0.00312
O19 -0.00439 0.00648 -0.01533
O20 -0.00495 0.00235 0.00485
O21 0.00048 -0.00024 -0.00030
Mg1 0.00022 0.01079 0.00658
Hg1 0.00143 0.00730 -0.00678
Hg2 0.00010 0.00603 -0.00180

O11 moved by 0.00118 0.00649 -0.01347
B1 -0.00172 -0.00334 0.00200
B2 -0.00311 -0.00282 0.00233
B3 0.02566 0.01610 -0.07334
B4 -0.00138 0.00069 0.00664
B5 -0.00618 0.00802 -0.00346
B6 0.00109 -0.00749 -0.00655
B7 0.00023 0.00420 0.00294
B8 0.00995 0.00112 -0.00922
B9 0.00038 0.00740 -0.00242
B10 -0.01819 0.01307 0.00502
B11 0.07133 0.25710 -0.14556
B12 0.00203 0.00141 0.00224
O1 0.00123 0.00276 -0.00468
O2 -0.03234 0.04129 0.00349
O3 0.00032 0.00287 0.00075
O4 0.00246 -0.00066 -0.00752
O5 -0.00035 -0.00263 0.00028
O6 0.05143 0.04907 -0.03127
O7 0.00006 -0.00288 -0.00008
O8 -0.01095 0.02600 0.01955
O9 -0.00639 0.00348 0.00095
O10 0.00290 0.00196 0.00649
O11 -0.12192 -0.37117 0.23692
O12 -0.00068 -0.00196 -0.00212
O13 -0.00052 -0.00530 -0.00933
O14 0.02457 -0.01822 -0.00424
O15 -0.00252 -0.00484 0.00199
O16 -0.00126 0.00239 -0.00313
O17 0.00660 -0.00660 0.00518
O18 -0.00043 0.00269 0.00008
O19 -0.00054 -0.00901 0.00885
O20 0.00877 0.00091 -0.00872
O21 0.00078 0.00207 -0.00423
Mg1 0.00042 -0.00571 0.00042
Hg1 0.00053 0.00330 0.00379
Hg2 -0.00222 -0.00528 0.00597

O12 moved by 0.01500 0.00001 -0.00003
B1 -0.01228 -0.00566 -0.00074
B2 -0.01670 -0.00955 -0.00262
B3 -0.00148 -0.00460 0.00354
B4 0.08599 0.00747 0.02665
B5 -0.00712 -0.00515 -0.00612
B6 -0.00022 0.00021 -0.00050
B7 -0.01718 -0.00544 -0.00928
B8 -0.00238 0.00301 -0.00923
B9 0.00036 0.01638 -0.00766
B10 -0.00018 -0.00051 0.00017
B11 -0.00009 -0.00506 -0.00216
B12 0.09170 0.02164 0.01360
O1 0.02275 0.03918 0.00090
O2 -0.00166 0.00091 0.00328
O3 -0.00034 -0.00238 -0.00277
O4 0.01044 -0.00549 -0.00814
O5 -0.00772 -0.03881 0.02085
O6 -0.00202 0.00425 0.00145
O7 0.01569 0.05213 0.00667
O8 -0.00077 0.00244 0.00373
O9 0.00159 0.00826 0.00398
O10 0.00821 -0.00381 0.00469
O11 -0.00094 0.00403 0.00238
O12 -0.24640 -0.09344 -0.10877
O13 0.05430 -0.00118 0.04596
O14 0.00458 0.00019 -0.00621
O15 0.00026 0.00264 -0.00014
O16 0.00700 0.00887 0.00338
O17 0.01211 0.00416 0.01350
O18 0.00373 -0.00329 0.00058
O19 0.00228 -0.00551 0.00291
O20 -0.01122 0.00169 -0.00208
O21 0.00491 0.00328 -0.00142
Mg1 -0.00017 0.00364 0.00219
Hg1 0.00118 0.00309 0.00422
Hg2 0.00180 0.00240 0.00321

O12 moved by -0.01500 -0.00001 0.00003
B1 -0.01393 -0.00139 -0.00024
B2 0.01144 0.00660 0.00004
B3 0.00772 -0.00189 0.01174
B4 -0.09144 -0.01069 -0.03058
B5 -0.00160 -0.00187 -0.00026
B6 0.00291 -0.00171 0.00163
B7 0.01351 -0.00113 0.01101
B8 0.00033 0.00112 0.00693
B9 0.00182 -0.01813 0.01078
B10 -0.00074 -0.00620 0.00082
B11 -0.00140 0.00016 0.00394
B12 -0.09073 -0.02858 -0.01154
O1 -0.02213 -0.03671 -0.00503
O2 -0.00298 0.00072 -0.00001
O3 -0.00008 -0.00156 -0.00593
O4 -0.00519 0.00298 0.00071
O5 0.00807 0.03722 -0.01966
O6 -0.00151 0.00298 -0.00242
O7 -0.01182 -0.05331 -0.00259
O8 0.00210 0.00022 -0.00134
O9 -0.00051 0.00330 0.00219
O10 0.00759 -0.00541 0.00518
O11 -0.00237 0.00184 -0.00222
O12 0.25180 0.10260 0.11314
O13 -0.05411 0.00108 -0.05141
O14 0.00072 0.00199 -0.00259
O15 -0.00277 0.00123 -0.00516
O16 -0.00728 -0.00097 -0.01578
O17 -0.00120 -0.00523 0.00701
O18 0.00110 0.00014 -0.00362
O19 -0.00709 0.00342 -0.00899
O20 0.01508 0.00187 -0.00151
O21 -0.00360 -0.00149 -0.00316
Mg1 0.00084 0.00134 0.00480
Hg1 0.00141 0.00709 -0.00693
Hg2 -0.00393 -0.00163 0.00104

O12 moved by -0.00219 0.01484 -0.00002
B1 -0.01208 -0.00707 0.00069
B2 -0.00515 -0.01539 -0.01213
B3 0.00751 0.00063 0.01157
B4 -0.00360 0.08304 0.01151
B5 -0.00864 -0.00553 -0.01060
B6 0.00171 0.00113 0.00473
B7 -0.03253 0.00181 -0.03094
B8 -0.00057 0.00184 -0.00437
B9 0.02404 0.02835 0.01699
B10 0.01785 0.00967 -0.01232
B11 0.00169 -0.00095 -0.00405
B12 0.00340 0.44869 -0.09302
O1 0.04600 0.05595 0.00896
O2 -0.00362 0.00129 -0.00037
O3 -0.00010 -0.00019 -0.00745
O4 0.00381 0.01195 0.00284
O5 -0.04522 0.05604 -0.05590
O6 -0.00851 0.00367 0.00411
O7 0.05900 0.06321 0.01608
O8 -0.00032 0.00228 0.00385
O9 0.00222 0.00982 0.00450
O10 0.00751 -0.00417 0.00154
O11 -0.00230 0.00046 0.00075
O12 -0.05929 -0.73636 0.06735
O13 0.00033 -0.02485 -0.00056
O14 -0.00098 -0.00687 -0.00316
O15 -0.00147 0.00065 0.00113
O16 0.00557 -0.01127 0.00025
O17 0.01540 0.00511 0.01979
O18 0.00241 -0.00213 -0.00128
O19 -0.01054 -0.00447 -0.01192
O20 -0.00068 0.02890 0.06126
O21 -0.00169 0.01232 0.00395
Mg1 0.00035 -0.00094 0.00470
Hg1 -0.00088 0.01471 -0.00036
Hg2 -0.00060 -0.02137 0.00188

O12 moved by 0.00219 -0.01484 0.00002
B1 -0.01413 -0.00005 -0.00169
B2 -0.00016 0.01220 0.00943
B3 -0.00120 -0.00702 0.00372
B4 -0.00324 -0.08501 -0.01495
B5 -0.00015 -0.00148 0.00405
B6 0.00103 -0.00261 -0.00348
B7 0.02813 -0.00806 0.03186
B8 -0.00144 0.00229 0.00223
B9 -0.02115 -0.02892 -0.01362
B10 -0.01881 -0.01640 0.01313
B11 -0.00317 -0.00395 0.00576
B12 0.00176 -0.40667 0.08152
O1 -0.04612 -0.05364 -0.01314
O2 -0.00103 0.00034 0.00361
O3 -0.00031 -0.00373 -0.00135
O4 0.00137 -0.01427 -0.01019
O5 0.04387 -0.05628 0.05533
O6 0.00498 0.00358 -0.00503
O7 -0.05301 -0.06330 -0.01179
O8 0.00165 0.00038 -0.00148
O9 -0.00111 0.00180 0.00171
O10 0.00826 -0.00504 0.00828
O11 -0.00101 0.00539 -0.00054
O12 0.06056 0.69275 -0.04896
O13 0.00221 0.02446 -0.00258
O14 0.00628 0.00899 -0.00552
O15 -0.00107 0.00312 -0.00641
O16 -0.00593 0.01855 -0.01281
O17 -0.00428 -0.00611 0.00095
O18 0.00239 -0.00102 -0.00179
O19 0.00558 0.00218 0.00570
O20 0.00434 -0.02558 -0.06588
O21 0.00293 -0.01036 -0.00845
Mg1 0.00031 0.00588 0.00236
Hg1 0.00324 -0.00420 -0.00236
Hg2 -0.00155 0.02181 0.00240

O12 moved by -0.00118 -0.00649 0.01347
B1 -0.01614 0.00065 -0.00369
B2 -0.00259 0.00528 0.00700
B3 0.00314 -0.00210 0.00072
B4 0.01765 -0.02174 0.08369
B5 -0.00282 -0.00423 -0.00098
B6 0.00032 -0.00208 -0.00687
B7 0.01176 -0.01198 0.01791
B8 -0.00069 0.00102 -0.00740
B9 -0.01223 -0.01091 -0.00936
B10 0.00264 -0.00753 -0.00125
B11 0.00058 -0.00560 -0.00125
B12 0.00339 -0.25881 0.13380
O1 -0.02719 -0.03414 -0.01972
O2 -0.00048 -0.00134 0.00580
O3 0.00038 -0.00224 0.00011
O4 0.00257 -0.01016 -0.01053
O5 0.03646 -0.05380 0.02020
O6 -0.00406 0.00566 0.00061
O7 -0.02017 -0.02118 -0.02371
O8 -0.00066 0.00327 0.00345
O9 0.00055 0.00407 0.00311
O10 0.00826 -0.00653 0.01001
O11 -0.00243 0.00457 0.00195
O12 -0.03752 0.35417 -0.22473
O13 0.02575 0.01244 0.00303
O14 0.00091 0.00245 0.00117
O15 -0.00116 0.00447 -0.00137
O16 -0.00040 0.01695 -0.00545
O17 0.00173 -0.00091 0.00618
O18 0.00253 -0.00184 0.00094
O19 0.00205 -0.00146 0.00423
O20 0.00390 0.03265 0.01432
O21 0.00512 -0.00598 -0.00808
Mg1 0.00022 0.00490 0.00100
Hg1 -0.00212 0.00401 0.00055
Hg2 0.00079 0.00799 0.00462

O12 moved by 0.00118 0.00649 -0.01347
B1 -0.01008 -0.00770 0.00272
B2 -0.00274 -0.00840 -0.00975
B3 0.00309 -0.00435 0.01455
B4 -0.02007 0.02319 -0.08300
B5 -0.00591 -0.00279 -0.00547
B6 0.00242 0.00059 0.00803
B7 -0.01572 0.00551 -0.01647
B8 -0.00134 0.00310 0.00516
B9 0.01487 0.00998 0.01267
B10 -0.00348 0.00090 0.00208
B11 -0.00206 0.00070 0.00296
B12 -0.00166 0.27432 -0.13255
O1 0.02796 0.03720 0.01558
O2 -0.00416 0.00297 -0.00254
O3 -0.00079 -0.00169 -0.00884
O4 0.00270 0.00778 0.00314
O5 -0.03776 0.05352 -0.01924
O6 0.00050 0.00158 -0.00153
O7 0.02468 0.01951 0.02806
O8 0.00199 -0.00060 -0.00105
O9 0.00055 0.00751 0.00306
O10 0.00751 -0.00272 -0.00014
O11 -0.00086 0.00127 -0.00176
O12 0.03925 -0.37333 0.22405
O13 -0.02411 -0.01288 -0.00648
O14 0.00444 -0.00035 -0.00999
O15 -0.00137 -0.00064 -0.00391
O16 0.00007 -0.00930 -0.00707
O17 0.00925 -0.00013 0.01442
O18 0.00228 -0.00131 -0.00399
O19 -0.00692 -0.00078 -0.01038
O20 -0.00016 -0.02978 -0.01803
O21 -0.00387 0.00790 0.00359
Mg1 0.00044 0.00005 0.00601
Hg1 0.00405 0.00660 -0.00352
Hg2 -0.00294 -0.00745 -0.00038

O13 moved by 0.01500 0.00001 -0.00003
B1 -0.01545 -0.00386 -0.00213
B2 0.00269 -0.00021 0.00042
B3 -0.00274 -0.00631 -0.00167
B4 0.13882 -0.03242 0.03196
B5 -0.00453 -0.00409 -0.00431
B6 0.00421 0.00018 0.00124
B7 -0.00541 -0.00054 0.00009
B8 -0.00006 0.00289 -0.00038
B9 0.10281 0.04102 -0.00291
B10 -0.02007 -0.01572 0.01078
B11 0.00023 -0.00639 -0.00034
B12 -0.00697 -0.01505 0.00158
O1 -0.00961 -0.01144 0.00676
O2 0.00040 0.00079 0.00343
O3 0.00001 -0.00284 -0.00702
O4 0.00208 0.00133 -0.00230
O5 -0.00009 0.04686 0.00785
O6 0.00911 0.00699 -0.00061
O7 0.00918 0.00251 0.00302
O8 0.00025 0.00204 0.00045
O9 0.00128 0.00666 0.00428
O10 0.00797 -0.00548 0.00540
O11 -0.00123 0.00583 0.00303
O12 0.05570 0.00716 0.03665
O13 -0.32198 0.03209 -0.10115
O14 0.01180 0.00587 -0.00244
O15 -0.00129 0.00173 -0.00251
O16 0.00138 0.00269 -0.00713
O17 0.00575 -0.00060 0.01133
O18 0.00128 -0.00292 -0.00112
O19 -0.01357 -0.03276 0.02370
O20 0.05903 -0.03709 -0.01943
O21 -0.00252 -0.00057 -0.00363
Mg1 -0.00195 0.00659 0.00449
Hg1 -0.00361 0.00279 -0.00044
Hg2 -0.00288 0.00229 0.00306

O13 moved by -0.01500 -0.00001 0.00003
B1 -0.01078 -0.00323 0.00115
B2 -0.00797 -0.00278 -0.00305
B3 0.00873 -0.00030 0.01684
B4 -0.13034 0.02566 -0.02591
B5 -0.00421 -0.00296 -0.00213
B6 -0.00148 -0.00165 -0.00009
B7 0.00150 -0.00600 0.00135
B8 -0.00198 0.00126 -0.00188
B9 -0.10216 -0.04640 0.00780
B10 0.01902 0.00897 -0.00970
B11 -0.00178 0.00139 0.00212
B12 0.00823 0.01186 -0.00027
O1 0.01025 0.01461 -0.01075
O2 -0.00499 0.00086 -0.00011
O3 -0.00042 -0.00113 -0.00171
O4 0.00317 -0.00372 -0.00506
O5 -0.00059 -0.04809 -0.00659
O6 -0.01256 0.00017 -0.00050
O7 -0.00499 -0.00435 0.00109
O8 0.00109 0.00063 0.00194
O9 -0.00018 0.00494 0.00190
O10 0.00782 -0.00374 0.00445
O11 -0.00200 0.00011 -0.00280
O12 -0.05264 -0.00698 -0.03516
O13 0.31207 -0.01847 0.08905
O14 -0.00656 -0.00359 -0.00651
O15 -0.00123 0.00212 -0.00278
O16 -0.00174 0.00497 -0.00532
O17 0.00523 -0.00045 0.00925
O18 0.00354 -0.00026 -0.00191
O19 0.00931 0.03031 -0.02993
O20 -0.05388 0.03894 0.01508
O21 0.00378 0.00239 -0.00091
Mg1 0.00257 -0.00151 0.00250
Hg1 0.00548 0.00789 -0.00259
Hg2 0.00074 -0.00149 0.00116

O13 moved by -0.00219 0.01484 -0.00002
B1 -0.01005 -0.00137 0.00387
B2 -0.01624 -0.02353 -0.01404
B3 0.02179 0.01845 0.02855
B4 -0.03979 0.08670 -0.01546
B5 -0.00487 -0.00360 -0.00469
B6 -0.00055 -0.00191 0.00497
B7 -0.00545 -0.00305 -0.00780
B8 0.00074 -0.00141 -0.00114
B9 0.03378 0.42746 -0.10582
B10 0.01129 0.01947 -0.01369
B11 0.00252 0.00190 -0.00921
B12 -0.02082 0.02826 -0.02184
O1 -0.01707 0.07128 -0.04433
O2 -0.00861 0.00003 -0.00696
O3 0.00006 0.00138 -0.00643
O4 0.00782 0.00572 -0.00275
O5 0.06760 0.06668 0.01892
O6 -0.00428 0.00339 0.01169
O7 0.00984 -0.00231 0.01045
O8 -0.00100 0.00265 0.00348
O9 -0.00017 0.00494 0.00102
O10 0.00769 -0.00513 0.00150
O11 -0.00121 -0.00778 0.00061
O12 -0.00875 -0.02594 -0.00357
O13 0.06409 -0.72097 0.20676
O14 -0.00666 -0.01280 -0.00338
O15 -0.00119 0.00213 -0.00145
O16 0.00094 -0.00039 -0.00502
O17 0.00677 0.00154 0.01250
O18 0.00206 0.00246 -0.00410
O19 -0.02734 0.05295 -0.06951
O20 -0.06270 0.02172 0.01789
O21 -0.00050 0.01398 0.00706
Mg1 0.00486 -0.01111 0.00547
Hg1 -0.00444 0.00974 0.00636
Hg2 -0.00013 -0.02153 0.00008

O13 moved by 0.00219 -0.01484 0.00002
B1 -0.01614 -0.00567 -0.00482
B2 0.01113 0.02043 0.01139
B3 -0.01530 -0.02452 -0.01305
B4 0.04617 -0.08994 0.02016
B5 -0.00385 -0.00339 -0.00176
B6 0.00325 0.00039 -0.00371
B7 0.00151 -0.00330 0.00915
B8 -0.00272 0.00550 -0.00095
B9 -0.02455 -0.38859 0.09374
B10 -0.01224 -0.02613 0.01457
B11 -0.00398 -0.00684 0.01092
B12 0.02159 -0.03063 0.02255
O1 0.01867 -0.06944 0.04166
O2 0.00388 0.00159 0.01009
O3 -0.00047 -0.00528 -0.00234
O4 -0.00263 -0.00797 -0.00451
O5 -0.06599 -0.06685 -0.01746
O6 0.00072 0.00385 -0.01265
O7 -0.00548 0.00033 -0.00617
O8 0.00233 0.00003 -0.00112
O9 0.00124 0.00660 0.00516
O10 0.00810 -0.00409 0.00830
O11 -0.00205 0.01355 -0.00033
O12 0.00943 0.02579 0.00318
O13 -0.08012 0.68398 -0.19867
O14 0.01194 0.01483 -0.00533
O15 -0.00136 0.00169 -0.00386
O16 -0.00131 0.00784 -0.00761
O17 0.00418 -0.00265 0.00810
O18 0.00273 -0.00553 0.00098
O19 0.02208 -0.05378 0.06144
O20 0.06730 -0.01843 -0.02197
O21 0.00173 -0.01203 -0.01154
Mg1 -0.00414 0.01593 0.00160
Hg1 0.00644 0.00077 -0.00924
Hg2 -0.00204 0.02197 0.00415

O13 moved by -0.00118 -0.00649 0.01347
B1 -0.01657 -0.00442 -0.00640
B2 0.00862 0.01737 0.01338
B3 -0.01829 -0.01545 -0.01292
B4 0.02579 -0.05006 0.07320
B5 -0.00548 -0.00433 -0.00616
B6 0.00325 0.00065 -0.00419
B7 0.00046 -0.00882 0.00544
B8 -0.00269 0.00301 -0.00945
B9 -0.02952 -0.25940 0.13764
B10 -0.00538 -0.01451 0.00774
B11 -0.00289 -0.01426 0.00372
B12 0.01449 -0.02787 0.01965
O1 0.02080 -0.07079 0.02746
O2 0.00414 -0.00082 0.01229
O3 0.00034 -0.00390 -0.00367
O4 -0.00214 -0.00971 -0.00740
O5 -0.02899 -0.02736 -0.03306
O6 0.00061 0.00712 -0.00446
O7 -0.00228 0.00262 -0.00256
O8 -0.00097 0.00420 0.00311
O9 0.00210 0.00706 0.00633
O10 0.00828 -0.00500 0.00882
O11 0.00280 0.01203 0.00963
O12 0.04090 0.01773 0.00842
O13 -0.07456 0.46404 -0.27055
O14 0.01000 0.00870 -0.00473
O15 -0.00060 0.00267 -0.00053
O16 -0.00084 0.01093 -0.00040
O17 0.00649 0.00019 0.01087
O18 0.00247 -0.00515 0.00250
O19 0.03095 -0.07059 0.04898
O20 0.00746 0.01329 -0.01987
O21 0.00261 -0.01083 -0.01392
Mg1 -0.00413 0.01530 0.00137
Hg1 0.00374 0.00628 -0.00893
Hg2 -0.00095 0.01008 0.00866

O13 moved by 0.00118 0.00649 -0.01347
B1 -0.00961 -0.00263 0.00542
B2 -0.01371 -0.02037 -0.01595
B3 0.02474 0.00929 0.02831
B4 -0.02362 0.04887 -0.07179
B5 -0.00324 -0.00266 -0.00027
B6 -0.00060 -0.00218 0.00537
B7 -0.00434 0.00238 -0.00391
B8 0.00068 0.00109 0.00726
B9 0.03437 0.28082 -0.13751
B10 0.00442 0.00797 -0.00691
B11 0.00143 0.00941 -0.00213
B12 -0.01351 0.02495 -0.01860
O1 -0.01909 0.07211 -0.03074
O2 -0.00885 0.00244 -0.00909
O3 -0.00076 -0.00001 -0.00501
O4 0.00730 0.00731 0.00003
O5 0.02847 0.02516 0.03463
O6 -0.00412 0.00013 0.00364
O7 0.00654 -0.00454 0.00668
O8 0.00228 -0.00153 -0.00070
O9 -0.00103 0.00448 -0.00016
O10 0.00751 -0.00420 0.00101
O11 -0.00617 -0.00630 -0.00963
O12 -0.03901 -0.01763 -0.00855
O13 0.06997 -0.48440 0.26894
O14 -0.00474 -0.00666 -0.00396
O15 -0.00193 0.00116 -0.00476
O16 0.00042 -0.00329 -0.01213
O17 0.00446 -0.00128 0.00970
O18 0.00235 0.00206 -0.00559
O19 -0.03669 0.07068 -0.05641
O20 -0.00431 -0.00964 0.01603
O21 -0.00133 0.01269 0.00936
Mg1 0.00485 -0.01046 0.00566
Hg1 -0.00187 0.00425 0.00616
Hg2 -0.00122 -0.00945 -0.00442

O14 moved by 0.01500 0.00001 -0.00003
B1 -0.00161 0.00504 -0.00373
B2 -0.00420 -0.00298 -0.00218
B3 0.14390 -0.00280 -0.03268
B4 -0.01703 0.01002 0.01123
B5 -0.00765 -0.00384 -0.00403
B6 -0.00173 -0.00039 0.00081
B7 -0.00114 -0.00290 0.00190
B8 -0.00461 0.00106 0.00145
B9 -0.01666 0.00834 -0.01564
B10 0.09484 0.03907 -0.02409
B11 0.00304 0.01842 -0.00523
B12 -0.00052 0.00463 0.00460
O1 0.00528 0.00200 -0.00533
O2 -0.01068 0.01614 -0.02075
O3 -0.00094 -0.00288 -0.00221
O4 0.00183 -0.00104 -0.00475
O5 0.00859 -0.00281 0.00362
O6 -0.01829 -0.02841 0.00138
O7 0.00067 -0.00191 0.00146
O8 0.00367 -0.00458 0.00063
O9 -0.00126 0.00431 0.00701
O10 0.00623 -0.00600 0.00529
O11 0.04471 -0.02374 -0.03350
O12 0.00280 -0.00346 -0.00337
O13 0.01009 -0.00823 0.00327
O14 -0.33607 -0.11384 0.14145
O15 0.00054 0.00356 -0.00171
O16 0.00006 0.00377 -0.00757
O17 0.00645 -0.00101 0.00930
O18 0.00453 -0.00027 -0.00259
O19 0.05538 0.03732 0.00714
O20 0.02169 0.05718 -0.03574
O21 0.00358 0.00389 -0.00058
Mg1 0.00265 -0.00254 0.00207
Hg1 0.00092 0.00580 0.00163
Hg2 0.00099 -0.00692 0.00147

O14 moved by -0.01500 -0.00001 0.00003
B1 -0.02448 -0.01206 0.00277
B2 -0.00098 -0.00001 -0.00046
B3 -0.12467 0.00169 0.03914
B4 0.01427 -0.00783 -0.01071
B5 -0.00112 -0.00315 -0.00239
B6 0.00441 -0.00116 0.00035
B7 -0.00276 -0.00354 -0.00045
B8 0.00261 0.00305 -0.00366
B9 0.01920 -0.00956 0.01868
B10 -0.09500 -0.04275 0.02407
B11 -0.00405 -0.02300 0.00655
B12 0.00134 -0.00754 -0.00363
O1 -0.00439 0.00112 0.00126
O2 0.00576 -0.01426 0.02355
O3 0.00055 -0.00102 -0.00649
O4 0.00337 -0.00127 -0.00260
O5 -0.00872 0.00122 -0.00237
O6 0.01422 0.03601 -0.00223
O7 0.00362 0.00000 0.00271
O8 -0.00242 0.00723 0.00184
O9 0.00235 0.00721 -0.00082
O10 0.00953 -0.00319 0.00456
O11 -0.04694 0.02876 0.03253
O12 -0.00106 0.00333 0.00352
O13 -0.00830 0.00787 -0.00701
O14 0.32508 0.10687 -0.13932
O15 -0.00306 0.00023 -0.00359
O16 -0.00044 0.00380 -0.00498
O17 0.00452 -0.00007 0.01127
O18 0.00029 -0.00283 -0.00048
O19 -0.05868 -0.03811 -0.01310
O20 -0.01751 -0.05468 0.03224
O21 -0.00235 -0.00198 -0.00393
Mg1 -0.00194 0.00735 0.00495
Hg1 0.00101 0.00481 -0.00453
Hg2 -0.00318 0.00747 0.00278

O14 moved by -0.00219 0.01484 -0.00002
B1 -0.00062 0.00134 0.01662
B2 -0.00331 -0.00405 0.00078
B3 -0.00919 0.07436 0.00880
B4 -0.01437 0.01372 0.01607
B5 -0.00126 0.00484 -0.00685
B6 0.00266 -0.00772 -0.00072
B7 -0.00415 -0.00334 -0.00252
B8 0.00330 -0.00540 -0.00567
B9 -0.00377 0.01506 -0.01496
B10 0.00985 0.40076 -0.07502
B11 0.02435 0.00549 -0.02393
B12 0.00122 0.00421 -0.00773
O1 0.00434 0.00182 -0.00663
O2 0.01709 0.03031 -0.05150
O3 -0.00133 0.00999 -0.00266
O4 0.00239 -0.00123 -0.00790
O5 0.00023 -0.00112 0.00871
O6 -0.04254 0.08993 0.00582
O7 0.00333 -0.00076 0.00595
O8 -0.00911 0.00920 0.00978
O9 -0.00291 -0.00358 -0.00174
O10 0.00425 -0.00010 0.00383
O11 -0.02294 -0.01154 0.01610
O12 -0.00032 -0.00754 -0.00184
O13 0.00411 -0.01195 -0.00017
O14 -0.05404 -0.63853 0.13026
O15 -0.00090 0.00106 0.00201
O16 0.00027 0.00555 -0.00363
O17 0.00568 -0.00070 0.01162
O18 -0.00039 0.00484 -0.00172
O19 0.04645 0.01061 0.00521
O20 0.04200 0.03152 -0.03589
O21 0.00144 0.00560 -0.00268
Mg1 0.00013 -0.01325 0.00208
Hg1 -0.00078 0.00525 0.00539
Hg2 -0.00111 -0.01465 0.00475

O14 moved by 0.00219 -0.01484 0.00002
B1 -0.02582 -0.00837 -0.01764
B2 -0.00188 0.00112 -0.00349
B3 0.01579 -0.08023 0.00626
B4 0.01205 -0.01192 -0.01595
B5 -0.00752 -0.01202 0.00038
B6 0.00011 0.00632 0.00197
B7 0.00023 -0.00315 0.00397
B8 -0.00537 0.00954 0.00351
B9 0.00652 -0.01651 0.01855
B10 -0.01923 -0.44831 0.08928
B11 -0.02628 -0.01117 0.02624
B12 -0.00032 -0.00725 0.00882
O1 -0.00354 0.00130 0.00268
O2 -0.02124 -0.02867 0.05414
O3 0.00086 -0.01389 -0.00618
O4 0.00281 -0.00110 0.00062
O5 -0.00046 -0.00055 -0.00770
O6 0.04062 -0.08600 -0.00697
O7 0.00096 -0.00112 -0.00176
O8 0.01058 -0.00652 -0.00754
O9 0.00407 0.01517 0.00804
O10 0.01160 -0.00915 0.00596
O11 0.01924 0.01802 -0.01582
O12 0.00203 0.00760 0.00202
O13 -0.00258 0.01194 -0.00377
O14 0.06696 0.68531 -0.15250
O15 -0.00162 0.00284 -0.00735
O16 -0.00064 0.00204 -0.00894
O17 0.00530 -0.00032 0.00900
O18 0.00518 -0.00804 -0.00134
O19 -0.05115 -0.01320 -0.01144
O20 -0.03920 -0.02912 0.03277
O21 -0.00019 -0.00381 -0.00183
Mg1 0.00046 0.01839 0.00500
Hg1 0.00271 0.00531 -0.00839
Hg2 -0.00102 0.01551 -0.00059

O14 moved by -0.00118 -0.00649 0.01347
B1 -0.03167 -0.00287 -0.01772
B2 -0.00003 0.00126 -0.00327
B3 -0.03709 -0.03643 0.09654
B4 0.01558 -0.00531 -0.01824
B5 -0.01106 -0.01519 -0.00655
B6 0.00187 0.00647 0.00681
B7 -0.00582 -0.00556 -0.00334
B8 -0.00385 0.00418 -0.00103
B9 0.00798 -0.01387 0.01651
B10 -0.04293 -0.28209 0.12981
B11 -0.02020 -0.02570 0.02480
B12 0.00318 -0.01131 -0.00360
O1 -0.00486 -0.00098 0.00438
O2 -0.02782 -0.05200 0.06518
O3 0.00062 -0.00949 -0.01083
O4 0.00262 -0.00120 0.00051
O5 -0.00500 0.00299 -0.00259
O6 0.02342 -0.03371 -0.03184
O7 0.00506 0.00169 0.00554
O8 0.00636 0.00161 -0.00379
O9 0.00674 0.01387 0.01619
O10 0.01375 -0.01212 0.00492
O11 -0.03352 0.03211 0.00381
O12 -0.00055 0.00462 0.00729
O13 -0.00010 0.00745 -0.00314
O14 0.19857 0.46102 -0.27858
O15 -0.00044 0.00629 -0.00462
O16 0.00087 0.00321 -0.00423
O17 0.00905 0.00279 0.01390
O18 0.00279 -0.00593 -0.00259
O19 -0.02821 -0.00679 -0.02425
O20 -0.04197 -0.05979 0.02779
O21 -0.00264 -0.00262 -0.00269
Mg1 0.00084 0.01311 0.01083
Hg1 0.00202 0.00757 -0.01310
Hg2 -0.00353 0.01272 0.00120

O14 moved by 0.00118 0.00649 -0.01347
B1 0.00550 -0.00428 0.01682
B2 -0.00517 -0.00422 0.00064
B3 0.05235 0.03304 -0.08543
B4 -0.01805 0.00730 0.01858
B5 0.00241 0.00829 0.00003
B6 0.00084 -0.00798 -0.00571
B7 0.00192 -0.00093 0.00480
B8 0.00182 -0.00011 -0.00120
B9 -0.00537 0.01250 -0.01303
B10 0.03862 0.25480 -0.12689
B11 0.01883 0.02063 -0.02311
B12 -0.00227 0.00821 0.00466
O1 0.00570 0.00410 -0.00840
O2 0.02444 0.05554 -0.06386
O3 -0.00102 0.00557 0.00213
O4 0.00259 -0.00114 -0.00789
O5 0.00482 -0.00463 0.00362
O6 -0.02703 0.04129 0.03015
O7 -0.00078 -0.00357 -0.00139
O8 -0.00507 0.00111 0.00619
O9 -0.00574 -0.00242 -0.01035
O10 0.00201 0.00296 0.00493
O11 0.03020 -0.02635 -0.00324
O12 0.00219 -0.00465 -0.00705
O13 0.00179 -0.00759 -0.00076
O14 -0.19903 -0.44150 0.27413
O15 -0.00208 -0.00243 -0.00061
O16 -0.00124 0.00443 -0.00830
O17 0.00189 -0.00386 0.00670
O18 0.00204 0.00281 -0.00043
O19 0.02321 0.00433 0.01834
O20 0.04483 0.06148 -0.03160
O21 0.00385 0.00444 -0.00186
Mg1 -0.00018 -0.00816 -0.00386
Hg1 -0.00014 0.00299 0.01022
Hg2 0.00133 -0.01200 0.00306

O15 moved by 0.01500 0.00001 -0.00003
B1 -0.01639 -0.01749 -0.01067
B2 -0.00292 0.00075 -0.00143
B3 -0.00077 -0.00173 0.00681
B4 -0.00056 0.00066 -0.00035
B5 0.08403 -0.02940 0.02892
B6 0.00520 -0.00222 -0.00340
B7 -0.00863 -0.00203 -0.00389
B8 0.16785 0.08891 -0.00159
B9 0.00146 -0.00039 0.00107
B10 0.00060 -0.00430 -0.00635
B11 -0.01932 0.01181 0.00877
B12 -0.00167 -0.00185 0.00134
O1 -0.00055 0.00138 -0.00225
O2 0.00168 0.00336 0.00405
O3 0.00029 -0.00076 -0.00352
O4 0.00309 -0.00146 -0.00378
O5 0.00016 -0.00078 0.00088
O6 0.01126 0.00219 0.00472
O7 0.00716 -0.00150 0.00396
O8 0.05908 0.02770 -0.02351
O9 0.00176 0.05813 -0.00733
O10 0.00397 0.00228 0.00870
O11 0.00367 -0.00338 -0.00110
O12 0.00237 0.00000 0.00034
O13 0.00081 -0.00001 -0.00116
O14 0.00446 0.00172 -0.00301
O15 -0.31325 -0.15259 -0.06245
O16 0.01595 0.02985 0.02126
O17 0.00014 -0.01513 0.04875
O18 -0.01088 0.00845 -0.00265
O19 -0.00162 -0.00094 -0.00243
O20 0.00043 0.00079 -0.00111
O21 0.00020 0.00040 -0.00258
Mg1 0.00005 -0.00296 0.00529
Hg1 0.00115 -0.00034 -0.00196
Hg2 -0.00022 0.00085 0.00165

O15 moved by -0.01500 -0.00001 0.00003
B1 -0.00978 0.01079 0.00986
B2 -0.00227 -0.00369 -0.00128
B3 0.00707 -0.00478 0.00852
B4 -0.00201 0.00141 0.00067
B5 -0.09077 0.01954 -0.03287
B6 -0.00255 0.00081 0.00463
B7 0.00448 -0.00479 0.00522
B8 -0.17723 -0.09653 0.00035
B9 0.00110 -0.00098 0.00226
B10 -0.00154 -0.00247 0.00737
B11 0.01787 -0.01701 -0.00713
B12 0.00252 -0.00118 -0.00031
O1 0.00141 0.00170 -0.00177
O2 -0.00639 -0.00177 -0.00087
O3 -0.00071 -0.00320 -0.00519
O4 0.00211 -0.00088 -0.00352
O5 -0.00032 -0.00087 0.00022
O6 -0.01475 0.00509 -0.00542
O7 -0.00279 -0.00032 0.00027
O8 -0.05960 -0.02606 0.02684
O9 -0.00118 -0.04657 0.01350
O10 0.01188 -0.01162 0.00110
O11 -0.00700 0.00937 0.00128
O12 -0.00066 -0.00003 -0.00018
O13 0.00086 -0.00017 -0.00270
O14 0.00085 0.00048 -0.00577
O15 0.31784 0.17272 0.05341
O16 -0.01641 -0.02275 -0.03446
O17 0.01134 0.01419 -0.02840
O18 0.01595 -0.01186 -0.00037
O19 -0.00326 -0.00122 -0.00372
O20 0.00341 0.00237 -0.00281
O21 0.00106 0.00145 -0.00189
Mg1 0.00061 0.00802 0.00169
Hg1 0.00079 0.01102 -0.00104
Hg2 -0.00193 -0.00017 0.00252

O15 moved by -0.00219 0.01484 -0.00002
B1 -0.01545 -0.04597 -0.02263
B2 -0.00171 -0.00243 0.00311
B3 -0.00070 -0.00706 0.00269
B4 -0.00218 -0.00122 0.00004
B5 -0.04683 0.28197 -0.19695
B6 0.02665 -0.02401 -0.00167
B7 0.01092 0.03821 -0.00214
B8 0.05602 0.14946 -0.01332
B9 0.00193 -0.00005 0.00179
B10 -0.00291 0.00442 -0.00418
B11 -0.00420 0.01898 0.00211
B12 0.00239 0.00286 -0.00082
O1 -0.00029 0.00342 -0.00339
O2 0.00598 0.01051 0.00828
O3 -0.00544 0.00180 -0.00822
O4 0.00194 0.00003 -0.00555
O5 -0.00004 -0.00145 -0.00035
O6 -0.00009 -0.00319 -0.00366
O7 -0.00292 -0.00838 0.00082
O8 0.02660 -0.01091 -0.00629
O9 0.03969 0.10518 -0.01935
O10 -0.00496 0.01695 0.01391
O11 -0.00516 -0.00168 0.00484
O12 0.00134 -0.00116 0.00237
O13 0.00065 0.00007 -0.00114
O14 0.00407 0.00032 0.00008
O15 -0.10891 -0.59566 0.28112
O16 0.03351 0.01263 0.03245
O17 -0.02476 -0.01284 -0.04197
O18 0.01814 0.07276 -0.02411
O19 -0.00056 0.00214 -0.00310
O20 0.00203 0.00009 -0.00151
O21 0.00081 0.00065 -0.00717
Mg1 -0.00507 -0.00295 0.00930
Hg1 0.00100 -0.00412 -0.00419
Hg2 -0.00147 0.00060 0.00880

O15 moved by 0.00219 -0.01484 0.00002
B1 -0.01081 0.03867 0.02144
B2 -0.00348 -0.00051 -0.00576
B3 0.00692 0.00072 0.01257
B4 -0.00041 0.00328 0.00034
B5 0.03603 -0.26884 0.16925
B6 -0.02418 0.02250 0.00278
B7 -0.01491 -0.04475 0.00347
B8 -0.06828 -0.15400 0.01222
B9 0.00062 -0.00128 0.00150
B10 0.00190 -0.01099 0.00526
B11 0.00269 -0.02372 -0.00029
B12 -0.00151 -0.00586 0.00179
O1 0.00114 -0.00031 -0.00066
O2 -0.01054 -0.00886 -0.00493
O3 0.00511 -0.00569 -0.00043
O4 0.00326 -0.00236 -0.00179
O5 -0.00012 -0.00021 0.00146
O6 -0.00349 0.01038 0.00255
O7 0.00719 0.00651 0.00337
O8 -0.02496 0.01415 0.00847
O9 -0.03753 -0.09160 0.02437
O10 0.02072 -0.02609 -0.00405
O11 0.00183 0.00744 -0.00465
O12 0.00038 0.00111 -0.00221
O13 0.00103 -0.00029 -0.00272
O14 0.00127 0.00180 -0.00881
O15 0.11857 0.58801 -0.26492
O16 -0.03424 -0.00485 -0.04529
O17 0.03592 0.01112 0.06236
O18 -0.01411 -0.07792 0.02182
O19 -0.00430 -0.00436 -0.00300
O20 0.00185 0.00306 -0.00248
O21 0.00044 0.00122 0.00267
Mg1 0.00579 0.00783 -0.00231
Hg1 0.00094 0.01469 0.00123
Hg2 -0.00069 0.00002 -0.00461

O15 moved by -0.00118 -0.00649 0.01347
B1 -0.00938 0.02903 0.01927
B2 -0.00238 0.00122 -0.00895
B3 0.00584 -0.00699 0.01147
B4 0.00173 -0.00083 -0.00702
B5 0.03583 -0.25839 0.27533
B6 -0.01945 0.01824 0.00490
B7 -0.02116 -0.04013 -0.00212
B8 -0.05102 -0.07715 0.06988
B9 -0.00121 -0.00270 -0.00261
B10 -0.00093 -0.01419 -0.00481
B11 0.00660 -0.02517 -0.00104
B12 -0.00422 -0.00749 -0.00309
O1 -0.00042 0.00003 0.00122
O2 -0.00950 -0.00521 -0.00566
O3 0.00287 -0.00622 -0.00073
O4 0.00348 -0.00271 -0.00024
O5 0.00212 0.00020 0.00446
O6 0.00152 0.01038 0.00971
O7 0.01154 0.00655 0.00933
O8 -0.05341 -0.00948 0.00733
O9 -0.03018 -0.07561 0.00306
O10 0.01850 -0.02259 -0.00414
O11 -0.00365 0.01265 -0.00340
O12 0.00270 0.00421 0.00234
O13 0.00104 0.00093 0.00028
O14 0.00263 0.00566 -0.00635
O15 0.04500 0.50767 -0.43608
O16 0.00694 0.02697 -0.01531
O17 0.06338 -0.02151 0.07445
O18 -0.00697 -0.06845 0.00753
O19 -0.00214 -0.00218 -0.00069
O20 -0.00065 0.00338 0.00780
O21 -0.00023 0.00064 0.00525
Mg1 0.00389 0.01011 -0.00305
Hg1 0.00212 0.00567 -0.00072
Hg2 -0.00082 0.00346 -0.00758

O15 moved by 0.00118 0.00649 -0.01347
B1 -0.01687 -0.03644 -0.02045
B2 -0.00278 -0.00423 0.00637
B3 0.00038 0.00062 0.00378
B4 -0.00429 0.00285 0.00736
B5 -0.04933 0.28363 -0.30442
B6 0.02221 -0.01988 -0.00375
B7 0.01739 0.03442 0.00340
B8 0.04584 0.07774 -0.07327
B9 0.00378 0.00139 0.00596
B10 -0.00012 0.00751 0.00593
B11 -0.00818 0.02043 0.00287
B12 0.00514 0.00458 0.00409
O1 0.00127 0.00311 -0.00527
O2 0.00496 0.00692 0.00901
O3 -0.00328 0.00233 -0.00800
O4 0.00168 0.00043 -0.00710
O5 -0.00229 -0.00187 -0.00339
O6 -0.00488 -0.00315 -0.01070
O7 -0.00735 -0.00859 -0.00520
O8 0.05434 0.01225 -0.00534
O9 0.03185 0.08899 0.00302
O10 -0.00280 0.01356 0.01404
O11 0.00041 -0.00690 0.00358
O12 -0.00097 -0.00428 -0.00213
O13 0.00062 -0.00112 -0.00413
O14 0.00269 -0.00355 -0.00242
O15 -0.03818 -0.53493 0.45634
O16 -0.00682 -0.01914 0.00341
O17 -0.05435 0.02126 -0.05566
O18 0.01145 0.06429 -0.01072
O19 -0.00273 0.00000 -0.00545
O20 0.00452 -0.00019 -0.01162
O21 0.00148 0.00123 -0.00983
Mg1 -0.00323 -0.00523 0.01012
Hg1 -0.00016 0.00477 -0.00228
Hg2 -0.00135 -0.00280 0.01183

O16 moved by 0.01500 0.00001 -0.00003
B1 -0.01459 -0.00465 -0.00162
B2 -0.00163 0.00053 0.00002
B3 0.00257 -0.00282 0.00617
B4 -0.00435 -0.00427 -0.00105
B5 -0.00155 -0.01275 0.00770
B6 -0.00782 0.00338 -0.00115
B7 0.08365 -0.03510 0.03789
B8 0.04545 0.00095 -0.01009
B9 -0.00053 -0.00280 -0.00050
B10 -0.00120 -0.00401 -0.00196
B11 -0.00447 0.00247 0.00156
B12 -0.01794 -0.01215 -0.00695
O1 0.00205 0.00184 -0.00399
O2 -0.00166 0.00048 0.00266
O3 0.00339 -0.00212 -0.00136
O4 -0.00191 -0.00397 -0.00651
O5 0.00708 -0.00090 0.00453
O6 0.00067 0.00326 -0.00032
O7 0.02279 -0.02614 0.04536
O8 -0.00294 -0.00704 -0.02528
O9 0.00282 0.00878 0.00132
O10 0.00956 -0.00566 0.00478
O11 -0.00177 0.00158 0.00062
O12 0.00794 0.00682 0.00368
O13 0.00239 0.00127 -0.00186
O14 0.00293 0.00157 -0.00296
O15 0.01494 0.03880 0.02431
O16 -0.15118 0.03308 -0.11543
O17 -0.01462 0.01522 0.00587
O18 0.00720 -0.01380 0.02490
O19 -0.00179 -0.00160 -0.00070
O20 0.00170 0.00269 -0.00053
O21 -0.00019 0.00001 -0.00185
Mg1 0.00268 0.00202 0.00172
Hg1 0.01165 0.01288 0.01088
Hg2 -0.00129 0.00214 0.00015

O16 moved by -0.01500 -0.00001 0.00003
B1 -0.01161 -0.00232 0.00068
B2 -0.00366 -0.00344 -0.00266
B3 0.00367 -0.00361 0.00916
B4 0.00180 0.00639 0.00144
B5 -0.00695 0.00588 -0.01391
B6 0.01057 -0.00490 0.00229
B7 -0.08646 0.02831 -0.03659
B8 -0.04753 0.00299 0.00925
B9 0.00310 0.00142 0.00387
B10 0.00016 -0.00269 0.00300
B11 0.00291 -0.00725 0.00025
B12 0.01877 0.00901 0.00795
O1 -0.00119 0.00124 -0.00005
O2 -0.00300 0.00114 0.00059
O3 -0.00381 -0.00181 -0.00739
O4 0.00715 0.00139 -0.00099
O5 -0.00724 -0.00072 -0.00345
O6 -0.00412 0.00394 -0.00071
O7 -0.01848 0.02481 -0.04177
O8 0.00451 0.00967 0.02748
O9 -0.00181 0.00269 0.00482
O10 0.00624 -0.00359 0.00507
O11 -0.00152 0.00424 -0.00047
O12 -0.00632 -0.00687 -0.00366
O13 -0.00073 -0.00145 -0.00203
O14 0.00241 0.00059 -0.00582
O15 -0.01740 -0.03438 -0.02919
O16 0.14946 -0.02635 0.10156
O17 0.02535 -0.01675 0.01469
O18 -0.00249 0.01066 -0.02768
O19 -0.00308 -0.00057 -0.00546
O20 0.00217 0.00046 -0.00343
O21 0.00147 0.00182 -0.00270
Mg1 -0.00202 0.00290 0.00531
Hg1 -0.00947 -0.00137 -0.01353
Hg2 -0.00084 -0.00146 0.00410

O16 moved by -0.00219 0.01484 -0.00002
B1 -0.01586 -0.01992 -0.00625
B2 0.00010 -0.01089 -0.00053
B3 0.00577 -0.01019 0.00888
B4 0.00145 0.00087 -0.00548
B5 -0.03040 -0.01360 -0.02733
B6 0.01229 -0.00613 0.00115
B7 -0.04772 0.26907 -0.09529
B8 -0.00485 0.08754 -0.00797
B9 0.00321 0.00753 0.00296
B10 0.00119 -0.00424 -0.00458
B11 0.00230 -0.00646 -0.00429
B12 0.02345 0.02734 0.00807
O1 -0.00406 0.00839 0.00367
O2 -0.00004 0.00868 -0.00184
O3 -0.00557 -0.00194 -0.00768
O4 0.00259 -0.01101 -0.01252
O5 -0.00677 -0.00571 -0.00420
O6 -0.00416 0.00436 0.00347
O7 -0.03494 -0.00033 -0.04501
O8 -0.00308 -0.00796 0.02599
O9 0.01051 0.02238 0.01025
O10 0.00419 0.00215 0.00530
O11 -0.00345 0.00632 0.00296
O12 0.00464 -0.01520 0.00758
O13 -0.00050 -0.00456 0.00371
O14 0.00262 0.00273 -0.00443
O15 0.02246 0.00878 0.02724
O16 0.05498 -0.53616 0.12149
O17 0.03545 0.09140 -0.00033
O18 -0.01636 0.00598 -0.04246
O19 -0.00247 -0.00056 -0.00444
O20 -0.00058 0.00079 0.00220
O21 0.00033 0.00463 -0.00274
Mg1 -0.00230 0.00459 0.00719
Hg1 -0.00291 0.09422 0.03167
Hg2 -0.00149 -0.00289 0.00359

O16 moved by 0.00219 -0.01484 0.00002
B1 -0.01029 0.01287 0.00526
B2 -0.00541 0.00793 -0.00199
B3 0.00043 0.00383 0.00642
B4 -0.00403 0.00112 0.00590
B5 0.02142 0.00709 0.02030
B6 -0.00936 0.00445 -0.00001
B7 0.03741 -0.25338 0.08005
B8 0.00309 -0.08341 0.00703
B9 -0.00061 -0.00884 0.00042
B10 -0.00225 -0.00239 0.00566
B11 -0.00400 0.00196 0.00612
B12 -0.02237 -0.03018 -0.00702
O1 0.00505 -0.00531 -0.00781
O2 -0.00462 -0.00709 0.00520
O3 0.00511 -0.00196 -0.00111
O4 0.00256 0.00873 0.00505
O5 0.00653 0.00404 0.00524
O6 0.00080 0.00279 -0.00457
O7 0.03867 -0.00170 0.04860
O8 0.00477 0.01001 -0.02432
O9 -0.00941 -0.01085 -0.00397
O10 0.01156 -0.01130 0.00460
O11 0.00019 -0.00063 -0.00278
O12 -0.00303 0.01519 -0.00743
O13 0.00218 0.00438 -0.00760
O14 0.00272 -0.00062 -0.00434
O15 -0.02487 -0.00566 -0.03245
O16 -0.04945 0.52687 -0.11356
O17 -0.02325 -0.08962 0.02039
O18 0.02119 -0.00884 0.03972
O19 -0.00241 -0.00162 -0.00175
O20 0.00446 0.00238 -0.00620
O21 0.00097 -0.00281 -0.00190
Mg1 0.00293 0.00025 -0.00009
Hg1 0.00398 -0.09125 -0.03784
Hg2 -0.00064 0.00356 0.00078

O16 moved by -0.00118 -0.00649 0.01347
B1 -0.01272 0.00590 0.00381
B2 -0.00221 0.00115 -0.00682
B3 0.00290 -0.00362 0.00223
B4 -0.00137 -0.00638 -0.00412
B5 0.01817 -0.01110 0.03100
B6 -0.02072 0.01365 0.00213
B7 0.04119 -0.18022 0.17391
B8 -0.01579 -0.03846 0.01735
B9 -0.00321 -0.00216 -0.00819
B10 0.00289 -0.00773 -0.00322
B11 0.01063 -0.02408 -0.00171
B12 -0.02536 -0.02405 -0.01122
O1 0.00138 0.00204 -0.00281
O2 -0.00371 -0.00381 0.00306
O3 0.00783 -0.00446 0.00421
O4 0.00238 0.00334 -0.00354
O5 0.00971 0.00072 0.00994
O6 -0.00967 0.00824 0.00532
O7 0.05820 -0.03185 0.04743
O8 -0.02467 0.03868 0.06272
O9 -0.00495 -0.00084 -0.00447
O10 0.01303 -0.01220 0.00201
O11 -0.00248 0.01050 -0.00026
O12 0.00681 0.01274 0.00138
O13 0.00041 0.00268 0.00191
O14 0.00149 0.00251 -0.00156
O15 0.01089 0.03228 -0.00811
O16 -0.09736 0.31107 -0.37413
O17 -0.01507 -0.06372 -0.01172
O18 0.04049 -0.03518 0.05655
O19 0.00033 -0.00282 0.00430
O20 -0.00096 0.00393 0.00255
O21 0.00037 -0.00045 0.00455
Mg1 0.00422 0.00891 -0.00674
Hg1 0.00814 -0.00912 0.01925
Hg2 -0.00119 0.00388 -0.00697

O16 moved by 0.00118 0.00649 -0.01347
B1 -0.01352 -0.01303 -0.00479
B2 -0.00296 -0.00417 0.00415
B3 0.00338 -0.00285 0.01311
B4 -0.00120 0.00844 0.00440
B5 -0.02715 0.00425 -0.03777
B6 0.02336 -0.01509 -0.00086
B7 -0.05206 0.19504 -0.18302
B8 0.01655 0.04375 -0.01159
B9 0.00578 0.00091 0.01158
B10 -0.00388 0.00104 0.00422
B11 -0.01213 0.01929 0.00353
B12 0.02656 0.02155 0.01233
O1 -0.00056 0.00112 -0.00117
O2 -0.00093 0.00549 0.00014
O3 -0.00818 0.00053 -0.01293
O4 0.00279 -0.00579 -0.00398
O5 -0.00998 -0.00246 -0.00895
O6 0.00614 -0.00103 -0.00630
O7 -0.05564 0.03084 -0.04414
O8 0.02564 -0.03528 -0.05937
O9 0.00609 0.01245 0.01071
O10 0.00275 0.00298 0.00780
O11 -0.00083 -0.00465 0.00044
O12 -0.00501 -0.01301 -0.00106
O13 0.00128 -0.00297 -0.00572
O14 0.00383 -0.00036 -0.00722
O15 -0.01378 -0.02890 0.00239
O16 0.10205 -0.32828 0.36197
O17 0.02643 0.06373 0.03291
O18 -0.03474 0.03133 -0.05801
O19 -0.00522 0.00063 -0.01048
O20 0.00480 -0.00078 -0.00645
O21 0.00087 0.00235 -0.00906
Mg1 -0.00355 -0.00399 0.01377
Hg1 -0.00602 0.02023 -0.02175
Hg2 -0.00095 -0.00330 0.01118

O17 moved by 0.01500 0.00001 -0.00003
B1 -0.01461 -0.03317 -0.00987
B2 0.00220 -0.00011 -0.00267
B3 -0.00078 -0.00208 0.00188
B4 -0.00324 -0.00439 -0.00400
B5 0.18894 -0.00159 0.14833
B6 0.00018 -0.00270 -0.00422
B7 0.15425 0.13756 0.03125
B8 0.02238 0.02087 0.01335
B9 0.00000 -0.00164 -0.00254
B10 -0.00036 -0.00383 -0.00486
B11 -0.00180 -0.00347 0.00110
B12 -0.02718 -0.01580 -0.00727
O1 -0.00039 0.00507 -0.00295
O2 0.00473 0.00726 0.00674
O3 0.00051 -0.00149 -0.00021
O4 0.00489 -0.00533 -0.00090
O5 0.01072 -0.00233 0.00470
O6 -0.00082 0.00400 0.00177
O7 0.07318 0.05163 0.05734
O8 -0.00384 -0.00061 -0.00039
O9 0.04744 0.06404 0.04910
O10 0.00385 0.00458 0.00773
O11 -0.00023 0.00192 -0.00151
O12 0.00749 0.01085 0.00176
O13 0.00109 0.00124 -0.00011
O14 0.00365 0.00141 -0.00015
O15 -0.00714 -0.02950 0.04733
O16 -0.02000 0.03089 -0.01833
O17 -0.44090 -0.23405 -0.31311
O18 -0.00015 -0.00406 -0.00198
O19 -0.00048 -0.00123 0.00122
O20 0.00042 0.00239 0.00223
O21 -0.00161 0.00044 -0.00112
Mg1 0.00039 0.00252 0.00044
Hg1 0.00038 -0.00094 0.00014
Hg2 -0.00311 0.00167 -0.00021

O17 moved by -0.01500 -0.00001 0.00003
B1 -0.01165 0.02592 0.00886
B2 -0.00741 -0.00274 -0.00007
B3 0.00700 -0.00437 0.01341
B4 0.00071 0.00648 0.00432
B5 -0.18893 -0.00374 -0.13972
B6 0.00256 0.00118 0.00537
B7 -0.16097 -0.15465 -0.03257
B8 -0.02435 -0.01666 -0.01534
B9 0.00259 0.00031 0.00587
B10 -0.00065 -0.00286 0.00584
B11 0.00031 -0.00142 0.00065
B12 0.02812 0.01287 0.00826
O1 0.00122 -0.00200 -0.00107
O2 -0.00932 -0.00555 -0.00347
O3 -0.00093 -0.00243 -0.00851
O4 0.00032 0.00304 -0.00645
O5 -0.01096 0.00067 -0.00367
O6 -0.00268 0.00321 -0.00275
O7 -0.06984 -0.05481 -0.05450
O8 0.00516 0.00322 0.00274
O9 -0.04539 -0.05137 -0.04175
O10 0.01189 -0.01370 0.00213
O11 -0.00304 0.00393 0.00170
O12 -0.00580 -0.01098 -0.00156
O13 0.00057 -0.00145 -0.00372
O14 0.00169 0.00074 -0.00861
O15 0.00399 0.03311 -0.05224
O16 0.02002 -0.02266 0.00556
O17 0.44618 0.24170 0.32137
O18 0.00493 0.00093 -0.00110
O19 -0.00438 -0.00093 -0.00737
O20 0.00343 0.00075 -0.00613
O21 0.00285 0.00139 -0.00329
Mg1 0.00027 0.00243 0.00657
Hg1 0.00155 0.01149 -0.00318
Hg2 0.00098 -0.00103 0.00443

O17 moved by -0.00219 0.01484 -0.00002
B1 -0.01364 -0.02552 -0.00969
B2 0.00074 -0.00711 0.00767
B3 0.00309 -0.00554 0.00235
B4 -0.00406 -0.00584 -0.00090
B5 -0.03399 0.08447 -0.03397
B6 0.00484 -0.00646 -0.00203
B7 0.11275 0.29669 0.04174
B8 0.00097 0.00558 0.01755
B9 -0.00075 -0.00134 -0.00257
B10 0.00064 -0.00170 -0.00005
B11 -0.00149 0.00591 -0.00029
B12 -0.00808 -0.00839 -0.00600
O1 0.00111 0.00882 -0.00420
O2 0.00219 0.00763 0.00512
O3 -0.00101 -0.00096 -0.00347
O4 -0.00322 0.00357 -0.00805
O5 0.00350 -0.00094 0.00498
O6 -0.00279 0.00221 -0.00093
O7 0.03315 0.00131 0.01935
O8 0.00333 -0.00330 -0.00359
O9 0.04635 0.02823 0.03879
O10 0.00421 0.00383 0.00759
O11 -0.00318 0.00070 0.00570
O12 0.00450 0.00466 0.00283
O13 0.00072 0.00180 -0.00041
O14 0.00207 0.00077 -0.00153
O15 -0.01510 -0.00730 -0.04160
O16 0.01805 0.09114 -0.02816
O17 -0.15463 -0.47001 0.00801
O18 -0.00115 0.00239 -0.00544
O19 -0.00073 -0.00066 0.00005
O20 0.00152 0.00294 -0.00155
O21 0.00028 0.00093 -0.00831
Mg1 -0.00020 0.00158 0.00473
Hg1 0.00215 -0.01204 -0.00792
Hg2 -0.00212 0.00195 0.00423

O17 moved by 0.00219 -0.01484 0.00002
B1 -0.01252 0.01879 0.00885
B2 -0.00594 0.00418 -0.01023
B3 0.00316 -0.00087 0.01301
B4 0.00148 0.00793 0.00130
B5 0.02330 -0.09019 0.02499
B6 -0.00210 0.00496 0.00325
B7 -0.13316 -0.32119 -0.04642
B8 -0.00340 -0.00203 -0.01990
B9 0.00332 -0.00003 0.00597
B10 -0.00168 -0.00500 0.00114
B11 -0.00001 -0.01081 0.00212
B12 0.00903 0.00542 0.00707
O1 -0.00021 -0.00563 0.00010
O2 -0.00690 -0.00607 -0.00189
O3 0.00059 -0.00297 -0.00530
O4 0.00832 -0.00586 0.00060
O5 -0.00373 -0.00069 -0.00394
O6 -0.00071 0.00501 -0.00011
O7 -0.02938 -0.00314 -0.01539
O8 -0.00193 0.00604 0.00599
O9 -0.04485 -0.01714 -0.03255
O10 0.01162 -0.01316 0.00222
O11 -0.00011 0.00512 -0.00556
O12 -0.00285 -0.00472 -0.00270
O13 0.00095 -0.00197 -0.00349
O14 0.00327 0.00138 -0.00728
O15 0.01254 0.01175 0.03643
O16 -0.01922 -0.08668 0.01650
O17 0.18527 0.48856 0.02038
O18 0.00602 -0.00545 0.00241
O19 -0.00416 -0.00151 -0.00625
O20 0.00237 0.00022 -0.00243
O21 0.00100 0.00089 0.00373
Mg1 0.00087 0.00337 0.00231
Hg1 -0.00023 0.02282 0.00508
Hg2 -0.00001 -0.00128 0.00003

O17 moved by -0.00118 -0.00649 0.01347
B1 -0.01408 -0.00647 -0.00240
B2 -0.00710 0.00901 -0.00618
B3 0.00306 -0.00735 0.00410
B4 0.00018 0.00179 -0.00264
B5 0.11423 -0.04475 0.22102
B6 -0.00295 0.00210 -0.00238
B7 -0.04958 -0.11927 0.06008
B8 0.01444 0.02095 -0.00281
B9 -0.00162 -0.00498 -0.00347
B10 0.00088 -0.00523 -0.00482
B11 0.00058 -0.00340 -0.00318
B12 -0.00174 -0.01001 -0.00103
O1 -0.00040 -0.00319 -0.00171
O2 -0.00218 0.00091 0.00317
O3 0.00088 -0.00249 -0.00020
O4 0.00803 -0.00618 -0.00182
O5 0.00034 0.00279 0.00549
O6 -0.00207 0.00397 0.00410
O7 0.03447 0.02738 0.00800
O8 -0.00321 -0.00006 0.00381
O9 0.00838 0.01452 -0.01079
O10 0.00827 -0.00400 0.00532
O11 -0.00414 0.00619 0.00372
O12 0.00124 0.00539 -0.00089
O13 0.00178 0.00104 -0.00116
O14 0.00191 0.00224 -0.00221
O15 0.04118 -0.03214 0.05598
O16 -0.00951 -0.04930 -0.02254
O17 -0.14896 0.19269 -0.31839
O18 0.00285 -0.00777 0.00167
O19 -0.00064 0.00019 0.00104
O20 -0.00021 0.00066 0.00195
O21 0.00138 -0.00456 0.01023
Mg1 0.00035 0.00323 -0.00243
Hg1 0.00164 0.01265 0.00507
Hg2 0.00235 0.00346 -0.00371

O17 moved by 0.00118 0.00649 -0.01347
B1 -0.01215 -0.00055 0.00143
B2 0.00197 -0.01204 0.00356
B3 0.00320 0.00086 0.01120
B4 -0.00277 0.00020 0.00294
B5 -0.11244 0.04081 -0.21963
B6 0.00568 -0.00357 0.00357
B7 0.04634 0.11521 -0.06079
B8 -0.01622 -0.01675 0.00097
B9 0.00417 0.00361 0.00679
B10 -0.00190 -0.00153 0.00578
B11 -0.00211 -0.00149 0.00497
B12 0.00235 0.00684 0.00194
O1 0.00128 0.00639 -0.00233
O2 -0.00248 0.00072 0.00007
O3 -0.00130 -0.00145 -0.00853
O4 -0.00295 0.00394 -0.00554
O5 -0.00040 -0.00446 -0.00438
O6 -0.00140 0.00327 -0.00506
O7 -0.03013 -0.02921 -0.00339
O8 0.00456 0.00269 -0.00151
O9 -0.00730 -0.00297 0.01678
O10 0.00752 -0.00522 0.00452
O11 0.00082 -0.00031 -0.00352
O12 0.00052 -0.00535 0.00108
O13 -0.00011 -0.00120 -0.00269
O14 0.00342 -0.00006 -0.00655
O15 -0.04200 0.03485 -0.05945
O16 0.00911 0.05611 0.00947
O17 0.14707 -0.19751 0.33189
O18 0.00192 0.00460 -0.00476
O19 -0.00422 -0.00235 -0.00717
O20 0.00406 0.00253 -0.00584
O21 -0.00014 0.00653 -0.01511
Mg1 0.00032 0.00176 0.00947
Hg1 0.00032 -0.00212 -0.00807
Hg2 -0.00454 -0.00277 0.00792

O18 moved by 0.01500 0.00001 -0.00003
B1 -0.03975 0.01144 -0.00305
B2 -0.00292 -0.00026 -0.00048
B3 -0.00079 0.00082 0.01040
B4 -0.00087 -0.00010 0.00105
B5 0.00001 0.00407 -0.00125
B6 0.26470 -0.10586 0.01776
B7 -0.00402 0.00739 -0.00307
B8 0.08414 -0.03941 0.00814
B9 0.00451 0.00176 0.00256
B10 -0.00265 -0.00023 0.00089
B11 -0.01361 0.01623 0.01643
B12 -0.00299 -0.00150 -0.00254
O1 0.00012 0.00197 -0.00349
O2 0.01587 0.00703 0.00449
O3 0.08089 -0.02370 0.05584
O4 0.00358 0.00025 -0.00201
O5 -0.00090 -0.00363 0.00271
O6 0.00706 0.00231 -0.00780
O7 0.00656 -0.00272 0.00606
O8 0.07453 -0.08652 -0.00955
O9 0.00297 -0.00377 0.00028
O10 0.05372 -0.06536 -0.01658
O11 0.00104 -0.00878 -0.00215
O12 0.00218 0.00018 0.00044
O13 -0.00031 -0.00059 -0.00221
O14 0.00479 -0.00145 -0.00498
O15 -0.01477 0.01577 -0.00695
O16 0.00485 -0.01437 0.02722
O17 0.00296 -0.00456 0.00869
O18 -0.53818 0.30204 -0.07137
O19 -0.00384 0.00030 -0.00580
O20 0.00226 0.00277 -0.00307
O21 0.00023 0.00068 -0.00681
Mg1 0.00037 -0.00369 0.00584
Hg1 0.00172 -0.00138 -0.00605
Hg2 0.00656 -0.00713 -0.00958

O18 moved by -0.01500 -0.00001 0.00003
B1 0.01324 -0.01815 0.00213
B2 -0.00227 -0.00267 -0.00218
B3 0.00697 -0.00722 0.00486
B4 -0.00170 0.00213 -0.00072
B5 -0.00872 -0.01071 -0.00544
B6 -0.23895 0.08742 -0.01299
B7 0.00007 -0.01369 0.00438
B8 -0.08693 0.04560 -0.01144
B9 -0.00188 -0.00307 0.00078
B10 0.00168 -0.00642 0.00013
B11 0.01198 -0.02086 -0.01454
B12 0.00381 -0.00149 0.00347
O1 0.00074 0.00115 -0.00056
O2 -0.02045 -0.00560 -0.00120
O3 -0.07920 0.01911 -0.06264
O4 0.00163 -0.00254 -0.00528
O5 0.00072 0.00192 -0.00156
O6 -0.01054 0.00492 0.00678
O7 -0.00219 0.00080 -0.00178
O8 -0.07418 0.09115 0.01196
O9 -0.00196 0.01492 0.00584
O10 -0.03728 0.05475 0.02571
O11 -0.00430 0.01460 0.00231
O12 -0.00044 -0.00022 -0.00025
O13 0.00196 0.00040 -0.00164
O14 0.00055 0.00355 -0.00378
O15 0.01209 -0.01304 0.00217
O16 -0.00487 0.02185 -0.03959
O17 0.00804 0.00343 0.01198
O18 0.52158 -0.28873 0.06236
O19 -0.00099 -0.00236 -0.00041
O20 0.00157 0.00040 -0.00086
O21 0.00104 0.00118 0.00226
Mg1 -0.00243 0.00800 0.00309
Hg1 0.00019 0.01185 0.00302
Hg2 -0.00855 0.00765 0.01362

O18 moved by -0.00219 0.01484 -0.00002
B1 0.00038 -0.03153 -0.00353
B2 -0.00247 -0.00255 -0.00132
B3 0.00351 -0.02022 0.00759
B4 0.00119 0.00163 -0.00138
B5 -0.00806 -0.02921 0.01183
B6 -0.12626 0.14220 -0.02365
B7 0.00090 -0.01192 0.00609
B8 -0.05362 0.20699 -0.06452
B9 0.00589 -0.00573 0.01008
B10 0.00105 -0.01172 -0.00284
B11 0.00827 -0.02642 -0.01399
B12 0.00542 -0.00054 0.00540
O1 0.00033 0.00106 -0.00066
O2 -0.00193 0.01200 -0.00007
O3 -0.04490 -0.01629 -0.02939
O4 0.00227 -0.00129 -0.00362
O5 -0.00276 0.00058 -0.00418
O6 -0.00904 0.00738 0.00840
O7 -0.00413 0.00035 -0.00413
O8 -0.08392 0.07066 0.01272
O9 0.00665 0.03302 0.00685
O10 -0.06616 0.05830 0.03740
O11 -0.00509 0.01976 0.00270
O12 -0.00104 -0.00086 -0.00080
O13 -0.00033 0.00378 -0.00415
O14 0.00362 0.00810 -0.00580
O15 0.01079 0.07747 -0.03769
O16 -0.01312 0.01184 -0.04638
O17 0.00334 0.00359 0.00517
O18 0.37099 -0.55600 0.14403
O19 -0.00018 0.01252 -0.01370
O20 0.00070 0.00152 0.00099
O21 0.00109 -0.00105 -0.00197
Mg1 0.00184 0.02005 0.00030
Hg1 -0.00084 0.01513 -0.00474
Hg2 -0.00433 0.00739 0.00894

O18 moved by 0.00219 -0.01484 0.00002
B1 -0.02662 0.02440 0.00240
B2 -0.00273 -0.00036 -0.00127
B3 0.00278 0.01366 0.00769
B4 -0.00374 0.00044 0.00170
B5 -0.00056 0.02215 -0.01820
B6 0.14203 -0.14800 0.02640
B7 -0.00477 0.00554 -0.00464
B8 0.04255 -0.17998 0.05056
B9 -0.00332 0.00435 -0.00673
B10 -0.00205 0.00497 0.00379
B11 -0.00979 0.02149 0.01571
B12 -0.00452 -0.00246 -0.00436
O1 0.00051 0.00201 -0.00339
O2 -0.00269 -0.01027 0.00341
O3 0.04405 0.01301 0.02043
O4 0.00293 -0.00105 -0.00373
O5 0.00259 -0.00221 0.00524
O6 0.00547 -0.00014 -0.00927
O7 0.00839 -0.00225 0.00828
O8 0.08298 -0.06663 -0.01034
O9 -0.00550 -0.02135 -0.00068
O10 0.08365 -0.06846 -0.02860
O11 0.00177 -0.01380 -0.00251
O12 0.00275 0.00081 0.00097
O13 0.00200 -0.00396 0.00030
O14 0.00171 -0.00589 -0.00296
O15 -0.01297 -0.07192 0.03153
O16 0.01276 -0.00470 0.03358
O17 0.00755 -0.00469 0.01533
O18 -0.36954 0.53167 -0.13451
O19 -0.00479 -0.01473 0.00769
O20 0.00313 0.00162 -0.00487
O21 0.00018 0.00284 -0.00266
Mg1 -0.00109 -0.01492 0.00665
Hg1 0.00276 -0.00451 0.00171
Hg2 0.00218 -0.00666 -0.00463

O18 moved by -0.00118 -0.00649 0.01347
B1 -0.00888 0.00888 0.00255
B2 0.00011 -0.00640 -0.00759
B3 0.00682 0.00653 0.01303
B4 -0.00297 -0.00111 -0.00299
B5 -0.00295 0.01081 -0.01436
B6 0.04618 -0.07150 0.07841
B7 -0.00433 0.01188 -0.00605
B8 0.01037 -0.12660 0.09214
B9 -0.00466 0.00451 -0.00843
B10 -0.00092 -0.00112 0.00267
B11 -0.00327 0.00408 0.00579
B12 -0.00585 -0.00142 -0.00590
O1 0.00083 0.00447 0.00043
O2 -0.00789 -0.00549 -0.00383
O3 0.05420 -0.00454 0.00438
O4 0.00146 0.00128 -0.00013
O5 0.00394 -0.00270 0.00606
O6 0.00076 0.00303 -0.00438
O7 0.01002 -0.00387 0.01083
O8 0.02350 -0.00865 -0.01796
O9 -0.00575 -0.00667 0.00277
O10 0.01007 0.00376 -0.01585
O11 0.00003 -0.00296 -0.00239
O12 0.00338 0.00082 0.00329
O13 0.00187 -0.00397 0.00208
O14 0.00099 -0.00193 -0.00501
O15 -0.00554 -0.05330 0.01212
O16 0.02794 -0.03048 0.04863
O17 0.00640 -0.00536 0.01420
O18 -0.14012 0.30289 -0.22223
O19 -0.00472 -0.01773 0.00697
O20 0.00215 0.00350 -0.00181
O21 -0.00259 0.00715 0.00902
Mg1 -0.00727 -0.00682 0.01891
Hg1 -0.00083 -0.00594 -0.00732
Hg2 -0.00245 -0.00505 -0.00806

O18 moved by 0.00118 0.00649 -0.01347
B1 -0.01718 -0.01612 -0.00354
B2 -0.00530 0.00341 0.00494
B3 -0.00051 -0.01300 0.00239
B4 0.00040 0.00321 0.00335
B5 -0.00584 -0.01792 0.00793
B6 -0.04383 0.07040 -0.07757
B7 0.00036 -0.01850 0.00744
B8 -0.01820 0.14473 -0.09834
B9 0.00719 -0.00585 0.01175
B10 -0.00013 -0.00558 -0.00166
B11 0.00172 -0.00885 -0.00390
B12 0.00679 -0.00156 0.00696
O1 0.00003 -0.00137 -0.00445
O2 0.00318 0.00720 0.00703
O3 -0.05407 0.00087 -0.01360
O4 0.00371 -0.00361 -0.00721
O5 -0.00411 0.00107 -0.00501
O6 -0.00424 0.00417 0.00339
O7 -0.00582 0.00204 -0.00675
O8 -0.02182 0.01085 0.02063
O9 0.00687 0.01846 0.00344
O10 0.00491 -0.01220 0.02587
O11 -0.00334 0.00877 0.00254
O12 -0.00169 -0.00089 -0.00314
O13 -0.00019 0.00376 -0.00594
O14 0.00433 0.00410 -0.00379
O15 0.00304 0.05806 -0.01728
O16 -0.02942 0.03902 -0.06293
O17 0.00461 0.00436 0.00642
O18 0.15375 -0.32269 0.22400
O19 -0.00029 0.01526 -0.01298
O20 0.00173 -0.00035 -0.00213
O21 0.00378 -0.00525 -0.01343
Mg1 0.00659 0.01158 -0.01115
Hg1 0.00277 0.01669 0.00432
Hg2 0.00024 0.00573 0.01240

O19 moved by 0.01500 0.00001 -0.00003
B1 -0.03018 -0.00655 -0.00440
B2 -0.00264 0.00034 0.00004
B3 0.07783 0.01219 0.02483
B4 -0.01268 0.01256 0.00159
B5 -0.00751 -0.00684 -0.00713
B6 -0.00143 -0.00284 0.00594
B7 -0.00384 -0.00431 -0.00287
B8 -0.00043 0.00066 -0.00426
B9 0.16593 -0.07394 0.14488
B10 -0.00057 -0.02472 0.01189
B11 0.00050 -0.00497 0.00093
B12 -0.01990 0.01055 -0.00716
O1 0.00140 -0.00324 -0.00181
O2 0.02978 0.00058 0.05721
O3 0.00713 -0.00146 -0.00669
O4 0.00234 -0.00125 -0.00317
O5 0.04860 -0.00049 0.06423
O6 -0.00492 0.00873 -0.00124
O7 0.01232 0.00053 0.00542
O8 -0.00034 0.00248 0.00264
O9 0.00501 0.01174 0.00632
O10 0.01448 -0.00765 0.00338
O11 -0.01308 0.00549 -0.00177
O12 0.00551 -0.00750 0.00188
O13 -0.01097 -0.02637 0.02173
O14 0.05897 0.05808 -0.00033
O15 -0.00045 0.00392 -0.00129
O16 0.00046 0.00384 -0.00311
O17 0.00743 0.00149 0.01343
O18 0.00094 0.00057 -0.00311
O19 -0.34950 0.03500 -0.30726
O20 0.00970 0.00498 -0.01065
O21 -0.00213 -0.00156 -0.00561
Mg1 0.01257 -0.00065 0.00724
Hg1 0.00222 0.00815 -0.00646
Hg2 -0.00252 -0.00754 0.00474

O19 moved by -0.01500 -0.00001 0.00003
B1 0.00393 -0.00051 0.00343
B2 -0.00259 -0.00331 -0.00265
B3 -0.07424 -0.02246 -0.01404
B4 0.01034 -0.01056 -0.00122
B5 -0.00120 -0.00018 0.00069
B6 0.00422 0.00130 -0.00467
B7 -0.00010 -0.00215 0.00427
B8 -0.00158 0.00349 0.00204
B9 -0.16100 0.06808 -0.13236
B10 -0.00054 0.01809 -0.01096
B11 -0.00205 -0.00011 0.00097
B12 0.02074 -0.01345 0.00815
O1 -0.00056 0.00638 -0.00227
O2 -0.03447 0.00110 -0.05495
O3 -0.00754 -0.00239 -0.00210
O4 0.00288 -0.00106 -0.00416
O5 -0.04810 -0.00106 -0.06155
O6 0.00151 -0.00152 0.00023
O7 -0.00794 -0.00241 -0.00120
O8 0.00166 0.00024 -0.00028
O9 -0.00393 -0.00019 -0.00014
O10 0.00131 -0.00155 0.00644
O11 0.00991 0.00098 0.00228
O12 -0.00385 0.00738 -0.00172
O13 0.01193 0.02652 -0.02572
O14 -0.05503 -0.05740 -0.00876
O15 -0.00210 -0.00011 -0.00401
O16 -0.00083 0.00370 -0.00943
O17 0.00354 -0.00255 0.00717
O18 0.00379 -0.00374 0.00008
O19 0.34648 -0.02888 0.29616
O20 -0.00593 -0.00186 0.00681
O21 0.00342 0.00328 0.00101
Mg1 -0.01215 0.00627 -0.00049
Hg1 -0.00030 0.00247 0.00349
Hg2 0.00040 0.00815 -0.00055

O19 moved by -0.00219 0.01484 -0.00002
B1 -0.00836 0.00235 -0.00058
B2 -0.00042 -0.00978 -0.00885
B3 0.00990 0.10367 0.02126
B4 0.01765 -0.01197 0.00675
B5 -0.00313 -0.00283 -0.00461
B6 -0.00533 0.00136 0.00627
B7 -0.00241 -0.00280 -0.00100
B8 0.00514 -0.00829 0.00154
B9 -0.09209 0.17069 -0.12171
B10 -0.00150 -0.01061 0.00251
B11 -0.00178 -0.02271 0.00670
B12 0.00354 0.00401 0.00135
O1 0.00096 0.01336 -0.00345
O2 -0.01822 -0.01169 -0.02281
O3 -0.00148 -0.00004 -0.00495
O4 0.00137 0.00163 -0.00226
O5 0.01060 -0.02111 0.00783
O6 0.00026 0.00847 -0.00186
O7 0.00124 -0.00237 0.00349
O8 -0.00447 0.01271 0.00104
O9 -0.00109 0.00114 0.00248
O10 0.00830 -0.00745 0.00290
O11 0.00786 0.05151 0.03283
O12 -0.00425 -0.00287 -0.00287
O13 -0.02868 0.05195 -0.06165
O14 0.03160 0.01030 0.00053
O15 -0.00124 0.00491 -0.00247
O16 -0.00081 0.00423 -0.00849
O17 0.00505 -0.00043 0.01140
O18 0.00394 0.01202 -0.01282
O19 0.08166 -0.38574 0.13892
O20 -0.00026 0.00762 -0.00342
O21 -0.00097 0.02030 0.01102
Mg1 -0.00761 0.02134 0.00250
Hg1 -0.00029 0.00305 0.00390
Hg2 -0.00464 -0.00593 -0.00137

O19 moved by 0.00219 -0.01484 0.00002
B1 -0.01792 -0.00946 -0.00044
B2 -0.00473 0.00680 0.00617
B3 -0.00684 -0.11200 -0.00939
B4 -0.02030 0.01399 -0.00631
B5 -0.00562 -0.00422 -0.00182
B6 0.00800 -0.00278 -0.00504
B7 -0.00148 -0.00366 0.00247
B8 -0.00716 0.01236 -0.00370
B9 0.09815 -0.17128 0.13166
B10 0.00051 0.00368 -0.00142
B11 0.00032 0.01777 -0.00498
B12 -0.00249 -0.00714 -0.00024
O1 -0.00008 -0.01028 -0.00055
O2 0.01378 0.01327 0.02612
O3 0.00103 -0.00390 -0.00380
O4 0.00379 -0.00394 -0.00504
O5 -0.01091 0.01947 -0.00718
O6 -0.00381 -0.00117 0.00089
O7 0.00298 0.00047 0.00065
O8 0.00581 -0.01003 0.00134
O9 0.00218 0.01044 0.00372
O10 0.00750 -0.00181 0.00694
O11 -0.01133 -0.04651 -0.03381
O12 0.00598 0.00289 0.00303
O13 0.03081 -0.05331 0.05961
O14 -0.02634 -0.00766 -0.00936
O15 -0.00128 -0.00104 -0.00284
O16 0.00042 0.00335 -0.00409
O17 0.00592 -0.00063 0.00918
O18 0.00095 -0.01499 0.00956
O19 -0.08524 0.38272 -0.14749
O20 0.00415 -0.00438 -0.00055
O21 0.00219 -0.01809 -0.01533
Mg1 0.00638 -0.01309 0.00339
Hg1 0.00226 0.00757 -0.00690
Hg2 0.00245 0.00660 0.00557

O19 moved by -0.00118 -0.00649 0.01347
B1 -0.02858 -0.01582 -0.00454
B2 -0.00026 0.00354 0.00029
B3 -0.00374 -0.04328 0.07542
B4 -0.02520 0.02001 -0.00822
B5 -0.00905 -0.00853 -0.00902
B6 0.01204 0.00503 0.00256
B7 -0.00668 -0.00467 -0.00802
B8 -0.00553 0.00992 -0.00985
B9 0.15800 -0.16848 0.30056
B10 -0.00486 -0.00255 0.00568
B11 -0.00377 -0.00754 0.01102
B12 -0.01220 0.00567 -0.01007
O1 0.00042 -0.00898 0.00269
O2 0.05974 0.00841 0.07147
O3 -0.00041 -0.00478 -0.01224
O4 0.00165 -0.00254 -0.00282
O5 0.04433 0.00816 0.03441
O6 0.00239 0.00326 -0.00690
O7 0.01008 0.00126 0.00964
O8 0.00154 0.00089 0.00122
O9 0.00627 0.01628 0.00770
O10 0.01090 -0.00705 0.00719
O11 0.00042 0.03021 -0.00220
O12 0.00782 -0.00492 0.00544
O13 0.04022 -0.07617 0.04971
O14 -0.00880 -0.00187 -0.02343
O15 -0.00080 0.00039 -0.00046
O16 0.00214 0.00269 0.00141
O17 0.00927 0.00259 0.01548
O18 -0.00041 -0.01768 0.00843
O19 -0.27107 0.25747 -0.51196
O20 0.01132 -0.00324 -0.00715
O21 -0.00117 -0.00067 -0.00829
Mg1 0.00420 -0.00472 0.01866
Hg1 0.00260 0.00949 -0.01290
Hg2 -0.00282 -0.00178 0.00913

O19 moved by 0.00118 0.00649 -0.01347
B1 0.00219 0.00876 0.00341
B2 -0.00493 -0.00642 -0.00287
B3 0.00904 0.03608 -0.06094
B4 0.02236 -0.01781 0.00850
B5 0.00030 0.00148 0.00251
B6 -0.00936 -0.00653 -0.00145
B7 0.00274 -0.00183 0.00937
B8 0.00356 -0.00584 0.00757
B9 -0.13574 0.15555 -0.27477
B10 0.00378 -0.00449 -0.00448
B11 0.00226 0.00231 -0.00905
B12 0.01299 -0.00859 0.01102
O1 0.00045 0.01193 -0.00669
O2 -0.06559 -0.00695 -0.06961
O3 0.00003 0.00082 0.00350
O4 0.00354 0.00020 -0.00452
O5 -0.04352 -0.00959 -0.03282
O6 -0.00587 0.00406 0.00583
O7 -0.00570 -0.00313 -0.00540
O8 -0.00028 0.00190 0.00117
O9 -0.00517 -0.00471 -0.00148
O10 0.00491 -0.00218 0.00264
O11 -0.00368 -0.02361 0.00281
O12 -0.00604 0.00482 -0.00524
O13 -0.03737 0.07387 -0.05232
O14 0.01467 0.00469 0.01452
O15 -0.00173 0.00348 -0.00481
O16 -0.00251 0.00489 -0.01389
O17 0.00172 -0.00362 0.00516
O18 0.00529 0.01483 -0.01163
O19 0.24687 -0.24788 0.48403
O20 -0.00725 0.00641 0.00306
O21 0.00242 0.00240 0.00364
Mg1 -0.00437 0.01112 -0.01180
Hg1 -0.00064 0.00117 0.00985
Hg2 0.00066 0.00237 -0.00482

O20 moved by 0.01500 0.00001 -0.00003
B1 -0.01015 -0.00567 0.00517
B2 -0.01919 -0.01208 -0.00628
B3 -0.01600 -0.01558 0.01074
B4 0.07345 -0.01089 -0.04504
B5 -0.00219 -0.00420 0.00154
B6 0.00281 0.00012 0.00250
B7 -0.00122 -0.00165 0.00320
B8 -0.00241 0.00437 0.00369
B9 0.00595 0.02186 -0.01395
B10 0.28696 0.09322 -0.15318
B11 -0.02865 -0.00954 0.01661
B12 0.00339 0.00171 -0.00070
O1 0.03731 0.02162 -0.05261
O2 -0.00105 0.00583 -0.00339
O3 -0.00155 -0.00390 -0.00436
O4 0.01378 0.00170 0.00162
O5 -0.00478 -0.00483 0.00116
O6 0.09637 -0.01036 -0.06560
O7 0.00026 -0.00264 0.00106
O8 0.01267 -0.00527 -0.00468
O9 -0.00046 0.00588 -0.00003
O10 0.00689 -0.00402 0.00233
O11 0.00710 0.00998 -0.00348
O12 -0.01225 -0.00500 -0.00137
O13 0.05670 -0.05687 -0.01774
O14 0.02207 0.04525 -0.03003
O15 -0.00276 0.00178 -0.00572
O16 -0.00043 0.00117 -0.01079
O17 0.00396 -0.00120 0.00745
O18 0.00277 -0.00277 -0.00183
O19 0.00543 -0.00210 0.00743
O20 -0.54094 -0.06520 0.35936
O21 0.00477 0.00850 -0.00026
Mg1 -0.00255 0.00319 0.00007
Hg1 -0.00448 0.00434 0.00123
Hg2 0.00848 -0.00674 -0.00408

O20 moved by -0.01500 -0.00001 0.00003
B1 -0.01603 -0.00144 -0.00608
B2 0.01397 0.00911 0.00361
B3 0.02231 0.00900 0.00453
B4 -0.07961 0.01585 0.05252
B5 -0.00653 -0.00279 -0.00794
B6 -0.00010 -0.00162 -0.00132
B7 -0.00264 -0.00481 -0.00173
B8 0.00027 -0.00022 -0.00582
B9 -0.00356 -0.02330 0.01735
B10 -0.26848 -0.08896 0.13701
B11 0.02701 0.00455 -0.01463
B12 -0.00248 -0.00442 0.00153
O1 -0.03650 -0.01875 0.04943
O2 -0.00361 -0.00413 0.00659
O3 0.00110 -0.00003 -0.00435
O4 -0.00857 -0.00405 -0.00893
O5 0.00475 0.00316 0.00002
O6 -0.09714 0.01702 0.06249
O7 0.00394 0.00070 0.00312
O8 -0.01114 0.00777 0.00690
O9 0.00154 0.00569 0.00618
O10 0.00890 -0.00517 0.00750
O11 -0.01040 -0.00396 0.00358
O12 0.01404 0.00418 0.00085
O13 -0.05623 0.05800 0.01452
O14 -0.01719 -0.04272 0.02104
O15 0.00023 0.00205 0.00047
O16 0.00005 0.00637 -0.00181
O17 0.00700 0.00011 0.01311
O18 0.00207 -0.00040 -0.00122
O19 -0.01029 -0.00001 -0.01362
O20 0.52783 0.05457 -0.35173
O21 -0.00342 -0.00674 -0.00419
Mg1 0.00320 0.00179 0.00691
Hg1 0.00648 0.00629 -0.00417
Hg2 -0.01071 0.00733 0.00830

O20 moved by -0.00219 0.01484 -0.00002
B1 -0.01001 -0.00563 0.00400
B2 -0.00181 0.00531 0.00335
B3 -0.01153 -0.00719 0.02004
B4 -0.02445 0.09128 0.03017
B5 -0.00394 -0.00227 -0.00252
B6 -0.00258 -0.00377 -0.00493
B7 -0.00538 -0.00537 -0.00311
B8 -0.00050 0.00316 -0.00579
B9 -0.00151 -0.01565 0.00685
B10 0.03462 0.10259 -0.02226
B11 0.00299 0.00645 -0.00477
B12 -0.00194 -0.01809 0.00288
O1 0.01036 -0.01437 -0.01691
O2 -0.00264 0.00637 -0.00488
O3 -0.00053 0.00359 0.00139
O4 -0.00443 -0.00605 -0.01259
O5 0.00043 0.00419 0.00024
O6 -0.04025 -0.01281 0.02462
O7 0.00756 0.00423 0.00425
O8 -0.00051 0.00033 0.00481
O9 -0.00003 0.00548 0.00106
O10 0.00677 -0.00165 0.00662
O11 -0.00013 -0.00483 -0.00160
O12 0.00282 0.02785 0.04813
O13 -0.04539 0.02280 0.01698
O14 0.05543 0.03329 -0.04448
O15 -0.00182 0.00034 -0.00108
O16 0.00096 0.00354 -0.00324
O17 0.00650 0.00104 0.01046
O18 0.00352 -0.00127 0.00079
O19 -0.00019 0.00554 -0.00649
O20 0.02093 -0.26186 -0.04622
O21 0.01772 0.00511 -0.00614
Mg1 0.00138 -0.00406 -0.00088
Hg1 -0.00276 0.01433 -0.00129
Hg2 -0.00964 0.01807 0.00255

O20 moved by 0.00219 -0.01484 0.00002
B1 -0.01621 -0.00141 -0.00498
B2 -0.00344 -0.00841 -0.00603
B3 0.01788 0.00081 -0.00485
B4 0.01977 -0.09024 -0.02668
B5 -0.00480 -0.00472 -0.00395
B6 0.00535 0.00228 0.00616
B7 0.00148 -0.00109 0.00455
B8 -0.00152 0.00092 0.00357
B9 0.00405 0.01434 -0.00353
B10 -0.03577 -0.11259 0.02360
B11 -0.00431 -0.01129 0.00641
B12 0.00286 0.01515 -0.00183
O1 -0.00947 0.01750 0.01303
O2 -0.00200 -0.00475 0.00814
O3 0.00015 -0.00762 -0.01022
O4 0.00982 0.00384 0.00547
O5 -0.00058 -0.00578 0.00083
O6 0.03698 0.02031 -0.02554
O7 -0.00330 -0.00615 -0.00009
O8 0.00179 0.00238 -0.00241
O9 0.00112 0.00608 0.00513
O10 0.00902 -0.00759 0.00320
O11 -0.00318 0.01064 0.00179
O12 -0.00100 -0.02788 -0.04712
O13 0.04618 -0.02301 -0.02051
O14 -0.04940 -0.03080 0.03507
O15 -0.00070 0.00350 -0.00419
O16 -0.00133 0.00406 -0.00930
O17 0.00447 -0.00211 0.01014
O18 0.00127 -0.00186 -0.00386
O19 -0.00468 -0.00776 0.00035
O20 -0.01583 0.27138 0.03757
O21 -0.01691 -0.00331 0.00167
Mg1 -0.00073 0.00904 0.00794
Hg1 0.00472 -0.00377 -0.00169
Hg2 0.00830 -0.02010 0.00215

O20 moved by -0.00118 -0.00649 0.01347
B1 -0.01708 0.00094 -0.00876
B2 0.00700 0.01078 0.01064
B3 0.02245 0.01160 -0.00626
B4 -0.04607 -0.00831 0.11852
B5 -0.00718 0.00049 -0.01332
B6 0.00371 -0.00135 0.00069
B7 -0.00463 -0.00481 -0.00205
B8 -0.00116 -0.00516 -0.01009
B9 0.00457 -0.00239 0.01236
B10 -0.17353 -0.10787 0.16997
B11 0.00933 -0.00388 -0.01227
B12 -0.00127 -0.01451 0.01268
O1 -0.06127 -0.01522 0.05840
O2 -0.00194 -0.00654 0.00985
O3 0.00047 -0.00276 -0.00736
O4 0.00133 -0.00490 -0.00360
O5 -0.00334 0.00129 -0.00569
O6 -0.06161 0.02044 0.01822
O7 0.00652 0.00212 0.00239
O8 -0.00550 0.00931 0.00760
O9 0.00116 0.00421 0.00793
O10 0.00918 -0.00687 0.00760
O11 -0.00561 0.00009 0.00542
O12 0.00166 0.04627 0.02323
O13 -0.00233 0.01353 -0.01963
O14 -0.05284 -0.05419 0.02637
O15 -0.00003 0.00317 0.00709
O16 0.00065 0.00828 -0.00044
O17 0.00900 -0.00017 0.01529
O18 0.00087 0.00098 -0.00121
O19 -0.01231 -0.00630 -0.01000
O20 0.38139 0.13034 -0.41772
O21 -0.00893 -0.00695 -0.00908
Mg1 0.00119 0.00404 0.00916
Hg1 0.00424 -0.00065 -0.00829
Hg2 0.00192 -0.01503 0.01236

O20 moved by 0.00118 0.00649 -0.01347
B1 -0.00911 -0.00806 0.00784
B2 -0.01228 -0.01374 -0.01321
B3 -0.01629 -0.01807 0.02165
B4 0.03765 0.01405 -0.11182
B5 -0.00154 -0.00752 0.00695
B6 -0.00103 -0.00016 0.00045
B7 0.00074 -0.00162 0.00352
B8 -0.00082 0.00934 0.00791
B9 -0.00194 0.00127 -0.00924
B10 0.19056 0.10700 -0.17726
B11 -0.01074 -0.00097 0.01403
B12 0.00221 0.01170 -0.01173
O1 0.06041 0.01801 -0.06068
O2 -0.00270 0.00823 -0.00665
O3 -0.00091 -0.00116 -0.00128
O4 0.00389 0.00252 -0.00374
O5 0.00314 -0.00297 0.00680
O6 0.05853 -0.01352 -0.01856
O7 -0.00226 -0.00404 0.00176
O8 0.00682 -0.00667 -0.00523
O9 -0.00007 0.00737 -0.00177
O10 0.00661 -0.00231 0.00225
O11 0.00228 0.00572 -0.00525
O12 0.00000 -0.04603 -0.02330
O13 0.00471 -0.01430 0.01555
O14 0.05949 0.05756 -0.03539
O15 -0.00251 0.00061 -0.01251
O16 -0.00104 -0.00071 -0.01214
O17 0.00194 -0.00090 0.00526
O18 0.00394 -0.00413 -0.00184
O19 0.00758 0.00416 0.00396
O20 -0.39076 -0.13644 0.41416
O21 0.01011 0.00878 0.00456
Mg1 -0.00052 0.00091 -0.00215
Hg1 -0.00223 0.01120 0.00536
Hg2 -0.00383 0.01491 -0.00827

O21 moved by 0.01500 0.00001 -0.00003
B1 -0.01501 -0.00339 0.00059
B2 0.10515 -0.06637 -0.06519
B3 0.00356 -0.00344 0.01058
B4 0.00287 -0.00097 -0.00651
B5 -0.00368 -0.00345 -0.00306
B6 0.00404 0.00103 0.00469
B7 -0.00102 -0.00276 0.00071
B8 0.00147 0.00034 0.00179
B9 0.00562 0.00225 0.00461
B10 -0.01227 -0.00279 0.00726
B11 0.00006 0.00013 -0.00047
B12 -0.00777 -0.00105 -0.00514
O1 -0.02131 0.01927 0.01169
O2 -0.00148 0.00151 -0.00141
O3 0.01398 -0.00199 -0.00727
O4 0.04766 -0.04592 -0.05899
O5 0.00374 -0.01302 0.00275
O6 0.00485 -0.00085 -0.00007
O7 0.00619 0.00216 0.00146
O8 -0.00074 0.00060 0.00252
O9 0.00095 0.00591 0.00280
O10 0.00788 -0.00625 0.00368
O11 -0.00174 0.00155 -0.00076
O12 0.00510 -0.00176 0.00466
O13 -0.00233 -0.00175 -0.00074
O14 0.00563 0.00235 -0.00715
O15 -0.00171 0.00206 -0.00360
O16 -0.00101 0.00339 -0.00685
O17 0.00324 -0.00118 0.01054
O18 0.00199 -0.00117 -0.00497
O19 -0.00524 -0.00311 -0.00628
O20 0.00597 0.01989 -0.00347
O21 -0.19319 0.07727 0.08817
Mg1 0.01045 0.00507 0.01219
Hg1 0.00582 0.01479 0.00081
Hg2 0.02232 0.00168 0.01045

O21 moved by -0.01500 -0.00001 0.00003
B1 -0.01118 -0.00366 -0.00154
B2 -0.10836 0.06497 0.06443
B3 0.00266 -0.00302 0.00471
B4 -0.00518 0.00330 0.00657
B5 -0.00500 -0.00356 -0.00333
B6 -0.00124 -0.00250 -0.00343
B7 -0.00292 -0.00379 0.00075
B8 -0.00346 0.00375 -0.00400
B9 -0.00296 -0.00355 -0.00122
B10 0.01117 -0.00392 -0.00622
B11 -0.00160 -0.00497 0.00224
B12 0.00857 -0.00191 0.00609
O1 0.02190 -0.01680 -0.01620
O2 -0.00317 0.00011 0.00467
O3 -0.01431 -0.00203 -0.00170
O4 -0.04274 0.04416 0.05251
O5 -0.00389 0.01109 -0.00165
O6 -0.00832 0.00809 -0.00093
O7 -0.00185 -0.00406 0.00275
O8 0.00209 0.00203 -0.00007
O9 0.00012 0.00565 0.00337
O10 0.00790 -0.00300 0.00611
O11 -0.00155 0.00429 0.00093
O12 -0.00344 0.00165 -0.00446
O13 0.00396 0.00146 -0.00307
O14 -0.00028 -0.00017 -0.00164
O15 -0.00084 0.00179 -0.00172
O16 0.00065 0.00427 -0.00569
O17 0.00771 0.00018 0.00996
O18 0.00280 -0.00195 0.00187
O19 0.00031 0.00093 0.00012
O20 -0.00220 -0.01634 -0.00045
O21 0.18809 -0.07749 -0.09498
Mg1 -0.00941 -0.00015 -0.00522
Hg1 -0.00402 -0.00415 -0.00368
Hg2 -0.01997 -0.00069 -0.00588

O21 moved by -0.00219 0.01484 -0.00002
B1 -0.01374 -0.00438 -0.00376
B2 -0.09267 0.25674 0.19582
B3 -0.00328 -0.00939 0.00140
B4 -0.01125 -0.02263 0.01412
B5 -0.00209 -0.00186 -0.00138
B6 0.00052 -0.00479 -0.00719
B7 -0.00057 -0.00776 0.00729
B8 -0.00375 0.00604 -0.00408
B9 0.00363 -0.01704 0.00730
B10 -0.00198 -0.00893 0.00371
B11 -0.00253 -0.00507 0.00629
B12 0.00330 -0.01179 0.00569
O1 0.01713 0.05661 0.05076
O2 -0.00074 0.00180 0.00590
O3 0.00003 -0.00148 0.00363
O4 -0.03749 0.00630 0.02667
O5 -0.00609 0.01053 -0.00324
O6 -0.00347 0.00624 -0.00428
O7 0.00396 0.00279 -0.00224
O8 0.00163 -0.00056 -0.00172
O9 -0.00012 0.00493 0.00419
O10 0.00778 -0.00171 0.00997
O11 -0.00092 0.00716 0.00094
O12 0.00260 0.01190 -0.00239
O13 -0.00019 0.01289 -0.00901
O14 0.00512 0.00602 -0.00515
O15 -0.00173 0.00154 -0.00307
O16 -0.00096 0.00744 -0.00609
O17 0.00532 -0.00046 0.00404
O18 0.00224 -0.00359 0.00481
O19 -0.00440 0.01787 0.00447
O20 0.00890 0.00423 -0.00718
O21 0.10839 -0.35148 -0.31619
Mg1 0.00397 0.02056 0.02255
Hg1 0.00503 -0.00502 -0.00736
Hg2 0.00846 0.01631 0.00479

O21 moved by 0.00219 -0.01484 0.00002
B1 -0.01247 -0.00270 0.00278
B2 0.07977 -0.24813 -0.17992
B3 0.00958 0.00295 0.01395
B4 0.00856 0.02460 -0.01365
B5 -0.00662 -0.00514 -0.00504
B6 0.00217 0.00326 0.00832
B7 -0.00336 0.00127 -0.00589
B8 0.00175 -0.00191 0.00185
B9 -0.00110 0.01573 -0.00399
B10 0.00101 0.00225 -0.00273
B11 0.00100 0.00026 -0.00451
B12 -0.00242 0.00879 -0.00470
O1 -0.01576 -0.05268 -0.05323
O2 -0.00392 -0.00015 -0.00266
O3 -0.00043 -0.00243 -0.01234
O4 0.04232 -0.00891 -0.03360
O5 0.00605 -0.01225 0.00436
O6 -0.00007 0.00100 0.00327
O7 0.00032 -0.00469 0.00645
O8 -0.00028 0.00316 0.00414
O9 0.00120 0.00663 0.00199
O10 0.00800 -0.00748 -0.00010
O11 -0.00238 -0.00135 -0.00079
O12 -0.00085 -0.01194 0.00256
O13 0.00187 -0.01310 0.00515
O14 0.00019 -0.00388 -0.00362
O15 -0.00082 0.00228 -0.00224
O16 0.00059 0.00015 -0.00644
O17 0.00565 -0.00056 0.01653
O18 0.00257 0.00046 -0.00787
O19 -0.00043 -0.02037 -0.01083
O20 -0.00495 -0.00112 0.00324
O21 -0.09941 0.34150 0.29219
Mg1 -0.00353 -0.01549 -0.01640
Hg1 -0.00305 0.01562 0.00438
Hg2 -0.01073 -0.01566 -0.00060

O21 moved by -0.00118 -0.00649 0.01347
B1 -0.01292 -0.00676 -0.00390
B2 -0.04863 0.06841 0.16362
B3 0.00259 -0.00183 0.00735
B4 -0.00763 -0.00138 0.01538
B5 -0.01012 -0.00245 -0.01197
B6 0.00351 -0.00561 -0.00433
B7 -0.00010 0.00438 -0.00247
B8 0.00407 0.00547 -0.01413
B9 0.00351 -0.00075 0.00709
B10 -0.00109 -0.00013 0.00122
B11 -0.00426 0.00768 -0.00051
B12 0.00292 -0.00054 0.00254
O1 0.00861 0.03380 -0.00844
O2 -0.00161 0.00181 0.00456
O3 0.00228 0.00162 -0.00113
O4 -0.02720 0.02626 0.00707
O5 -0.00050 -0.00166 -0.00248
O6 0.00273 -0.00024 -0.00110
O7 -0.00107 -0.00429 0.00333
O8 0.00135 -0.00628 0.01573
O9 0.00173 0.00784 0.00620
O10 0.00644 -0.00090 0.00830
O11 -0.00162 -0.00107 0.00069
O12 0.00025 0.00070 -0.00248
O13 0.00049 0.00267 -0.00674
O14 0.00266 -0.00142 -0.00402
O15 -0.00128 -0.00244 0.00300
O16 0.00067 0.00190 0.00039
O17 0.00686 -0.00582 0.02332
O18 -0.00147 -0.00103 0.00686
O19 -0.00416 0.00235 -0.00662
O20 0.00009 -0.00544 -0.00767
O21 0.06512 -0.12409 -0.25161
Mg1 0.00990 0.01171 0.04634
Hg1 0.00033 0.00023 -0.00714
Hg2 -0.00242 -0.00271 0.01378

O21 moved by 0.00118 0.00649 -0.01347
B1 -0.01328 -0.00034 0.00294
B2 0.04230 -0.06729 -0.16613
B3 0.00367 -0.00467 0.00794
B4 0.00517 0.00364 -0.01519
B5 0.00133 -0.00463 0.00552
B6 -0.00087 0.00418 0.00551
B7 -0.00379 -0.01076 0.00393
B8 -0.00615 -0.00132 0.01205
B9 -0.00093 -0.00057 -0.00375
B10 0.00011 -0.00660 -0.00025
B11 0.00284 -0.01268 0.00222
B12 -0.00201 -0.00240 -0.00151
O1 -0.00780 -0.03090 0.00377
O2 -0.00305 -0.00017 -0.00133
O3 -0.00267 -0.00558 -0.00757
O4 0.03234 -0.02836 -0.01466
O5 0.00036 -0.00003 0.00355
O6 -0.00629 0.00750 0.00015
O7 0.00528 0.00233 0.00086
O8 -0.00009 0.00909 -0.01370
O9 -0.00062 0.00378 -0.00002
O10 0.00936 -0.00832 0.00151
O11 -0.00170 0.00698 -0.00050
O12 0.00143 -0.00081 0.00266
O13 0.00118 -0.00291 0.00293
O14 0.00266 0.00360 -0.00474
O15 -0.00122 0.00627 -0.00831
O16 -0.00104 0.00560 -0.01299
O17 0.00408 0.00462 -0.00245
O18 0.00636 -0.00217 -0.01004
O19 -0.00072 -0.00451 0.00051
O20 0.00381 0.00865 0.00385
O21 -0.06139 0.12336 0.25020
Mg1 -0.01001 -0.00835 -0.04154
Hg1 0.00155 0.01050 0.00422
Hg2 -0.00019 0.00326 -0.00962

Mg1 moved by 0.01500 0.00001 -0.00003
B1 -0.01043 0.00425 0.00518
B2 -0.00623 0.00089 0.00093
B3 -0.01302 -0.00642 -0.00185
B4 0.00128 0.00037 0.00000
B5 -0.00324 -0.00104 -0.00368
B6 0.05912 -0.00717 0.01953
B7 -0.00354 -0.00205 -0.00023
B8 -0.00803 0.02651 -0.01620
B9 0.01138 -0.00680 0.01242
B10 0.00388 -0.00401 -0.00143
B11 -0.00580 -0.00646 0.00558
B12 0.00192 -0.00104 -0.00029
O1 0.00013 0.00101 -0.00362
O2 0.00687 -0.00400 0.00112
O3 0.06182 0.00281 -0.00669
O4 0.00592 -0.00089 -0.00309
O5 -0.00512 -0.00333 -0.00106
O6 -0.00169 0.00708 -0.00088
O7 0.00291 -0.00167 0.00361
O8 0.01476 -0.00069 -0.00086
O9 -0.00094 0.00270 0.00236
O10 0.00189 -0.00469 -0.00039
O11 0.00043 0.00490 0.00110
O12 0.00035 -0.00008 -0.00010
O13 -0.00143 0.00409 -0.00507
O14 0.00495 0.00125 -0.00353
O15 -0.00154 -0.00365 -0.00135
O16 0.00219 0.00146 -0.00282
O17 0.00555 -0.00107 0.01008
O18 0.00500 0.00036 -0.00916
O19 0.01008 -0.00662 0.00034
O20 -0.00093 0.00223 -0.00095
O21 0.01042 0.00617 0.01212
Mg1 -0.16833 -0.00496 -0.00184
Hg1 -0.00031 0.00337 -0.00253
Hg2 0.01972 -0.00284 -0.00672

Mg1 moved by -0.01500 -0.00001 0.00003
B1 -0.01558 -0.01144 -0.00616
B2 0.00115 -0.00392 -0.00367
B3 0.01929 0.00018 0.01716
B4 -0.00389 0.00168 0.00035
B5 -0.00551 -0.00598 -0.00276
B6 -0.05672 0.00570 -0.01862
B7 -0.00036 -0.00440 0.00167
B8 0.00570 -0.02222 0.01394
B9 -0.00893 0.00538 -0.00918
B10 -0.00491 -0.00268 0.00243
B11 0.00447 0.00147 -0.00388
B12 -0.00100 -0.00196 0.00133
O1 0.00073 0.00215 -0.00037
O2 -0.01167 0.00571 0.00214
O3 -0.07101 -0.00731 -0.00228
O4 -0.00079 -0.00145 -0.00425
O5 0.00499 0.00170 0.00215
O6 -0.00187 0.00010 -0.00007
O7 0.00135 -0.00023 0.00056
O8 -0.01342 0.00318 0.00329
O9 0.00199 0.00886 0.00381
O10 0.01385 -0.00442 0.01033
O11 -0.00376 0.00098 -0.00092
O12 0.00136 0.00004 0.00026
O13 0.00312 -0.00430 0.00126
O14 0.00035 0.00091 -0.00522
O15 -0.00097 0.00744 -0.00393
O16 -0.00254 0.00606 -0.00973
O17 0.00542 0.00000 0.01052
O18 0.00223 -0.00304 0.00450
O19 -0.01464 0.00381 -0.00625
O20 0.00480 0.00092 -0.00297
O21 -0.00945 -0.00433 -0.01663
Mg1 0.17594 0.01050 0.01041
Hg1 0.00224 0.00726 -0.00044
Hg2 -0.02195 0.00366 0.01123

Mg1 moved by -0.00219 0.01484 -0.00002
B1 0.00720 0.00408 0.01083
B2 -0.00516 0.00749 0.01124
B3 0.00637 0.04877 0.01978
B4 -0.00560 0.00865 -0.00010
B5 -0.00150 0.00650 -0.00594
B6 -0.00351 -0.01397 -0.00280
B7 -0.00424 -0.00160 -0.00544
B8 0.02738 -0.00212 -0.02505
B9 -0.01686 0.01479 -0.02492
B10 -0.00444 0.01562 0.00035
B11 -0.01197 0.03916 0.00333
B12 -0.00203 0.00201 -0.00489
O1 -0.00066 -0.00422 -0.00317
O2 -0.01290 0.00171 -0.00793
O3 -0.00628 0.00829 -0.00299
O4 0.00542 -0.00352 -0.00751
O5 0.00751 0.00191 0.00924
O6 0.00936 -0.00855 -0.00571
O7 0.00467 -0.00057 0.00648
O8 -0.00298 0.00634 0.00174
O9 -0.00614 -0.00532 -0.00105
O10 0.00123 0.00296 0.00617
O11 0.00169 -0.02304 -0.00302
O12 0.00207 -0.00325 0.00132
O13 0.00518 -0.01362 0.00684
O14 -0.00251 -0.01545 -0.00120
O15 -0.00665 -0.00345 0.00218
O16 -0.00097 0.00625 0.00133
O17 0.00553 -0.00134 0.01073
O18 -0.00374 0.01482 -0.00317
O19 -0.00683 0.01479 -0.00404
O20 0.00307 -0.00493 -0.00348
O21 0.00189 0.01854 0.01596
Mg1 0.01661 -0.11627 -0.00305
Hg1 -0.00026 0.00400 0.00186
Hg2 0.00006 -0.00548 0.00610

Mg1 moved by 0.00219 -0.01484 0.00002
B1 -0.03353 -0.01113 -0.01187
B2 0.00006 -0.01057 -0.01385
B3 -0.00011 -0.05598 -0.00471
B4 0.00303 -0.00663 0.00053
B5 -0.00725 -0.01352 -0.00054
B6 0.00620 0.01268 0.00413
B7 0.00033 -0.00486 0.00687
B8 -0.02917 0.00593 0.02274
B9 0.01956 -0.01632 0.02835
B10 0.00328 -0.02235 0.00075
B11 0.01051 -0.04369 -0.00179
B12 0.00292 -0.00499 0.00593
O1 0.00154 0.00742 -0.00085
O2 0.00818 -0.00098 0.01069
O3 0.00646 -0.01237 -0.00572
O4 -0.00026 0.00124 0.00021
O5 -0.00774 -0.00362 -0.00822
O6 -0.01271 0.01568 0.00468
O7 -0.00040 -0.00134 -0.00231
O8 0.00430 -0.00134 -0.00046
O9 0.00724 0.01688 0.00724
O10 0.01463 -0.01232 0.00361
O11 -0.00501 0.02892 0.00324
O12 -0.00036 0.00321 -0.00117
O13 -0.00355 0.01345 -0.01072
O14 0.00790 0.01767 -0.00758
O15 0.00411 0.00732 -0.00746
O16 0.00056 0.00135 -0.01388
O17 0.00544 0.00028 0.00987
O18 0.00829 -0.01795 0.00016
O19 0.00372 -0.02015 -0.00102
O20 0.00084 0.00815 -0.00052
O21 -0.00041 -0.01674 -0.01992
Mg1 -0.01849 0.12405 0.01035
Hg1 0.00221 0.00661 -0.00482
Hg2 -0.00229 0.00600 -0.00195

Mg1 moved by -0.00118 -0.00649 0.01347
B1 -0.00974 0.00125 0.00207
B2 -0.00953 0.00829 0.01276
B3 -0.00337 -0.01924 -0.02230
B4 0.00268 0.00178 0.00008
B5 -0.00169 -0.00835 0.00428
B6 -0.01642 0.01259 -0.01247
B7 0.00378 -0.00952 0.01292
B8 -0.02464 -0.01927 0.02823
B9 0.01171 -0.01501 0.01532
B10 0.00445 -0.01107 -0.00291
B11 0.01550 -0.02999 -0.01283
B12 0.00248 -0.00690 0.00689
O1 -0.00089 -0.00478 -0.00803
O2 -0.00202 -0.00742 0.01431
O3 -0.00201 -0.00762 0.01749
O4 0.00706 -0.00412 -0.00778
O5 -0.00506 0.00087 -0.00449
O6 -0.01121 0.00878 0.00872
O7 -0.00149 0.00067 -0.00642
O8 -0.00289 0.00493 0.01352
O9 0.00006 0.00482 -0.00001
O10 0.01092 -0.00907 0.00572
O11 -0.00394 0.01824 0.00640
O12 -0.00076 0.00231 -0.00260
O13 0.00014 0.00711 -0.00645
O14 0.00334 0.00682 0.00063
O15 0.00272 0.01054 -0.00873
O16 -0.00185 0.00608 -0.01900
O17 0.00267 0.00055 0.00426
O18 0.00669 -0.01147 0.01358
O19 0.00197 -0.00840 0.01290
O20 -0.00122 -0.00008 0.00179
O21 0.00699 0.01210 0.04265
Mg1 0.00943 0.04751 -0.11692
Hg1 0.00010 0.01061 0.00900
Hg2 0.00608 0.00648 -0.00255

Mg1 moved by 0.00118 0.00649 -0.01347
B1 -0.01636 -0.00827 -0.00296
B2 0.00446 -0.01121 -0.01538
B3 0.00963 0.01299 0.03745
B4 -0.00526 0.00023 0.00023
B5 -0.00700 0.00139 -0.01068
B6 0.01917 -0.01407 0.01383
B7 -0.00765 0.00313 -0.01144
B8 0.02311 0.02376 -0.03059
B9 -0.00909 0.01350 -0.01209
B10 -0.00546 0.00431 0.00392
B11 -0.01705 0.02522 0.01466
B12 -0.00169 0.00384 -0.00589
O1 0.00173 0.00796 0.00401
O2 -0.00268 0.00897 -0.01121
O3 0.00214 0.00378 -0.02627
O4 -0.00186 0.00180 0.00047
O5 0.00493 -0.00254 0.00561
O6 0.00773 -0.00154 -0.00973
O7 0.00582 -0.00253 0.01053
O8 0.00433 -0.00051 -0.01218
O9 0.00097 0.00666 0.00615
O10 0.00485 -0.00017 0.00405
O11 0.00065 -0.01243 -0.00621
O12 0.00251 -0.00230 0.00279
O13 0.00153 -0.00731 0.00264
O14 0.00199 -0.00461 -0.00936
O15 -0.00527 -0.00673 0.00343
O16 0.00142 0.00147 0.00646
O17 0.00825 -0.00167 0.01628
O18 -0.00073 0.00868 -0.01750
O19 -0.00612 0.00507 -0.01867
O20 0.00507 0.00328 -0.00570
O21 -0.00502 -0.00882 -0.04495
Mg1 -0.01261 -0.04545 0.12368
Hg1 0.00187 -0.00007 -0.01203
Hg2 -0.00826 -0.00579 0.00662

Hg1 moved by 0.01500 0.00001 -0.00003
B1 -0.00093 -0.00313 -0.00366
B2 -0.01707 -0.03526 -0.02263
B3 -0.00100 -0.00050 0.00480
B4 0.03213 0.02622 -0.00472
B5 -0.00255 -0.00375 -0.00192
B6 0.00448 0.00027 0.00454
B7 -0.00674 -0.00346 -0.00712
B8 -0.00151 0.00749 -0.00150
B9 0.00466 0.00693 0.00157
B10 -0.00107 -0.00155 0.00333
B11 -0.00105 -0.00209 0.00028
B12 0.00077 -0.02332 0.00602
O1 0.00350 -0.00364 0.00304
O2 -0.00327 -0.00159 0.00442
O3 -0.00136 -0.00211 -0.00540
O4 0.02845 0.00102 -0.00498
O5 -0.00583 0.00343 -0.00441
O6 -0.00102 0.00286 -0.00032
O7 0.00704 0.00379 0.00480
O8 0.00171 0.00104 0.00040
O9 -0.00192 0.00562 0.00280
O10 0.00117 -0.00237 0.00346
O11 -0.00075 0.00211 0.00029
O12 0.00043 -0.00216 -0.00436
O13 -0.00362 -0.00634 -0.00213
O14 0.00260 -0.00069 -0.00400
O15 -0.00103 0.00203 -0.00129
O16 0.01032 0.00211 0.00159
O17 0.00494 0.00070 0.01148
O18 0.00324 -0.00334 -0.00424
O19 -0.00114 -0.00221 -0.00164
O20 -0.00365 -0.00294 -0.00090
O21 0.00570 0.00580 -0.00018
Mg1 -0.00094 0.00107 0.00168
Hg1 -0.05513 0.02735 0.01884
Hg2 0.00049 0.00060 0.00206

Hg1 moved by -0.01500 -0.00001 0.00003
B1 -0.02509 -0.00418 0.00274
B2 0.01069 0.03154 0.01970
B3 0.00729 -0.00603 0.01045
B4 -0.03462 -0.02410 0.00425
B5 -0.00632 -0.00344 -0.00457
B6 -0.00185 -0.00153 -0.00313
B7 0.00316 -0.00339 0.00904
B8 -0.00072 -0.00333 -0.00122
B9 -0.00213 -0.00816 0.00170
B10 0.00020 -0.00524 -0.00242
B11 -0.00042 -0.00290 0.00144
B12 0.00032 0.02113 -0.00507
O1 -0.00166 0.00670 -0.00710
O2 -0.00147 0.00326 -0.00118
O3 0.00094 -0.00191 -0.00346
O4 -0.02289 -0.00361 -0.00276
O5 0.00571 -0.00534 0.00557
O6 -0.00255 0.00443 -0.00064
O7 -0.00306 -0.00586 -0.00083
O8 -0.00043 0.00166 0.00211
O9 0.00303 0.00609 0.00341
O10 0.01459 -0.00683 0.00619
O11 -0.00256 0.00382 -0.00008
O12 0.00071 0.00206 0.00457
O13 0.00547 0.00603 -0.00167
O14 0.00270 0.00288 -0.00473
O15 -0.00138 0.00191 -0.00392
O16 -0.01077 0.00598 -0.01403
O17 0.00612 -0.00153 0.00906
O18 0.00171 0.00007 0.00126
O19 -0.00370 0.00000 -0.00446
O20 0.00732 0.00621 -0.00276
O21 -0.00414 -0.00384 -0.00435
Mg1 0.00162 0.00396 0.00531
Hg1 0.05664 -0.01658 -0.02073
Hg2 -0.00240 0.00008 0.00232

Hg1 moved by -0.00219 0.01484 -0.00002
B1 -0.00797 -0.00065 -0.00178
B2 -0.03644 0.02513 0.02505
B3 0.00048 0.00104 0.00158
B4 -0.00951 -0.03023 -0.00048
B5 0.00281 0.01120 -0.00215
B6 0.00997 -0.00853 0.00145
B7 -0.00541 0.04492 -0.01188
B8 0.00996 0.00633 0.03937
B9 0.00077 0.00358 -0.00519
B10 -0.00166 -0.00692 0.00229
B11 -0.00668 0.00453 0.00643
B12 -0.01006 0.00927 -0.01036
O1 0.00240 0.01853 -0.00291
O2 -0.00350 -0.00095 0.00511
O3 -0.00242 -0.00174 -0.00897
O4 -0.00762 0.11525 0.05508
O5 0.00421 -0.00732 0.00603
O6 0.00070 0.00437 -0.00634
O7 0.01012 -0.01022 0.01036
O8 0.00551 -0.00367 -0.01104
O9 -0.00527 -0.00298 0.00408
O10 0.00763 -0.00124 0.00632
O11 0.00014 -0.00082 0.00056
O12 -0.00134 0.00955 0.00341
O13 -0.00102 0.00493 0.00095
O14 0.00317 0.00137 -0.00183
O15 -0.00691 -0.00833 -0.00779
O16 0.00579 0.10180 0.02390
O17 -0.00059 -0.01900 0.00883
O18 -0.00429 0.00757 -0.00990
O19 0.00021 -0.00276 0.00068
O20 0.00176 0.01115 -0.00442
O21 0.00925 -0.00871 -0.01169
Mg1 -0.00139 0.00109 0.00870
Hg1 0.02998 -0.27773 -0.13030
Hg2 0.00725 0.01018 0.01686

Hg1 moved by 0.00219 -0.01484 0.00002
B1 -0.01820 -0.00630 0.00081
B2 0.03173 -0.02852 -0.02839
B3 0.00574 -0.00745 0.01373
B4 0.00687 0.03228 0.00091
B5 -0.01149 -0.01821 -0.00422
B6 -0.00724 0.00701 -0.00029
B7 0.00161 -0.05081 0.01358
B8 -0.01189 -0.00208 -0.04130
B9 0.00180 -0.00503 0.00851
B10 0.00063 0.00021 -0.00125
B11 0.00516 -0.00940 -0.00462
B12 0.01069 -0.01240 0.01125
O1 -0.00120 -0.01567 -0.00141
O2 -0.00115 0.00256 -0.00179
O3 0.00201 -0.00219 0.00021
O4 0.01301 -0.12494 -0.06823
O5 -0.00434 0.00572 -0.00491
O6 -0.00417 0.00284 0.00535
O7 -0.00573 0.00830 -0.00610
O8 -0.00416 0.00629 0.01335
O9 0.00634 0.01449 0.00206
O10 0.00816 -0.00801 0.00353
O11 -0.00343 0.00666 -0.00042
O12 0.00259 -0.00940 -0.00352
O13 0.00270 -0.00508 -0.00489
O14 0.00217 0.00079 -0.00693
O15 0.00438 0.01216 0.00245
O16 -0.00522 -0.08628 -0.03299
O17 0.01152 0.01798 0.01167
O18 0.00906 -0.01063 0.00682
O19 -0.00508 0.00061 -0.00683
O20 0.00212 -0.00798 0.00047
O21 -0.00802 0.01059 0.00719
Mg1 0.00205 0.00384 -0.00169
Hg1 -0.02953 0.28760 0.13060
Hg2 -0.00946 -0.00954 -0.01270

Hg1 moved by -0.00118 -0.00649 0.01347
B1 -0.02755 -0.01608 -0.00308
B2 -0.00508 0.01434 0.00580
B3 0.00945 -0.01583 0.02659
B4 -0.00930 0.01242 0.00621
B5 -0.00898 -0.01139 -0.00561
B6 0.00615 0.00386 0.01085
B7 -0.00962 -0.01591 -0.00908
B8 -0.00602 0.01577 -0.01196
B9 0.00251 -0.01778 0.01367
B10 -0.00242 -0.00711 0.00926
B11 -0.00342 -0.00465 0.00603
B12 0.00259 -0.01418 0.00387
O1 -0.00466 -0.00325 0.00455
O2 0.00093 0.01037 -0.00933
O3 -0.00168 -0.00415 -0.01244
O4 -0.00146 -0.00167 0.01119
O5 -0.00021 0.00585 -0.00247
O6 0.00036 0.00361 -0.00484
O7 0.00466 0.00347 0.00547
O8 0.00189 -0.00094 0.00267
O9 0.00522 0.01531 0.00615
O10 0.00773 -0.00626 0.00253
O11 -0.00253 0.00788 -0.00393
O12 0.00667 -0.00221 0.00245
O13 0.00326 0.00583 -0.00728
O14 0.00523 0.00793 -0.01381
O15 0.00081 0.00391 -0.00101
O16 0.00689 -0.00360 0.01753
O17 0.00978 0.00185 0.01471
O18 0.00113 -0.00895 -0.00534
O19 -0.00829 0.00401 -0.01468
O20 0.00519 -0.00135 -0.00742
O21 -0.00175 -0.00062 -0.00644
Mg1 0.00035 0.00629 0.01342
Hg1 0.01351 0.00965 -0.05121
Hg2 -0.00129 0.00359 0.00703

Hg1 moved by 0.00118 0.00649 -0.01347
B1 0.00087 0.00872 0.00189
B2 -0.00054 -0.01733 -0.00815
B3 -0.00305 0.00907 -0.01104
B4 0.00697 -0.01066 -0.00569
B5 0.00008 0.00417 -0.00095
B6 -0.00335 -0.00525 -0.00954
B7 0.00588 0.00915 0.01102
B8 0.00388 -0.01147 0.00921
B9 0.00019 0.01668 -0.01031
B10 0.00132 0.00021 -0.00829
B11 0.00194 -0.00039 -0.00429
B12 -0.00164 0.01133 -0.00274
O1 0.00564 0.00648 -0.00859
O2 -0.00546 -0.00858 0.01255
O3 0.00127 0.00015 0.00354
O4 0.00664 -0.00065 -0.01881
O5 -0.00008 -0.00762 0.00346
O6 -0.00386 0.00370 0.00386
O7 -0.00051 -0.00537 -0.00147
O8 -0.00058 0.00363 -0.00019
O9 -0.00401 -0.00350 0.00016
O10 0.00811 -0.00302 0.00733
O11 -0.00081 -0.00186 0.00410
O12 -0.00510 0.00217 -0.00232
O13 -0.00156 -0.00597 0.00318
O14 0.00017 -0.00559 0.00495
O15 -0.00325 0.00001 -0.00417
O16 -0.00733 0.01171 -0.03024
O17 0.00131 -0.00267 0.00589
O18 0.00368 0.00560 0.00232
O19 0.00337 -0.00621 0.00845
O20 -0.00134 0.00466 0.00343
O21 0.00319 0.00239 0.00175
Mg1 0.00031 -0.00115 -0.00622
Hg1 -0.01157 0.00031 0.04845
Hg2 -0.00074 -0.00284 -0.00253

Hg2 moved by 0.01500 0.00001 -0.00003
B1 -0.01188 -0.00760 -0.00180
B2 0.05853 -0.03056 -0.03864
B3 0.00600 -0.00207 0.01199
B4 -0.00073 -0.01070 -0.00291
B5 -0.00637 -0.00449 -0.00590
B6 -0.01705 -0.00100 -0.01033
B7 0.00183 -0.00023 0.00091
B8 -0.00078 0.00227 0.00155
B9 0.00064 0.00445 0.00164
B10 -0.01597 0.00185 0.00607
B11 0.00743 -0.00321 -0.00289
B12 -0.00479 -0.00407 -0.00142
O1 -0.00919 0.00926 0.00651
O2 -0.00381 0.00274 0.00007
O3 0.01178 -0.01614 -0.02408
O4 0.01049 0.01296 0.02469
O5 0.00461 0.00276 0.00008
O6 0.00110 0.00416 -0.00218
O7 0.00140 0.00034 0.00204
O8 -0.00276 0.00267 -0.00047
O9 0.00164 0.00807 0.00441
O10 0.00884 -0.00056 0.01045
O11 -0.00335 0.00089 0.00025
O12 0.00375 0.00082 0.00290
O13 -0.00103 0.00055 -0.00158
O14 0.00479 0.00135 -0.00682
O15 -0.00042 0.00163 -0.00241
O16 -0.00040 0.00332 -0.00663
O17 0.00344 -0.00188 0.01329
O18 0.00994 -0.00376 -0.00340
O19 -0.00394 -0.00484 -0.00701
O20 0.01158 -0.00580 -0.00164
O21 0.01925 0.01372 0.00451
Mg1 0.02115 0.00665 0.01521
Hg1 0.00240 0.01402 0.00252
Hg2 -0.10809 0.00246 0.01102

Hg2 moved by -0.01500 -0.00001 0.00003
B1 -0.01433 0.00052 0.00086
B2 -0.06417 0.02809 0.03656
B3 0.00020 -0.00443 0.00335
B4 -0.00156 0.01295 0.00292
B5 -0.00231 -0.00253 -0.00048
B6 0.01982 -0.00045 0.01166
B7 -0.00579 -0.00629 0.00049
B8 -0.00120 0.00187 -0.00376
B9 0.00218 -0.00578 0.00187
B10 0.01463 -0.00866 -0.00489
B11 -0.00898 -0.00157 0.00468
B12 0.00542 0.00113 0.00227
O1 0.00979 -0.00633 -0.01054
O2 -0.00083 -0.00108 0.00314
O3 -0.01250 0.01198 0.01483
O4 -0.00396 -0.01443 -0.03062
O5 -0.00470 -0.00466 0.00099
O6 -0.00437 0.00322 0.00097
O7 0.00304 -0.00222 0.00222
O8 0.00412 -0.00007 0.00290
O9 -0.00057 0.00351 0.00176
O10 0.00694 -0.00867 -0.00064
O11 0.00007 0.00496 -0.00010
O12 -0.00199 -0.00096 -0.00262
O13 0.00258 -0.00084 -0.00222
O14 0.00064 0.00088 -0.00202
O15 -0.00213 0.00220 -0.00293
O16 0.00003 0.00425 -0.00591
O17 0.00751 0.00085 0.00724
O18 -0.00520 0.00062 0.00035
O19 -0.00099 0.00276 0.00082
O20 -0.00765 0.00946 -0.00229
O21 -0.02302 -0.01193 -0.00898
Mg1 -0.02060 -0.00189 -0.00855
Hg1 -0.00050 -0.00326 -0.00543
Hg2 0.11041 -0.00319 -0.00789

Hg2 moved by -0.00219 0.01484 -0.00002
B1 -0.01658 0.00193 0.00137
B2 -0.00874 -0.01199 -0.00542
B3 0.00892 0.00819 0.00939
B4 -0.02173 0.03211 0.02127
B5 -0.00502 -0.00214 -0.00843
B6 0.01670 0.00371 0.02361
B7 -0.00863 -0.00210 -0.00839
B8 0.00173 -0.00552 -0.00376
B9 0.02046 0.02578 0.01184
B10 0.02095 0.03018 -0.02254
B11 0.00945 -0.00146 -0.01145
B12 -0.01626 0.02556 -0.01603
O1 0.00649 0.00040 -0.00516
O2 -0.00173 -0.00331 0.00035
O3 -0.01795 0.01572 0.01171
O4 0.01274 0.00934 0.00617
O5 0.00044 0.00371 -0.00235
O6 -0.01149 0.00789 0.00784
O7 0.01092 -0.00351 0.00943
O8 -0.00285 0.00737 0.00618
O9 0.00099 0.00443 0.00297
O10 0.00782 -0.01212 -0.00268
O11 -0.00388 -0.00402 0.00261
O12 0.00241 -0.02141 -0.00198
O13 0.00304 -0.02160 -0.00143
O14 -0.00478 -0.01512 0.00126
O15 -0.00087 0.00232 0.00101
O16 0.00162 0.00091 -0.00356
O17 0.00711 0.00145 0.01428
O18 -0.00604 0.00470 -0.00500
O19 -0.00993 -0.00797 -0.00897
O20 -0.00685 0.02213 -0.01079
O21 -0.00139 0.01526 0.00137
Mg1 -0.00591 -0.00428 0.00533
Hg1 0.00106 0.01383 0.00626
Hg2 0.01781 -0.12039 -0.02627

Hg2 moved by 0.00219 -0.01484 0.00002
B1 -0.00966 -0.00893 -0.00236
B2 0.00328 0.00859 0.00254
B3 -0.00265 -0.01460 0.00574
B4 0.01874 -0.02986 -0.02052
B5 -0.00369 -0.00483 0.00200
B6 -0.01376 -0.00511 -0.02230
B7 0.00485 -0.00432 0.00998
B8 -0.00372 0.00953 0.00165
B9 -0.01826 -0.02741 -0.00876
B10 -0.02156 -0.03635 0.02306
B11 -0.01087 -0.00350 0.01313
B12 0.01748 -0.02888 0.01736
O1 -0.00540 0.00313 0.00110
O2 -0.00288 0.00486 0.00296
O3 0.01803 -0.01985 -0.02180
O4 -0.00722 -0.01159 -0.01315
O5 -0.00079 -0.00692 0.00382
O6 0.00793 -0.00036 -0.00887
O7 -0.00685 0.00152 -0.00539
O8 0.00415 -0.00462 -0.00381
O9 0.00009 0.00710 0.00324
O10 0.00795 0.00280 0.01242
O11 0.00056 0.00989 -0.00239
O12 -0.00076 0.02145 0.00200
O13 -0.00126 0.02154 -0.00247
O14 0.01001 0.01720 -0.00990
O15 -0.00165 0.00152 -0.00629
O16 -0.00204 0.00669 -0.00908
O17 0.00381 -0.00259 0.00628
O18 0.01078 -0.00780 0.00185
O19 0.00519 0.00574 0.00298
O20 0.00993 -0.01618 0.00621
O21 0.00246 -0.01332 -0.00581
Mg1 0.00655 0.00940 0.00180
Hg1 0.00096 -0.00342 -0.00921
Hg2 -0.01969 0.11949 0.03198

Hg2 moved by -0.00118 -0.00649 0.01347
B1 -0.01629 0.00609 0.00682
B2 0.00054 -0.00085 -0.00989
B3 -0.00081 -0.00895 0.00603
B4 0.01318 -0.00276 -0.02528
B5 -0.00175 -0.00875 0.00982
B6 0.01415 0.01277 0.02956
B7 0.00283 -0.00778 0.00889
B8 0.00131 -0.00364 0.01530
B9 -0.01374 -0.01122 -0.01414
B10 -0.00383 -0.02950 0.00591
B11 -0.01155 -0.00753 0.01119
B12 0.00947 -0.01722 0.00699
O1 -0.01018 -0.00572 0.00482
O2 -0.00072 -0.00127 -0.00263
O3 -0.01677 0.00859 0.01548
O4 0.00484 -0.00460 0.00048
O5 0.00083 -0.00224 0.00817
O6 0.00276 0.00293 -0.00010
O7 -0.00446 0.00275 -0.00208
O8 0.00433 0.00154 -0.00421
O9 0.00122 0.00195 -0.00443
O10 0.00943 -0.01455 -0.00613
O11 0.00092 0.00972 -0.00311
O12 0.00073 0.00918 0.00308
O13 0.00103 0.00756 0.00357
O14 0.00501 0.01041 -0.00633
O15 -0.00195 0.00779 -0.01110
O16 -0.00276 0.00614 -0.01618
O17 0.00297 0.00037 0.00289
O18 -0.00544 0.00062 -0.00874
O19 0.00348 -0.00036 0.00593
O20 -0.00134 -0.00605 0.01125
O21 0.00593 -0.00357 0.00929
Mg1 -0.00796 0.00731 -0.00297
Hg1 0.00066 0.01364 0.00575
Hg2 0.01399 0.02723 -0.05391

Hg2 moved by 0.00118 0.00649 -0.01347
B1 -0.00992 -0.01304 -0.00776
B2 -0.00577 -0.00228 0.00705
B3 0.00708 0.00257 0.00927
B4 -0.01580 0.00466 0.02577
B5 -0.00700 0.00175 -0.01624
B6 -0.01121 -0.01446 -0.02847
B7 -0.00671 0.00127 -0.00740
B8 -0.00338 0.00771 -0.01755
B9 0.01619 0.00984 0.01738
B10 0.00281 0.02325 -0.00492
B11 0.01019 0.00268 -0.00952
B12 -0.00852 0.01401 -0.00594
O1 0.01113 0.00899 -0.00886
O2 -0.00393 0.00286 0.00588
O3 0.01696 -0.01345 -0.02535
O4 0.00035 0.00246 -0.00769
O5 -0.00099 0.00025 -0.00706
O6 -0.00599 0.00474 -0.00118
O7 0.00869 -0.00464 0.00626
O8 -0.00302 0.00116 0.00659
O9 -0.00013 0.00954 0.01056
O10 0.00635 0.00526 0.01593
O11 -0.00424 -0.00392 0.00329
O12 0.00098 -0.00914 -0.00296
O13 0.00066 -0.00770 -0.00746
O14 0.00031 -0.00833 -0.00242
O15 -0.00056 -0.00396 0.00583
O16 0.00237 0.00149 0.00362
O17 0.00802 -0.00143 0.01770
O18 0.01022 -0.00374 0.00556
O19 -0.00833 -0.00186 -0.01207
O20 0.00513 0.00973 -0.01514
O21 -0.00446 0.00548 -0.01373
Mg1 0.00866 -0.00236 0.01015
Hg1 0.00132 -0.00317 -0.00879
Hg2 -0.01743 -0.02623 0.05968
```

### The modes' shifts

Each relaxed mode's eigenvector was applied to the two cells' dynamical matrices, which gives its frequency in each to first order and keeps the modes paired. The bulk modulus from the two cells is 1.0205/0.02400 = 42.5 GPa. For the highest mode the slope is (1506.30 − 1504.02)/1.0205 = 2.24 cm⁻¹ per GPa, and its Grüneisen parameter, the modulus times the slope over the frequency, is 42.5 × 2.24/1505.3 = 0.06. An error bar is half the difference between the slopes from squeezing and from stretching, so it holds both the noise and the curvature.

| cm⁻¹ | Symmetry | Squeezed | Stretched | Slope (cm⁻¹ per GPa) | Grüneisen parameter | Kinetic energy and motion |
| --- | --- | --- | --- | --- | --- | --- |
| 51.73 | A | 52.24 | 51.92 | 0.31 ± 0.69 | 0.26 | Hg 88% |
| 56.39 | A | 55.85 | 57.03 | -1.16 ± 0.12 | -0.87 | Hg 59%, O 30% |
| 69.15 | A | 70.30 | 68.46 | 1.80 ± 0.43 | 1.11 | Hg 66%, O 25% |
| 77.49 | A | 78.22 | 77.65 | 0.56 ± 0.86 | 0.31 | O 58%, Hg 27%, B 15% |
| 82.73 | A | 83.03 | 82.97 | 0.06 ± 0.54 | 0.03 | O 48%, Hg 37% |
| 89.49 | A | 90.45 | 89.39 | 1.04 ± 0.84 | 0.49 | O 55%, Hg 30% |
| 100.16 | A | 100.82 | 99.93 | 0.86 ± 0.42 | 0.37 | Hg 48%, O 41% |
| 101.91 | A | 102.96 | 101.47 | 1.46 ± 0.59 | 0.61 | O 64%, Hg 21% |
| 126.00 | A | 126.33 | 125.85 | 0.48 ± 0.18 | 0.16 | O 55%, Hg 27% |
| 133.52 | A | 136.09 | 131.92 | 4.08 ± 0.90 | 1.30 | O 81% |
| 134.75 | A | 136.33 | 133.97 | 2.30 ± 0.76 | 0.73 | O 79% |
| 139.17 | A | 140.02 | 139.19 | 0.81 ± 0.84 | 0.25 | O 77%, B 16% |
| 151.70 | A | 152.13 | 151.75 | 0.37 ± 0.47 | 0.10 | O 78% |
| 158.82 | A | 160.05 | 158.61 | 1.41 ± 0.99 | 0.38 | O 90% |
| 172.58 | A | 172.63 | 173.01 | -0.37 ± 0.49 | -0.09 | O 85% |
| 183.15 | A | 183.93 | 182.93 | 0.98 ± 0.55 | 0.23 | O 88% |
| 188.07 | A | 189.13 | 187.40 | 1.69 ± 0.37 | 0.38 | O 85% |
| 193.62 | A | 195.73 | 191.91 | 3.74 ± 0.35 | 0.82 | O 73%, B 16% |
| 196.51 | A | 198.08 | 195.43 | 2.59 ± 0.45 | 0.56 | O 81% |
| 213.57 | A | 215.26 | 212.23 | 2.97 ± 0.30 | 0.59 | O 76%, B 16% |
| 221.14 | A | 222.53 | 220.02 | 2.46 ± 0.23 | 0.47 | O 75% |
| 235.02 | A | 236.21 | 234.21 | 1.97 ± 0.35 | 0.36 | O 88% |
| 239.08 | A | 240.23 | 238.14 | 2.05 ± 0.17 | 0.36 | O 82% |
| 246.24 | A | 247.33 | 245.44 | 1.85 ± 0.26 | 0.32 | O 81% |
| 267.10 | A | 269.20 | 265.34 | 3.78 ± 0.27 | 0.60 | O 72% |
| 279.31 | A | 281.25 | 277.57 | 3.60 ± 0.14 | 0.55 | O 51%, Mg 39% |
| 286.16 | A | 287.54 | 284.92 | 2.57 ± 0.11 | 0.38 | O 63%, Mg 26% |
| 301.50 | A | 303.53 | 299.54 | 3.91 ± 0.03 | 0.55 | O 57%, Mg 32% |
| 311.09 | A | 312.49 | 309.84 | 2.60 ± 0.12 | 0.36 | O 82% |
| 320.40 | A | 321.53 | 319.48 | 2.02 ± 0.17 | 0.27 | O 82% |
| 330.67 | A | 332.50 | 329.01 | 3.42 ± 0.13 | 0.44 | O 73%, B 15% |
| 347.97 | A | 350.29 | 345.88 | 4.32 ± 0.17 | 0.53 | O 81%, B 16% |
| 349.27 | A | 349.90 | 348.78 | 1.09 ± 0.12 | 0.13 | O 86% |
| 354.27 | A | 356.23 | 352.46 | 3.69 ± 0.10 | 0.44 | O 73%, B 16% |
| 376.90 | A | 380.09 | 373.92 | 6.05 ± 0.12 | 0.68 | O 73%, Mg 17% |
| 393.30 | A | 396.11 | 390.70 | 5.30 ± 0.14 | 0.57 | O 68%, Mg 20% |
| 407.14 | A | 409.94 | 404.64 | 5.19 ± 0.24 | 0.54 | O 77% |
| 420.61 | A | 425.17 | 416.32 | 8.68 ± 0.15 | 0.88 | O 76% |
| 425.31 | A | 428.49 | 422.36 | 6.01 ± 0.14 | 0.60 | O 74% |
| 429.05 | A | 429.90 | 428.29 | 1.58 ± 0.06 | 0.16 | O 85%, B 15% |
| 457.91 | A | 457.90 | 457.95 | -0.05 ± 0.03 | 0.00 | O 77%, B 21% |
| 465.57 | A | 467.19 | 464.00 | 3.12 ± 0.02 | 0.29 | O 77%, B 22% |
| 479.98 | A | 480.65 | 479.41 | 1.21 ± 0.09 | 0.11 | O 79%, B 20% |
| 497.01 | A | 498.72 | 495.44 | 3.22 ± 0.09 | 0.28 | O 68%, B 27% |
| 505.62 | A | 506.26 | 505.06 | 1.17 ± 0.06 | 0.10 | O 75%, B 25% |
| 523.21 | A | 524.58 | 521.90 | 2.63 ± 0.03 | 0.21 | O 79%, B 20% |
| 527.83 | A | 529.39 | 526.30 | 3.03 ± 0.02 | 0.24 | O 70%, B 29% |
| 550.29 | A | 551.00 | 549.58 | 1.40 ± 0.03 | 0.11 | O 76%, B 23% |
| 564.01 | A | 564.74 | 563.30 | 1.41 ± 0.02 | 0.11 | O 61%, B 37% |
| 574.21 | A | 574.62 | 573.83 | 0.77 ± 0.03 | 0.06 | O 69%, B 30% |
| 594.56 | A | 596.50 | 592.75 | 3.67 ± 0.08 | 0.26 | O 69%, B 29% |
| 599.89 | A | 600.25 | 599.61 | 0.63 ± 0.07 | 0.04 | O 72%, B 28% |
| 608.91 | A | 609.67 | 608.21 | 1.43 ± 0.05 | 0.10 | O 68%, B 31% |
| 622.48 | A | 623.67 | 621.44 | 2.18 ± 0.13 | 0.15 | B 61%, O 39% |
| 637.60 | A | 637.56 | 637.81 | -0.25 ± 0.17 | -0.02 | B 56%, O 44% |
| 646.99 | A | 645.97 | 647.98 | -1.97 ± 0.01 | -0.13 | B 63%, O 36% |
| 653.22 | A | 654.08 | 652.60 | 1.45 ± 0.23 | 0.09 | B 60%, O 40% |
| 663.72 | A | 664.66 | 663.01 | 1.62 ± 0.22 | 0.10 | O 55%, B 44% |
| 668.32 | A | 668.22 | 668.55 | -0.32 ± 0.14 | -0.02 | B 64%, O 36% |
| 676.26 | A | 676.35 | 676.36 | -0.01 ± 0.18 | 0.00 | B 52%, O 48% |
| 680.19 | A | 679.95 | 680.52 | -0.56 ± 0.11 | -0.03 | B 55%, O 45% |
| 688.60 | A | 688.71 | 688.67 | 0.04 ± 0.17 | 0.00 | B 61%, O 39% |
| 702.85 | A | 702.79 | 703.00 | -0.20 ± 0.08 | -0.01 | O 54%, B 46% |
| 708.30 | A | 709.66 | 707.17 | 2.44 ± 0.20 | 0.15 | B 53%, O 46% |
| 723.02 | A | 723.55 | 722.77 | 0.76 ± 0.27 | 0.04 | B 54%, O 45% |
| 725.58 | A | 726.32 | 724.84 | 1.45 ± 0.03 | 0.09 | O 57%, B 43% |
| 739.42 | A | 740.98 | 737.86 | 3.06 ± 0.05 | 0.18 | O 70%, B 30% |
| 763.76 | A | 764.37 | 762.99 | 1.35 ± 0.18 | 0.07 | O 92% |
| 775.35 | A | 775.80 | 774.85 | 0.93 ± 0.06 | 0.05 | O 86% |
| 806.29 | A | 807.52 | 804.89 | 2.58 ± 0.20 | 0.14 | O 67%, B 33% |
| 827.10 | A | 829.43 | 824.65 | 4.68 ± 0.20 | 0.24 | O 78%, B 22% |
| 831.46 | A | 833.91 | 828.71 | 5.10 ± 0.38 | 0.26 | O 84%, B 15% |
| 856.50 | A | 857.65 | 855.24 | 2.36 ± 0.16 | 0.12 | O 67%, B 33% |
| 875.45 | A | 877.64 | 873.07 | 4.48 ± 0.25 | 0.22 | O 62%, B 38% |
| 897.88 | A | 898.75 | 896.84 | 1.87 ± 0.20 | 0.09 | B 57%, O 42%; stretches B–O |
| 914.17 | A | 915.80 | 912.29 | 3.44 ± 0.30 | 0.16 | O 68%, B 32%; stretches B–O |
| 920.99 | A | 920.63 | 921.18 | -0.54 ± 0.16 | -0.02 | B 53%, O 47%; stretches B–O |
| 930.70 | A | 929.96 | 931.21 | -1.22 ± 0.21 | -0.06 | O 58%, B 42%; stretches B–O |
| 959.00 | A | 960.63 | 957.04 | 3.52 ± 0.38 | 0.16 | O 56%, B 44%; stretches B–O |
| 1001.55 | A | 1002.80 | 1000.08 | 2.67 ± 0.27 | 0.11 | O 62%, B 38%; stretches B–O |
| 1012.81 | A | 1014.79 | 1010.51 | 4.20 ± 0.39 | 0.18 | B 55%, O 45%; stretches B–O |
| 1042.48 | A | 1044.01 | 1040.76 | 3.18 ± 0.23 | 0.13 | O 63%, B 37%; stretches B–O |
| 1073.31 | A | 1076.07 | 1070.26 | 5.69 ± 0.38 | 0.23 | O 64%, B 36%; stretches B–O |
| 1087.19 | A | 1087.94 | 1086.25 | 1.66 ± 0.22 | 0.06 | O 58%, B 42%; stretches B–O |
| 1098.56 | A | 1100.11 | 1096.72 | 3.32 ± 0.34 | 0.13 | O 68%, B 32%; stretches B–O |
| 1134.29 | A | 1137.06 | 1131.33 | 5.62 ± 0.28 | 0.21 | O 57%, B 43%; stretches B–O |
| 1163.04 | A | 1166.39 | 1159.47 | 6.79 ± 0.31 | 0.25 | B 62%, O 38%; stretches B–O |
| 1174.03 | A | 1176.78 | 1171.21 | 5.46 ± 0.14 | 0.20 | B 70%, O 30%; stretches B–O |
| 1240.98 | A | 1242.88 | 1238.53 | 4.26 ± 0.59 | 0.15 | B 68%, O 32%; stretches B–O |
| 1273.24 | A | 1275.88 | 1270.10 | 5.67 ± 0.57 | 0.19 | B 67%, O 33%; stretches B–O |
| 1278.37 | A | 1280.92 | 1275.17 | 5.63 ± 0.72 | 0.19 | B 72%, O 28%; stretches B–O |
| 1311.19 | A | 1311.98 | 1309.49 | 2.44 ± 0.95 | 0.08 | B 74%, O 26%; stretches B–O |
| 1322.61 | A | 1325.44 | 1319.16 | 6.16 ± 0.70 | 0.20 | B 64%, O 36%; stretches B–O |
| 1339.74 | A | 1341.88 | 1337.17 | 4.61 ± 0.49 | 0.15 | B 70%, O 30%; stretches B–O |
| 1348.75 | A | 1350.91 | 1345.91 | 4.91 ± 0.73 | 0.15 | B 69%, O 31%; stretches B–O |
| 1371.22 | A | 1373.27 | 1368.77 | 4.41 ± 0.47 | 0.14 | B 75%, O 25%; stretches B–O |
| 1381.94 | A | 1384.97 | 1378.47 | 6.37 ± 0.52 | 0.20 | B 69%, O 31%; stretches B–O |
| 1395.56 | A | 1398.81 | 1391.81 | 6.86 ± 0.60 | 0.21 | B 71%, O 29%; stretches B–O |
| 1402.38 | A | 1404.49 | 1399.73 | 4.67 ± 0.59 | 0.14 | B 70%, O 30%; stretches B–O |
| 1406.58 | A | 1408.22 | 1404.66 | 3.49 ± 0.33 | 0.11 | B 72%, O 28%; stretches B–O |
| 1428.21 | A | 1429.25 | 1426.66 | 2.54 ± 0.55 | 0.08 | B 67%, O 33%; stretches B–O |
| 1445.12 | A | 1448.94 | 1440.82 | 7.95 ± 0.59 | 0.23 | B 67%, O 33%; stretches B–O |
| 1464.32 | A | 1466.16 | 1462.10 | 3.97 ± 0.43 | 0.12 | B 71%, O 29%; stretches B–O |
| 1489.74 | A | 1491.16 | 1487.77 | 3.32 ± 0.60 | 0.09 | B 63%, O 37%; stretches B–O |
| 1505.33 | A | 1506.30 | 1504.02 | 2.24 ± 0.37 | 0.06 | B 67%, O 33%; stretches B–O |

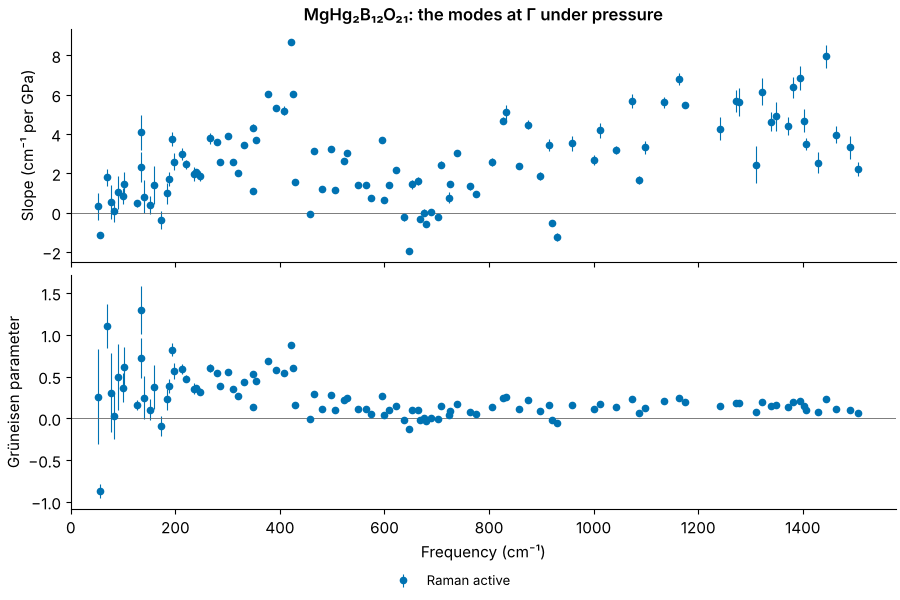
The slope with pressure (top) and the Grüneisen parameter (bottom) of each mode at Γ of polymorph F1 of MgHg2B12O21. An error bar is half the difference between the slopes from squeezing and from stretching.

The error bars are numerical, and rounded up. They leave out the functional's own error, which is usually the larger, and all effects of temperature.


```
Our DFT code, r²SCAN+rVV10, the forces in the squeezed cell: 36 atoms (P1 at rest), 4×3×3 k-points, 500 eV, 4 s (median of 217 runs) on one NVIDIA H100 GPU
Our DFT code, r²SCAN+rVV10, the forces in the stretched cell: 36 atoms (P1 at rest), 4×3×3 k-points, 500 eV, 3 s (median of 217 runs) on one NVIDIA H100 GPU
```

## Optical properties of MgHg2B12O21 in polymorph F1

Values are for ordering F1-1 (P1) alone. It stands for 100% of this polymorph's weight at 300 K, which includes any orderings that have no DFT of their own.

#### Set-up

The cell has 36 atoms, and these vectors in Å, which fix the axes x, y and z and all fractional coordinates: a₁ = (5.7284, -0.0124, 0.0151); a₂ = (-1.1818, 8.1062, 0.0582); a₃ = (-0.7296, -4.0200, 8.1647). The ground state is that of r²SCAN+rVV10 in VASP, at 600 eV on a 3×3×2 mesh, with 204 valence electrons.

```
       N       E                     dE             d eps       ncg     rms          rms(c)
DAV:   1    -0.395001468089E+03   -0.39500E+03   -0.63467E+00  3448   0.180E+01    0.233E+00
DAV:   2    -0.394962018842E+03    0.39449E-01   -0.28266E-01  4040   0.373E+00    0.135E+00
DAV:   3    -0.394962529421E+03   -0.51058E-03   -0.80866E-02  4080   0.160E+00    0.527E-01
DAV:   4    -0.394962278844E+03    0.25058E-03   -0.92201E-03  4168   0.750E-01    0.259E-01
DAV:   5    -0.394962521519E+03   -0.24267E-03   -0.11879E-03  3872   0.200E-01    0.654E-02
DAV:   6    -0.394962523360E+03   -0.18419E-05   -0.19378E-04  4080   0.939E-02    0.332E-02
DAV:   7    -0.394962533186E+03   -0.98260E-05   -0.29894E-05  2464   0.416E-02
   1 F= -.39496253E+03 E0= -.39496253E+03  d E =-.575613E-15
```

Its density was then held while many empty bands were found on other meshes. ε₂ is the sum of the squared dipoles of all the vertical transitions at each energy, integrated by tetrahedra, and ε₁ follows from it by the Kramers–Kronig relation. This treats electrons and holes as independent, so it has no excitons, no local fields and no transitions that need a phonon. These are the optical run's main settings.

```
ENCUT = 600
NBANDS = 221
ISMEAR = -5
SIGMA = 0.03
METAGGA = R2SCAN
LUSE_VDW = True
BPARAM = 11.95
CPARAM = 0.0093
ICHARG = 11
LOPTICS = True
OMEGAMAX = 120
NEDOS = 12001
CSHIFT = 1e-06
```

#### Convergence

On the 4×3×3 mesh VASP's real part begins with the static tensor:

```
  frequency dependent      REAL DIELECTRIC FUNCTION (independent particle, no local field effects) density-density
     E(ev)        X           Y           Z          XY          YZ          ZX
    0.000000    2.824603    2.963030    2.710267    0.013487    0.130328    0.034271
```

On the 5×4×4 mesh VASP's real part begins with the static tensor:

```
  frequency dependent      REAL DIELECTRIC FUNCTION (independent particle, no local field effects) density-density
     E(ev)        X           Y           Z          XY          YZ          ZX
    0.000000    2.825059    2.963437    2.711326    0.013920    0.130681    0.034223
```

| Mesh | Distinct points | Bands | Complete to (eV) | Least direct gap (eV) | ε₁(0) along x | Along y | Along z | Mean |
| --- | --- | --- | --- | --- | --- | --- | --- | --- |
| 4×3×3 | 19 | 224 | 25.56 | 2.739 | 2.825 | 2.963 | 2.710 | 2.833 |
| 5×4×4 | 42 | 224 | 25.55 | 2.739 | 2.825 | 2.963 | 2.711 | 2.833 |

A run is complete up to its top band's lowest level, measured from the valence top. VASP rounds the number of bands up to suit its processors, so two meshes can have unlike numbers. The finer mesh is the one used from here on. As a check, the static limit was also summed directly from the dipoles at the mesh's points, as ε = 1 + (8π e²/V) Σ w r²/ΔE, where r² is the squared dipole as a mean over x, y and z, with e² = 14.400 eV Å, V = 380.52 Å³ and w each point's weight with its spins. That gives 2.834, against 2.833 from VASP. Up to 23 eV, where both runs are complete, this sum is 2.706 on the coarser mesh and 2.705 on the finer. The table shows how this sum and the oscillator strengths build up with the transitions' energy.

| Up to (eV) | ε₁(0) so far | Electrons' worth of strength |
| --- | --- | --- |
| 3 | 1.004 | 0.01 |
| 4 | 1.048 | 0.17 |
| 5 | 1.150 | 0.75 |
| 6 | 1.253 | 1.59 |
| 7 | 1.315 | 2.32 |
| 8 | 1.388 | 3.47 |
| 9 | 1.534 | 6.41 |
| 10 | 1.711 | 10.80 |
| 12 | 1.941 | 18.41 |
| 14 | 2.122 | 26.85 |
| 16 | 2.296 | 37.68 |
| 18 | 2.450 | 49.90 |
| 20 | 2.576 | 62.39 |
| 22 | 2.672 | 74.01 |
| 24 | 2.733 | 82.87 |
| 26 | 2.774 | 89.99 |
| 28 | 2.802 | 95.45 |
| 30 | 2.817 | 98.98 |
| all | 2.834 | 105.52 |

A complete set of bands would give about the cell's 204 electrons, so 98 are missing, all in transitions above 25.55 eV. One electron's strength at the energy ΔE adds (4π e² ħ²/mV)/ΔE² = 3.62 eV²/ΔE² to the static permittivity. So the permittivity here is too low, by at most 98 × 3.62/25.55² = 0.55, and by less as far as those transitions lie higher.

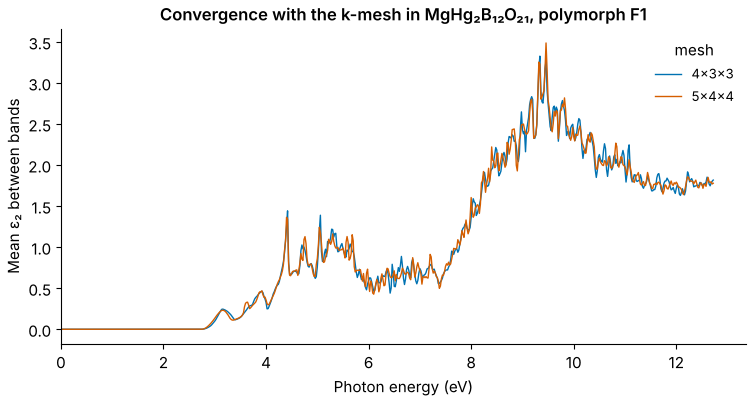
The mean ε₂ of transitions between bands on each k-mesh, as calculated, with no shift and no further smoothing.

#### The gap

The band edges were sought on the finer mesh and in a further run at the held density, at Γ and at the band edges' own points. These are VASP's levels in eV round the gap, where the edges and the least direct gap lie.

```
 k-point     1 :       0.0000    0.0000    0.0000
  band No.  band energies     occupation
    101       1.0084      2.00000
    102       1.4894      2.00000
    103       4.2280      0.00000
    104       5.9340      0.00000
```

So r²SCAN+rVV10 has the valence top at Γ and the conduction bottom at Γ, and its gap is 4.2280 − 1.4894 = 2.739 eV. The least direct gap is 2.739 eV, at Γ.

A semilocal functional tends to make gaps too narrow, so the levels were calculated again in the hybrid HSE06. A gap needs fewer k-points than a spectrum does. It was run at 500 eV on a 3×3×2 mesh, with the band edges' own points added at no weight where the mesh lacks them. r²SCAN was run first with the same settings and no rVV10, to give the starting orbitals and a gap to compare with.

```
 k-point     1 :       0.0000    0.0000    0.0000
  band No.  band energies     occupation
    101       1.0209      2.00000
    102       1.5009      2.00000
    103       4.2679      0.00000
    104       5.9590      0.00000
```

Its gap is 4.2679 − 1.5009 = 2.767 eV, and its least direct gap among these few points 2.767 eV. The hybrid then took these settings and cycles.

```
ENCUT = 500
NBANDS = 112
GGA = PE
LHFCALC = True
HFSCREEN = 0.20787
PRECFOCK = Fast
```

```
       N       E                     dE             d eps       ncg     rms          rms(c)
DAV:   1    -0.321302419201E+03   -0.32130E+03   -0.24666E+00  2424   0.811E+00    0.147E+00
DAV:   2    -0.321320807105E+03   -0.18388E-01   -0.15075E-01  3296   0.227E+00    0.142E+00
DAV:   3    -0.321311833756E+03    0.89733E-02   -0.21673E-02  3240   0.839E-01    0.101E+00
DAV:   4    -0.321309097984E+03    0.27358E-02   -0.85173E-03  3200   0.492E-01    0.735E-01
DAV:   5    -0.321308005301E+03    0.10927E-02   -0.14703E-03  1688   0.237E-01    0.540E-01
DAV:   6    -0.321307459328E+03    0.54597E-03   -0.13409E-03  1816   0.181E-01    0.406E-01
DAV:   7    -0.321307206438E+03    0.25289E-03   -0.43416E-04  1376   0.158E-01
   1 F= -.32130721E+03 E0= -.32130721E+03  d E =-.822565-100
```

These are its levels at every point that was run.

```
 k-point     1 :       0.0000    0.0000    0.0000
  band No.  band energies     occupation
    101       0.1524      2.00000
    102       0.7277      2.00000
    103       4.6980      0.00000
    104       6.4883      0.00000
 k-point     2 :       0.3333    0.0000    0.0000
  band No.  band energies     occupation
    101       0.1912      2.00000
    102       0.5626      2.00000
    103       5.2177      0.00000
    104       6.3054      0.00000
 k-point     3 :       0.0000    0.3333    0.0000
  band No.  band energies     occupation
    101       0.1702      2.00000
    102       0.6738      2.00000
    103       5.0106      0.00000
    104       6.2398      0.00000
 k-point     4 :       0.3333    0.3333    0.0000
  band No.  band energies     occupation
    101       0.1868      2.00000
    102       0.5717      2.00000
    103       5.3816      0.00000
    104       6.2086      0.00000
 k-point     5 :      -0.3333    0.3333    0.0000
  band No.  band energies     occupation
    101       0.1651      2.00000
    102       0.5500      2.00000
    103       5.3061      0.00000
    104       6.2741      0.00000
 k-point     6 :       0.0000    0.0000    0.5000
  band No.  band energies     occupation
    101       0.1512      2.00000
    102       0.7002      2.00000
    103       4.9425      0.00000
    104       6.2721      0.00000
 k-point     7 :       0.3333    0.0000    0.5000
  band No.  band energies     occupation
    101       0.1818      2.00000
    102       0.5611      2.00000
    103       5.3008      0.00000
    104       6.2702      0.00000
 k-point     8 :       0.0000    0.3333    0.5000
  band No.  band energies     occupation
    101       0.1280      2.00000
    102       0.6816      2.00000
    103       4.9966      0.00000
    104       6.3068      0.00000
 k-point     9 :       0.3333    0.3333    0.5000
  band No.  band energies     occupation
    101       0.1766      2.00000
    102       0.5312      2.00000
    103       5.3335      0.00000
    104       6.2763      0.00000
 k-point    10 :      -0.3333    0.3333    0.5000
  band No.  band energies     occupation
    101       0.1573      2.00000
    102       0.5619      2.00000
    103       5.3680      0.00000
    104       6.2193      0.00000
```

The valence top lies at Γ and the conduction bottom at Γ, so the gap is 4.6980 − 0.7277 = 3.970 eV. Among these points the least direct gap is 3.970 eV, at Γ. At the same settings the hybrid thus changes the gap by +1.203 eV. Those settings, with no rVV10, a lower cutoff and fewer points, take the gap from r²SCAN+rVV10's 2.739 to 2.767 eV, which no error bar here covers. Against the gap of the spectrum's own bands, HSE06's lies 3.9703 − 2.7386 = 1.2317 eV higher. Moving all their empty levels up by that puts their least direct gap at 2.739 + 1.232 = 3.97 eV.

For an error bar both were run again on a 2×2×2 mesh. First r²SCAN, then HSE06:

```
 k-point     1 :       0.0000    0.0000    0.0000
  band No.  band energies     occupation
    101       1.0206      2.00000
    102       1.5018      2.00000
    103       4.2678      0.00000
    104       5.9589      0.00000
```

```
 k-point     1 :       0.0000    0.0000    0.0000
  band No.  band energies     occupation
    101       0.1519      2.00000
    102       0.7278      2.00000
    103       4.6987      0.00000
    104       6.4882      0.00000
```

Here the gaps are 4.2678 − 1.5018 = 2.766 eV and 4.6987 − 0.7278 = 3.971 eV, so the hybrid's change is +1.205 eV. HSE06's gaps on the two meshes differ by |3.9703 − 3.9709| = 0.0006 eV.

Heavy atoms' orbitals make up part of the band edges, so r²SCAN was also run with spinors and spin–orbit coupling, self-consistently on a 2×2×2 mesh with the band edges' own points added. Without the coupling it gave edges that are already printed above. These are the edges with it, where each level holds one electron.

```
 k-point     1 :       0.0000    0.0000    0.0000
  band No.  band energies     occupation
    201       1.0457      1.00000
    202       1.0457      1.00000
    203       1.5261      1.00000
    204       1.5261      1.00000
    205       4.2622      0.00000
    206       4.2622      0.00000
    207       5.9473      0.00000
    208       5.9473      0.00000
```

The gap goes from 4.2678 − 1.5018 = 2.766 eV to 4.2622 − 1.5261 = 2.736 eV, a change of -0.030 eV. Added to HSE06's gap, that gives 3.94 eV. The spectrum below leaves the coupling out.

#### Which transitions are allowed

A transition's oscillator strength along an axis is f = ΔE |r|² / (ħ²/2m), with r the dipole between its two states, read from VASP's file WAVEDER. It is added up over degenerate levels, for one spin. ħ²/2m is 3.810 eV Å². Here and below, physical constants are CODATA's. V1 is the highest filled band and C1 the lowest empty one. Here a transition counts as allowed if f reaches 0.05 along some axis, as forbidden if it stays under 0.001, and as weak in between. These are the lowest at the points of the further run, among those from at most the 11 highest filled bands to at most the 7 lowest empty ones, with r²SCAN+rVV10's own energies.

At Γ:

| ΔE (eV) | From | To | r² along x, y, z (Å²) | f along x | f along y | f along z | Kind |
| --- | --- | --- | --- | --- | --- | --- | --- |
| 2.739 | V1 (O p 78% and Hg d 16%) | C1 (Hg s 46%, O p 26% and O s 15%) | 0.0047, 0.1369, 0.1332 | 0.0034 | 0.0984 | 0.0958 | allowed |
| 3.220 | V2 (O p 85% and Hg d 10%) | C1 (Hg s 46%, O p 26% and O s 15%) | 0.0001, 0.0505, 0.0069 | 0.0001 | 0.0427 | 0.0059 | weak |
| 3.365 | V3 (O p 89%) | C1 (Hg s 46%, O p 26% and O s 15%) | 0.0082, 0.0065, 0.0163 | 0.0072 | 0.0057 | 0.0144 | weak |
| 3.503 | V4 (O p 93%) | C1 (Hg s 46%, O p 26% and O s 15%) | 0.2332, 0.0033, 0.0034 | 0.2144 | 0.0030 | 0.0032 | allowed |
| 3.618 | V5 (O p 94%) | C1 (Hg s 46%, O p 26% and O s 15%) | 0.0159, 0.0004, 0.0016 | 0.0150 | 0.0004 | 0.0015 | weak |
| 3.717 | V6 (O p 95%) | C1 (Hg s 46%, O p 26% and O s 15%) | 0.0541, 0.0007, 0.0295 | 0.0527 | 0.0006 | 0.0288 | allowed |
| 3.816 | V7 (O p 91%) | C1 (Hg s 46%, O p 26% and O s 15%) | 0.0012, 0.0178, 0.0008 | 0.0012 | 0.0178 | 0.0008 | weak |
| 3.922 | V8 (O p 86%) | C1 (Hg s 46%, O p 26% and O s 15%) | 0.0619, 0.0025, 0.0292 | 0.0637 | 0.0026 | 0.0301 | allowed |
| 3.980 | V9 (O p 88%) | C1 (Hg s 46%, O p 26% and O s 15%) | 0.0391, 0.0104, 0.0051 | 0.0409 | 0.0109 | 0.0053 | weak |
| 4.069 | V10 (O p 93%) | C1 (Hg s 46%, O p 26% and O s 15%) | 0.0507, 0.0054, 0.0292 | 0.0542 | 0.0057 | 0.0312 | allowed |
| 4.084 | V11 (O p 90%) | C1 (Hg s 46%, O p 26% and O s 15%) | 0.0017, 0.0039, 0.0431 | 0.0019 | 0.0041 | 0.0462 | weak |
| 4.445 | V1 (O p 78% and Hg d 16%) | C2 (O p 44% and Hg s 42%) | 0.0026, 0.0008, 0.0004 | 0.0030 | 0.0009 | 0.0005 | weak |

The lowest transition, at Γ, goes from O p 78% and Hg d 16% to Hg s 46%, O p 26% and O s 15%. It is allowed, with f = 0.098 along y.

#### The spectrum

These are rows of VASP's imaginary part, every 0.1 eV and then every 0.5, on the 5×4×4 mesh, from just under the gap, before any shift.

```
  frequency dependent IMAGINARY DIELECTRIC FUNCTION (independent particle, no local field effects) density-density
     E(ev)      X         Y         Z        XY        YZ        ZX
    2.500000    0.000000    0.000000    0.000000    0.000000    0.000000    0.000000
    2.600000    0.000000    0.000000    0.000000    0.000000    0.000000    0.000000
    2.700000    0.000000    0.000000    0.000000    0.000000    0.000000    0.000000
    2.800000    0.000445    0.011715    0.012719   -0.001467    0.011990   -0.001338
    2.900000    0.002958    0.080274    0.085774   -0.008960    0.081423   -0.008083
    3.000000    0.007266    0.192096    0.201198   -0.011985    0.191878   -0.010502
    3.100000    0.012273    0.298886    0.325647   -0.006970    0.303535   -0.005512
    3.200000    0.014104    0.292746    0.354306   -0.003572    0.313446   -0.001971
    3.300000    0.013592    0.178454    0.202734   -0.010123    0.181884   -0.011775
    3.400000    0.028027    0.167249    0.161594   -0.016232    0.144846   -0.028590
    3.500000    0.079557    0.182328    0.182266   -0.018131    0.144092   -0.051974
    3.600000    0.266258    0.331469    0.351847   -0.044687    0.252979   -0.138606
    3.700000    0.437286    0.123496    0.226627    0.006124    0.076802   -0.102984
    3.800000    0.572030    0.150989    0.277691    0.024720    0.104763   -0.064455
    3.900000    0.733444    0.236994    0.403502   -0.005274    0.154259   -0.029656
    4.000000    0.497560    0.265340    0.290999    0.055311    0.112959   -0.020108
    4.100000    0.604165    0.184621    0.278892    0.025826   -0.004101   -0.127325
    4.200000    0.743544    0.273452    0.521109    0.037109    0.048094   -0.142093
    4.300000    1.017197    0.324947    0.656050    0.072257    0.056243   -0.004051
    4.400000    2.857552    0.455617    0.882105    0.306040    0.080883    0.346049
    4.500000    0.893210    0.414873    0.746815    0.129992    0.142763    0.339284
    4.600000    0.955690    0.552381    0.738050    0.032421    0.233986    0.353865
    4.700000    0.742467    1.011620    0.748162   -0.031085    0.461450    0.112957
    4.800000    0.638428    0.980577    0.912697    0.061023    0.603036    0.127894
    4.900000    0.779549    0.829555    0.662528    0.020357    0.475505    0.028981
    5.000000    0.847162    1.078941    0.640548   -0.075185    0.501703   -0.071667
    5.100000    0.882849    1.089531    0.613290   -0.001554    0.469747   -0.078168
    5.200000    1.004464    1.151042    0.627222    0.004012    0.368784   -0.218435
    5.300000    1.241285    1.353136    0.981095    0.154040    0.256942   -0.106945
    5.400000    0.787066    1.427335    0.818094    0.049954    0.436862   -0.114684
    5.500000    0.660778    1.571158    0.746843    0.130205    0.526090    0.045470
    5.600000    0.692724    1.610036    0.858540    0.046975    0.541958    0.208433
    5.700000    0.735181    1.865021    0.658590   -0.052896    0.543015    0.199138
    5.800000    0.526509    1.220125    0.434845   -0.017576    0.221863    0.015906
    5.900000    0.502067    1.056066    0.539426    0.009456    0.098218   -0.195539
    6.000000    0.460117    0.892206    0.416451    0.007423    0.211668   -0.115862
    6.100000    0.284877    0.692781    0.282179    0.038419    0.099814    0.007467
    6.200000    0.282994    0.753274    0.298948    0.027647    0.144484    0.013484
    6.300000    0.421594    0.833480    0.313321    0.044809    0.190533   -0.057445
    6.400000    0.425654    1.236481    0.379377   -0.016503    0.229123   -0.034117
    6.500000    0.444796    1.428878    0.345026   -0.222676    0.232763   -0.055934
    6.600000    0.443065    1.011126    0.374839   -0.130426    0.239248   -0.046994
    6.700000    0.519265    1.099018    0.423578   -0.096085    0.283160   -0.071929
    6.800000    0.520014    0.967510    0.381796   -0.140281    0.272672   -0.043156
    6.900000    0.534702    0.873263    0.436218   -0.133258    0.286050   -0.055914
    7.000000    0.668104    0.812577    0.665874   -0.167436    0.246820   -0.111223
    7.100000    0.493659    0.783931    0.595410   -0.056031    0.204395   -0.028055
    7.200000    0.897101    1.018623    0.827497   -0.006353    0.148378   -0.131316
    7.300000    0.610797    0.832943    0.621821    0.001782    0.135998    0.047067
    7.400000    0.347154    0.686705    0.519538    0.027074    0.091605   -0.013345
    7.500000    0.453889    1.080219    0.756914    0.110831    0.155536    0.052809
    7.600000    0.553134    1.022171    0.815077    0.091787    0.086875   -0.035894
    7.700000    0.737382    1.102490    1.083461    0.022270    0.217608   -0.044980
    7.800000    0.913742    1.280341    1.011029   -0.072995    0.113740   -0.033673
    7.900000    1.383435    1.500975    1.220216   -0.073762    0.067779    0.126889
    8.000000    1.687308    2.024269    1.339038    0.264316    0.151142    0.253829
    8.100000    1.468668    1.731471    1.264763    0.209147    0.261973    0.332053
    8.200000    1.779709    2.073481    1.594596   -0.104754    0.148134    0.339824
    8.300000    2.096927    1.897230    1.405186    0.078208    0.173814    0.498685
    8.400000    3.086529    1.845354    1.997056    0.370117    0.349532    0.963721
    8.500000    2.674924    1.808868    1.857515    0.201401    0.310302    0.689827
    8.600000    2.607441    2.123745    1.776989    0.169658    0.341614    0.258235
    8.700000    2.702462    2.439091    1.839764    0.265536    0.090881    0.168851
    8.800000    2.112236    3.366659    1.942434    0.020766    0.556679   -0.053505
    8.900000    1.757878    2.559629    1.380374   -0.059680    0.292500   -0.036170
    9.000000    2.512469    3.203118    1.784187   -0.242398    0.448292   -0.161804
    9.100000    2.891507    2.679790    1.701267   -0.133148    0.188743   -0.049776
    9.200000    2.863244    3.032616    2.163131   -0.616517    0.641437   -0.385820
    9.300000    2.835832    3.306122    2.597536   -0.514456    0.528021   -0.586683
    9.400000    3.003052    3.099818    2.518841   -0.023822   -0.049564   -0.456580
    9.500000    2.845769    3.050604    2.419825   -0.086278    0.040744   -0.495583
    9.600000    2.584947    2.799387    2.122550    0.028827   -0.204104   -0.172174
    9.700000    2.303638    2.402071    2.155783    0.016490   -0.066896   -0.040484
    9.800000    2.665834    2.848565    2.642389    0.264589   -0.300663    0.352077
    9.900000    2.225516    2.671319    2.211720   -0.056289   -0.339001    0.232915
   10.000000    2.339774    2.620712    2.070623    0.069051   -0.291602    0.241095
   10.100000    2.485977    2.774828    1.985536    0.074936   -0.267313    0.279312
   10.200000    2.211989    2.411163    1.976989    0.003925   -0.298856    0.181762
   10.300000    2.287336    2.563930    2.021944    0.133163   -0.394160    0.151495
   10.400000    2.045109    2.527318    2.138683    0.140786   -0.415943    0.079098
   10.500000    2.121750    2.217988    1.921423    0.129514   -0.176954    0.108372
   10.600000    2.025993    2.262418    1.901240    0.050375   -0.247728    0.052350
   10.700000    2.002468    2.348730    1.862689    0.081878   -0.139301    0.110021
   10.800000    1.912909    2.354274    2.122107    0.132949   -0.270274    0.164242
   10.900000    1.900653    2.164818    2.033086    0.041927   -0.112381    0.034822
   11.000000    1.927480    2.094961    1.882581    0.058263   -0.155893    0.086158
   11.100000    1.890376    1.945835    2.105012   -0.049404   -0.048862   -0.033376
   11.200000    1.687241    1.824104    2.011772   -0.131502   -0.090347   -0.022486
   11.300000    1.604758    1.762103    1.938767   -0.066079   -0.115603   -0.010417
   11.400000    1.567945    1.749881    1.906501   -0.040211   -0.048498   -0.085727
   11.500000    1.642733    1.818491    1.878493    0.003875   -0.124980    0.002411
   11.600000    1.635630    1.835347    1.894821    0.084063   -0.158035   -0.072550
   11.700000    1.655364    1.751264    1.883365    0.071047   -0.154310    0.050571
   11.800000    1.670316    1.595050    1.983630   -0.047762   -0.077318   -0.008432
   11.900000    1.913087    1.583414    1.986448   -0.009978   -0.136039   -0.037546
   12.000000    1.812940    1.587611    1.975880    0.009423   -0.089625   -0.015269
   12.100000    1.767505    1.468543    1.892527   -0.034056   -0.058955    0.010799
   12.200000    1.832773    1.605464    1.985875    0.048704   -0.077510    0.038342
   12.300000    1.758570    1.605254    1.995853   -0.021979   -0.157033   -0.057926
   12.400000    1.770767    1.560072    2.008915   -0.017789   -0.100004   -0.059128
   12.500000    1.709323    1.583657    2.028510   -0.094288   -0.099159   -0.001314
   12.600000    1.766408    1.603418    2.052439   -0.087590   -0.117260    0.034138
   12.700000    1.738702    1.592626    1.968490   -0.151049   -0.123131    0.085460
   13.000000    1.707299    1.731059    2.098687   -0.027847   -0.091242    0.100528
   13.500000    1.892014    1.813112    1.919187   -0.094300   -0.198655    0.133953
   14.000000    2.081369    1.874549    2.105359    0.014909   -0.289652    0.024288
   14.500000    2.103016    2.069646    2.260100    0.017011   -0.274356    0.027699
   15.000000    1.999004    2.283476    2.204605    0.060459   -0.105239    0.050006
   15.500000    2.069133    1.975694    2.074520    0.078036   -0.063694    0.066296
   16.000000    2.191226    2.104607    2.265624    0.096406    0.045291    0.107759
   16.500000    2.101836    2.225327    2.011075    0.113332    0.065021   -0.029162
   17.000000    1.940665    2.080252    1.828693    0.079173    0.064623    0.125057
   17.500000    1.938461    2.245172    1.893181   -0.007228    0.139637    0.073474
   18.000000    2.104807    2.192390    1.737236   -0.008662    0.052720    0.149079
   18.500000    1.883477    2.124187    1.636350    0.042614   -0.038881    0.126159
   19.000000    1.803066    2.169057    1.702555    0.091998   -0.010302    0.058929
   19.500000    1.847035    1.997384    1.584114   -0.009935    0.028992    0.206671
   20.000000    1.806492    1.818942    1.478755   -0.015330   -0.014124    0.121336
   20.500000    1.738192    1.818153    1.481253    0.075120    0.053916    0.086409
   21.000000    1.677308    1.751793    1.423102   -0.016747    0.066087    0.057958
   21.500000    1.517259    1.396614    1.363579    0.044167    0.045590    0.069051
   22.000000    1.329076    1.266449    1.178411    0.016332    0.023967    0.084082
   22.500000    1.314091    1.179932    1.133886    0.054340    0.011912    0.069645
   23.000000    1.129162    1.099620    1.063811   -0.012798    0.050423    0.042883
   23.500000    0.975476    1.057521    0.935307   -0.015330   -0.001523    0.019867
```

Every transition under 30 eV was moved up by the 1.232 eV that brings the gap to HSE06's, with its dipole kept, and ε₁ was found again. That takes the mean static permittivity from 2.83 to 2.64, with principal values from 2.49 to 2.79.

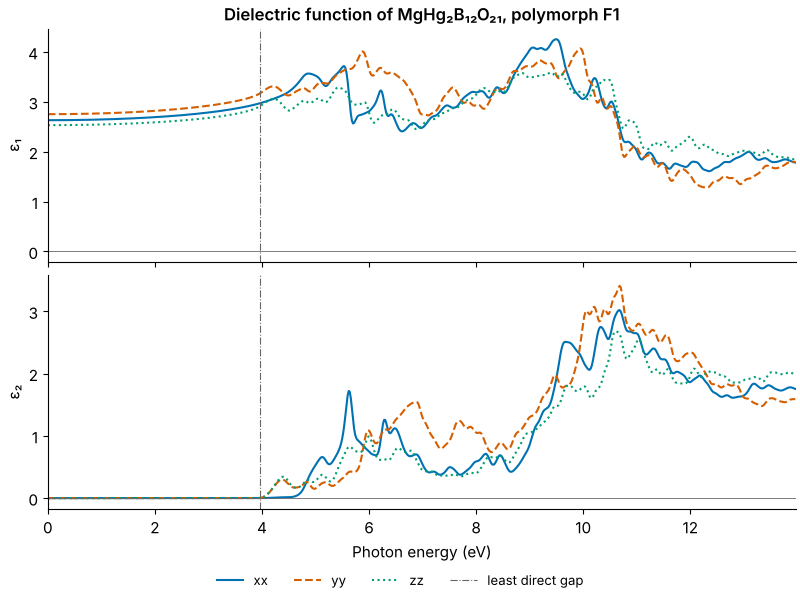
The real (top) and imaginary (bottom) diagonal parts of the dielectric tensor from independent transitions in r²SCAN+rVV10, moved up by 1.23 eV to HSE06's gap, smoothed by 0.05 eV.

The table gives the tensor that results, in the axes above, each value as a mean over 0.02 eV. The complex index is n + ik = √ε, the absorption coefficient is α = 4πk/λ, and the reflectance face on is |(√ε − 1)/(√ε + 1)|². In the table n, k and α are those of the mean of the tensor's diagonal, and R is the mean over its three principal polarisations.

| Energy (eV) | ε₁ xx | ε₁ yy | ε₁ zz | ε₁ xy | ε₁ xz | ε₁ yz | ε₂ xx | ε₂ yy | ε₂ zz | ε₂ xy | ε₂ xz | ε₂ yz | n | k | α (1/µm) | R (%) |
| --- | --- | --- | --- | --- | --- | --- | --- | --- | --- | --- | --- | --- | --- | --- | --- | --- |
| 0.0 | 2.63 | 2.75 | 2.53 | 0.01 | 0.03 | 0.10 | 0.00 | 0.00 | 0.00 | 0.00 | 0.00 | 0.00 | 1.624 | 0.000 | 0.00 | 5.7 |
| 0.5 | 2.63 | 2.76 | 2.54 | 0.01 | 0.03 | 0.10 | 0.00 | 0.00 | 0.00 | 0.00 | 0.00 | 0.00 | 1.625 | 0.000 | 0.00 | 5.7 |
| 1.0 | 2.65 | 2.77 | 2.55 | 0.01 | 0.03 | 0.10 | 0.00 | 0.00 | 0.00 | 0.00 | 0.00 | 0.00 | 1.629 | 0.000 | 0.00 | 5.7 |
| 1.5 | 2.66 | 2.79 | 2.56 | 0.01 | 0.03 | 0.11 | 0.00 | 0.00 | 0.00 | 0.00 | 0.00 | 0.00 | 1.635 | 0.000 | 0.00 | 5.8 |
| 2.0 | 2.69 | 2.82 | 2.59 | 0.01 | 0.03 | 0.12 | 0.00 | 0.00 | 0.00 | 0.00 | 0.00 | 0.00 | 1.643 | 0.000 | 0.00 | 5.9 |
| 2.5 | 2.73 | 2.86 | 2.63 | 0.01 | 0.03 | 0.13 | 0.00 | 0.00 | 0.00 | 0.00 | 0.00 | 0.00 | 1.655 | 0.000 | 0.00 | 6.1 |
| 3.0 | 2.79 | 2.92 | 2.68 | 0.01 | 0.03 | 0.15 | 0.00 | 0.00 | 0.00 | 0.00 | 0.00 | 0.00 | 1.672 | 0.000 | 0.00 | 6.3 |
| 3.1 | 2.80 | 2.94 | 2.69 | 0.01 | 0.03 | 0.15 | 0.00 | 0.00 | 0.00 | 0.00 | 0.00 | 0.00 | 1.676 | 0.000 | 0.00 | 6.4 |
| 3.2 | 2.81 | 2.95 | 2.71 | 0.01 | 0.03 | 0.16 | 0.00 | 0.00 | 0.00 | 0.00 | 0.00 | 0.00 | 1.680 | 0.000 | 0.00 | 6.4 |
| 3.3 | 2.83 | 2.97 | 2.72 | 0.01 | 0.03 | 0.16 | 0.00 | 0.00 | 0.00 | 0.00 | 0.00 | 0.00 | 1.685 | 0.000 | 0.00 | 6.5 |
| 3.4 | 2.85 | 2.99 | 2.74 | 0.01 | 0.03 | 0.17 | 0.00 | 0.00 | 0.00 | 0.00 | 0.00 | 0.00 | 1.690 | 0.000 | 0.00 | 6.6 |
| 3.5 | 2.86 | 3.01 | 2.76 | 0.01 | 0.03 | 0.18 | 0.00 | 0.00 | 0.00 | 0.00 | 0.00 | 0.00 | 1.696 | 0.000 | 0.00 | 6.7 |
| 3.6 | 2.88 | 3.03 | 2.78 | 0.01 | 0.03 | 0.19 | 0.00 | 0.00 | 0.00 | 0.00 | 0.00 | 0.00 | 1.702 | 0.000 | 0.00 | 6.8 |
| 3.7 | 2.90 | 3.06 | 2.80 | 0.01 | 0.03 | 0.20 | 0.00 | 0.00 | 0.00 | 0.00 | 0.00 | 0.00 | 1.710 | 0.000 | 0.00 | 6.9 |
| 3.8 | 2.93 | 3.09 | 2.84 | 0.01 | 0.03 | 0.22 | 0.00 | 0.00 | 0.00 | 0.00 | 0.00 | 0.00 | 1.718 | 0.000 | 0.00 | 7.0 |
| 3.9 | 2.95 | 3.13 | 2.87 | 0.01 | 0.03 | 0.24 | 0.00 | 0.00 | 0.00 | 0.00 | 0.00 | 0.00 | 1.728 | 0.000 | 0.00 | 7.1 |
| 4.0 | 2.98 | 3.19 | 2.94 | 0.01 | 0.02 | 0.29 | 0.00 | 0.00 | 0.00 | 0.00 | 0.00 | 0.00 | 1.743 | 0.001 | 0.03 | 7.3 |
| 4.1 | 3.02 | 3.27 | 3.02 | 0.01 | 0.02 | 0.35 | 0.00 | 0.05 | 0.06 | -0.01 | -0.01 | 0.05 | 1.762 | 0.011 | 0.44 | 7.6 |
| 4.2 | 3.05 | 3.32 | 3.07 | 0.02 | 0.02 | 0.37 | 0.01 | 0.15 | 0.16 | -0.01 | -0.01 | 0.15 | 1.774 | 0.030 | 1.28 | 7.8 |
| 4.3 | 3.09 | 3.29 | 3.04 | 0.02 | 0.03 | 0.32 | 0.01 | 0.27 | 0.29 | -0.01 | -0.01 | 0.27 | 1.773 | 0.054 | 2.34 | 7.8 |
| 4.4 | 3.14 | 3.17 | 2.91 | 0.02 | 0.02 | 0.18 | 0.01 | 0.31 | 0.37 | 0.00 | 0.00 | 0.33 | 1.755 | 0.066 | 2.93 | 7.6 |
| 4.5 | 3.20 | 3.11 | 2.80 | 0.02 | 0.01 | 0.06 | 0.01 | 0.22 | 0.26 | -0.01 | -0.01 | 0.23 | 1.743 | 0.047 | 2.16 | 7.4 |
| 4.6 | 3.29 | 3.19 | 2.89 | 0.02 | 0.00 | 0.11 | 0.02 | 0.16 | 0.16 | -0.01 | -0.02 | 0.14 | 1.767 | 0.032 | 1.48 | 7.7 |
| 4.7 | 3.40 | 3.24 | 2.97 | 0.03 | -0.01 | 0.14 | 0.06 | 0.18 | 0.17 | -0.02 | -0.04 | 0.14 | 1.791 | 0.038 | 1.82 | 8.0 |
| 4.8 | 3.56 | 3.32 | 3.07 | 0.03 | -0.02 | 0.19 | 0.19 | 0.24 | 0.26 | -0.03 | -0.10 | 0.19 | 1.823 | 0.063 | 3.07 | 8.6 |
| 4.9 | 3.57 | 3.13 | 2.92 | 0.08 | 0.08 | 0.02 | 0.39 | 0.19 | 0.25 | 0.00 | -0.12 | 0.12 | 1.793 | 0.077 | 3.84 | 8.1 |
| 5.0 | 3.53 | 3.32 | 3.05 | 0.06 | 0.11 | 0.14 | 0.53 | 0.14 | 0.26 | 0.02 | -0.08 | 0.09 | 1.818 | 0.085 | 4.33 | 8.5 |
| 5.1 | 3.46 | 3.38 | 3.06 | 0.06 | 0.13 | 0.13 | 0.67 | 0.26 | 0.41 | -0.02 | -0.08 | 0.19 | 1.821 | 0.123 | 6.35 | 8.7 |
| 5.2 | 3.25 | 3.38 | 2.98 | 0.05 | 0.06 | 0.07 | 0.56 | 0.28 | 0.33 | 0.11 | 0.06 | 0.16 | 1.793 | 0.109 | 5.74 | 8.2 |
| 5.3 | 3.48 | 3.42 | 3.14 | 0.05 | 0.07 | 0.11 | 0.55 | 0.17 | 0.23 | 0.01 | -0.12 | -0.01 | 1.832 | 0.086 | 4.61 | 8.7 |
| 5.4 | 3.55 | 3.56 | 3.31 | 0.06 | 0.17 | 0.22 | 0.70 | 0.23 | 0.42 | 0.05 | -0.14 | 0.02 | 1.868 | 0.121 | 6.61 | 9.3 |
| 5.5 | 3.69 | 3.60 | 3.24 | 0.09 | 0.35 | 0.23 | 0.90 | 0.31 | 0.64 | 0.05 | -0.08 | 0.06 | 1.881 | 0.164 | 9.13 | 9.7 |
| 5.6 | 3.89 | 3.69 | 3.17 | 0.13 | 0.42 | 0.29 | 1.70 | 0.44 | 0.88 | 0.11 | 0.18 | 0.04 | 1.910 | 0.263 | 14.93 | 10.6 |
| 5.7 | 2.42 | 3.66 | 2.93 | -0.06 | 0.19 | 0.40 | 0.84 | 0.38 | 0.74 | 0.10 | 0.29 | 0.10 | 1.744 | 0.188 | 10.85 | 7.8 |
| 5.8 | 2.76 | 3.86 | 2.92 | -0.10 | 0.00 | 0.44 | 0.98 | 0.43 | 0.74 | 0.07 | 0.35 | 0.18 | 1.794 | 0.199 | 11.69 | 8.7 |
| 5.9 | 2.75 | 4.17 | 2.99 | -0.10 | -0.18 | 0.59 | 0.85 | 0.94 | 0.76 | 0.01 | 0.14 | 0.39 | 1.832 | 0.233 | 13.91 | 9.1 |
| 6.0 | 2.76 | 3.56 | 2.72 | -0.04 | -0.12 | 0.24 | 0.80 | 1.24 | 1.24 | 0.17 | 0.22 | 0.84 | 1.764 | 0.310 | 18.85 | 9.0 |
| 6.1 | 2.95 | 3.53 | 2.57 | -0.11 | -0.18 | 0.06 | 0.76 | 0.87 | 0.76 | 0.05 | 0.07 | 0.52 | 1.752 | 0.226 | 14.00 | 8.1 |
| 6.2 | 3.30 | 3.77 | 2.75 | -0.08 | -0.11 | 0.10 | 0.62 | 0.92 | 0.57 | -0.09 | -0.07 | 0.45 | 1.820 | 0.194 | 12.16 | 8.9 |
| 6.3 | 2.56 | 3.53 | 2.72 | 0.09 | -0.17 | 0.01 | 1.60 | 1.13 | 0.63 | -0.18 | 0.02 | 0.45 | 1.743 | 0.322 | 20.55 | 8.9 |
| 6.4 | 2.86 | 3.62 | 2.84 | 0.08 | -0.05 | -0.04 | 0.98 | 1.11 | 0.59 | -0.02 | -0.22 | 0.39 | 1.780 | 0.251 | 16.25 | 8.7 |
| 6.5 | 2.59 | 3.55 | 2.86 | 0.09 | 0.03 | -0.06 | 1.09 | 1.25 | 0.81 | 0.09 | 0.00 | 0.31 | 1.757 | 0.298 | 19.66 | 8.6 |
| 6.6 | 2.37 | 3.48 | 2.68 | -0.05 | 0.11 | 0.09 | 0.89 | 1.32 | 0.76 | 0.13 | -0.16 | 0.37 | 1.710 | 0.289 | 19.36 | 8.0 |
| 6.7 | 2.45 | 3.37 | 2.65 | -0.02 | 0.16 | 0.03 | 0.69 | 1.48 | 0.73 | 0.09 | 0.03 | 0.48 | 1.705 | 0.284 | 19.30 | 7.9 |
| 6.8 | 2.61 | 3.26 | 2.62 | -0.12 | 0.15 | -0.11 | 0.70 | 1.64 | 0.93 | 0.07 | 0.18 | 0.62 | 1.712 | 0.318 | 21.90 | 8.4 |
| 6.9 | 2.57 | 3.16 | 2.55 | -0.11 | 0.01 | -0.13 | 0.77 | 1.69 | 0.59 | -0.05 | 0.17 | 0.45 | 1.688 | 0.301 | 21.05 | 7.9 |
| 7.0 | 2.49 | 2.80 | 2.57 | 0.04 | -0.15 | -0.25 | 0.50 | 1.25 | 0.40 | -0.11 | 0.05 | 0.31 | 1.633 | 0.219 | 15.56 | 6.7 |
| 7.1 | 2.61 | 2.64 | 2.63 | 0.01 | -0.12 | -0.26 | 0.35 | 1.13 | 0.40 | -0.02 | -0.08 | 0.18 | 1.633 | 0.193 | 13.87 | 6.5 |
| 7.2 | 2.76 | 2.83 | 2.68 | -0.02 | 0.01 | -0.09 | 0.51 | 1.12 | 0.49 | 0.01 | -0.16 | 0.24 | 1.673 | 0.211 | 15.37 | 7.1 |
| 7.3 | 2.73 | 2.82 | 2.68 | -0.02 | 0.11 | -0.14 | 0.37 | 0.81 | 0.32 | 0.04 | -0.08 | 0.14 | 1.663 | 0.151 | 11.19 | 6.6 |
| 7.4 | 2.84 | 3.13 | 2.73 | -0.07 | -0.03 | -0.07 | 0.42 | 0.92 | 0.43 | 0.04 | 0.03 | 0.20 | 1.711 | 0.173 | 12.97 | 7.3 |
| 7.5 | 2.86 | 3.18 | 2.82 | -0.02 | 0.06 | -0.08 | 0.62 | 0.96 | 0.37 | -0.01 | -0.16 | 0.23 | 1.729 | 0.187 | 14.22 | 7.7 |
| 7.6 | 2.87 | 3.32 | 2.86 | -0.12 | 0.06 | -0.08 | 0.51 | 1.28 | 0.43 | 0.06 | -0.06 | 0.22 | 1.749 | 0.211 | 16.29 | 8.1 |
| 7.7 | 3.02 | 3.11 | 2.93 | -0.25 | 0.04 | -0.03 | 0.35 | 1.28 | 0.32 | -0.01 | -0.04 | 0.14 | 1.747 | 0.185 | 14.44 | 8.0 |
| 7.8 | 3.13 | 2.92 | 3.01 | -0.10 | 0.02 | -0.01 | 0.45 | 1.05 | 0.36 | -0.17 | -0.03 | 0.22 | 1.748 | 0.178 | 14.06 | 8.0 |
| 7.9 | 3.19 | 2.95 | 3.06 | -0.02 | 0.03 | -0.06 | 0.48 | 1.29 | 0.43 | -0.12 | -0.04 | 0.33 | 1.764 | 0.208 | 16.66 | 8.5 |
| 8.0 | 3.13 | 2.93 | 3.14 | -0.02 | 0.06 | -0.07 | 0.63 | 1.05 | 0.38 | -0.17 | -0.05 | 0.27 | 1.762 | 0.195 | 15.85 | 8.3 |
| 8.1 | 3.19 | 2.85 | 3.24 | 0.01 | -0.01 | -0.12 | 0.71 | 1.27 | 0.53 | -0.21 | -0.01 | 0.38 | 1.775 | 0.236 | 19.37 | 8.8 |
| 8.2 | 3.06 | 2.94 | 3.24 | 0.18 | 0.21 | -0.25 | 0.84 | 0.83 | 0.70 | -0.31 | -0.27 | 0.28 | 1.769 | 0.223 | 18.50 | 8.6 |
| 8.3 | 3.17 | 3.17 | 3.18 | 0.17 | 0.16 | -0.21 | 0.52 | 0.69 | 0.71 | -0.04 | -0.01 | 0.22 | 1.790 | 0.179 | 15.03 | 8.5 |
| 8.4 | 3.43 | 3.34 | 3.30 | 0.14 | 0.09 | -0.21 | 0.63 | 0.77 | 0.62 | 0.03 | -0.08 | 0.13 | 1.841 | 0.183 | 15.56 | 9.2 |
| 8.5 | 3.16 | 3.23 | 3.18 | 0.09 | 0.20 | -0.21 | 0.61 | 0.86 | 0.62 | 0.01 | 0.01 | 0.17 | 1.796 | 0.193 | 16.65 | 8.6 |
| 8.6 | 3.22 | 3.36 | 3.27 | 0.10 | 0.12 | -0.18 | 0.40 | 0.72 | 0.53 | 0.01 | 0.00 | 0.10 | 1.819 | 0.151 | 13.16 | 8.7 |
| 8.7 | 3.53 | 3.66 | 3.51 | 0.15 | 0.21 | -0.09 | 0.42 | 0.94 | 0.66 | 0.03 | 0.00 | 0.12 | 1.896 | 0.178 | 15.71 | 9.9 |
| 8.8 | 3.71 | 3.57 | 3.53 | 0.00 | 0.08 | -0.18 | 0.54 | 1.05 | 0.82 | 0.10 | 0.05 | 0.18 | 1.910 | 0.210 | 18.74 | 10.3 |
| 8.9 | 3.88 | 3.66 | 3.58 | -0.04 | 0.13 | -0.10 | 0.70 | 1.18 | 1.07 | 0.03 | -0.02 | 0.15 | 1.942 | 0.253 | 22.84 | 11.0 |
| 9.0 | 4.06 | 3.64 | 3.46 | -0.03 | 0.21 | -0.13 | 0.80 | 1.33 | 1.00 | -0.05 | -0.06 | 0.09 | 1.947 | 0.268 | 24.47 | 11.1 |
| 9.1 | 4.13 | 3.78 | 3.52 | 0.08 | 0.32 | -0.12 | 1.17 | 1.29 | 1.04 | -0.09 | 0.02 | 0.05 | 1.974 | 0.296 | 27.30 | 11.6 |
| 9.2 | 4.23 | 3.98 | 3.58 | 0.21 | 0.29 | -0.01 | 1.19 | 1.49 | 1.13 | 0.03 | 0.11 | 0.08 | 2.007 | 0.316 | 29.50 | 12.2 |
| 9.3 | 4.03 | 3.82 | 3.57 | 0.14 | 0.36 | -0.02 | 1.38 | 1.67 | 1.22 | 0.10 | 0.19 | 0.21 | 1.983 | 0.360 | 33.90 | 12.1 |
| 9.4 | 4.22 | 3.86 | 3.63 | 0.01 | 0.33 | -0.12 | 1.41 | 1.73 | 1.23 | -0.08 | 0.15 | 0.11 | 2.009 | 0.363 | 34.55 | 12.5 |
| 9.5 | 4.21 | 3.40 | 3.35 | 0.14 | 0.24 | -0.02 | 1.80 | 2.02 | 1.43 | 0.05 | 0.34 | 0.13 | 1.962 | 0.445 | 42.89 | 12.5 |
| 9.6 | 4.08 | 3.53 | 3.66 | 0.09 | 0.12 | -0.01 | 2.33 | 1.66 | 1.52 | 0.19 | 0.54 | 0.20 | 1.993 | 0.461 | 44.83 | 13.1 |
| 9.7 | 3.62 | 3.64 | 3.38 | -0.07 | -0.16 | -0.05 | 2.32 | 1.84 | 1.77 | 0.16 | 0.47 | 0.26 | 1.950 | 0.507 | 49.83 | 13.1 |
| 9.8 | 3.37 | 3.96 | 3.20 | -0.12 | -0.51 | -0.13 | 2.40 | 1.85 | 1.80 | 0.13 | 0.28 | 0.29 | 1.944 | 0.519 | 51.56 | 13.3 |
| 9.9 | 3.22 | 4.03 | 3.23 | -0.12 | -0.45 | -0.25 | 2.19 | 2.11 | 1.66 | 0.11 | 0.21 | 0.19 | 1.938 | 0.512 | 51.38 | 13.0 |
| 10.0 | 3.03 | 4.18 | 3.22 | -0.26 | -0.41 | 0.04 | 2.11 | 2.82 | 1.77 | -0.01 | -0.13 | 0.31 | 1.950 | 0.573 | 58.05 | 13.5 |
| 10.1 | 2.99 | 3.15 | 2.88 | -0.25 | -0.18 | -0.38 | 2.05 | 2.82 | 1.68 | -0.04 | -0.21 | 0.44 | 1.833 | 0.595 | 60.92 | 12.6 |
| 10.2 | 3.56 | 3.26 | 3.35 | -0.27 | -0.28 | -0.17 | 2.26 | 3.34 | 1.64 | -0.17 | -0.12 | 0.26 | 1.943 | 0.621 | 64.16 | 14.2 |
| 10.3 | 3.27 | 2.95 | 3.23 | -0.15 | -0.17 | -0.39 | 2.96 | 2.52 | 1.69 | -0.09 | -0.15 | 0.13 | 1.884 | 0.633 | 66.10 | 13.7 |
| 10.4 | 2.97 | 2.84 | 3.46 | -0.21 | -0.30 | -0.22 | 2.78 | 3.36 | 2.23 | -0.63 | -0.30 | 0.58 | 1.904 | 0.733 | 77.22 | 15.2 |
| 10.5 | 3.15 | 3.12 | 3.57 | 0.06 | -0.43 | -0.37 | 2.36 | 2.77 | 2.14 | -0.32 | -0.21 | 0.31 | 1.918 | 0.632 | 67.23 | 14.1 |
| 10.6 | 2.73 | 2.53 | 2.81 | 0.53 | 0.17 | -0.98 | 2.75 | 3.08 | 2.61 | -0.24 | -0.55 | 0.24 | 1.814 | 0.775 | 83.31 | 15.8 |
| 10.7 | 2.30 | 2.05 | 2.48 | 0.24 | 0.20 | -0.64 | 3.16 | 4.06 | 2.85 | -0.17 | -0.63 | 0.32 | 1.779 | 0.943 | 102.29 | 17.7 |
| 10.8 | 2.13 | 1.98 | 2.54 | 0.26 | 0.44 | -0.72 | 2.58 | 2.63 | 2.08 | 0.07 | -0.26 | -0.14 | 1.659 | 0.732 | 80.17 | 13.4 |
| 10.9 | 2.07 | 1.96 | 2.59 | 0.13 | 0.50 | -0.53 | 2.82 | 2.67 | 2.48 | 0.12 | -0.23 | -0.10 | 1.683 | 0.789 | 87.22 | 14.4 |
| 11.0 | 2.04 | 2.14 | 2.61 | 0.21 | 0.61 | -0.60 | 2.72 | 2.85 | 2.53 | 0.11 | 0.15 | -0.31 | 1.700 | 0.794 | 88.50 | 14.5 |
| 11.1 | 1.76 | 1.88 | 1.97 | 0.00 | 0.27 | -0.38 | 2.36 | 2.74 | 2.33 | -0.05 | 0.31 | -0.29 | 1.577 | 0.785 | 88.33 | 13.1 |
| 11.2 | 2.05 | 2.01 | 2.05 | 0.14 | 0.22 | -0.30 | 2.34 | 2.62 | 2.22 | 0.07 | 0.26 | -0.31 | 1.609 | 0.743 | 84.37 | 12.5 |
| 11.3 | 1.98 | 1.85 | 2.18 | 0.09 | 0.12 | -0.32 | 2.43 | 2.74 | 1.91 | 0.04 | 0.29 | -0.20 | 1.597 | 0.740 | 84.71 | 12.4 |
| 11.4 | 1.72 | 1.64 | 2.04 | 0.03 | -0.04 | -0.35 | 2.25 | 2.43 | 2.10 | 0.06 | 0.22 | -0.28 | 1.531 | 0.738 | 85.27 | 11.9 |
| 11.5 | 1.85 | 1.83 | 2.28 | 0.12 | -0.01 | -0.30 | 2.26 | 2.67 | 1.98 | 0.10 | 0.16 | -0.33 | 1.586 | 0.727 | 84.70 | 12.0 |
| 11.6 | 1.58 | 1.45 | 2.07 | 0.01 | -0.05 | -0.16 | 2.14 | 2.71 | 2.18 | 0.18 | 0.14 | -0.37 | 1.515 | 0.772 | 90.80 | 12.4 |
| 11.7 | 1.88 | 1.50 | 2.11 | 0.00 | 0.02 | -0.04 | 2.01 | 2.15 | 1.81 | 0.08 | 0.10 | -0.19 | 1.505 | 0.660 | 78.30 | 10.4 |
| 11.8 | 1.74 | 1.63 | 2.16 | -0.05 | 0.00 | -0.09 | 1.99 | 2.17 | 1.83 | 0.07 | 0.04 | -0.23 | 1.509 | 0.662 | 79.14 | 10.4 |
| 11.9 | 1.73 | 1.68 | 2.24 | 0.04 | 0.06 | -0.06 | 1.98 | 2.35 | 1.83 | 0.06 | 0.14 | -0.11 | 1.528 | 0.672 | 81.07 | 10.8 |
| 12.0 | 1.83 | 1.55 | 2.39 | -0.03 | -0.03 | -0.13 | 1.76 | 2.33 | 1.91 | 0.20 | 0.20 | -0.22 | 1.533 | 0.652 | 79.32 | 10.5 |
| 12.1 | 1.75 | 1.28 | 2.03 | -0.12 | -0.12 | 0.01 | 1.81 | 2.20 | 2.00 | 0.11 | 0.08 | -0.13 | 1.467 | 0.683 | 83.75 | 10.7 |
| 12.2 | 1.65 | 1.29 | 2.06 | -0.09 | -0.04 | -0.07 | 2.00 | 2.13 | 1.87 | 0.03 | 0.08 | -0.13 | 1.461 | 0.684 | 84.63 | 10.7 |
| 12.3 | 1.69 | 1.33 | 2.21 | -0.13 | -0.14 | -0.01 | 1.87 | 2.05 | 2.09 | -0.02 | 0.01 | -0.10 | 1.484 | 0.676 | 84.23 | 10.7 |
| 12.4 | 1.61 | 1.39 | 2.04 | -0.08 | -0.04 | -0.11 | 1.67 | 1.78 | 1.95 | -0.10 | -0.01 | -0.07 | 1.439 | 0.624 | 78.47 | 9.3 |
| 12.5 | 1.65 | 1.39 | 1.93 | 0.03 | -0.05 | -0.06 | 1.71 | 1.89 | 2.03 | -0.08 | 0.01 | -0.14 | 1.443 | 0.651 | 82.46 | 9.7 |
| 12.6 | 1.76 | 1.50 | 1.94 | 0.03 | -0.07 | -0.08 | 1.63 | 1.75 | 1.96 | -0.06 | -0.05 | -0.03 | 1.452 | 0.613 | 78.29 | 9.1 |
| 12.7 | 1.75 | 1.42 | 1.85 | 0.11 | 0.07 | -0.20 | 1.69 | 1.84 | 1.95 | -0.07 | -0.07 | -0.04 | 1.441 | 0.634 | 81.55 | 9.5 |
| 12.8 | 1.86 | 1.50 | 1.98 | 0.07 | 0.01 | -0.15 | 1.61 | 1.81 | 1.87 | 0.08 | -0.01 | -0.17 | 1.464 | 0.603 | 78.18 | 9.0 |
| 12.9 | 1.89 | 1.33 | 2.00 | -0.02 | 0.08 | -0.05 | 1.64 | 1.86 | 1.85 | 0.06 | 0.00 | -0.20 | 1.454 | 0.613 | 80.17 | 9.2 |
| 13.0 | 1.97 | 1.43 | 2.09 | -0.07 | -0.02 | -0.02 | 1.65 | 1.57 | 1.93 | -0.01 | 0.03 | -0.11 | 1.473 | 0.583 | 76.78 | 8.8 |
| 13.1 | 2.05 | 1.46 | 2.03 | 0.01 | 0.00 | -0.09 | 1.72 | 1.65 | 1.89 | -0.03 | -0.03 | -0.10 | 1.483 | 0.592 | 78.55 | 9.0 |
| 13.2 | 1.86 | 1.57 | 1.99 | 0.00 | 0.07 | -0.05 | 1.87 | 1.54 | 1.93 | 0.02 | -0.07 | -0.10 | 1.473 | 0.604 | 80.78 | 9.1 |
| 13.3 | 1.83 | 1.59 | 1.90 | -0.03 | 0.07 | -0.09 | 1.76 | 1.48 | 1.95 | -0.02 | 0.01 | -0.04 | 1.457 | 0.593 | 79.88 | 8.8 |
| 13.4 | 1.91 | 1.77 | 2.10 | 0.03 | 0.05 | -0.13 | 1.78 | 1.50 | 1.83 | 0.01 | 0.03 | -0.08 | 1.499 | 0.569 | 77.26 | 8.7 |
| 13.5 | 1.78 | 1.69 | 1.95 | -0.05 | -0.01 | -0.14 | 1.80 | 1.59 | 2.03 | 0.00 | -0.07 | -0.14 | 1.477 | 0.613 | 83.83 | 9.2 |
| 13.6 | 1.81 | 1.66 | 1.92 | -0.04 | 0.09 | -0.07 | 1.76 | 1.59 | 2.06 | -0.02 | -0.07 | -0.09 | 1.473 | 0.612 | 84.35 | 9.2 |
| 13.7 | 1.83 | 1.72 | 1.92 | -0.07 | 0.11 | -0.08 | 1.73 | 1.58 | 2.00 | -0.07 | -0.02 | -0.11 | 1.477 | 0.599 | 83.18 | 9.0 |
| 13.8 | 1.83 | 1.79 | 1.90 | -0.02 | 0.13 | -0.11 | 1.78 | 1.50 | 1.98 | -0.06 | 0.01 | -0.08 | 1.481 | 0.593 | 82.97 | 9.0 |
| 13.9 | 1.79 | 1.79 | 1.83 | -0.01 | 0.14 | -0.11 | 1.80 | 1.58 | 2.00 | -0.11 | 0.05 | -0.10 | 1.474 | 0.608 | 85.65 | 9.2 |
| 14.0 | 1.80 | 1.86 | 1.87 | 0.09 | 0.06 | -0.10 | 1.72 | 1.65 | 2.05 | -0.10 | 0.08 | -0.13 | 1.487 | 0.607 | 86.16 | 9.3 |
| 14.5 | 1.87 | 1.82 | 1.63 | 0.12 | 0.02 | -0.07 | 1.80 | 1.71 | 2.07 | -0.04 | 0.02 | -0.21 | 1.474 | 0.631 | 92.71 | 9.6 |
| 15.0 | 1.84 | 1.66 | 1.62 | 0.11 | 0.00 | -0.03 | 1.91 | 1.86 | 1.95 | 0.08 | 0.07 | -0.24 | 1.460 | 0.653 | 99.28 | 9.9 |
| 15.5 | 1.45 | 1.77 | 1.47 | 0.07 | 0.04 | 0.08 | 1.95 | 1.85 | 1.99 | 0.07 | -0.01 | -0.24 | 1.422 | 0.679 | 106.65 | 10.2 |
| 16.0 | 1.43 | 1.75 | 1.36 | -0.01 | 0.02 | 0.10 | 2.06 | 1.94 | 2.22 | 0.08 | 0.02 | -0.16 | 1.429 | 0.726 | 117.75 | 11.2 |
| 16.5 | 1.49 | 1.39 | 1.14 | -0.04 | 0.13 | 0.16 | 1.93 | 2.12 | 2.05 | 0.09 | 0.09 | -0.12 | 1.375 | 0.740 | 123.72 | 11.2 |
| 17.0 | 1.53 | 1.51 | 1.28 | 0.05 | 0.00 | 0.20 | 2.00 | 2.05 | 2.06 | 0.07 | 0.08 | -0.07 | 1.402 | 0.727 | 125.21 | 11.0 |
| 17.5 | 1.08 | 1.29 | 0.79 | 0.01 | 0.03 | 0.19 | 2.14 | 2.09 | 2.24 | 0.04 | -0.09 | 0.09 | 1.314 | 0.821 | 145.62 | 13.0 |
| 18.0 | 0.98 | 1.13 | 0.86 | -0.07 | 0.09 | 0.16 | 2.05 | 2.23 | 1.82 | 0.10 | 0.00 | 0.06 | 1.273 | 0.797 | 145.48 | 12.3 |
| 18.5 | 0.93 | 1.12 | 0.72 | -0.01 | 0.09 | 0.07 | 2.01 | 2.20 | 1.97 | 0.00 | 0.06 | 0.15 | 1.262 | 0.817 | 153.11 | 12.8 |
| 19.0 | 0.97 | 0.94 | 0.65 | -0.03 | 0.07 | -0.04 | 1.94 | 2.11 | 1.72 | 0.02 | 0.19 | 0.12 | 1.215 | 0.790 | 152.18 | 12.2 |
| 19.5 | 0.74 | 0.66 | 0.66 | 0.00 | 0.04 | -0.04 | 1.95 | 2.04 | 1.66 | -0.03 | 0.14 | -0.02 | 1.160 | 0.811 | 160.26 | 12.8 |
| 20.0 | 0.67 | 0.66 | 0.63 | 0.02 | -0.02 | 0.00 | 1.92 | 2.18 | 1.63 | 0.11 | 0.07 | 0.01 | 1.155 | 0.827 | 167.68 | 13.3 |
| 20.5 | 0.62 | 0.43 | 0.48 | -0.08 | 0.04 | 0.03 | 1.82 | 2.14 | 1.76 | 0.06 | 0.14 | -0.06 | 1.114 | 0.856 | 177.81 | 14.3 |
| 21.0 | 0.59 | 0.39 | 0.44 | 0.00 | 0.00 | 0.01 | 1.81 | 1.92 | 1.60 | 0.00 | 0.20 | 0.07 | 1.075 | 0.826 | 175.79 | 13.8 |
| 21.5 | 0.30 | 0.22 | 0.29 | -0.04 | -0.09 | 0.03 | 1.75 | 1.88 | 1.45 | 0.06 | 0.10 | -0.02 | 0.996 | 0.850 | 185.32 | 15.3 |
| 22.0 | 0.14 | 0.03 | 0.26 | -0.06 | -0.07 | 0.05 | 1.73 | 1.79 | 1.53 | 0.00 | 0.02 | 0.04 | 0.956 | 0.879 | 196.08 | 16.8 |
| 22.5 | 0.11 | -0.14 | 0.21 | 0.01 | -0.07 | 0.01 | 1.59 | 1.60 | 1.45 | -0.01 | 0.09 | 0.02 | 0.897 | 0.862 | 196.62 | 17.4 |
| 23.0 | -0.04 | -0.11 | 0.04 | -0.07 | -0.06 | -0.03 | 1.44 | 1.33 | 1.27 | 0.06 | 0.10 | 0.05 | 0.810 | 0.831 | 193.81 | 18.3 |
| 23.5 | 0.00 | -0.08 | 0.12 | -0.06 | -0.12 | -0.02 | 1.24 | 1.22 | 1.13 | 0.02 | 0.05 | -0.01 | 0.779 | 0.769 | 183.26 | 17.1 |
| 24.0 | -0.01 | -0.07 | 0.08 | -0.06 | -0.09 | -0.03 | 1.11 | 1.11 | 1.04 | 0.00 | 0.06 | 0.06 | 0.736 | 0.737 | 179.26 | 17.2 |
| 24.5 | -0.03 | -0.02 | 0.08 | -0.03 | -0.05 | -0.03 | 1.14 | 1.10 | 1.02 | 0.02 | 0.03 | -0.01 | 0.741 | 0.733 | 181.94 | 16.9 |
| 25.0 | -0.01 | -0.01 | 0.09 | -0.06 | -0.04 | -0.06 | 0.93 | 0.97 | 0.93 | 0.00 | 0.03 | 0.01 | 0.696 | 0.678 | 171.81 | 16.6 |

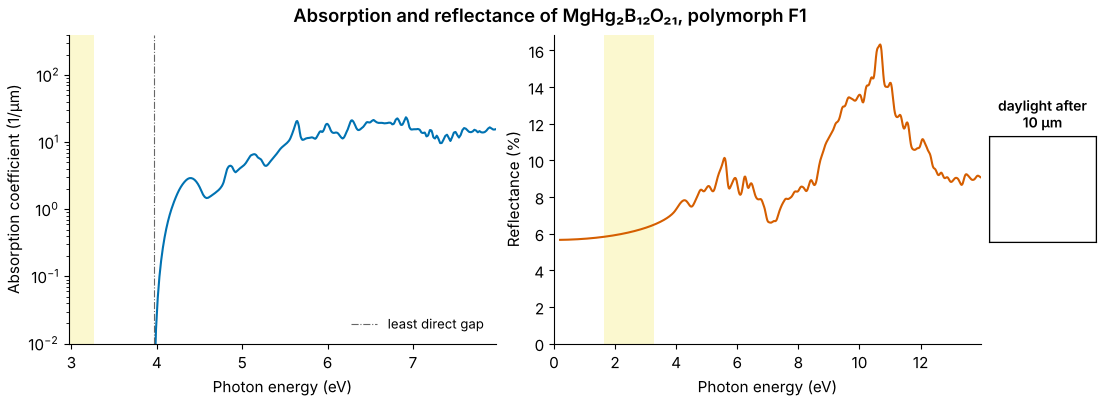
The absorption coefficient of the mean permittivity (left), and the reflectance face on as a mean over polarisations, smoothed by 0.05 eV (middle), moved up by 1.23 eV to HSE06's gap. Yellow marks the visible range. The square is the colour of daylight after 10 µm of the crystal, with no loss to reflection.

Daylight that has passed 10 µm of the crystal has the CIELAB coordinates L* 100, a* 0, b* 0, which is colourless. With no shift it has L* 100, a* -11, b* 22, which is yellow-green. Daylight and the eye are the CIE's standards, D65 and the observer of 1931. Excitons, which are left out, absorb below the gap, and so could colour it.

These are the most prominent peaks of the mean ε₂ between bands below 14 eV, after smoothing by 0.1 eV. The shares are those of the transitions within 0.25 eV of each, by the shells on which they start and end.

| Energy (eV) | ε₂ | Largest shares |
| --- | --- | --- |
| 6.54 | 1.02 | O p → Hg s 39% and O p → O p 32% |
| 10.64 | 2.89 | O p → B p 34%, O p → O p 26% and O p → Hg p 11% |

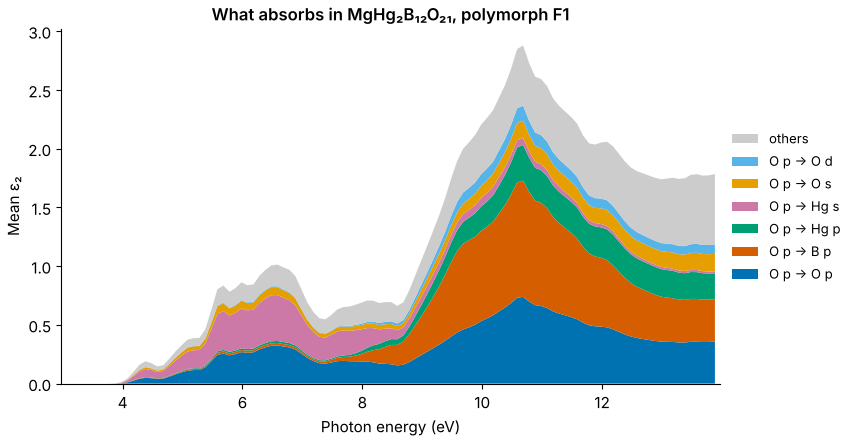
The mean ε₂, moved up by 1.23 eV to HSE06's gap, smoothed by 0.1 eV and split by the shells on which its transitions start and end. The shares are those at the coarser mesh's points, by the states' weights in the atoms' spheres.

#### Energy loss and films

A fast electron loses energy in proportion to −Im(1/ε), which peaks at a plasmon, where ε₁ passes through zero. A peak at which ε₁ stays far from zero comes from transitions between bands, and the main plasmon can lie above the range shown. Local fields, which are left out, move such peaks, and transitions above 30 eV count here only by their static part. The curve is highest near the end of its range, and isn't reliable there, since local fields can damp such a rise strongly and the calculated bands are running out.

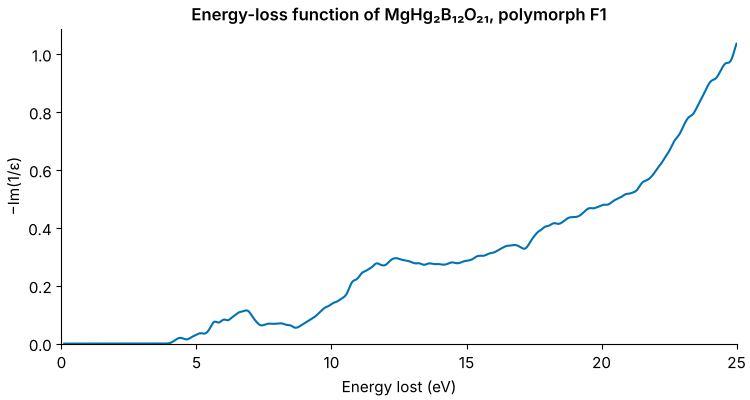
The loss function of the mean permittivity, as fast electrons would see it at small angles, moved up by 1.23 eV to HSE06's gap, smoothed by 0.1 eV.

A free-standing film of thickness d passes the share |(1 − r²) e^(iδ) / (1 − r² e^(2iδ))|² of the light, with r = (√ε − 1)/(√ε + 1) and δ = 2π √ε d/λ. The table gives it in %, for the mean permittivity.

| Wavelength (nm) | 50 nm | 200 nm | 1000 nm |
| --- | --- | --- | --- |
| 193 | 38.6 | 2.7 | 0.0 |
| 248 | 67.6 | 37.9 | 1.1 |
| 355 | 76.7 | 97.7 | 77.1 |
| 405 | 78.8 | 81.5 | 86.1 |
| 486 | 82.4 | 81.3 | 92.5 |
| 589 | 86.3 | 96.6 | 80.0 |
| 656 | 88.2 | 100.0 | 100.0 |
| 1064 | 94.7 | 81.5 | 99.0 |
| 1550 | 97.4 | 80.6 | 97.6 |
| 2500 | 99.0 | 88.1 | 85.7 |

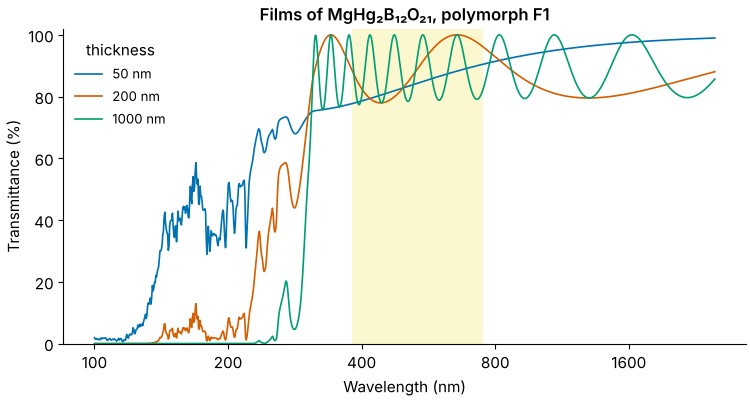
The transmittance of free-standing films of fine grains, with their interference fringes, moved up by 1.23 eV to HSE06's gap. Yellow marks the visible range.

#### Refractive index

Under the gap the principal indices are the roots of the tensor's eigenvalues, and the birefringence is the greatest less the least. The lattice's part, which lowers the index in the infrared, is left out.

| Wavelength (nm) | Least | Middle | Greatest | Mean | Birefringence |
| --- | --- | --- | --- | --- | --- |
| 355 | 1.632 | 1.691 | 1.762 | 1.695 | 0.130 |
| 405 | 1.616 | 1.671 | 1.733 | 1.674 | 0.117 |
| 486 | 1.603 | 1.654 | 1.711 | 1.656 | 0.108 |
| 589 | 1.594 | 1.643 | 1.697 | 1.645 | 0.103 |
| 656 | 1.591 | 1.639 | 1.692 | 1.641 | 0.101 |
| 1064 | 1.582 | 1.629 | 1.679 | 1.630 | 0.097 |
| 1550 | 1.580 | 1.625 | 1.675 | 1.627 | 0.095 |
| 2500 | 1.578 | 1.624 | 1.673 | 1.625 | 0.095 |
| 5000 | 1.578 | 1.623 | 1.672 | 1.624 | 0.095 |

The Abbe number is (n₅₈₉ − 1)/(n₄₈₆ − n₆₅₆) = 0.6449/0.01556 = 41. Infrared phonons and excitons, which are missing, would both lower it.

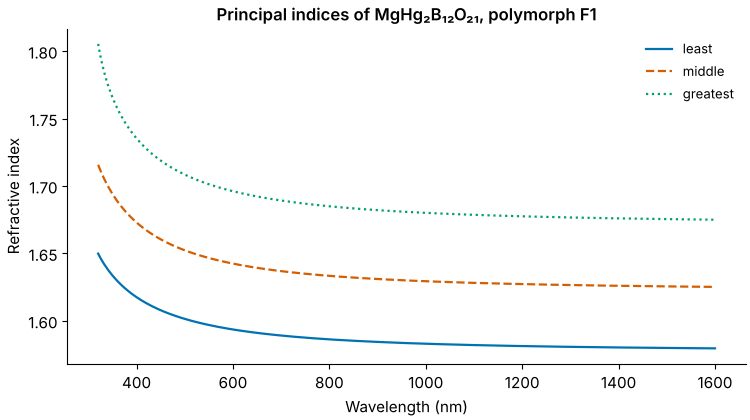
The three principal refractive indices where the crystal doesn't absorb by direct transitions, moved up by 1.23 eV to HSE06's gap. The lattice's part is left out.

Up to 2.98 eV the mean permittivity fits Sellmeier's form n² = 1.9778 + 0.6609 λ²/(λ² − 0.03263), with λ in µm, and misses by 8.6e-05 as a root mean square. From it come the group index, n − λ dn/dλ, and the dispersion of the group velocity, λ³/(2πc²) d²n/dλ². The lattice's part, which turns the dispersion negative in the infrared, is left out.

| Wavelength (nm) | Index | Group index | Dispersion (fs²/mm) |
| --- | --- | --- | --- |
| 486 | 1.657 | 1.731 | 230 |
| 589 | 1.645 | 1.691 | 163 |
| 656 | 1.641 | 1.677 | 137 |
| 1064 | 1.630 | 1.643 | 73 |
| 1550 | 1.627 | 1.633 | 47 |
| 2500 | 1.625 | 1.628 | 29 |

#### Excitons

The band structure's run gave the edges' curvatures along x, y and z, as inverse masses in units of the free electron's: 0.304, 0.210, 0.084 for holes and 1.281, 1.249, 0.966 for electrons. Their means are 0.199 and 1.165, so the reduced mass is μ = 1/(0.199 + 1.165) = 0.733. With the electronic permittivity ε = 2.64, the hydrogen model binds an exciton by 13.606 eV × μ/ε² = 1432 meV, at a radius of 0.529 Å × ε/μ = 1.9 Å. That radius is under 8 Å, the least at which the model is trusted here, so the number only says that the exciton is tightly bound.

#### As a solar absorber

A film of thickness d with a mirror behind it absorbs the share 1 − exp(−2αd) of each energy in the standard spectrum AM1.5G (ASTM G173, 1000 W/m²), which gives its short-circuit current J. Its dark current is taken as the emission of a perfect absorber with its gap of 3.9703 eV, without spin–orbit coupling, at 300 K: J₀ = 2πq (kT)³ (x² + 2x + 2) exp(−x)/(h³c²) = 1.31e-60 mA/cm², with q the electron's charge and x the gap over kT. So a weak edge lowers the current, and isn't allowed to raise the open-circuit voltage, V = kT ln(J/J₀ + 1)/q. The efficiency is the greatest power on the diode's curve, J × V × the fill factor, over the sunlight's. All the sunlight above the gap would give 0.0 mA/cm² and 0.0%, which is Shockley and Queisser's limit. Defects, reflection and transport are left out.

| Thickness (nm) | J (mA/cm²) | Share of the light above the gap (%) | V (V) | Fill factor | Efficiency (%) |
| --- | --- | --- | --- | --- | --- |
| 50 | 0.00 | 1 | 3.318 | 0.955 | 0.0 |
| 100 | 0.00 | 2 | 3.335 | 0.955 | 0.0 |
| 200 | 0.00 | 3 | 3.353 | 0.955 | 0.0 |
| 500 | 0.00 | 7 | 3.375 | 0.955 | 0.0 |
| 1000 | 0.00 | 12 | 3.390 | 0.955 | 0.0 |
| 2000 | 0.00 | 21 | 3.403 | 0.956 | 0.0 |
| 5000 | 0.00 | 37 | 3.418 | 0.956 | 0.0 |

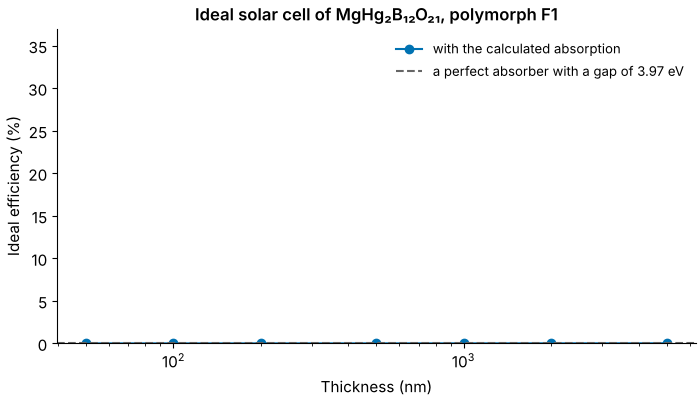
An ideal solar cell's efficiency against the film's thickness, with two passes of the light and a perfect absorber's dark current.

#### Error bars

Each value was found again from the coarser mesh's spectrum, and with the gap raised by its own error bar. Its error bar is the root of the sum of the two changes' squares. That covers the sampling of the Brillouin zone alone. The last column has each value with r²SCAN+rVV10's own gap, and so shows how much it hangs on the functional. Neither covers excitons, local fields or the lattice's motion.

|  | Finer mesh | Coarser mesh | Gap raised by its error bar | ± | With no shift |
| --- | --- | --- | --- | --- | --- |
| Mean electronic permittivity after the shift | 2.639 | 2.638 | 2.639 | 0.000 | 2.833 |
| Least principal permittivity | 2.488 | 2.488 | 2.488 | 0.001 | 2.652 |
| Greatest principal permittivity | 2.795 | 2.795 | 2.795 | 0.000 | 3.022 |
| Mean index at 589 nm | 1.6449 | 1.6447 | 1.6448 | 0.0002 | 1.7206 |
| Birefringence at 589 nm without local fields | 0.1029 | 0.1029 | 0.1029 | 0.0000 | 0.1309 |
| Abbe number | 41.5 | 41.6 | 41.5 | 0.1 | 20.6 |
| Energy at which absorption first reaches 1 per µm (eV) | 4.170 | 4.210 | 4.171 | 0.040 | 2.983 |
| Absorption 0.5 eV above the least direct gap (1/µm) | 2.50 | 2.85 | 2.50 | 0.35 | 1.79 |
| Absorption 1 eV above the least direct gap (1/µm) | 4.05 | 4.28 | 4.05 | 0.23 | 3.01 |
| Ideal solar efficiency of a 500 nm film (%) | 0.00 | 0.00 | 0.00 | 0.00 | 4.35 |
| Ideal solar efficiency of a 2 µm film (%) | 0.01 | 0.00 | 0.01 | 0.00 | 6.28 |
| Solar limit of a perfect absorber with the same gap (%) | 0.03 | 0.03 | 0.03 | 0.00 | 8.14 |
| Reflectance at 589 nm (%) | 5.95 | 5.95 | 5.95 | 0.00 | 7.02 |

The error bar of HSE06's gaps is the 0.0006 eV between its two meshes, and covers the mesh alone.

#### Limits

The shift rests on HSE06. Another hybrid can give another gap, which the error bars don't cover.

The exciton's radius is too small for the hydrogen model, so its binding is only a rough size.

Local fields differ between the axes, so they can change the birefringence by far more than its error bar here. A self-consistent response to a field includes them, and this spectrum doesn't.



Further known sources of error: the limited number of empty bands.

## The gap against temperature of MgHg2B12O21 in polymorph F1

Structure: F1-1 (P1), 36 atoms; these results are for that ordering alone

Atoms move even at 0 K, and that moves the band edges. The shift is found here by freezing the motion. In a supercell every phonon is given its root mean square amplitude at a temperature, with a random sign, and DFT gives the levels of that one arrangement. Each pattern of signs is calculated forward and reversed, which cancels every term that is odd in the displacements, and several patterns show how much is left of the cross terms between modes. The same signs serve at every temperature. Freezing the atoms is sound between levels that lie far more than a phonon's energy apart, and is rough for closer ones.

The levels are from VASP with r²SCAN+rVV10 at a cutoff of 500 eV. The density is summed at the one wave vector (¼, ¼, ¼) of the supercell, which can split degenerate levels a little, and the wave vectors of the band edges are added with no weight. The weighted point alone sets the Fermi level, so the occupations that VASP prints at the others mean nothing, and the edges are found by counting bands. Only differences from the same supercell at rest are used. A single edge's shift is measured from the cell's mean electrostatic potential, and only the gap's is free of that reference.

### The supercells and their phonons

A displaced supercell samples only the phonons whose waves fit it, so it should be wide in every direction. Among the multiples of the cell of its size, the roundest was taken, and a smaller one to show how much the size matters.

| Supercell | Atoms | Rows, in the cell's vectors | Lengths (Å) | Volume (Å³) |
| --- | --- | --- | --- | --- |
| Main | 144 | −1 1 0; 1 0 −1; −2 −1 −1 | 10.66, 11.14, 13.26 | 1522 |
| Small | 72 | −1 −1 0; 0 1 1; −1 0 −1 | 9.28, 9.38, 10.40 | 761 |

The phonons come from PET-MAD, a potential learned from r²SCAN, which is the one meant here unless another is named, by displacements of 0.02 Å at DFT's lattice. Its atoms were first relaxed, and moved by at most 0.051 Å. The modes are then laid on DFT's own positions. The main supercell has 429 modes besides the translations, all real. Their frequencies in THz are:

```
1.20 1.20 1.41 1.41 1.43 1.50 1.50 1.60 1.60 1.66 1.81 1.81 1.83 1.83 1.97 1.97
2.08 2.12 2.21 2.21 2.26 2.39 2.39 2.42 2.49 2.53 2.53 2.66 2.70 2.88 2.92 2.92
2.92 2.96 3.03 3.03 3.15 3.28 3.46 3.46 3.60 3.60 3.63 3.73 3.74 3.78 3.78 3.89
3.98 3.98 3.98 4.00 4.05 4.07 4.07 4.17 4.20 4.46 4.49 4.62 4.62 4.77 4.87 4.87
4.89 5.00 5.16 5.16 5.22 5.30 5.48 5.48 5.52 5.58 5.60 5.60 5.60 5.78 5.79 5.79
5.88 5.89 6.03 6.05 6.05 6.34 6.34 6.34 6.38 6.47 6.49 6.49 6.57 6.68 6.93 6.93
6.93 7.12 7.20 7.20 7.30 7.31 7.43 7.43 7.56 7.73 7.73 7.89 7.96 8.27 8.27 8.27
8.29 8.54 8.62 8.63 8.63 8.82 8.82 8.94 8.95 9.11 9.24 9.24 9.32 9.47 9.48 9.63
9.63 9.85 9.91 10.19 10.19 10.23 10.25 10.25 10.36 10.41 10.51 10.51 10.52 10.67 10.81 10.81
10.82 11.08 11.09 11.09 11.16 11.61 11.68 11.68 11.78 12.06 12.06 12.07 12.19 12.26 12.41 12.41
12.46 12.53 12.55 12.55 12.61 12.68 12.91 12.91 13.09 13.26 13.37 13.37 13.60 13.79 13.89 13.89
13.93 14.24 14.24 14.27 14.34 14.51 14.51 14.59 14.72 14.72 14.93 14.93 15.02 15.47 15.49 15.61
15.61 15.70 15.80 15.80 15.97 16.24 16.24 16.32 16.66 16.76 16.89 16.95 16.95 17.00 17.19 17.19
17.27 17.56 17.56 17.58 17.63 17.75 17.94 18.03 18.03 18.05 18.18 18.18 18.45 18.48 18.50 18.50
18.55 18.70 18.75 18.75 18.79 18.95 18.95 18.99 19.03 19.10 19.31 19.32 19.32 19.42 19.52 19.52
19.62 19.67 19.76 19.76 19.82 19.93 20.00 20.00 20.05 20.05 20.14 20.14 20.15 20.32 20.36 20.43
20.43 20.61 20.61 20.67 20.75 20.79 20.92 20.92 21.05 21.07 21.32 21.35 21.35 21.41 21.46 21.58
21.58 21.79 21.95 22.05 22.05 22.60 22.61 22.61 22.66 22.83 22.83 22.85 22.91 23.66 23.87 23.87
23.92 24.13 24.13 24.21 24.54 24.59 24.59 24.78 24.78 25.40 25.68 25.68 25.96 25.97 26.37 26.37
26.58 26.59 26.62 26.62 26.67 27.00 27.04 27.04 27.12 27.39 27.42 27.49 27.49 27.59 28.00 28.00
28.30 28.51 28.72 28.72 28.86 29.55 29.55 29.58 29.71 30.00 30.26 30.26 30.30 30.84 30.88 30.95
30.95 31.46 31.58 31.58 31.84 32.25 32.29 32.37 32.37 32.57 32.65 32.78 32.78 33.60 33.60 33.60
33.64 34.42 34.80 34.84 34.84 35.18 35.43 35.43 35.48 36.76 36.81 36.81 36.89 37.65 37.74 37.74
37.78 37.84 38.09 38.09 38.17 38.73 38.83 38.87 38.87 39.13 39.34 39.34 39.47 39.53 39.66 39.66
39.81 39.91 40.02 40.02 40.16 40.37 40.65 40.65 40.70 40.77 40.82 40.97 40.97 41.13 41.21 41.21
41.27 41.36 41.39 41.39 41.46 41.60 41.64 41.79 41.79 42.04 42.07 42.11 42.11 42.65 42.73 42.73
42.83 43.18 43.54 43.80 43.80 44.01 44.16 44.26 44.26 44.35 44.54 45.16 45.16
```

A mode of angular frequency ω has the mean square amplitude σ² = (ħ/2ω) coth(ħω/2kT), in coordinates weighted by the square root of the mass. Summed over the modes, that gives each element's root mean square displacement along one axis, in pm:

| T (K) | B | O | Mg | Hg |
| --- | --- | --- | --- | --- |
| 0 | 5.4 | 5.9 | 5.1 | 3.4 |
| 75 | 5.8 | 6.4 | 5.3 | 4.8 |
| 150 | 6.7 | 7.6 | 6.0 | 6.5 |
| 300 | 8.4 | 10.0 | 7.7 | 9.1 |
| 600 | 11.2 | 13.7 | 10.5 | 12.8 |

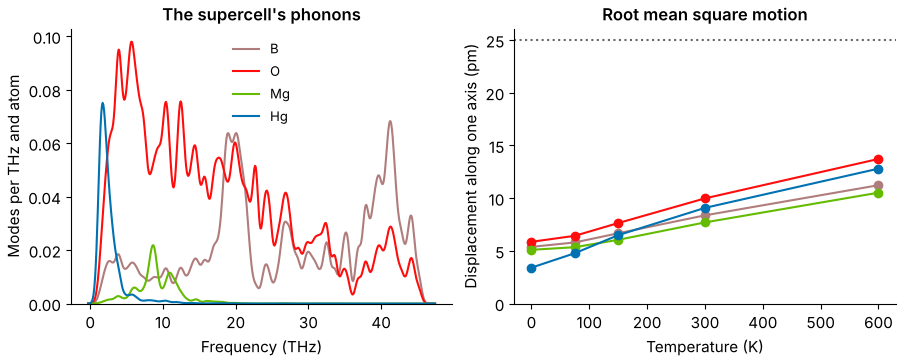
The phonons from which the supercell of 144 atoms is displaced, divided among the elements by their shares of each mode's kinetic energy (left), and each element's harmonic motion (right). Temperatures at which any element passes the dotted line aren't used.

Harmonic motion is taken as a guide only up to 25 pm, and the supercells are displaced as at 0, 300 and 600 K.

### The main supercell, of 144 atoms

At rest its 816 electrons fill 408 bands. VASP's settings, its cycles and its levels round the gap were:

```
ENCUT = 500
EDIFF = 4.32e-05
NBANDS = 538
ISMEAR = 0
SIGMA = 0.02
METAGGA = R2SCAN
LUSE_VDW = True
BPARAM = 11.95
CPARAM = 0.0093
ISYM = -1
```

```
       N       E                     dE             d eps       ncg     rms          rms(c)
DAV:   1    -0.157998557153E+04   -0.15800E+04   -0.26549E+01  2610   0.168E+01    0.485E+00
DAV:   2    -0.157967957770E+04    0.30599E+00   -0.12476E+00  3180   0.379E+00    0.283E+00
DAV:   3    -0.157967953165E+04    0.46052E-04   -0.37739E-01  3180   0.146E+00    0.126E+00
DAV:   4    -0.157968181064E+04   -0.22790E-02   -0.53736E-02  3240   0.713E-01    0.606E-01
DAV:   5    -0.157968118008E+04    0.63056E-03   -0.63849E-03  3075   0.201E-01    0.176E-01
DAV:   6    -0.157968112233E+04    0.57749E-04   -0.18928E-03  3240   0.142E-01    0.839E-02
DAV:   7    -0.157968121889E+04   -0.96557E-04   -0.17475E-04  2220   0.385E-02    0.294E-02
DAV:   8    -0.157968121333E+04    0.55532E-05   -0.16016E-05  1440   0.208E-02    0.196E-02
DAV:   9    -0.157968121711E+04   -0.37788E-05   -0.14828E-05  1440   0.131E-02    0.645E-03
DAV:  10    -0.157968121678E+04    0.33381E-06   -0.77666E-06  1350   0.125E-02    0.223E-03
DAV:  11    -0.157968121850E+04   -0.17239E-05   -0.29717E-06  1350   0.586E-03    0.201E-03
DAV:  12    -0.157968121876E+04   -0.25929E-06   -0.13282E-06  1350   0.494E-03
   1 F= -.15796812E+04 E0= -.15796812E+04  d E =-.435231E-78
```

```
 k-point     2 :       0.0000    0.0000    0.0000
  band No.  band energies     occupation
    403       1.0377      2.00000
    404       1.0377      2.00000
    405       1.2296      2.00000
    406       1.3874      2.00000
    407       1.3874      2.00000
    408       1.4904      2.00000
    409       4.2279      0.00000
    410       4.7571      0.00000
    411       4.7571      0.00000
    412       5.0032      0.00000
    413       5.6715      0.00000
    414       5.7110      0.00000
```

In the supercell's zone the valence edge lies at Γ, and the conduction edge at Γ. The gap at rest is 4.2279 − 1.4904 = 2.7375 eV, the energy is −1579.6812 eV, and the root mean square force 0.010 eV/Å.

Vibrations mix levels that are closer than a phonon's energy, which here reaches 187 meV. So each edge is followed as the mean of a group of levels, cut off at the widest spacing that starts within 100 meV of the edge and ends beyond 35 meV. That is one level for the valence edge, at 1.4904 eV, and one level for the conduction edge, at 4.2279 eV. Their separation at rest is 2.7375 eV, and its change is taken as the gap's shift.

#### Main supercell at 0 K

Pattern 1, forward: 12 cycles, energy −1571.0916 eV, root mean square force 1.419 eV/Å.

```
 k-point     2 :       0.0000    0.0000    0.0000
  band No.  band energies     occupation
    403       1.2326      2.00000
    404       1.3682      2.00000
    405       1.4142      2.00000
    406       1.5067      2.00000
    407       1.5987      2.00000
    408       1.7413      2.00000
    409       4.2384      0.00000
    410       4.6147      0.00000
    411       4.8493      0.00000
    412       5.0028      0.00000
    413       5.7763      0.00000
    414       5.8925      0.00000
```

Pattern 1, reversed: 12 cycles, energy −1571.0196 eV, root mean square force 1.436 eV/Å.

```
 k-point     2 :       0.0000    0.0000    0.0000
  band No.  band energies     occupation
    403       1.1672      2.00000
    404       1.2409      2.00000
    405       1.2616      2.00000
    406       1.3333      2.00000
    407       1.4473      2.00000
    408       1.5213      2.00000
    409       4.1214      0.00000
    410       4.5978      0.00000
    411       4.7855      0.00000
    412       5.0158      0.00000
    413       5.4315      0.00000
    414       5.5424      0.00000
```

Pattern 2, forward: 12 cycles, energy −1571.0695 eV, root mean square force 1.413 eV/Å.

```
 k-point     2 :       0.0000    0.0000    0.0000
  band No.  band energies     occupation
    403       1.2180      2.00000
    404       1.2554      2.00000
    405       1.2845      2.00000
    406       1.4611      2.00000
    407       1.5334      2.00000
    408       1.7557      2.00000
    409       4.1015      0.00000
    410       4.6167      0.00000
    411       4.6889      0.00000
    412       5.0675      0.00000
    413       5.4189      0.00000
    414       5.5299      0.00000
```

Pattern 2, reversed: 12 cycles, energy −1571.0496 eV, root mean square force 1.436 eV/Å.

```
 k-point     2 :       0.0000    0.0000    0.0000
  band No.  band energies     occupation
    403       1.1149      2.00000
    404       1.1413      2.00000
    405       1.1770      2.00000
    406       1.3594      2.00000
    407       1.5361      2.00000
    408       1.6284      2.00000
    409       4.2130      0.00000
    410       4.6858      0.00000
    411       4.8850      0.00000
    412       5.1391      0.00000
    413       5.6746      0.00000
    414       5.8142      0.00000
```

Pattern 3, forward: 12 cycles, energy −1570.9328 eV, root mean square force 1.449 eV/Å.

```
 k-point     2 :       0.0000    0.0000    0.0000
  band No.  band energies     occupation
    403       1.1838      2.00000
    404       1.2334      2.00000
    405       1.3095      2.00000
    406       1.3648      2.00000
    407       1.4454      2.00000
    408       1.5750      2.00000
    409       4.1508      0.00000
    410       4.6284      0.00000
    411       4.8862      0.00000
    412       5.2290      0.00000
    413       5.4657      0.00000
    414       5.7050      0.00000
```

Pattern 3, reversed: 12 cycles, energy −1571.2041 eV, root mean square force 1.404 eV/Å.

```
 k-point     2 :       0.0000    0.0000    0.0000
  band No.  band energies     occupation
    403       1.3279      2.00000
    404       1.3685      2.00000
    405       1.4506      2.00000
    406       1.4656      2.00000
    407       1.5900      2.00000
    408       1.7077      2.00000
    409       4.0707      0.00000
    410       4.5207      0.00000
    411       4.8126      0.00000
    412       5.0988      0.00000
    413       5.3413      0.00000
    414       5.4430      0.00000
```

| Pattern | Separation, forward (eV) | Reversed (eV) | Their mean (eV) | Less that at rest (meV) | Valence edge's shift (meV) | Conduction edge's shift (meV) |
| --- | --- | --- | --- | --- | --- | --- |
| 1 | 2.4971 | 2.6001 | 2.5486 | −188.9 | +140.9 | −48.0 |
| 2 | 2.3458 | 2.5846 | 2.4652 | −272.3 | +201.7 | −70.7 |
| 3 | 2.5758 | 2.3630 | 2.4694 | −268.1 | +151.0 | −117.1 |

The mean shift of the gap is −243.1 meV, with a standard error of 27.1 meV over the 3 patterns.

#### Main supercell at 300 K

Pattern 1, forward: 12 cycles, energy −1569.4177 eV, root mean square force 1.412 eV/Å.

```
 k-point     2 :       0.0000    0.0000    0.0000
  band No.  band energies     occupation
    403       1.2326      2.00000
    404       1.4366      2.00000
    405       1.4385      2.00000
    406       1.5140      2.00000
    407       1.5986      2.00000
    408       1.7856      2.00000
    409       4.2202      0.00000
    410       4.5770      0.00000
    411       4.8284      0.00000
    412       5.1011      0.00000
    413       5.7741      0.00000
    414       5.8945      0.00000
```

Pattern 1, reversed: 12 cycles, energy −1569.2881 eV, root mean square force 1.438 eV/Å.

```
 k-point     2 :       0.0000    0.0000    0.0000
  band No.  band energies     occupation
    403       1.1516      2.00000
    404       1.2544      2.00000
    405       1.2728      2.00000
    406       1.3319      2.00000
    407       1.4777      2.00000
    408       1.5154      2.00000
    409       4.0915      0.00000
    410       4.5699      0.00000
    411       4.8063      0.00000
    412       5.0398      0.00000
    413       5.4556      0.00000
    414       5.5431      0.00000
```

Pattern 2, forward: 12 cycles, energy −1569.1801 eV, root mean square force 1.410 eV/Å.

```
 k-point     2 :       0.0000    0.0000    0.0000
  band No.  band energies     occupation
    403       1.2786      2.00000
    404       1.2944      2.00000
    405       1.3563      2.00000
    406       1.4955      2.00000
    407       1.6047      2.00000
    408       1.8366      2.00000
    409       4.0300      0.00000
    410       4.5266      0.00000
    411       4.7048      0.00000
    412       5.0885      0.00000
    413       5.3664      0.00000
    414       5.4790      0.00000
```

Pattern 2, reversed: 12 cycles, energy −1569.1332 eV, root mean square force 1.457 eV/Å.

```
 k-point     2 :       0.0000    0.0000    0.0000
  band No.  band energies     occupation
    403       1.1573      2.00000
    404       1.1844      2.00000
    405       1.2174      2.00000
    406       1.3742      2.00000
    407       1.5919      2.00000
    408       1.6797      2.00000
    409       4.1838      0.00000
    410       4.6720      0.00000
    411       4.9139      0.00000
    412       5.2280      0.00000
    413       5.6641      0.00000
    414       5.7798      0.00000
```

Pattern 3, forward: 12 cycles, energy −1569.1137 eV, root mean square force 1.463 eV/Å.

```
 k-point     2 :       0.0000    0.0000    0.0000
  band No.  band energies     occupation
    403       1.2310      2.00000
    404       1.2360      2.00000
    405       1.2875      2.00000
    406       1.3904      2.00000
    407       1.5020      2.00000
    408       1.6344      2.00000
    409       4.1680      0.00000
    410       4.6371      0.00000
    411       4.9355      0.00000
    412       5.3337      0.00000
    413       5.4305      0.00000
    414       5.7930      0.00000
```

Pattern 3, reversed: 12 cycles, energy −1569.6232 eV, root mean square force 1.405 eV/Å.

```
 k-point     2 :       0.0000    0.0000    0.0000
  band No.  band energies     occupation
    403       1.2949      2.00000
    404       1.3728      2.00000
    405       1.4220      2.00000
    406       1.5163      2.00000
    407       1.6332      2.00000
    408       1.7654      2.00000
    409       4.0376      0.00000
    410       4.4740      0.00000
    411       4.8457      0.00000
    412       5.0923      0.00000
    413       5.3251      0.00000
    414       5.4137      0.00000
```

| Pattern | Separation, forward (eV) | Reversed (eV) | Their mean (eV) | Less that at rest (meV) | Valence edge's shift (meV) | Conduction edge's shift (meV) |
| --- | --- | --- | --- | --- | --- | --- |
| 1 | 2.4346 | 2.5761 | 2.5053 | −232.1 | +160.1 | −72.0 |
| 2 | 2.1934 | 2.5041 | 2.3487 | −388.7 | +267.8 | −121.0 |
| 3 | 2.5336 | 2.2722 | 2.4029 | −334.6 | +209.5 | −125.1 |

The mean shift of the gap is −318.5 meV, with a standard error of 45.9 meV over the 3 patterns.

#### Main supercell at 600 K

Pattern 1, forward: 12 cycles, energy −1565.2015 eV, root mean square force 1.507 eV/Å.

```
 k-point     2 :       0.0000    0.0000    0.0000
  band No.  band energies     occupation
    403       1.2976      2.00000
    404       1.4920      2.00000
    405       1.5226      2.00000
    406       1.5859      2.00000
    407       1.6505      2.00000
    408       1.8699      2.00000
    409       4.1995      0.00000
    410       4.5316      0.00000
    411       4.8088      0.00000
    412       5.1902      0.00000
    413       5.7282      0.00000
    414       5.9810      0.00000
```

Pattern 1, reversed: 12 cycles, energy −1564.8015 eV, root mean square force 1.565 eV/Å.

```
 k-point     2 :       0.0000    0.0000    0.0000
  band No.  band energies     occupation
    403       1.2152      2.00000
    404       1.2676      2.00000
    405       1.3432      2.00000
    406       1.3893      2.00000
    407       1.5285      2.00000
    408       1.5454      2.00000
    409       4.0323      0.00000
    410       4.5293      0.00000
    411       4.8284      0.00000
    412       5.0463      0.00000
    413       5.4386      0.00000
    414       5.5409      0.00000
```

Pattern 2, forward: 12 cycles, energy −1564.3564 eV, root mean square force 1.532 eV/Å.

```
 k-point     2 :       0.0000    0.0000    0.0000
  band No.  band energies     occupation
    403       1.3702      2.00000
    404       1.4164      2.00000
    405       1.5017      2.00000
    406       1.5555      2.00000
    407       1.7354      2.00000
    408       1.9251      2.00000
    409       3.9468      0.00000
    410       4.4553      0.00000
    411       4.7176      0.00000
    412       5.1116      0.00000
    413       5.2889      0.00000
    414       5.4415      0.00000
```

Pattern 2, reversed: 12 cycles, energy −1564.4912 eV, root mean square force 1.590 eV/Å.

```
 k-point     2 :       0.0000    0.0000    0.0000
  band No.  band energies     occupation
    403       1.2549      2.00000
    404       1.2658      2.00000
    405       1.3085      2.00000
    406       1.4093      2.00000
    407       1.6521      2.00000
    408       1.7378      2.00000
    409       4.1382      0.00000
    410       4.6844      0.00000
    411       4.9536      0.00000
    412       5.3133      0.00000
    413       5.6216      0.00000
    414       5.8311      0.00000
```

Pattern 3, forward: 12 cycles, energy −1564.5693 eV, root mean square force 1.589 eV/Å.

```
 k-point     2 :       0.0000    0.0000    0.0000
  band No.  band energies     occupation
    403       1.2776      2.00000
    404       1.3160      2.00000
    405       1.3460      2.00000
    406       1.4613      2.00000
    407       1.5727      2.00000
    408       1.7331      2.00000
    409       4.1738      0.00000
    410       4.6227      0.00000
    411       4.9977      0.00000
    412       5.3621      0.00000
    413       5.4471      0.00000
    414       5.8709      0.00000
```

Pattern 3, reversed: 12 cycles, energy −1565.6589 eV, root mean square force 1.502 eV/Å.

```
 k-point     2 :       0.0000    0.0000    0.0000
  band No.  band energies     occupation
    403       1.3122      2.00000
    404       1.4157      2.00000
    405       1.4590      2.00000
    406       1.6152      2.00000
    407       1.7516      2.00000
    408       1.8493      2.00000
    409       3.9917      0.00000
    410       4.4128      0.00000
    411       4.8988      0.00000
    412       5.0710      0.00000
    413       5.3054      0.00000
    414       5.3913      0.00000
```

| Pattern | Separation, forward (eV) | Reversed (eV) | Their mean (eV) | Less that at rest (meV) | Valence edge's shift (meV) | Conduction edge's shift (meV) |
| --- | --- | --- | --- | --- | --- | --- |
| 1 | 2.3296 | 2.4869 | 2.4082 | −329.3 | +217.3 | −112.0 |
| 2 | 2.0217 | 2.4004 | 2.2111 | −526.4 | +341.1 | −185.4 |
| 3 | 2.4407 | 2.1424 | 2.2915 | −445.9 | +300.8 | −145.2 |

The mean shift of the gap is −433.9 meV, with a standard error of 57.2 meV over the 3 patterns.

### The small supercell, of 72 atoms

At rest its 408 electrons fill 204 bands. VASP's settings, its cycles and its levels round the gap were:

```
ENCUT = 500
EDIFF = 2.16e-05
NBANDS = 269
ISMEAR = 0
SIGMA = 0.02
METAGGA = R2SCAN
LUSE_VDW = True
BPARAM = 11.95
CPARAM = 0.0093
ISYM = -1
```

```
       N       E                     dE             d eps       ncg     rms          rms(c)
DAV:   1    -0.789964427254E+03   -0.78996E+03   -0.12351E+01  1290   0.162E+01    0.322E+00
DAV:   2    -0.789887316379E+03    0.77111E-01   -0.60050E-01  1635   0.378E+00    0.209E+00
DAV:   3    -0.789885206863E+03    0.21095E-02   -0.16703E-01  1620   0.157E+00    0.843E-01
DAV:   4    -0.789884794938E+03    0.41193E-03   -0.17382E-02  1680   0.627E-01    0.436E-01
DAV:   5    -0.789885135516E+03   -0.34058E-03   -0.28559E-03  1320   0.196E-01    0.739E-02
DAV:   6    -0.789885092146E+03    0.43370E-04   -0.35929E-04  1605   0.951E-02    0.495E-02
DAV:   7    -0.789885124323E+03   -0.32177E-04   -0.56451E-05  1020   0.307E-02    0.240E-02
DAV:   8    -0.789885130368E+03   -0.60447E-05   -0.14301E-05   720   0.186E-02    0.958E-03
DAV:   9    -0.789885130026E+03    0.34201E-06   -0.82499E-06   720   0.131E-02    0.431E-03
DAV:  10    -0.789885129205E+03    0.82052E-06   -0.33838E-06   720   0.900E-03    0.231E-03
DAV:  11    -0.789885128726E+03    0.47975E-06   -0.14064E-06   720   0.668E-03    0.900E-04
DAV:  12    -0.789885128468E+03    0.25760E-06   -0.71828E-07   720   0.377E-03
   1 F= -.78988513E+03 E0= -.78988513E+03  d E =0.000000E+00
```

```
 k-point     2 :       0.0000    0.0000    0.0000
  band No.  band energies     occupation
    199       0.8605      2.00000
    200       1.0045      2.00000
    201       1.0095      2.00000
    202       1.0227      2.00000
    203       1.2266      2.00000
    204       1.4884      2.00000
    205       4.2295      0.00000
    206       5.0064      0.00000
    207       5.6701      0.00000
    208       5.9347      0.00000
    209       7.4994      0.00000
    210       7.8522      0.00000
```

In the supercell's zone the valence edge lies at Γ, and the conduction edge at Γ. The gap at rest is 4.2295 − 1.4884 = 2.7411 eV, the energy is −789.8851 eV, and the root mean square force 0.011 eV/Å.

Vibrations mix levels that are closer than a phonon's energy, which here reaches 184 meV. So each edge is followed as the mean of a group of levels, cut off at the widest spacing that starts within 100 meV of the edge and ends beyond 35 meV. That is one level for the valence edge, at 1.4884 eV, and one level for the conduction edge, at 4.2295 eV. Their separation at rest is 2.7411 eV, and its change is taken as the gap's shift.

#### Small supercell at 300 K

Pattern 1, forward: 12 cycles, energy −784.4201 eV, root mean square force 1.477 eV/Å.

```
 k-point     2 :       0.0000    0.0000    0.0000
  band No.  band energies     occupation
    199       0.9732      2.00000
    200       1.0214      2.00000
    201       1.1330      2.00000
    202       1.1502      2.00000
    203       1.2260      2.00000
    204       1.6222      2.00000
    205       4.4167      0.00000
    206       5.3827      0.00000
    207       5.8401      0.00000
    208       6.1924      0.00000
    209       7.3800      0.00000
    210       7.8545      0.00000
```

Pattern 1, reversed: 12 cycles, energy −784.8535 eV, root mean square force 1.420 eV/Å.

```
 k-point     2 :       0.0000    0.0000    0.0000
  band No.  band energies     occupation
    199       1.0374      2.00000
    200       1.1285      2.00000
    201       1.1522      2.00000
    202       1.2425      2.00000
    203       1.3755      2.00000
    204       1.8523      2.00000
    205       3.9439      0.00000
    206       4.6548      0.00000
    207       5.4589      0.00000
    208       5.8022      0.00000
    209       7.0078      0.00000
    210       7.2400      0.00000
```

Pattern 2, forward: 12 cycles, energy −784.5668 eV, root mean square force 1.527 eV/Å.

```
 k-point     2 :       0.0000    0.0000    0.0000
  band No.  band energies     occupation
    199       1.0998      2.00000
    200       1.1138      2.00000
    201       1.2229      2.00000
    202       1.3261      2.00000
    203       1.5184      2.00000
    204       1.5765      2.00000
    205       4.5014      0.00000
    206       5.5259      0.00000
    207       5.7672      0.00000
    208       6.2755      0.00000
    209       6.9789      0.00000
    210       7.4998      0.00000
```

Pattern 2, reversed: 12 cycles, energy −784.7827 eV, root mean square force 1.326 eV/Å.

```
 k-point     2 :       0.0000    0.0000    0.0000
  band No.  band energies     occupation
    199       1.0008      2.00000
    200       1.0506      2.00000
    201       1.1112      2.00000
    202       1.2202      2.00000
    203       1.3377      2.00000
    204       1.6642      2.00000
    205       4.0076      0.00000
    206       4.6123      0.00000
    207       5.7031      0.00000
    208       5.8021      0.00000
    209       7.4221      0.00000
    210       7.6836      0.00000
```

| Pattern | Separation, forward (eV) | Reversed (eV) | Their mean (eV) | Less that at rest (meV) | Valence edge's shift (meV) | Conduction edge's shift (meV) |
| --- | --- | --- | --- | --- | --- | --- |
| 1 | 2.7945 | 2.0916 | 2.4430 | −298.1 | +248.9 | −49.2 |
| 2 | 2.9249 | 2.3434 | 2.6341 | −106.9 | +132.0 | +25.0 |

The mean shift of the gap is −202.5 meV, with a standard error of 95.6 meV over the 2 patterns.

### Wider groups of levels

Displacements also make the edge's levels repel those a little further out. That narrows the gap in the real crystal too, but a supercell holds only a few of those levels, and one that happens to lie close can push far too hard. In a flat band the outermost level is also just that of the site which the displacements favour most. The mean of a wider group, cut off at the widest spacing between 0.15 and 0.35 eV from the edge, has none of these effects among its own levels, real or not, though it keeps those with deeper ones, and may take in other bands that move differently. Its difference from the edge's own shift is counted as an error. In the main supercell the wide groups have 4 and 1 of the valence and conduction levels, whose means lie 2.8542 eV apart at rest. In the small supercell the wide groups have 1 and 1 of the valence and conduction levels, whose means lie 2.7411 eV apart at rest.

| Supercell | T (K) | Pattern | Separation, forward (eV) | Reversed (eV) | Their mean less that at rest (meV) |
| --- | --- | --- | --- | --- | --- |
| Main | 0 | 1 | 2.6732 | 2.7305 | −152.3 |
| Main | 0 | 2 | 2.5928 | 2.7878 | −163.9 |
| Main | 0 | 3 | 2.7271 | 2.5172 | −232.0 |
| Main | 300 | 1 | 2.6360 | 2.6921 | −190.2 |
| Main | 300 | 2 | 2.4567 | 2.7180 | −266.8 |
| Main | 300 | 3 | 2.7144 | 2.4534 | −270.3 |
| Main | 600 | 1 | 2.5423 | 2.5807 | −292.7 |
| Main | 600 | 2 | 2.2674 | 2.6113 | −414.9 |
| Main | 600 | 3 | 2.6455 | 2.3229 | −370.0 |
| Small | 300 | 1 | 2.7945 | 2.0916 | −298.1 |
| Small | 300 | 2 | 2.9249 | 2.3434 | −106.9 |

### The amplitudes against DFT's forces

The displaced supercells also test the amplitudes. DFT's forces F do the work W = −F·u against the displacements u, which for harmonic motion is twice the energy E above rest. So 2E − W/2 is the quadratic part of DFT's energy, which should equal the potential's harmonic energy, and W/2 − E is the quartic part.

| T (K) | Pattern | Potential's harmonic energy (eV) | E, mean of the pair (eV) | W, mean of the pair (eV) | Quadratic part (eV) | Quartic part (eV) |
| --- | --- | --- | --- | --- | --- | --- |
| 0 | 1 | 8.513 | 8.626 | 17.239 | 8.632 | −0.006 |
| 0 | 2 | 8.513 | 8.622 | 17.247 | 8.620 | 0.002 |
| 0 | 3 | 8.513 | 8.613 | 17.207 | 8.622 | −0.010 |
| 300 | 1 | 10.109 | 10.328 | 20.845 | 10.234 | 0.094 |
| 300 | 2 | 10.109 | 10.525 | 21.514 | 10.292 | 0.232 |
| 300 | 3 | 10.109 | 10.313 | 20.787 | 10.232 | 0.081 |
| 600 | 1 | 13.916 | 14.680 | 30.455 | 14.132 | 0.548 |
| 600 | 2 | 13.916 | 15.257 | 32.160 | 14.435 | 0.823 |
| 600 | 3 | 13.916 | 14.567 | 30.076 | 14.096 | 0.471 |

The mean work over twice the potential's mean harmonic energy is r = 1.012 at 0 K, r = 1.041 at 300 K and r = 1.110 at 600 K. A ratio above 1, from either part, means that DFT's own amplitudes would be smaller. Their squares, and with them the shift, go as 1/√r at 0 K and nearer to 1/r when warm.

### Polar waves longer than the supercell

A periodic supercell holds no wave longer than itself, and so misses the long-range field of those longitudinal optical phonons, which binds a free electron and a free hole. That part is added by Fröhlich's model, to lowest order, over a sphere of wave vectors with the volume of the supercell's zone. Its radius is q = (6π²/1522)^(1/3) = 0.3388 Å⁻¹. A phonon of energy ħω and strength s moves an edge of mass m into the gap by s (e²k/π) [(n + 1) arctan(q/k) + (n/2) ln|(q − k)/(q + k)|], where k = √(2mω/ħ), n is its Bose occupation and e² = 14.400 eV Å. The second term, for absorption, works against the first, so this part need not grow on warming. Its singularity at q = k is rounded off over a tenth of k.

The phonons and strengths are the poles of the inverse of the direction-averaged permittivity, from this structure's Born charges, modes at Γ and electronic permittivity, ε∞ = 2.862. Those three are taken from the calculation of the permittivity and Born charges, by perturbation theory and finite displacements. The strengths add up to 0.1862, which is 1/ε∞ less the inverse of the static permittivity. The bands' curvatures are second differences of VASP's r²SCAN levels in the relaxed structure, at each edge and 0.05 Å⁻¹ to either side of it:

| Inverse mass (1/mₑ) | Along x | Along y | Along z |
| --- | --- | --- | --- |
| Holes | 0.304 | 0.210 | 0.084 |
| Electrons | 1.281 | 1.249 | 0.966 |

The masses are the inverses of these, and are capped at 50 electron masses. An inverse mass under 0.1 means that the level moves by under 1 meV over that step, or the wrong way, so it shows little more than that the band is flat there. The formula is averaged over 400 directions d, along each of which the inverse mass is the sum of d²/m over x, y and z.

| Phonon (meV) | Strength s | Hole at 0 K (meV) | Electron at 0 K (meV) | Hole at 300 K (meV) | Electron at 300 K (meV) | Hole at 600 K (meV) | Electron at 600 K (meV) |
| --- | --- | --- | --- | --- | --- | --- | --- |
| 6.44 | 0.0008 | 0.4 | 0.2 | 1.6 | 0.8 | 2.9 | 1.6 |
| 7.16 | 0.0069 | 4.1 | 1.9 | 13.7 | 7.2 | 24.7 | 13.3 |
| 8.68 | 0.0035 | 2.2 | 1.0 | 6.2 | 3.3 | 10.9 | 6.1 |
| 9.78 | 0.0043 | 2.8 | 1.3 | 7.1 | 3.9 | 12.2 | 7.0 |
| 10.50 | 0.0088 | 6.0 | 2.8 | 14.1 | 7.9 | 24.1 | 14.0 |
| 11.21 | 0.0053 | 3.7 | 1.8 | 8.3 | 4.6 | 13.9 | 8.2 |
| 12.49 | 0.0014 | 1.0 | 0.5 | 2.0 | 1.2 | 3.3 | 2.0 |
| 12.79 | 0.0070 | 5.1 | 2.4 | 10.2 | 5.8 | 16.7 | 10.2 |
| 15.71 | 0.0023 | 1.8 | 0.9 | 3.1 | 1.8 | 4.8 | 3.1 |
| 16.59 | 0.0008 | 0.6 | 0.3 | 1.0 | 0.6 | 1.5 | 1.0 |
| 16.72 | 0.0006 | 0.5 | 0.2 | 0.7 | 0.4 | 1.1 | 0.7 |
| 17.27 | 0.0004 | 0.4 | 0.2 | 0.6 | 0.3 | 0.8 | 0.6 |
| 18.97 | 0.0038 | 3.1 | 1.6 | 4.6 | 2.8 | 6.7 | 4.6 |
| 19.70 | 0.0003 | 0.2 | 0.1 | 0.3 | 0.2 | 0.5 | 0.3 |
| 21.42 | 0.0005 | 0.5 | 0.2 | 0.6 | 0.4 | 0.9 | 0.6 |
| 22.73 | 0.0003 | 0.3 | 0.1 | 0.4 | 0.2 | 0.5 | 0.4 |
| 23.34 | 0.0004 | 0.3 | 0.2 | 0.4 | 0.3 | 0.6 | 0.4 |
| 24.16 | 0.0022 | 2.0 | 1.0 | 2.5 | 1.5 | 3.3 | 2.4 |
| 24.43 | 0.0018 | 1.6 | 0.8 | 2.0 | 1.3 | 2.7 | 2.0 |
| 26.49 | 0.0002 | 0.2 | 0.1 | 0.2 | 0.1 | 0.3 | 0.2 |
| 27.48 | 0.0009 | 0.9 | 0.5 | 1.0 | 0.7 | 1.3 | 1.0 |
| 29.65 | 0.0001 | 0.1 | 0.1 | 0.1 | 0.1 | 0.2 | 0.1 |
| 30.66 | 0.0016 | 1.6 | 0.8 | 1.7 | 1.1 | 2.0 | 1.6 |
| 33.24 | 0.0012 | 1.2 | 0.6 | 1.3 | 0.8 | 1.5 | 1.2 |
| 34.98 | 0.0034 | 3.4 | 1.8 | 3.5 | 2.3 | 3.9 | 3.3 |
| 35.62 | 0.0025 | 2.5 | 1.3 | 2.6 | 1.7 | 2.8 | 2.4 |
| 37.57 | 0.0024 | 2.4 | 1.3 | 2.5 | 1.6 | 2.6 | 2.3 |
| 38.71 | 0.0019 | 2.0 | 1.1 | 2.0 | 1.3 | 2.1 | 1.8 |
| 39.78 | 0.0008 | 0.8 | 0.4 | 0.8 | 0.5 | 0.8 | 0.7 |
| 41.09 | 0.0012 | 1.3 | 0.7 | 1.3 | 0.8 | 1.3 | 1.1 |
| 43.16 | 0.0002 | 0.2 | 0.1 | 0.2 | 0.1 | 0.2 | 0.2 |
| 43.94 | 0.0002 | 0.2 | 0.1 | 0.2 | 0.1 | 0.2 | 0.2 |
| 46.89 | 0.0014 | 1.5 | 0.8 | 1.4 | 0.9 | 1.4 | 1.2 |
| 49.00 | 0.0022 | 2.4 | 1.3 | 2.3 | 1.5 | 2.2 | 2.0 |
| 50.59 | 0.0011 | 1.2 | 0.7 | 1.1 | 0.7 | 1.0 | 1.0 |
| 52.27 | 0.0011 | 1.2 | 0.7 | 1.2 | 0.8 | 1.1 | 1.0 |
| 52.76 | 0.0003 | 0.3 | 0.2 | 0.3 | 0.2 | 0.3 | 0.3 |
| 53.23 | 0.0003 | 0.4 | 0.2 | 0.4 | 0.2 | 0.3 | 0.3 |
| 56.95 | 0.0014 | 1.5 | 0.9 | 1.5 | 1.0 | 1.3 | 1.2 |
| 57.79 | 0.0007 | 0.8 | 0.4 | 0.7 | 0.5 | 0.7 | 0.6 |
| 61.64 | 0.0002 | 0.2 | 0.1 | 0.2 | 0.1 | 0.1 | 0.1 |
| 62.83 | 0.0010 | 1.1 | 0.7 | 1.1 | 0.7 | 0.9 | 0.9 |
| 65.02 | 0.0010 | 1.2 | 0.7 | 1.1 | 0.7 | 1.0 | 0.9 |
| 65.45 | 0.0001 | 0.1 | 0.1 | 0.1 | 0.1 | 0.1 | 0.1 |
| 68.28 | 0.0003 | 0.4 | 0.2 | 0.4 | 0.2 | 0.3 | 0.3 |
| 69.99 | 0.0004 | 0.4 | 0.3 | 0.4 | 0.3 | 0.4 | 0.3 |
| 71.27 | 0.0004 | 0.5 | 0.3 | 0.5 | 0.3 | 0.4 | 0.4 |
| 73.81 | 0.0004 | 0.5 | 0.3 | 0.5 | 0.3 | 0.4 | 0.4 |
| 74.46 | 0.0005 | 0.6 | 0.4 | 0.6 | 0.4 | 0.5 | 0.4 |
| 75.54 | 0.0003 | 0.3 | 0.2 | 0.3 | 0.2 | 0.3 | 0.2 |
| 77.38 | 0.0011 | 1.3 | 0.8 | 1.3 | 0.8 | 1.1 | 1.0 |
| 80.30 | 0.0003 | 0.4 | 0.2 | 0.4 | 0.3 | 0.3 | 0.3 |
| 81.05 | 0.0003 | 0.4 | 0.2 | 0.4 | 0.2 | 0.3 | 0.3 |
| 82.40 | 0.0004 | 0.5 | 0.3 | 0.5 | 0.3 | 0.4 | 0.4 |
| 83.94 | 0.0002 | 0.2 | 0.1 | 0.2 | 0.1 | 0.2 | 0.2 |
| 84.88 | 0.0020 | 2.5 | 1.5 | 2.4 | 1.6 | 2.1 | 1.8 |
| 85.58 | 0.0017 | 2.0 | 1.3 | 2.0 | 1.3 | 1.7 | 1.4 |
| 87.21 | 0.0003 | 0.3 | 0.2 | 0.3 | 0.2 | 0.3 | 0.2 |
| 88.20 | 0.0021 | 2.6 | 1.6 | 2.6 | 1.7 | 2.3 | 1.9 |
| 89.78 | 0.0004 | 0.5 | 0.3 | 0.5 | 0.3 | 0.5 | 0.4 |
| 90.17 | 0.0019 | 2.3 | 1.4 | 2.2 | 1.4 | 2.0 | 1.6 |
| 91.84 | 0.0011 | 1.4 | 0.9 | 1.4 | 0.9 | 1.2 | 1.0 |
| 94.72 | 0.0001 | 0.2 | 0.1 | 0.2 | 0.1 | 0.1 | 0.1 |
| 100.40 | 0.0018 | 2.2 | 1.4 | 2.2 | 1.4 | 2.0 | 1.5 |
| 102.66 | 0.0004 | 0.5 | 0.3 | 0.5 | 0.3 | 0.5 | 0.4 |
| 103.21 | 0.0006 | 0.8 | 0.5 | 0.8 | 0.5 | 0.7 | 0.6 |
| 106.49 | 0.0011 | 1.4 | 0.9 | 1.4 | 0.9 | 1.3 | 1.0 |
| 108.62 | 0.0003 | 0.3 | 0.2 | 0.3 | 0.2 | 0.3 | 0.2 |
| 112.14 | 0.0022 | 2.9 | 1.8 | 2.8 | 1.9 | 2.6 | 2.0 |
| 113.52 | 0.0006 | 0.7 | 0.5 | 0.7 | 0.5 | 0.7 | 0.5 |
| 114.60 | 0.0014 | 1.8 | 1.2 | 1.8 | 1.2 | 1.7 | 1.2 |
| 116.03 | 0.0039 | 5.0 | 3.2 | 4.9 | 3.2 | 4.6 | 3.4 |
| 119.24 | 0.0018 | 2.3 | 1.5 | 2.3 | 1.5 | 2.1 | 1.6 |
| 124.37 | 0.0006 | 0.8 | 0.5 | 0.8 | 0.5 | 0.7 | 0.5 |
| 125.98 | 0.0016 | 2.1 | 1.4 | 2.1 | 1.4 | 2.0 | 1.5 |
| 129.67 | 0.0015 | 1.9 | 1.3 | 1.9 | 1.3 | 1.8 | 1.3 |
| 133.18 | 0.0003 | 0.3 | 0.2 | 0.3 | 0.2 | 0.3 | 0.2 |
| 135.67 | 0.0020 | 2.6 | 1.8 | 2.6 | 1.8 | 2.5 | 1.8 |
| 136.45 | 0.0016 | 2.1 | 1.4 | 2.1 | 1.4 | 2.0 | 1.5 |
| 141.47 | 0.0024 | 3.2 | 2.1 | 3.2 | 2.1 | 3.0 | 2.2 |
| 144.85 | 0.0013 | 1.7 | 1.2 | 1.7 | 1.2 | 1.7 | 1.2 |
| 146.36 | 0.0041 | 5.4 | 3.7 | 5.4 | 3.7 | 5.3 | 3.8 |
| 154.97 | 0.0024 | 3.2 | 2.2 | 3.2 | 2.2 | 3.1 | 2.2 |
| 159.94 | 0.0059 | 7.9 | 5.4 | 7.9 | 5.5 | 7.7 | 5.5 |
| 162.69 | 0.0004 | 0.5 | 0.4 | 0.5 | 0.4 | 0.5 | 0.4 |
| 164.33 | 0.0009 | 1.2 | 0.8 | 1.2 | 0.8 | 1.2 | 0.8 |
| 166.46 | 0.0004 | 0.6 | 0.4 | 0.6 | 0.4 | 0.6 | 0.4 |
| 169.07 | 0.0039 | 5.2 | 3.6 | 5.2 | 3.6 | 5.2 | 3.7 |
| 170.48 | 0.0019 | 2.6 | 1.8 | 2.6 | 1.8 | 2.6 | 1.9 |
| 171.87 | 0.0021 | 2.8 | 2.0 | 2.8 | 2.0 | 2.8 | 2.0 |
| 173.51 | 0.0008 | 1.1 | 0.8 | 1.1 | 0.8 | 1.1 | 0.8 |
| 174.28 | 0.0004 | 0.5 | 0.4 | 0.5 | 0.4 | 0.5 | 0.4 |
| 175.59 | 0.0090 | 12.2 | 8.5 | 12.2 | 8.5 | 12.0 | 8.6 |
| 177.55 | 0.0043 | 5.9 | 4.1 | 5.9 | 4.1 | 5.8 | 4.2 |
| 179.38 | 0.0017 | 2.3 | 1.6 | 2.3 | 1.6 | 2.3 | 1.6 |
| 181.62 | 0.0004 | 0.5 | 0.4 | 0.5 | 0.4 | 0.5 | 0.4 |
| 184.86 | 0.0003 | 0.5 | 0.3 | 0.5 | 0.3 | 0.5 | 0.3 |
| 191.18 | 0.0288 | 39.4 | 28.0 | 39.4 | 28.0 | 39.0 | 28.2 |
| Sum | 0.1862 | 207.4 | 129.9 | 249.9 | 160.6 | 297.7 | 204.6 |

Both edges move into the gap, so its shift is minus their sum. A band isn't parabolic over the whole sphere, so the sum is repeated with every mass halved and doubled, and the larger change is its error bar.

| T (K) | Shift of the gap (meV) | With the masses halved | Doubled | Error bar |
| --- | --- | --- | --- | --- |
| 0 | −337.4 | −280.5 | −392.5 | 56.9 |
| 300 | −410.6 | −345.6 | −460.6 | 65.0 |
| 600 | −502.4 | −432.2 | −540.4 | 70.1 |

Fröhlich's coupling constant, the sum of s e²k/2ħω averaged over directions, is 7.68 for holes and 3.07 for electrons with these masses. The carriers' calculation uses its own bands' thermally averaged masses and one effective phonon, so its constants differ.

### Thermal expansion

The supercells keep the static lattice. In the calculation of compression and biaxial strain, VASP's relaxations under pressure changed this polymorph's gap by dE/d ln V = −0.34 eV. The calculation of thermal expansion and heat capacity works to first order in the phonons' Grüneisen tensors, in the structure search's learned potential, which isn't PET-MAD. It gave the volume's expansion coefficient, in 10⁻⁶/K, as 8.7 at 100 K, 14.3 at 200 K, 17.1 at 300 K, 18.8 at 400 K and 20.9 at 600 K. That is joined by straight lines from zero at 0 K and integrated. This leaves out the expansion by zero-point motion, and takes the cell to swell in the shape in which it shrinks under pressure.

| T (K) | ΔV/V | Shift of the gap (meV) |
| --- | --- | --- |
| 300 | 0.00315 | −0.34 eV × 0.00315 = −1.1 |
| 600 | 0.00892 | −0.34 eV × 0.00892 = −3.0 |

### Error bars and the sum

The sampling error is the standard error over the patterns. The error from the choice of levels is the difference from the wide groups' mean shifts, of −182.8 meV at 0 K, −242.4 meV at 300 K and −359.2 meV at 600 K. The error from the size is the difference between the two supercells' wide groups at 300 K, |−242.4 − (−202.5)| = 39.9 meV, or that difference's standard error of 99.1 meV if it is more. It includes the smaller supercell's sampling noise and its coarser sum over the electrons' wave vectors, and tests no direction in which the two are equally long. At another temperature it is multiplied by the ratio of the wide groups' shifts, capped at 2. The error from the amplitudes is the shift times |1/√r − 1| at 0 K, and times |1/r − 1| above.

| T (K) | Sampling (meV) | Choice of levels (meV) | Supercell's size, by the wider groups (meV) | Amplitudes (meV) | In quadrature (meV) | DFT's restoring work over the harmonic one |
| --- | --- | --- | --- | --- | --- | --- |
| 0 | 27.1 | 60.3 | 74.7 | 1.4 | 99.8 | 1.01 |
| 300 | 45.9 | 76.1 | 99.1 | 12.6 | 133.7 | 1.04 |
| 600 | 57.2 | 74.7 | 146.8 | 43.0 | 179.6 | 1.11 |

The parts add up as follows, and their bars in quadrature.

| T (K) | In the supercell (meV) | By longer polar waves (meV) | By expansion (meV) | In all (meV) |
| --- | --- | --- | --- | --- |
| 0 | −243 ± 100 | −337 ± 57 | 0 | −580 ± 115 |
| 300 | −318 ± 134 | −411 ± 65 | −1 | −730 ± 149 |
| 600 | −434 ± 180 | −502 ± 70 | −3 | −939 ± 193 |

Between 300 and 600 K the slope is (−939 − (−730))/300 = −0.697 meV/K. The patterns' own slopes in the supercell are −0.324, −0.459 and −0.371 meV/K, with a standard error of 0.040. The errors from the levels, the size and the amplitudes change between those temperatures by 0.005, 0.159 and 0.102 meV/K, and all four in quadrature give ±0.193 meV/K.

If one phonon of energy E did it all, the supercell's shift would be A coth(E/2kT). A least-squares fit to the three temperatures gives A = −256.6 meV and E = 68.7 meV, and misses by at most 23.2 meV. Fitted one at a time, the patterns give 69.2, 63.0 and 75.2 meV, a standard error of 3.5. Fitted in the same way, the wider groups of levels give 59.5. The supercell's mean phonon has 79.4 meV.

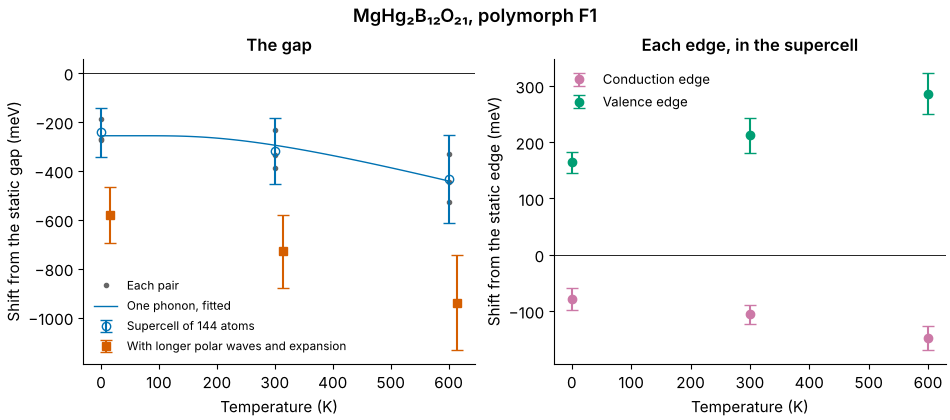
The gap's shift from its value with the atoms at rest, with its error bars (left), and each edge's shift in the main supercell, with its standard error (right). Points of one temperature are set a little apart.

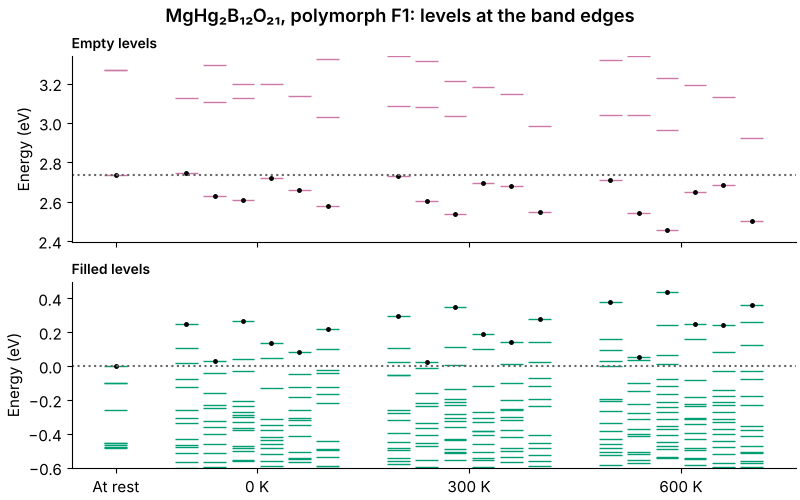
The levels at each band edge's wave vector in the main supercell, at rest and in each displaced arrangement that is used, measured from the highest filled level at rest. Black dots are the means that stand for the edges, and the dotted lines are those at rest.

### Limits

No bar covers the functional's error in the coupling, or the error of the expansion's part. Self-trapping and spin–orbit coupling are left out. Each edge is followed at one wave vector, and another may pass it.

Fröhlich's coupling constant is 7.7 for holes and 3.1 for electrons, from the masses at the very edges and summed over all polar phonons (thermally averaged masses and one effective phonon, as used for mobility, give other values). The longer polar waves are taken only to lowest order, which no bar covers.

The longer polar waves' part is for a free electron and a free hole, and would be smaller for a bound pair. Its bar is from halving and doubling the masses.

The expansion by zero-point motion is left out.

### Wall time and hardware

Phonons by finite displacements in PET-MAD, supercells of 144 and 72 atoms: 261 s of wall time on 16 virtual x86-64 CPUs (AMD EPYC), loading included

## Molecular dynamics of MgHg2B12O21, polymorph F1

Classical molecular dynamics in a learned interatomic potential, by velocity Verlet with stochastic rescaling of the velocities and of the cell, which sample the constant-temperature, constant-pressure ensemble. It asks whether the structure survives heat, where it melts, and how its atoms move. The nuclei are classical, which overstates the heat capacity and the expansion of light or stiffly bound atoms near room temperature, and understates their motion. The potential has no explicit electrons. The runs last tens of picoseconds in small boxes, so surviving them shows that nothing happens quickly, and says nothing of slow decomposition.

Polymorph F1 has several orderings. Only F1-1 was run, and it stands for orderings that have 100% of the weight at 300 K. No run is long enough for the orderings to come to equilibrium, so each keeps the one that it began with unless atoms are seen to move.

### The box

Relaxed again in the learned potential, the cell has 36 atoms, with a = 5.732, b = 8.175 and c = 9.249 Å, α = 115.0°, β = 94.8° and γ = 98.2°. Its volume is 10.656 Å³ per atom, 0.8% more than in r²SCAN+rVV10. This is the smallest cell with its shortest edges, and all directions below refer to it.

| Atom | Element | x | y | z |
| --- | --- | --- | --- | --- |
| 1 | B | 0.2466 | 0.9902 | 0.0965 |
| 2 | B | 0.7516 | 0.7327 | 0.6586 |
| 3 | B | 0.5610 | 0.0126 | 0.2911 |
| 4 | B | 0.0286 | 0.9746 | 0.6350 |
| 5 | B | 0.0101 | 0.6691 | 0.0173 |
| 6 | B | 0.0944 | 0.2716 | 0.2097 |
| 7 | B | 0.6636 | 0.4436 | 0.8582 |
| 8 | B | 0.8358 | 0.4639 | 0.1233 |
| 9 | B | 0.8849 | 0.1709 | 0.5243 |
| 10 | B | 0.3025 | 0.8639 | 0.4174 |
| 11 | B | 0.5840 | 0.7086 | 0.2680 |
| 12 | B | 0.2620 | 0.2750 | 0.6959 |
| 13 | O | 0.9396 | 0.8859 | 0.7301 |
| 14 | O | 0.4801 | 0.0718 | 0.1665 |
| 15 | O | 0.2707 | 0.3618 | 0.3355 |
| 16 | O | 0.5331 | 0.7692 | 0.7101 |
| 17 | O | 0.0876 | 0.3080 | 0.6048 |
| 18 | O | 0.4294 | 0.7251 | 0.3763 |
| 19 | O | 0.4715 | 0.3996 | 0.7444 |
| 20 | O | 0.6493 | 0.5405 | 0.2091 |
| 21 | O | 0.1866 | 0.8041 | 0.0274 |
| 22 | O | 0.0828 | 0.0946 | 0.0918 |
| 23 | O | 0.6531 | 0.8444 | 0.2252 |
| 24 | O | 0.2262 | 0.1329 | 0.7347 |
| 25 | O | 0.8332 | 0.0378 | 0.5731 |
| 26 | O | 0.3592 | 0.0044 | 0.3786 |
| 27 | O | 0.0289 | 0.5917 | 0.1203 |
| 28 | O | 0.7059 | 0.3409 | 0.9424 |
| 29 | O | 0.8223 | 0.5995 | 0.8911 |
| 30 | O | 0.8945 | 0.3445 | 0.1916 |
| 31 | O | 0.7484 | 0.1760 | 0.4000 |
| 32 | O | 0.1251 | 0.8443 | 0.5017 |
| 33 | O | 0.7826 | 0.5695 | 0.5469 |
| 34 | Mg | 0.6183 | 0.3672 | 0.3339 |
| 35 | Hg | 0.6033 | 0.0523 | 0.8418 |
| 36 | Hg | 0.1831 | 0.5865 | 0.5506 |

It was repeated 3×2×2 times, which gives 432 atoms and a box 14.5 Å wide at its narrowest. The time step was 2 fs, set by the lightest atom.

### Heating until it flows

Three independent runs began at 100 K and were heated at 20 K/ps at zero pressure, with the cell free to change size and shape. The first run's table has every element. Each row is a mean over 2 ps. An element's order is the projection of its 20 strongest Bragg amplitudes on those of the crystal at rest, Re Σ F(hkl) F₀(hkl)* / Σ |F₀(hkl)|². Vibration lowers it gently, and melting takes it to 0. Its move is the mean squared shift, in Å², of its atoms' mean positions since two rows before. The order counts as lost from where its mean over the atoms stays under 0.25, which sliding layers or turning groups can bring about too. The box flows from where every element's move stays over 1.5 Å².

| T (K) | Enthalpy (meV/atom) | V (Å³/atom) | B order | O order | Mg order | Hg order | Mean order | B move | O move | Mg move | Hg move |
| --- | --- | --- | --- | --- | --- | --- | --- | --- | --- | --- | --- |
| 120 | 0.0 | 10.710 | 0.99 | 0.98 | 1.00 | 0.99 | 0.99 | 0.00 | 0.00 | 0.00 | 0.00 |
| 160 | 9.6 | 10.672 | 0.99 | 0.98 | 1.00 | 0.99 | 0.98 | 0.00 | 0.00 | 0.00 | 0.00 |
| 200 | 21.2 | 10.732 | 0.98 | 0.97 | 1.00 | 0.99 | 0.98 | 0.00 | 0.00 | 0.00 | 0.00 |
| 240 | 31.6 | 10.755 | 0.98 | 0.97 | 1.00 | 0.99 | 0.97 | 0.00 | 0.00 | 0.00 | 0.00 |
| 280 | 40.1 | 10.735 | 0.98 | 0.96 | 0.99 | 0.98 | 0.97 | 0.00 | 0.00 | 0.00 | 0.00 |
| 320 | 49.4 | 10.737 | 0.97 | 0.95 | 0.99 | 0.98 | 0.96 | 0.00 | 0.00 | 0.00 | 0.00 |
| 360 | 60.0 | 10.731 | 0.97 | 0.95 | 0.99 | 0.98 | 0.96 | 0.00 | 0.00 | 0.00 | 0.00 |
| 400 | 70.6 | 10.802 | 0.97 | 0.94 | 0.99 | 0.98 | 0.96 | 0.00 | 0.00 | 0.00 | 0.00 |
| 440 | 83.2 | 10.781 | 0.96 | 0.93 | 0.99 | 0.97 | 0.95 | 0.00 | 0.00 | 0.00 | 0.00 |
| 480 | 93.7 | 10.741 | 0.96 | 0.93 | 0.99 | 0.97 | 0.94 | 0.00 | 0.00 | 0.00 | 0.00 |
| 520 | 106.6 | 10.863 | 0.95 | 0.92 | 0.99 | 0.97 | 0.93 | 0.00 | 0.00 | 0.00 | 0.00 |
| 560 | 120.5 | 10.857 | 0.94 | 0.90 | 0.98 | 0.96 | 0.92 | 0.00 | 0.00 | 0.00 | 0.00 |
| 600 | 129.6 | 10.853 | 0.94 | 0.90 | 0.99 | 0.95 | 0.92 | 0.00 | 0.00 | 0.00 | 0.00 |
| 640 | 136.5 | 10.827 | 0.94 | 0.90 | 0.98 | 0.95 | 0.92 | 0.00 | 0.00 | 0.00 | 0.00 |
| 680 | 145.2 | 10.852 | 0.94 | 0.89 | 0.99 | 0.95 | 0.92 | 0.00 | 0.00 | 0.00 | 0.01 |
| 720 | 159.2 | 10.827 | 0.93 | 0.89 | 0.98 | 0.94 | 0.91 | 0.00 | 0.00 | 0.00 | 0.01 |
| 760 | 170.9 | 10.857 | 0.92 | 0.87 | 0.98 | 0.91 | 0.89 | 0.00 | 0.00 | 0.00 | 0.02 |
| 800 | 176.3 | 10.817 | 0.93 | 0.87 | 0.98 | 0.94 | 0.90 | 0.01 | 0.01 | 0.00 | 0.02 |
| 840 | 194.2 | 10.887 | 0.91 | 0.86 | 0.98 | 0.94 | 0.89 | 0.01 | 0.01 | 0.01 | 0.03 |
| 880 | 207.6 | 10.899 | 0.89 | 0.84 | 0.97 | 0.90 | 0.87 | 0.00 | 0.00 | 0.00 | 0.02 |
| 920 | 215.3 | 10.892 | 0.90 | 0.85 | 0.97 | 0.90 | 0.87 | 0.00 | 0.00 | 0.00 | 0.02 |
| 960 | 222.2 | 10.926 | 0.91 | 0.84 | 0.97 | 0.90 | 0.87 | 0.00 | 0.01 | 0.00 | 0.03 |
| 1000 | 233.3 | 10.846 | 0.91 | 0.84 | 0.97 | 0.89 | 0.87 | 0.00 | 0.01 | 0.00 | 0.04 |
| 1040 | 243.3 | 10.937 | 0.88 | 0.80 | 0.97 | 0.89 | 0.84 | 0.00 | 0.01 | 0.00 | 0.02 |
| 1080 | 248.9 | 10.975 | 0.88 | 0.81 | 0.97 | 0.92 | 0.84 | 0.01 | 0.01 | 0.00 | 0.03 |
| 1120 | 257.0 | 10.991 | 0.88 | 0.81 | 0.97 | 0.90 | 0.84 | 0.01 | 0.01 | 0.01 | 0.04 |
| 1160 | 283.3 | 11.030 | 0.88 | 0.81 | 0.96 | 0.88 | 0.84 | 0.01 | 0.01 | 0.00 | 0.02 |
| 1200 | 300.8 | 11.151 | 0.85 | 0.78 | 0.96 | 0.89 | 0.82 | 0.01 | 0.01 | 0.01 | 0.02 |
| 1240 | 311.9 | 11.152 | 0.85 | 0.78 | 0.96 | 0.87 | 0.81 | 0.01 | 0.01 | 0.01 | 0.03 |
| 1280 | 318.1 | 10.924 | 0.87 | 0.78 | 0.96 | 0.84 | 0.82 | 0.01 | 0.01 | 0.01 | 0.05 |
| 1320 | 330.9 | 10.924 | 0.87 | 0.79 | 0.96 | 0.86 | 0.83 | 0.01 | 0.01 | 0.01 | 0.05 |
| 1360 | 337.5 | 11.046 | 0.87 | 0.79 | 0.96 | 0.89 | 0.83 | 0.01 | 0.01 | 0.01 | 0.04 |
| 1400 | 354.7 | 11.101 | 0.84 | 0.75 | 0.94 | 0.81 | 0.79 | 0.01 | 0.01 | 0.03 | 0.07 |
| 1440 | 363.2 | 11.162 | 0.85 | 0.75 | 0.94 | 0.81 | 0.79 | 0.01 | 0.01 | 0.02 | 0.05 |
| 1480 | 377.9 | 11.153 | 0.82 | 0.76 | 0.95 | 0.81 | 0.79 | 0.02 | 0.03 | 0.04 | 0.11 |
| 1520 | 397.7 | 11.144 | 0.81 | 0.72 | 0.94 | 0.78 | 0.76 | 0.01 | 0.02 | 0.01 | 0.06 |
| 1560 | 400.1 | 11.289 | 0.80 | 0.69 | 0.91 | 0.76 | 0.74 | 0.03 | 0.03 | 0.05 | 0.12 |
| 1600 | 431.3 | 11.365 | 0.74 | 0.64 | 0.89 | 0.71 | 0.69 | 0.06 | 0.06 | 0.06 | 0.17 |
| 1640 | 433.5 | 11.454 | 0.78 | 0.68 | 0.93 | 0.78 | 0.73 | 0.03 | 0.04 | 0.04 | 0.08 |
| 1680 | 429.6 | 11.445 | 0.73 | 0.61 | 0.83 | 0.73 | 0.66 | 0.11 | 0.15 | 0.38 | 0.52 |
| 1720 | 445.7 | 11.513 | 0.70 | 0.57 | 0.86 | 0.71 | 0.63 | 0.10 | 0.13 | 0.21 | 0.32 |
| 1760 | 461.8 | 11.585 | 0.69 | 0.55 | 0.75 | 0.68 | 0.61 | 0.04 | 0.06 | 0.44 | 0.27 |
| 1800 | 486.6 | 11.823 | 0.63 | 0.48 | 0.79 | 0.67 | 0.55 | 0.06 | 0.12 | 0.14 | 0.23 |
| 1840 | 496.8 | 11.714 | 0.64 | 0.51 | 0.80 | 0.68 | 0.57 | 0.19 | 0.32 | 0.56 | 0.67 |
| 1880 | 511.4 | 11.943 | 0.55 | 0.41 | 0.66 | 0.53 | 0.47 | 0.28 | 0.35 | 0.59 | 0.67 |
| 1920 | 541.9 | 12.506 | 0.44 | 0.28 | 0.59 | 0.41 | 0.35 | 0.55 | 0.62 | 1.81 | 1.41 |
| 1960 | 562.2 | 12.629 | 0.29 | 0.19 | 0.53 | 0.28 | 0.24 | 1.08 | 1.28 | 1.94 | 3.81 |
| 2000 | 577.5 | 12.958 | 0.15 | 0.08 | 0.33 | 0.12 | 0.11 | 1.89 | 2.20 | 2.71 | 7.35 |
| 2040 | 593.1 | 13.979 | 0.10 | 0.06 | 0.28 | 0.07 | 0.08 | 1.98 | 2.37 | 3.28 | 6.48 |
| 2080 | 647.3 | 14.756 | 0.06 | 0.04 | 0.07 | 0.00 | 0.05 | 2.72 | 3.16 | 3.91 | 6.79 |
| 2120 | 649.7 | 14.811 | 0.04 | 0.01 | 0.04 | 0.03 | 0.02 | 3.34 | 3.92 | 9.26 | 5.82 |
| 2160 | 665.7 | 14.765 | 0.03 | -0.01 | 0.07 | 0.01 | 0.01 | 2.60 | 3.25 | 8.35 | 4.97 |
| 2200 | 687.2 | 15.216 | 0.02 | -0.02 | 0.04 | 0.02 | 0.00 | 2.57 | 3.16 | 7.72 | 7.28 |
| 2240 | 683.3 | 14.931 | 0.02 | 0.00 | 0.02 | -0.03 | 0.01 | 2.29 | 3.01 | 8.15 | 4.89 |

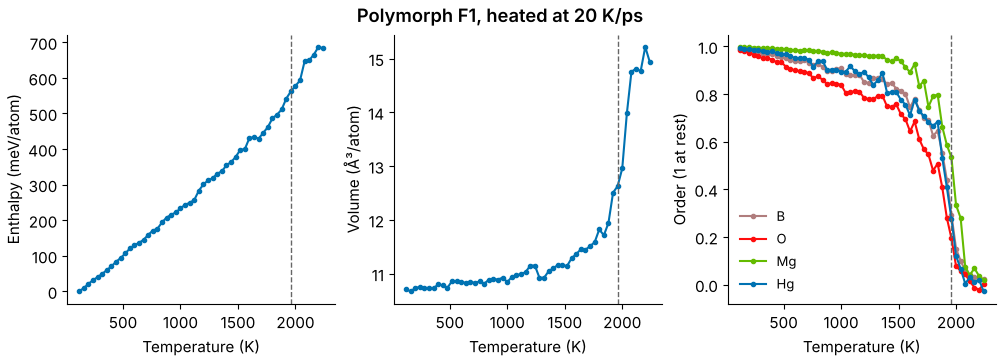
The enthalpy (from the first point), volume and each element's order as polymorph F1 is heated at 20 K/ps in the learned potential. The dashed line, at 1960 K, is where the order's mean over the atoms falls under 0.25 for good.

Heated at 20 K/ps, the crystal lost its order at about 1960 K, and all its atoms flowed from about 2000 K. A perfect crystal with no surface superheats at this rate, so it would melt below where it flowed.



### The crystal beside its own melt

A second copy of the box was melted, and cooled to 1440 K. That melt and the crystal were each followed there for 8 ps at zero pressure. The enthalpy is from the crystal at rest. Errors are from five blocks, and are doubled, since blocks so short are correlated.

|  | Enthalpy (meV/atom) | V (Å³/atom) |
| --- | --- | --- |
| Crystal | 389.1 ± 3.9 | 11.099 ± 0.069 |
| Melt | 469.2 ± 5.2 | 13.143 ± 0.078 |

So the heat of melting at that temperature is 469.2 − 389.1 = 80 ± 6 meV per atom, and the volume changes by 13.143/11.099 − 1 = 18%. A melt that is thick at that temperature may not have had time to settle, which those errors leave out.

A surface takes away the barrier to melting, so such a melt was stacked on a slab of the crystal 33.8 Å thick, cut across the a axis where that leaves the least dipole. That gave 1296 atoms, 55.0 Å long, with two interfaces of 286 Å². Copies settled for 4 ps at each temperature and then ran for 40 ps at zero pressure. Melting takes up heat and freezing gives it out, so the enthalpy shows which side grows. The table has it in meV per atom, from the mean of each run's first three values.

| Time (ps) | 1160 K | 1310 K | 1460 K | 1600 K | 1750 K | 1890 K |
| --- | --- | --- | --- | --- | --- | --- |
| 1 | -1.1 | 1.7 | 8.0 | 1.1 | -3.0 | -4.5 |
| 3 | 0.8 | 0.5 | -3.8 | 1.3 | 2.9 | 1.4 |
| 5 | 0.3 | -2.2 | -4.1 | -2.4 | 0.0 | 3.1 |
| 7 | -5.1 | -4.3 | -1.8 | -0.7 | 0.6 | 5.8 |
| 9 | -10.4 | -9.3 | -1.7 | 1.7 | -0.3 | -3.1 |
| 11 | -8.5 | -8.1 | 1.6 | -3.6 | 2.8 | 1.5 |
| 13 | -4.2 | -4.8 | 4.6 | 3.3 | 9.3 | 8.4 |
| 15 | -15.8 | -9.8 | 3.4 | -1.2 | 7.1 | 8.6 |
| 17 | -11.9 | -8.0 | 5.3 | 4.5 | 13.6 | 7.2 |
| 19 | -9.6 | -12.6 | 3.9 | 3.7 | 19.0 | 8.7 |
| 21 | -7.9 | -10.8 | 2.4 | 4.4 | 12.9 | 10.6 |
| 23 | -8.4 | -14.6 | 3.3 | 3.0 | 20.9 | 11.4 |
| 25 | -10.8 | -8.5 | 1.7 | 8.0 | 15.7 | 7.3 |
| 27 | -14.9 | -13.2 | -0.8 | 11.0 | 16.3 | 16.1 |
| 29 | -7.9 | -16.5 | -3.4 | 7.9 | 15.2 | 15.9 |
| 31 | -10.1 | -14.3 | -11.0 | 8.3 | 23.7 | 24.7 |
| 33 | -12.9 | -18.8 | -0.8 | 8.5 | 26.9 | 17.9 |
| 35 | -10.5 | -14.4 | 4.6 | 12.9 | 23.2 | 14.3 |
| 37 | -11.0 | -15.7 | 4.9 | 13.9 | 25.2 | 10.6 |
| 39 | -10.5 | -18.7 | 14.1 | 12.1 | 21.6 | 21.3 |

The mean of the last three values, over the heat of melting of 80 meV per atom, is the run's rise, which is about the share of the box that melted between those times. It misses what melted sooner, so it can be small in a hot run whose slab has gone. Its error is from the scatter between successive values, taken 1.6 times since they are correlated. The table also gives the share of each element's atoms in the slab that ended within 1.5 Å of where they began, and the share of the melt's atoms within 0.7 Å of the crystal's lattice, carried on beyond its faces, at the start and at the end. A run melts if its rise is over 6% and over twice its error. If instead no element kept 30% of its places, its slab counts as gone, by melting while it settled, provided that a colder run melted. Otherwise it has only left its places, as sliding would do too. It grows if half the melt ends on the lattice, or if the enthalpy fell by 6% and the share on the lattice rose by 10 points, since a cold melt also gives out heat by relaxing.

| T (K) | Rise (%) | B kept (%) | O kept (%) | Mg kept (%) | Hg kept (%) | Melt on the lattice (%) | Verdict |
| --- | --- | --- | --- | --- | --- | --- | --- |
| 1160 | -13 ± 5 | 94 | 91 | 88 | 92 | 5 to 7 | steady |
| 1310 | -20 ± 4 | 95 | 93 | 96 | 85 | 8 to 3 | steady |
| 1460 | 10 ± 6 | 78 | 76 | 75 | 69 | 5 to 6 | steady |
| 1600 | 16 ± 4 | 70 | 64 | 54 | 48 | 6 to 6 | melts |
| 1750 | 29 ± 5 | 23 | 21 | 25 | 17 | 6 to 4 | melts |
| 1890 | 19 ± 6 | 12 | 12 | 12 | 0 | 4 to 4 | melts |

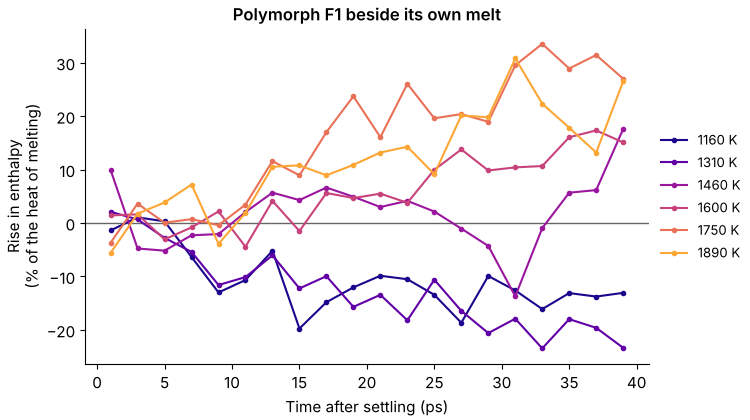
The enthalpy of a box of polymorph F1 and its melt against time, at 6 temperatures, from each run's start and as a share of the heat of melting. A rising line is melting, and a falling one is growth or a relaxing melt. A level line is a slab that neither melts nor grows, or one that has already gone.

Beside its own melt it melted from 1600 K, and at 1460 K did not clearly melt in 40 ps. It was never seen to grow, so the melting point may be well below 1600 K, and below runs in which the slab stood. A complex crystal grows far more slowly than it melts, and a slab this thin can melt a little below the bulk. This is melting to a liquid of the same composition, and a real sample may first split into other compounds, which takes longer than any of these runs.

### Runs at fixed temperatures

Independent runs began from the crystal at rest. Each settled for 10 ps and was measured for 20 ps at zero pressure, and then ran for 20 ps in its mean cell with a weak thermostat, so that the vibrations are undisturbed. The temperatures were chosen from the runs above. The enthalpy is measured from the crystal at rest, and errors are from five blocks.

| T set (K) | T found (K) | Enthalpy (meV/atom) | V (Å³/atom) | a (Å) | b (Å) | c (Å) | α (°) | β (°) | γ (°) |
| --- | --- | --- | --- | --- | --- | --- | --- | --- | --- |
| 300 | 302 | 79.6 ± 0.5 | 10.758 ± 0.014 | 5.753 ± 0.007 | 8.189 ± 0.003 | 9.308 ± 0.017 | 115.23 ± 0.10 | 95.00 ± 0.12 | 98.16 ± 0.11 |
| 550 | 550 | 145.7 ± 0.9 | 10.798 ± 0.005 | 5.745 ± 0.014 | 8.213 ± 0.007 | 9.312 ± 0.014 | 114.94 ± 0.15 | 95.03 ± 0.06 | 98.31 ± 0.08 |
| 825 | 825 | 220.4 ± 1.5 | 10.904 ± 0.013 | 5.746 ± 0.005 | 8.236 ± 0.011 | 9.390 ± 0.014 | 115.16 ± 0.11 | 95.26 ± 0.04 | 98.01 ± 0.10 |
| 1100 | 1099 | 296.0 ± 2.8 | 11.017 ± 0.024 | 5.738 ± 0.013 | 8.246 ± 0.006 | 9.505 ± 0.033 | 115.39 ± 0.16 | 94.76 ± 0.24 | 98.28 ± 0.18 |
| 1350 | 1340 | 364.5 ± 5.3 | 11.213 ± 0.063 | 5.759 ± 0.017 | 8.265 ± 0.009 | 9.630 ± 0.056 | 115.37 ± 0.16 | 95.39 ± 0.32 | 98.14 ± 0.12 |

A run that is still changing shows a drift. These are successive tenths of each measured stretch, as the enthalpy in meV per atom and V in Å³ per atom.

| Tenth | 300 K | 550 K | 825 K | 1100 K | 1350 K |
| --- | --- | --- | --- | --- | --- |
| 1 | 80.3, 10.707 | 148.9, 10.770 | 217.0, 10.865 | 291.6, 10.956 | 382.4, 11.301 |
| 2 | 79.9, 10.804 | 143.4, 10.811 | 213.6, 10.934 | 287.3, 11.142 | 365.3, 11.410 |
| 3 | 82.2, 10.795 | 144.2, 10.786 | 225.8, 10.928 | 295.9, 11.118 | 369.2, 11.343 |
| 4 | 80.4, 10.811 | 147.6, 10.788 | 223.1, 10.940 | 295.7, 11.063 | 371.2, 11.402 |
| 5 | 80.9, 10.808 | 151.1, 10.872 | 217.6, 10.908 | 302.6, 10.997 | 370.1, 11.196 |
| 6 | 76.8, 10.730 | 143.4, 10.752 | 223.1, 10.885 | 310.4, 11.032 | 378.9, 11.079 |
| 7 | 79.1, 10.727 | 140.1, 10.814 | 220.9, 10.852 | 293.1, 10.964 | 349.7, 11.035 |
| 8 | 79.1, 10.719 | 144.7, 10.766 | 221.5, 10.872 | 294.1, 10.980 | 347.1, 11.101 |
| 9 | 77.7, 10.753 | 146.0, 10.804 | 222.3, 10.905 | 293.0, 10.955 | 357.1, 11.115 |
| 10 | 79.4, 10.721 | 147.3, 10.814 | 218.7, 10.949 | 296.5, 10.967 | 354.2, 11.151 |

Straight lines were put through the runs at 300, 550, 825, 1100 and 1350 K. They take the two coldest runs, and further ones for as long as the framework stands, no element diffuses and the relaxed frame stays within 3 meV per atom of the coldest's (below). A line's slope is Σ (T − T̄) y / Σ (T − T̄)², where T is the temperature found and Σ (T − T̄)² = 689439 K². With y = ln V, the volume's expansion is 27.026/689439 = 39 ± 6 × 10⁻⁶/K. The same for a, b and c gives 0 ± 3, 8 ± 1 and 34 ± 6 × 10⁻⁶/K. With y the enthalpy in meV, the heat capacity is 189159/689439 = 0.2744 meV/K per atom, or 3.18 ± 0.05 k. The errors are from the blocks' errors, or from the points' scatter about the line where that is larger. These are means over that range with classical nuclei, and a classical harmonic crystal has exactly 3 k.

### Whether it survives

The last frame of each run was relaxed at 0 K, cell and all. A crystal that only vibrated returns to its starting energy, one that gathered defects ends above it, and an end below it is a lower structure or distortion that this box can hold. The framework counts as standing if the order's mean over the atoms is over 0.2 and some element's is over 0.3.

| T (K) | B order | O order | Mg order | Hg order | Mean order | Relaxed energy (meV/atom) | Relaxed V (Å³/atom) | Atoms off their sites |
| --- | --- | --- | --- | --- | --- | --- | --- | --- |
| 300 | 0.97 | 0.95 | 0.99 | 0.98 | 0.96 | 0.0 | 10.658 | 0 |
| 550 | 0.95 | 0.92 | 0.99 | 0.96 | 0.94 | 0.0 | 10.655 | 0 |
| 825 | 0.91 | 0.87 | 0.98 | 0.93 | 0.89 | 0.0 | 10.657 | 0 |
| 1100 | 0.87 | 0.80 | 0.97 | 0.89 | 0.83 | 0.0 | 10.657 | 0 |
| 1350 | 0.84 | 0.75 | 0.95 | 0.85 | 0.79 | 0.0 | 10.658 | 0 |

The framework stood for 50 ps at 300, 550, 825, 1100 and 1350 K. Relaxed at 0 K, the last frame from 300, 550, 825, 1100 and 1350 K returned to the starting structure. No element's own diffusion was resolved while the framework stood.

### Thermal motion

The atoms' paths were followed over the last 40 ps of each run.

The mean squared displacement of B, in Å²:

| Time (ps) | 300 K | 550 K | 825 K | 1100 K | 1350 K |
| --- | --- | --- | --- | --- | --- |
| 0.05 | 0.020 | 0.036 | 0.056 | 0.076 | 0.093 |
| 0.10 | 0.037 | 0.068 | 0.107 | 0.147 | 0.181 |
| 0.15 | 0.047 | 0.085 | 0.134 | 0.187 | 0.232 |
| 0.25 | 0.049 | 0.089 | 0.144 | 0.204 | 0.257 |
| 0.45 | 0.044 | 0.078 | 0.128 | 0.188 | 0.242 |
| 0.75 | 0.038 | 0.071 | 0.119 | 0.180 | 0.234 |
| 1.35 | 0.043 | 0.078 | 0.125 | 0.180 | 0.236 |
| 2.30 | 0.040 | 0.075 | 0.120 | 0.177 | 0.237 |
| 4.00 | 0.039 | 0.075 | 0.122 | 0.183 | 0.239 |
| 6.00 | 0.041 | 0.072 | 0.120 | 0.182 | 0.233 |
| 8.00 | 0.040 | 0.075 | 0.123 | 0.184 | 0.236 |
| 10.00 | 0.040 | 0.073 | 0.125 | 0.181 | 0.237 |
| 12.00 | 0.041 | 0.077 | 0.119 | 0.181 | 0.238 |
| 14.00 | 0.045 | 0.076 | 0.122 | 0.185 | 0.238 |
| 16.00 | 0.041 | 0.072 | 0.113 | 0.175 | 0.243 |

The mean squared displacement of O, in Å²:

| Time (ps) | 300 K | 550 K | 825 K | 1100 K | 1350 K |
| --- | --- | --- | --- | --- | --- |
| 0.05 | 0.036 | 0.065 | 0.101 | 0.138 | 0.169 |
| 0.10 | 0.063 | 0.115 | 0.178 | 0.245 | 0.302 |
| 0.15 | 0.072 | 0.131 | 0.205 | 0.285 | 0.353 |
| 0.25 | 0.071 | 0.129 | 0.208 | 0.296 | 0.374 |
| 0.45 | 0.065 | 0.117 | 0.190 | 0.276 | 0.355 |
| 0.75 | 0.058 | 0.106 | 0.177 | 0.266 | 0.344 |
| 1.35 | 0.064 | 0.117 | 0.186 | 0.266 | 0.347 |
| 2.30 | 0.060 | 0.113 | 0.180 | 0.263 | 0.350 |
| 4.00 | 0.058 | 0.114 | 0.183 | 0.268 | 0.351 |
| 6.00 | 0.062 | 0.110 | 0.180 | 0.271 | 0.344 |
| 8.00 | 0.060 | 0.114 | 0.186 | 0.274 | 0.352 |
| 10.00 | 0.061 | 0.110 | 0.189 | 0.268 | 0.357 |
| 12.00 | 0.061 | 0.117 | 0.180 | 0.269 | 0.352 |
| 14.00 | 0.066 | 0.116 | 0.179 | 0.271 | 0.355 |
| 16.00 | 0.061 | 0.112 | 0.172 | 0.262 | 0.357 |

The mean squared displacement of Mg, in Å²:

| Time (ps) | 300 K | 550 K | 825 K | 1100 K | 1350 K |
| --- | --- | --- | --- | --- | --- |
| 0.05 | 0.040 | 0.072 | 0.113 | 0.154 | 0.198 |
| 0.10 | 0.034 | 0.068 | 0.117 | 0.180 | 0.251 |
| 0.15 | 0.043 | 0.076 | 0.124 | 0.184 | 0.252 |
| 0.25 | 0.043 | 0.080 | 0.140 | 0.215 | 0.298 |
| 0.45 | 0.043 | 0.082 | 0.142 | 0.221 | 0.307 |
| 0.75 | 0.040 | 0.071 | 0.126 | 0.201 | 0.291 |
| 1.35 | 0.043 | 0.078 | 0.134 | 0.205 | 0.289 |
| 2.30 | 0.041 | 0.078 | 0.132 | 0.202 | 0.290 |
| 4.00 | 0.041 | 0.076 | 0.127 | 0.206 | 0.292 |
| 6.00 | 0.043 | 0.068 | 0.131 | 0.198 | 0.252 |
| 8.00 | 0.040 | 0.072 | 0.131 | 0.204 | 0.277 |
| 10.00 | 0.042 | 0.082 | 0.126 | 0.194 | 0.266 |
| 12.00 | 0.043 | 0.073 | 0.121 | 0.215 | 0.271 |
| 14.00 | 0.043 | 0.080 | 0.131 | 0.220 | 0.319 |
| 16.00 | 0.043 | 0.068 | 0.124 | 0.202 | 0.261 |

The mean squared displacement of Hg, in Å²:

| Time (ps) | 300 K | 550 K | 825 K | 1100 K | 1350 K |
| --- | --- | --- | --- | --- | --- |
| 0.05 | 0.009 | 0.016 | 0.025 | 0.035 | 0.041 |
| 0.10 | 0.033 | 0.054 | 0.086 | 0.121 | 0.141 |
| 0.15 | 0.060 | 0.101 | 0.162 | 0.230 | 0.268 |
| 0.25 | 0.102 | 0.171 | 0.285 | 0.418 | 0.496 |
| 0.45 | 0.093 | 0.173 | 0.315 | 0.505 | 0.653 |
| 0.75 | 0.049 | 0.099 | 0.219 | 0.409 | 0.569 |
| 1.35 | 0.071 | 0.136 | 0.237 | 0.405 | 0.551 |
| 2.30 | 0.070 | 0.138 | 0.249 | 0.423 | 0.586 |
| 4.00 | 0.062 | 0.140 | 0.242 | 0.419 | 0.593 |
| 6.00 | 0.076 | 0.126 | 0.243 | 0.430 | 0.556 |
| 8.00 | 0.071 | 0.127 | 0.265 | 0.440 | 0.619 |
| 10.00 | 0.067 | 0.117 | 0.269 | 0.419 | 0.638 |
| 12.00 | 0.067 | 0.132 | 0.257 | 0.397 | 0.496 |
| 14.00 | 0.069 | 0.130 | 0.235 | 0.451 | 0.538 |
| 16.00 | 0.065 | 0.124 | 0.231 | 0.428 | 0.549 |

U is the variance of an atom's position along one direction, for the atoms that kept to one site, with their mean position over each picosecond within 1 Å of it, and B = 8π²U is the thermal factor that diffraction would measure. Their errors are from the scatter among copies of one site, and from how far the run was off its temperature, and are doubled, since the copies don't move independently. The counts and the furthest move compare an atom's mean position in the last picosecond with that in the first, so they leave out vibration and fast turning. D is a sixth of the slope of the mean squared displacement, between a tenth and four tenths of the run. It is resolved if it's over three times its error, from resampling the atoms, and ten atoms went beyond 2 Å, or if it's over twice its error and five went beyond 6 Å. The element then diffuses if two went beyond 6 Å, and otherwise D is an upper limit. Short of that, it changes place if any atom went beyond 2 Å, and strays if over a quarter of its atoms didn't keep to one site. Otherwise it vibrates, off its site if half its atoms ended over 0.5 Å from any.

| T (K) | Element | Atoms | Kept one site | Median from a site (Å) | U (Å²) | B (Å²) | Over 2 Å | Over 6 Å | Furthest (Å) | D (cm²/s) | Verdict |
| --- | --- | --- | --- | --- | --- | --- | --- | --- | --- | --- | --- |
| 300 | B | 144 | 144 | 0.02 | 0.0068 ± 0.0001 | 0.54 ± 0.01 | 0 | 0 | 0.1 | not resolved | vibrates |
| 300 | O | 252 | 252 | 0.03 | 0.0102 ± 0.0002 | 0.81 ± 0.01 | 0 | 0 | 0.1 | not resolved | vibrates |
| 300 | Mg | 12 | 12 | 0.02 | 0.0068 ± 0.0002 | 0.54 ± 0.02 | 0 | 0 | 0.0 | not resolved | vibrates |
| 300 | Hg | 24 | 24 | 0.03 | 0.0115 ± 0.0006 | 0.91 ± 0.05 | 0 | 0 | 0.1 | not resolved | vibrates |
| 550 | B | 144 | 144 | 0.04 | 0.0124 ± 0.0001 | 0.98 ± 0.01 | 0 | 0 | 0.1 | not resolved | vibrates |
| 550 | O | 252 | 252 | 0.04 | 0.0187 ± 0.0002 | 1.47 ± 0.01 | 0 | 0 | 0.1 | not resolved | vibrates |
| 550 | Mg | 12 | 12 | 0.03 | 0.0126 ± 0.0002 | 1.00 ± 0.02 | 0 | 0 | 0.1 | not resolved | vibrates |
| 550 | Hg | 24 | 24 | 0.04 | 0.0215 ± 0.0023 | 1.70 ± 0.18 | 0 | 0 | 0.3 | not resolved | vibrates |
| 825 | B | 144 | 144 | 0.06 | 0.0205 ± 0.0002 | 1.61 ± 0.01 | 0 | 0 | 0.3 | not resolved | vibrates |
| 825 | O | 252 | 252 | 0.06 | 0.0305 ± 0.0002 | 2.41 ± 0.02 | 0 | 0 | 0.3 | not resolved | vibrates |
| 825 | Mg | 12 | 12 | 0.04 | 0.0217 ± 0.0004 | 1.71 ± 0.03 | 0 | 0 | 0.1 | not resolved | vibrates |
| 825 | Hg | 24 | 21 | 0.07 | 0.0378 ± 0.0033 | 2.98 ± 0.26 | 0 | 0 | 0.5 | not resolved | vibrates |
| 1100 | B | 144 | 144 | 0.08 | 0.0299 ± 0.0002 | 2.36 ± 0.02 | 0 | 0 | 0.3 | not resolved | vibrates |
| 1100 | O | 252 | 252 | 0.09 | 0.0444 ± 0.0003 | 3.50 ± 0.02 | 0 | 0 | 0.3 | not resolved | vibrates |
| 1100 | Mg | 12 | 12 | 0.07 | 0.0336 ± 0.0008 | 2.65 ± 0.06 | 0 | 0 | 0.2 | not resolved | vibrates |
| 1100 | Hg | 24 | 21 | 0.09 | 0.0649 ± 0.0029 | 5.13 ± 0.23 | 0 | 0 | 1.1 | not resolved | vibrates |
| 1350 | B | 144 | 142 | 0.11 | 0.0399 ± 0.0009 | 3.15 ± 0.07 | 0 | 0 | 0.3 | not resolved | vibrates |
| 1350 | O | 252 | 249 | 0.12 | 0.0583 ± 0.0010 | 4.60 ± 0.08 | 0 | 0 | 0.4 | not resolved | vibrates |
| 1350 | Mg | 12 | 11 | 0.10 | 0.0469 ± 0.0019 | 3.70 ± 0.15 | 0 | 0 | 0.2 | not resolved | vibrates |
| 1350 | Hg | 24 | 15 | 0.12 | 0.0688 ± 0.0038 | 5.43 ± 0.30 | 0 | 0 | 0.7 | not resolved | strays |

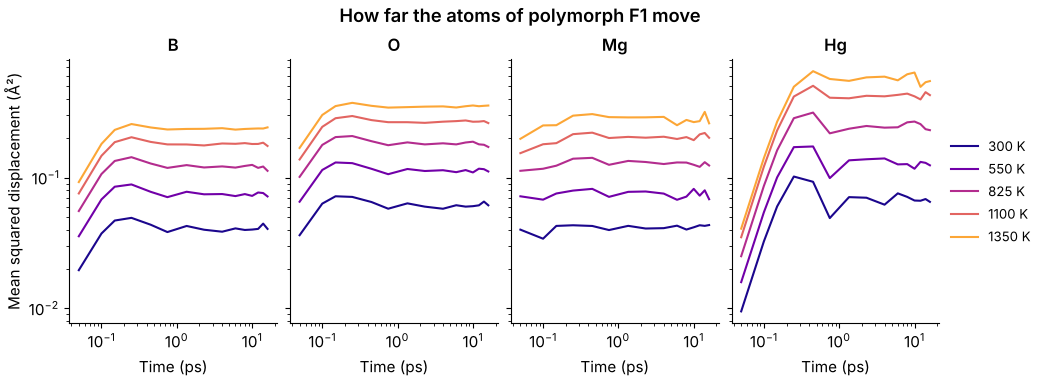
Each element's mean squared displacement against time in polymorph F1, with no defects put in. A level line is bounded motion, such as vibration or a group's turning, and one that keeps rising is hopping, diffusion or the sliding of layers or chains.

### Radial distributions

g(r) is the density of one element's atoms at a distance r from another's, over their mean density. It was gathered in the mean cell in steps of 0.05 Å, and is printed in steps of 0.1 Å from the first that isn't empty.

At 300 K:

| r (Å) | B–B | B–O | B–Mg | B–Hg | O–O | O–Mg | O–Hg | Mg–Mg | Mg–Hg | Hg–Hg |
| --- | --- | --- | --- | --- | --- | --- | --- | --- | --- | --- |
| 1.25 | 0 | 0.21 | 0 | 0 | 0 | 0 | 0 | 0 | 0 | 0 |
| 1.35 | 0 | 14.87 | 0 | 0 | 0 | 0 | 0 | 0 | 0 | 0 |
| 1.45 | 0 | 7.70 | 0 | 0 | 0 | 0 | 0 | 0 | 0 | 0 |
| 1.55 | 0 | 1.40 | 0 | 0 | 0 | 0 | 0 | 0 | 0 | 0 |
| 1.65 | 0 | 0.19 | 0 | 0 | 0 | 0 | 0 | 0 | 0 | 0 |
| 1.75 | 0 | 0.02 | 0 | 0 | 0 | 0.01 | 0 | 0 | 0 | 0 |
| 1.85 | 0 | 0.01 | 0 | 0 | 0 | 0.38 | 0 | 0 | 0 | 0 |
| 1.95 | 0 | 0 | 0 | 0 | 0 | 3.65 | 0.15 | 0 | 0 | 0 |
| 2.05 | 0 | 0 | 0 | 0 | 0 | 5.83 | 1.83 | 0 | 0 | 0 |
| 2.15 | 0 | 0 | 0 | 0 | 0.06 | 5.67 | 2.17 | 0 | 0 | 0 |
| 2.25 | 0.12 | 0 | 0 | 0 | 1.32 | 3.03 | 2.24 | 0 | 0 | 0 |
| 2.35 | 3.18 | 0 | 0 | 0 | 5.45 | 0.99 | 1.79 | 0 | 0 | 0 |
| 2.45 | 5.80 | 0.03 | 0 | 0 | 3.88 | 0.20 | 1.49 | 0 | 0 | 0 |
| 2.55 | 2.39 | 0.07 | 0.16 | 0.01 | 0.40 | 0.02 | 1.44 | 0 | 0 | 0 |
| 2.65 | 1.14 | 0.25 | 2.03 | 0.30 | 0.10 | 0 | 1.20 | 0 | 0 | 0 |
| 2.75 | 0.07 | 1.01 | 3.16 | 1.02 | 0.31 | 0 | 0.89 | 0 | 0 | 0 |
| 2.85 | 0 | 1.13 | 1.66 | 0.73 | 0.64 | 0.02 | 0.74 | 0 | 0 | 0 |
| 2.95 | 0 | 0.91 | 1.73 | 1.42 | 0.96 | 0.13 | 0.80 | 0 | 0 | 0 |
| 3.05 | 0.01 | 0.96 | 3.30 | 2.44 | 1.09 | 0.41 | 0.80 | 0 | 0 | 0 |
| 3.15 | 0.06 | 0.91 | 4.91 | 2.88 | 0.99 | 0.60 | 0.89 | 0 | 0.05 | 0 |
| 3.25 | 0.17 | 0.72 | 3.63 | 2.72 | 0.84 | 0.75 | 0.97 | 0 | 0.87 | 0 |
| 3.35 | 0.36 | 0.88 | 1.45 | 2.38 | 0.74 | 0.87 | 0.92 | 0 | 3.51 | 0 |
| 3.45 | 0.81 | 1.31 | 0.26 | 2.04 | 0.72 | 0.83 | 1.08 | 0 | 7.66 | 0 |
| 3.55 | 1.35 | 1.97 | 0.03 | 1.38 | 0.76 | 0.88 | 0.93 | 0 | 8.69 | 0 |
| 3.65 | 1.46 | 2.02 | 0 | 0.86 | 0.90 | 1.26 | 0.74 | 0 | 3.50 | 0.27 |
| 3.75 | 1.22 | 1.38 | 0 | 0.85 | 0.92 | 1.75 | 0.80 | 0 | 0.84 | 1.18 |
| 3.85 | 1.01 | 0.94 | 0 | 0.96 | 0.84 | 1.56 | 1.02 | 0 | 0.26 | 3.46 |
| 3.95 | 0.78 | 0.83 | 0 | 0.93 | 0.77 | 1.63 | 1.33 | 0 | 0.87 | 3.28 |
| 4.05 | 0.63 | 0.83 | 0.02 | 0.70 | 1.05 | 1.39 | 1.37 | 0 | 1.56 | 1.67 |
| 4.15 | 0.76 | 0.86 | 0.12 | 0.50 | 1.19 | 1.26 | 1.17 | 0 | 2.54 | 0.19 |
| 4.25 | 1.08 | 0.78 | 0.38 | 0.54 | 1.11 | 1.34 | 1.26 | 0 | 2.12 | 0.03 |
| 4.35 | 1.19 | 0.84 | 0.69 | 0.81 | 1.17 | 1.39 | 1.44 | 0 | 1.09 | 0.01 |
| 4.45 | 1.19 | 0.91 | 0.96 | 0.99 | 1.19 | 1.09 | 1.18 | 0 | 0.35 | 0 |
| 4.55 | 1.16 | 0.91 | 1.38 | 1.17 | 1.18 | 0.56 | 0.98 | 0 | 0.05 | 0 |
| 4.65 | 1.42 | 0.88 | 1.84 | 1.25 | 1.11 | 0.51 | 1.13 | 0 | 0.01 | 0 |
| 4.75 | 1.82 | 0.89 | 1.39 | 1.18 | 1.00 | 0.60 | 1.25 | 0 | 0 | 0 |
| 4.85 | 1.71 | 1.00 | 0.93 | 1.11 | 0.96 | 0.61 | 1.17 | 0 | 0 | 0 |
| 4.95 | 1.19 | 1.16 | 1.42 | 1.19 | 0.95 | 0.63 | 0.95 | 0 | 0 | 0 |
| 5.05 | 0.91 | 1.31 | 2.28 | 1.31 | 1.00 | 0.56 | 0.74 | 0 | 0 | 0 |
| 5.15 | 0.95 | 1.26 | 2.05 | 1.47 | 1.04 | 0.59 | 0.71 | 0 | 0 | 0.07 |
| 5.25 | 1.01 | 1.15 | 0.72 | 1.41 | 1.06 | 0.68 | 0.73 | 0 | 0 | 0.44 |
| 5.35 | 1.01 | 1.06 | 0.22 | 1.11 | 1.09 | 0.85 | 0.71 | 0 | 0.11 | 1.64 |
| 5.45 | 0.94 | 0.96 | 0.34 | 0.73 | 1.05 | 0.99 | 0.78 | 0.14 | 0.54 | 2.07 |
| 5.55 | 0.85 | 1.00 | 0.77 | 0.57 | 1.03 | 1.07 | 0.94 | 1.16 | 1.61 | 2.10 |
| 5.65 | 0.97 | 1.04 | 1.03 | 0.59 | 1.13 | 1.12 | 1.04 | 4.62 | 1.79 | 2.19 |
| 5.75 | 1.13 | 1.08 | 1.17 | 0.64 | 1.18 | 1.13 | 1.12 | 6.50 | 0.74 | 2.73 |
| 5.85 | 0.98 | 1.14 | 1.25 | 0.75 | 1.07 | 1.26 | 1.08 | 4.76 | 0.13 | 2.11 |
| 5.95 | 0.69 | 1.07 | 1.25 | 0.84 | 0.93 | 1.44 | 0.94 | 1.22 | 0.21 | 0.91 |

At 550 K:

| r (Å) | B–B | B–O | B–Mg | B–Hg | O–O | O–Mg | O–Hg | Mg–Mg | Mg–Hg | Hg–Hg |
| --- | --- | --- | --- | --- | --- | --- | --- | --- | --- | --- |
| 1.25 | 0 | 0.70 | 0 | 0 | 0 | 0 | 0 | 0 | 0 | 0 |
| 1.35 | 0 | 13.69 | 0 | 0 | 0 | 0 | 0 | 0 | 0 | 0 |
| 1.45 | 0 | 7.99 | 0 | 0 | 0 | 0 | 0 | 0 | 0 | 0 |
| 1.55 | 0 | 1.72 | 0 | 0 | 0 | 0 | 0 | 0 | 0 | 0 |
| 1.65 | 0 | 0.24 | 0 | 0 | 0 | 0 | 0 | 0 | 0 | 0 |
| 1.75 | 0 | 0.05 | 0 | 0 | 0 | 0.02 | 0 | 0 | 0 | 0 |
| 1.85 | 0 | 0.01 | 0 | 0 | 0 | 0.86 | 0 | 0 | 0 | 0 |
| 1.95 | 0 | 0 | 0 | 0 | 0 | 3.69 | 0.18 | 0 | 0 | 0 |
| 2.05 | 0 | 0 | 0 | 0 | 0 | 5.23 | 1.54 | 0 | 0 | 0 |
| 2.15 | 0 | 0 | 0 | 0 | 0.12 | 4.74 | 2.39 | 0 | 0 | 0 |
| 2.25 | 0.31 | 0 | 0 | 0 | 1.57 | 3.07 | 2.23 | 0 | 0 | 0 |
| 2.35 | 3.21 | 0.01 | 0 | 0 | 4.87 | 1.36 | 1.76 | 0 | 0 | 0 |
| 2.45 | 5.11 | 0.03 | 0.03 | 0 | 3.75 | 0.48 | 1.49 | 0 | 0 | 0 |
| 2.55 | 2.70 | 0.08 | 0.37 | 0.02 | 0.77 | 0.15 | 1.35 | 0 | 0 | 0 |
| 2.65 | 1.15 | 0.35 | 1.77 | 0.32 | 0.20 | 0.08 | 1.21 | 0 | 0 | 0 |
| 2.75 | 0.21 | 0.95 | 2.64 | 0.86 | 0.36 | 0.01 | 1.01 | 0 | 0 | 0 |
| 2.85 | 0.01 | 1.09 | 2.04 | 0.99 | 0.66 | 0.06 | 0.85 | 0 | 0 | 0 |
| 2.95 | 0.01 | 0.92 | 2.16 | 1.54 | 0.90 | 0.14 | 0.79 | 0 | 0 | 0 |
| 3.05 | 0.02 | 0.89 | 3.48 | 2.33 | 0.99 | 0.40 | 0.83 | 0 | 0.06 | 0 |
| 3.15 | 0.07 | 0.88 | 3.96 | 2.71 | 0.96 | 0.59 | 0.86 | 0 | 0.41 | 0 |
| 3.25 | 0.20 | 0.83 | 3.43 | 2.65 | 0.88 | 0.72 | 0.91 | 0 | 1.31 | 0 |
| 3.35 | 0.43 | 0.92 | 1.71 | 2.24 | 0.75 | 0.84 | 0.94 | 0 | 4.10 | 0 |
| 3.45 | 0.82 | 1.28 | 0.53 | 1.92 | 0.74 | 0.89 | 0.95 | 0 | 6.66 | 0 |
| 3.55 | 1.22 | 1.89 | 0.16 | 1.43 | 0.81 | 1.02 | 0.92 | 0 | 6.22 | 0.08 |
| 3.65 | 1.39 | 1.97 | 0.03 | 1.08 | 0.83 | 1.27 | 0.89 | 0 | 4.56 | 0.44 |
| 3.75 | 1.23 | 1.40 | 0 | 0.97 | 0.85 | 1.52 | 0.87 | 0 | 1.64 | 1.37 |
| 3.85 | 1.04 | 0.97 | 0 | 0.91 | 0.83 | 1.61 | 0.98 | 0 | 0.68 | 2.67 |
| 3.95 | 0.80 | 0.83 | 0.02 | 0.83 | 0.83 | 1.60 | 1.12 | 0 | 0.89 | 2.96 |
| 4.05 | 0.72 | 0.83 | 0.07 | 0.81 | 1.05 | 1.37 | 1.20 | 0 | 1.57 | 1.53 |
| 4.15 | 0.81 | 0.82 | 0.28 | 0.70 | 1.20 | 1.31 | 1.27 | 0 | 1.87 | 0.71 |
| 4.25 | 0.97 | 0.82 | 0.38 | 0.70 | 1.13 | 1.30 | 1.42 | 0 | 1.80 | 0.23 |
| 4.35 | 1.11 | 0.87 | 0.68 | 0.80 | 1.13 | 1.28 | 1.43 | 0 | 1.34 | 0.05 |
| 4.45 | 1.21 | 0.89 | 0.97 | 0.91 | 1.17 | 1.05 | 1.26 | 0 | 0.54 | 0.01 |
| 4.55 | 1.21 | 0.90 | 1.25 | 1.02 | 1.19 | 0.69 | 1.09 | 0 | 0.21 | 0 |
| 4.65 | 1.38 | 0.90 | 1.60 | 1.09 | 1.14 | 0.58 | 1.07 | 0 | 0.13 | 0 |
| 4.75 | 1.72 | 0.92 | 1.41 | 1.17 | 1.04 | 0.58 | 1.14 | 0 | 0.02 | 0 |
| 4.85 | 1.65 | 1.00 | 1.26 | 1.15 | 0.95 | 0.67 | 1.08 | 0 | 0 | 0 |
| 4.95 | 1.25 | 1.11 | 1.57 | 1.18 | 0.94 | 0.59 | 0.94 | 0 | 0 | 0 |
| 5.05 | 1.00 | 1.22 | 1.89 | 1.25 | 0.98 | 0.61 | 0.79 | 0 | 0 | 0.04 |
| 5.15 | 0.96 | 1.22 | 1.69 | 1.43 | 1.07 | 0.58 | 0.78 | 0 | 0 | 0.16 |
| 5.25 | 0.99 | 1.17 | 0.94 | 1.32 | 1.05 | 0.71 | 0.72 | 0 | 0.01 | 0.79 |
| 5.35 | 0.99 | 1.11 | 0.43 | 1.18 | 1.08 | 0.86 | 0.77 | 0.04 | 0.15 | 1.38 |
| 5.45 | 0.93 | 1.03 | 0.47 | 0.82 | 1.06 | 0.97 | 0.80 | 0.59 | 0.59 | 2.20 |
| 5.55 | 0.96 | 1.00 | 0.73 | 0.66 | 1.08 | 1.06 | 0.92 | 2.30 | 1.15 | 2.19 |
| 5.65 | 1.00 | 1.05 | 1.02 | 0.62 | 1.10 | 1.12 | 0.96 | 4.30 | 1.46 | 2.16 |
| 5.75 | 1.04 | 1.07 | 1.14 | 0.73 | 1.12 | 1.17 | 1.02 | 5.18 | 1.05 | 2.22 |
| 5.85 | 0.89 | 1.11 | 1.19 | 0.77 | 1.02 | 1.30 | 1.07 | 3.98 | 0.53 | 1.80 |
| 5.95 | 0.73 | 1.07 | 1.23 | 0.76 | 0.95 | 1.40 | 1.00 | 1.60 | 0.36 | 1.09 |

At 825 K:

| r (Å) | B–B | B–O | B–Mg | B–Hg | O–O | O–Mg | O–Hg | Mg–Mg | Mg–Hg | Hg–Hg |
| --- | --- | --- | --- | --- | --- | --- | --- | --- | --- | --- |
| 1.25 | 0 | 1.19 | 0 | 0 | 0 | 0 | 0 | 0 | 0 | 0 |
| 1.35 | 0 | 12.67 | 0 | 0 | 0 | 0 | 0 | 0 | 0 | 0 |
| 1.45 | 0 | 8.31 | 0 | 0 | 0 | 0 | 0 | 0 | 0 | 0 |
| 1.55 | 0 | 1.95 | 0 | 0 | 0 | 0 | 0 | 0 | 0 | 0 |
| 1.65 | 0 | 0.32 | 0 | 0 | 0 | 0 | 0 | 0 | 0 | 0 |
| 1.75 | 0 | 0.07 | 0 | 0 | 0 | 0.10 | 0 | 0 | 0 | 0 |
| 1.85 | 0 | 0.02 | 0 | 0 | 0 | 1.17 | 0.01 | 0 | 0 | 0 |
| 1.95 | 0 | 0.01 | 0 | 0 | 0 | 3.74 | 0.38 | 0 | 0 | 0 |
| 2.05 | 0 | 0.01 | 0 | 0 | 0 | 4.94 | 1.58 | 0 | 0 | 0 |
| 2.15 | 0.03 | 0.01 | 0 | 0 | 0.23 | 3.86 | 2.14 | 0 | 0 | 0 |
| 2.25 | 0.54 | 0.01 | 0 | 0 | 1.76 | 2.78 | 2.04 | 0 | 0 | 0 |
| 2.35 | 3.09 | 0.02 | 0.01 | 0 | 4.41 | 1.63 | 1.88 | 0 | 0 | 0 |
| 2.45 | 4.69 | 0.04 | 0.06 | 0.01 | 3.59 | 0.73 | 1.59 | 0 | 0 | 0 |
| 2.55 | 2.81 | 0.13 | 0.56 | 0.05 | 1.10 | 0.35 | 1.30 | 0 | 0 | 0 |
| 2.65 | 1.23 | 0.40 | 1.47 | 0.31 | 0.34 | 0.18 | 1.12 | 0 | 0 | 0 |
| 2.75 | 0.32 | 0.87 | 2.17 | 0.94 | 0.41 | 0.12 | 1.04 | 0 | 0 | 0 |
| 2.85 | 0.06 | 1.02 | 2.40 | 1.09 | 0.64 | 0.12 | 0.95 | 0 | 0 | 0 |
| 2.95 | 0.03 | 0.93 | 2.55 | 1.64 | 0.80 | 0.22 | 0.84 | 0 | 0.03 | 0 |
| 3.05 | 0.05 | 0.88 | 3.37 | 2.11 | 0.90 | 0.35 | 0.79 | 0 | 0.19 | 0 |
| 3.15 | 0.11 | 0.90 | 3.58 | 2.50 | 0.92 | 0.57 | 0.82 | 0 | 0.88 | 0 |
| 3.25 | 0.25 | 0.90 | 2.99 | 2.48 | 0.85 | 0.65 | 0.85 | 0 | 1.53 | 0 |
| 3.35 | 0.50 | 0.97 | 1.91 | 2.28 | 0.81 | 0.84 | 0.91 | 0 | 3.61 | 0.02 |
| 3.45 | 0.82 | 1.27 | 0.81 | 1.80 | 0.78 | 0.99 | 0.93 | 0 | 5.44 | 0.11 |
| 3.55 | 1.09 | 1.79 | 0.30 | 1.47 | 0.77 | 1.03 | 0.97 | 0 | 5.68 | 0.33 |
| 3.65 | 1.18 | 1.88 | 0.12 | 1.16 | 0.82 | 1.22 | 0.92 | 0 | 4.44 | 0.94 |
| 3.75 | 1.18 | 1.38 | 0.04 | 0.97 | 0.82 | 1.42 | 0.89 | 0 | 2.45 | 1.59 |
| 3.85 | 1.09 | 1.01 | 0.02 | 0.87 | 0.84 | 1.42 | 0.90 | 0 | 1.73 | 2.29 |
| 3.95 | 0.90 | 0.86 | 0.06 | 0.82 | 0.89 | 1.45 | 1.07 | 0 | 1.22 | 2.02 |
| 4.05 | 0.79 | 0.84 | 0.10 | 0.82 | 1.08 | 1.51 | 1.22 | 0 | 1.14 | 1.37 |
| 4.15 | 0.84 | 0.85 | 0.24 | 0.79 | 1.19 | 1.40 | 1.28 | 0 | 1.44 | 0.91 |
| 4.25 | 0.97 | 0.84 | 0.36 | 0.81 | 1.16 | 1.36 | 1.41 | 0 | 1.35 | 0.35 |
| 4.35 | 1.06 | 0.88 | 0.65 | 0.81 | 1.12 | 1.19 | 1.35 | 0 | 1.17 | 0.21 |
| 4.45 | 1.19 | 0.89 | 0.91 | 0.90 | 1.16 | 1.05 | 1.28 | 0 | 0.91 | 0.05 |
| 4.55 | 1.24 | 0.91 | 1.24 | 0.99 | 1.17 | 0.81 | 1.17 | 0 | 0.49 | 0 |
| 4.65 | 1.38 | 0.92 | 1.33 | 1.08 | 1.14 | 0.63 | 1.12 | 0 | 0.17 | 0.02 |
| 4.75 | 1.63 | 0.96 | 1.46 | 1.05 | 1.05 | 0.64 | 1.10 | 0 | 0.13 | 0.01 |
| 4.85 | 1.62 | 0.99 | 1.47 | 1.16 | 0.97 | 0.62 | 1.02 | 0 | 0.07 | 0.04 |
| 4.95 | 1.29 | 1.06 | 1.55 | 1.17 | 0.94 | 0.62 | 0.95 | 0 | 0.01 | 0.08 |
| 5.05 | 1.03 | 1.14 | 1.73 | 1.24 | 0.96 | 0.62 | 0.81 | 0 | 0.01 | 0.24 |
| 5.15 | 0.97 | 1.20 | 1.57 | 1.34 | 1.03 | 0.60 | 0.80 | 0.04 | 0.01 | 0.44 |
| 5.25 | 0.97 | 1.17 | 1.05 | 1.30 | 1.05 | 0.70 | 0.77 | 0.15 | 0.08 | 0.90 |
| 5.35 | 1.01 | 1.12 | 0.71 | 1.15 | 1.07 | 0.82 | 0.82 | 0.29 | 0.29 | 1.35 |
| 5.45 | 0.98 | 1.04 | 0.59 | 0.94 | 1.06 | 0.99 | 0.86 | 1.01 | 0.60 | 2.08 |
| 5.55 | 0.97 | 1.03 | 0.75 | 0.82 | 1.08 | 1.07 | 0.88 | 2.30 | 0.95 | 2.21 |
| 5.65 | 0.99 | 1.04 | 0.91 | 0.72 | 1.09 | 1.11 | 0.95 | 3.81 | 1.29 | 2.04 |
| 5.75 | 0.93 | 1.06 | 1.08 | 0.72 | 1.05 | 1.22 | 1.02 | 4.48 | 1.06 | 1.65 |
| 5.85 | 0.88 | 1.08 | 1.14 | 0.72 | 1.03 | 1.26 | 1.06 | 3.47 | 0.80 | 1.44 |
| 5.95 | 0.77 | 1.06 | 1.18 | 0.76 | 0.97 | 1.33 | 1.02 | 1.94 | 0.45 | 1.22 |

At 1100 K:

| r (Å) | B–B | B–O | B–Mg | B–Hg | O–O | O–Mg | O–Hg | Mg–Mg | Mg–Hg | Hg–Hg |
| --- | --- | --- | --- | --- | --- | --- | --- | --- | --- | --- |
| 1.25 | 0 | 1.62 | 0 | 0 | 0 | 0 | 0 | 0 | 0 | 0 |
| 1.35 | 0 | 11.90 | 0 | 0 | 0 | 0 | 0 | 0 | 0 | 0 |
| 1.45 | 0 | 8.34 | 0 | 0 | 0 | 0 | 0 | 0 | 0 | 0 |
| 1.55 | 0 | 2.19 | 0 | 0 | 0 | 0 | 0 | 0 | 0 | 0 |
| 1.65 | 0 | 0.43 | 0 | 0 | 0 | 0 | 0 | 0 | 0 | 0 |
| 1.75 | 0 | 0.10 | 0 | 0 | 0 | 0.15 | 0 | 0 | 0 | 0 |
| 1.85 | 0 | 0.04 | 0 | 0 | 0 | 1.51 | 0.04 | 0 | 0 | 0 |
| 1.95 | 0 | 0.01 | 0 | 0 | 0 | 3.41 | 0.46 | 0 | 0 | 0 |
| 2.05 | 0 | 0 | 0 | 0 | 0.02 | 4.50 | 1.49 | 0 | 0 | 0 |
| 2.15 | 0.06 | 0.01 | 0 | 0 | 0.29 | 3.53 | 2.04 | 0 | 0 | 0 |
| 2.25 | 0.72 | 0.02 | 0 | 0 | 1.80 | 2.68 | 2.09 | 0 | 0 | 0 |
| 2.35 | 2.93 | 0.02 | 0 | 0 | 4.07 | 1.53 | 1.86 | 0 | 0 | 0 |
| 2.45 | 4.27 | 0.06 | 0.14 | 0.01 | 3.41 | 0.92 | 1.58 | 0 | 0 | 0 |
| 2.55 | 3.01 | 0.15 | 0.51 | 0.08 | 1.41 | 0.57 | 1.35 | 0 | 0 | 0 |
| 2.65 | 1.29 | 0.44 | 1.44 | 0.40 | 0.51 | 0.32 | 1.14 | 0 | 0 | 0 |
| 2.75 | 0.42 | 0.80 | 1.95 | 0.85 | 0.48 | 0.27 | 1.00 | 0 | 0 | 0 |
| 2.85 | 0.11 | 0.98 | 2.56 | 1.20 | 0.62 | 0.26 | 0.92 | 0 | 0.07 | 0 |
| 2.95 | 0.05 | 0.94 | 2.48 | 1.61 | 0.77 | 0.32 | 0.83 | 0 | 0.09 | 0 |
| 3.05 | 0.08 | 0.90 | 3.33 | 2.07 | 0.84 | 0.36 | 0.79 | 0 | 0.39 | 0 |
| 3.15 | 0.15 | 0.89 | 3.41 | 2.42 | 0.84 | 0.55 | 0.82 | 0 | 0.90 | 0 |
| 3.25 | 0.29 | 0.91 | 2.58 | 2.44 | 0.84 | 0.71 | 0.81 | 0 | 2.21 | 0.02 |
| 3.35 | 0.48 | 0.99 | 1.86 | 2.13 | 0.81 | 0.83 | 0.89 | 0 | 3.92 | 0.02 |
| 3.45 | 0.77 | 1.27 | 1.14 | 1.82 | 0.75 | 0.93 | 0.98 | 0 | 4.97 | 0.15 |
| 3.55 | 1.00 | 1.68 | 0.53 | 1.41 | 0.79 | 1.05 | 0.96 | 0 | 4.35 | 0.48 |
| 3.65 | 1.11 | 1.79 | 0.26 | 1.16 | 0.82 | 1.09 | 1.00 | 0 | 4.42 | 0.83 |
| 3.75 | 1.12 | 1.41 | 0.13 | 0.92 | 0.83 | 1.33 | 0.89 | 0 | 2.79 | 1.40 |
| 3.85 | 1.05 | 1.06 | 0.12 | 0.97 | 0.85 | 1.34 | 0.89 | 0 | 2.01 | 1.63 |
| 3.95 | 0.94 | 0.91 | 0.10 | 0.85 | 0.93 | 1.43 | 1.04 | 0 | 1.26 | 1.97 |
| 4.05 | 0.90 | 0.88 | 0.20 | 0.79 | 1.09 | 1.44 | 1.14 | 0 | 1.09 | 1.41 |
| 4.15 | 0.90 | 0.85 | 0.29 | 0.80 | 1.16 | 1.40 | 1.24 | 0 | 1.40 | 0.97 |
| 4.25 | 0.96 | 0.88 | 0.43 | 0.81 | 1.17 | 1.38 | 1.33 | 0 | 0.95 | 0.55 |
| 4.35 | 1.09 | 0.89 | 0.57 | 0.90 | 1.13 | 1.23 | 1.40 | 0 | 0.92 | 0.37 |
| 4.45 | 1.19 | 0.88 | 0.88 | 0.93 | 1.17 | 1.10 | 1.27 | 0 | 0.97 | 0.13 |
| 4.55 | 1.24 | 0.90 | 1.05 | 1.00 | 1.18 | 0.85 | 1.20 | 0 | 0.57 | 0.13 |
| 4.65 | 1.38 | 0.93 | 1.30 | 1.03 | 1.15 | 0.76 | 1.18 | 0 | 0.45 | 0.02 |
| 4.75 | 1.51 | 0.96 | 1.38 | 1.05 | 1.07 | 0.66 | 1.10 | 0 | 0.26 | 0.09 |
| 4.85 | 1.55 | 1.00 | 1.46 | 1.15 | 0.99 | 0.62 | 1.01 | 0 | 0.15 | 0.08 |
| 4.95 | 1.34 | 1.05 | 1.51 | 1.16 | 0.95 | 0.66 | 0.92 | 0.04 | 0.12 | 0.27 |
| 5.05 | 1.09 | 1.11 | 1.52 | 1.27 | 0.96 | 0.65 | 0.86 | 0.08 | 0.04 | 0.35 |
| 5.15 | 1.03 | 1.16 | 1.48 | 1.28 | 0.99 | 0.69 | 0.84 | 0.16 | 0.11 | 0.70 |
| 5.25 | 0.98 | 1.17 | 1.14 | 1.23 | 1.02 | 0.69 | 0.81 | 0.30 | 0.14 | 1.05 |
| 5.35 | 0.97 | 1.14 | 0.91 | 1.17 | 1.07 | 0.86 | 0.80 | 0.77 | 0.36 | 1.59 |
| 5.45 | 0.98 | 1.08 | 0.73 | 1.00 | 1.07 | 0.87 | 0.83 | 2.02 | 0.60 | 1.60 |
| 5.55 | 0.97 | 1.04 | 0.82 | 0.85 | 1.07 | 1.03 | 0.90 | 1.98 | 0.80 | 1.76 |
| 5.65 | 0.99 | 1.03 | 0.90 | 0.79 | 1.05 | 1.07 | 0.93 | 3.16 | 1.10 | 1.86 |
| 5.75 | 0.94 | 1.06 | 1.01 | 0.76 | 1.04 | 1.14 | 1.02 | 3.59 | 1.07 | 1.72 |
| 5.85 | 0.88 | 1.06 | 1.09 | 0.75 | 1.01 | 1.24 | 1.05 | 2.52 | 0.83 | 1.46 |
| 5.95 | 0.79 | 1.06 | 1.15 | 0.78 | 0.97 | 1.31 | 1.03 | 2.08 | 0.90 | 1.33 |

At 1350 K:

| r (Å) | B–B | B–O | B–Mg | B–Hg | O–O | O–Mg | O–Hg | Mg–Mg | Mg–Hg | Hg–Hg |
| --- | --- | --- | --- | --- | --- | --- | --- | --- | --- | --- |
| 1.15 | 0 | 0.01 | 0 | 0 | 0 | 0 | 0 | 0 | 0 | 0 |
| 1.25 | 0 | 2.03 | 0 | 0 | 0 | 0 | 0 | 0 | 0 | 0 |
| 1.35 | 0 | 11.52 | 0 | 0 | 0 | 0 | 0 | 0 | 0 | 0 |
| 1.45 | 0 | 8.30 | 0 | 0 | 0 | 0 | 0 | 0 | 0 | 0 |
| 1.55 | 0 | 2.40 | 0 | 0 | 0 | 0 | 0 | 0 | 0 | 0 |
| 1.65 | 0 | 0.54 | 0 | 0 | 0 | 0 | 0 | 0 | 0 | 0 |
| 1.75 | 0 | 0.12 | 0 | 0 | 0 | 0.34 | 0 | 0 | 0 | 0 |
| 1.85 | 0 | 0.04 | 0 | 0 | 0 | 1.82 | 0.08 | 0 | 0 | 0 |
| 1.95 | 0 | 0.02 | 0 | 0 | 0 | 3.38 | 0.67 | 0 | 0 | 0 |
| 2.05 | 0.01 | 0.01 | 0 | 0 | 0.02 | 3.91 | 1.53 | 0 | 0 | 0 |
| 2.15 | 0.09 | 0.01 | 0 | 0 | 0.39 | 3.29 | 1.95 | 0 | 0 | 0 |
| 2.25 | 0.84 | 0.02 | 0.02 | 0 | 1.91 | 2.45 | 1.94 | 0 | 0 | 0 |
| 2.35 | 2.83 | 0.03 | 0.03 | 0 | 3.80 | 1.61 | 1.84 | 0 | 0 | 0 |
| 2.45 | 4.08 | 0.07 | 0.14 | 0.02 | 3.40 | 1.00 | 1.52 | 0 | 0 | 0 |
| 2.55 | 2.93 | 0.18 | 0.65 | 0.13 | 1.55 | 0.74 | 1.30 | 0 | 0 | 0 |
| 2.65 | 1.45 | 0.47 | 1.33 | 0.43 | 0.61 | 0.46 | 1.20 | 0 | 0 | 0 |
| 2.75 | 0.53 | 0.79 | 1.80 | 0.94 | 0.49 | 0.33 | 1.05 | 0 | 0 | 0 |
| 2.85 | 0.16 | 0.92 | 2.38 | 1.33 | 0.60 | 0.38 | 0.92 | 0 | 0.10 | 0 |
| 2.95 | 0.07 | 0.94 | 2.82 | 1.65 | 0.73 | 0.33 | 0.89 | 0 | 0.31 | 0 |
| 3.05 | 0.11 | 0.87 | 3.15 | 2.07 | 0.80 | 0.43 | 0.85 | 0 | 0.75 | 0 |
| 3.15 | 0.17 | 0.91 | 3.14 | 2.24 | 0.80 | 0.55 | 0.79 | 0 | 1.16 | 0 |
| 3.25 | 0.27 | 0.91 | 2.69 | 2.09 | 0.82 | 0.72 | 0.84 | 0 | 2.40 | 0.10 |
| 3.35 | 0.50 | 1.01 | 1.71 | 2.05 | 0.79 | 0.78 | 0.82 | 0 | 3.41 | 0.07 |
| 3.45 | 0.70 | 1.25 | 1.31 | 1.68 | 0.78 | 0.96 | 0.88 | 0 | 4.54 | 0.34 |
| 3.55 | 0.93 | 1.61 | 0.63 | 1.50 | 0.76 | 1.06 | 0.91 | 0 | 4.00 | 0.45 |
| 3.65 | 1.05 | 1.71 | 0.38 | 1.22 | 0.81 | 1.06 | 0.87 | 0 | 3.42 | 1.12 |
| 3.75 | 1.06 | 1.41 | 0.24 | 1.02 | 0.83 | 1.19 | 0.93 | 0 | 3.34 | 1.31 |
| 3.85 | 1.05 | 1.08 | 0.18 | 0.96 | 0.86 | 1.34 | 0.98 | 0 | 2.15 | 1.44 |
| 3.95 | 1.02 | 0.92 | 0.17 | 0.84 | 0.94 | 1.34 | 1.03 | 0 | 1.79 | 1.29 |
| 4.05 | 0.94 | 0.88 | 0.22 | 0.87 | 1.09 | 1.41 | 1.16 | 0 | 1.29 | 1.17 |
| 4.15 | 0.95 | 0.86 | 0.33 | 0.80 | 1.15 | 1.49 | 1.26 | 0 | 1.09 | 1.13 |
| 4.25 | 0.98 | 0.89 | 0.42 | 0.81 | 1.14 | 1.43 | 1.33 | 0 | 0.83 | 0.54 |
| 4.35 | 1.06 | 0.91 | 0.60 | 0.82 | 1.16 | 1.26 | 1.32 | 0 | 0.69 | 0.58 |
| 4.45 | 1.14 | 0.90 | 0.73 | 0.93 | 1.18 | 1.04 | 1.30 | 0 | 0.81 | 0.31 |
| 4.55 | 1.24 | 0.92 | 0.99 | 0.93 | 1.18 | 0.97 | 1.24 | 0 | 0.72 | 0.19 |
| 4.65 | 1.36 | 0.92 | 1.24 | 1.05 | 1.15 | 0.79 | 1.17 | 0.05 | 0.50 | 0.17 |
| 4.75 | 1.49 | 0.95 | 1.32 | 1.09 | 1.08 | 0.75 | 1.08 | 0.14 | 0.44 | 0.12 |
| 4.85 | 1.51 | 0.98 | 1.35 | 1.10 | 1.02 | 0.64 | 1.01 | 0.09 | 0.29 | 0.12 |
| 4.95 | 1.30 | 1.03 | 1.54 | 1.26 | 0.95 | 0.62 | 0.94 | 0.04 | 0.23 | 0.29 |
| 5.05 | 1.14 | 1.11 | 1.56 | 1.23 | 0.97 | 0.66 | 0.87 | 0.08 | 0.22 | 0.51 |
| 5.15 | 1.03 | 1.15 | 1.39 | 1.22 | 0.98 | 0.70 | 0.83 | 0.24 | 0.17 | 0.84 |
| 5.25 | 0.98 | 1.15 | 1.18 | 1.20 | 1.01 | 0.68 | 0.81 | 0.66 | 0.19 | 0.82 |
| 5.35 | 0.98 | 1.14 | 1.03 | 1.20 | 1.05 | 0.82 | 0.78 | 0.41 | 0.51 | 1.38 |
| 5.45 | 0.99 | 1.10 | 0.90 | 1.07 | 1.05 | 0.89 | 0.85 | 1.66 | 0.60 | 1.53 |
| 5.55 | 0.99 | 1.07 | 0.84 | 0.93 | 1.05 | 0.98 | 0.90 | 2.26 | 0.80 | 1.73 |
| 5.65 | 0.99 | 1.03 | 0.95 | 0.84 | 1.06 | 1.05 | 0.96 | 2.48 | 0.96 | 1.65 |
| 5.75 | 0.95 | 1.05 | 1.01 | 0.81 | 1.03 | 1.08 | 1.01 | 2.86 | 1.10 | 1.77 |
| 5.85 | 0.90 | 1.06 | 1.06 | 0.79 | 0.99 | 1.25 | 1.05 | 2.88 | 0.86 | 1.55 |
| 5.95 | 0.81 | 1.03 | 1.09 | 0.75 | 0.99 | 1.27 | 1.06 | 2.30 | 0.89 | 1.20 |

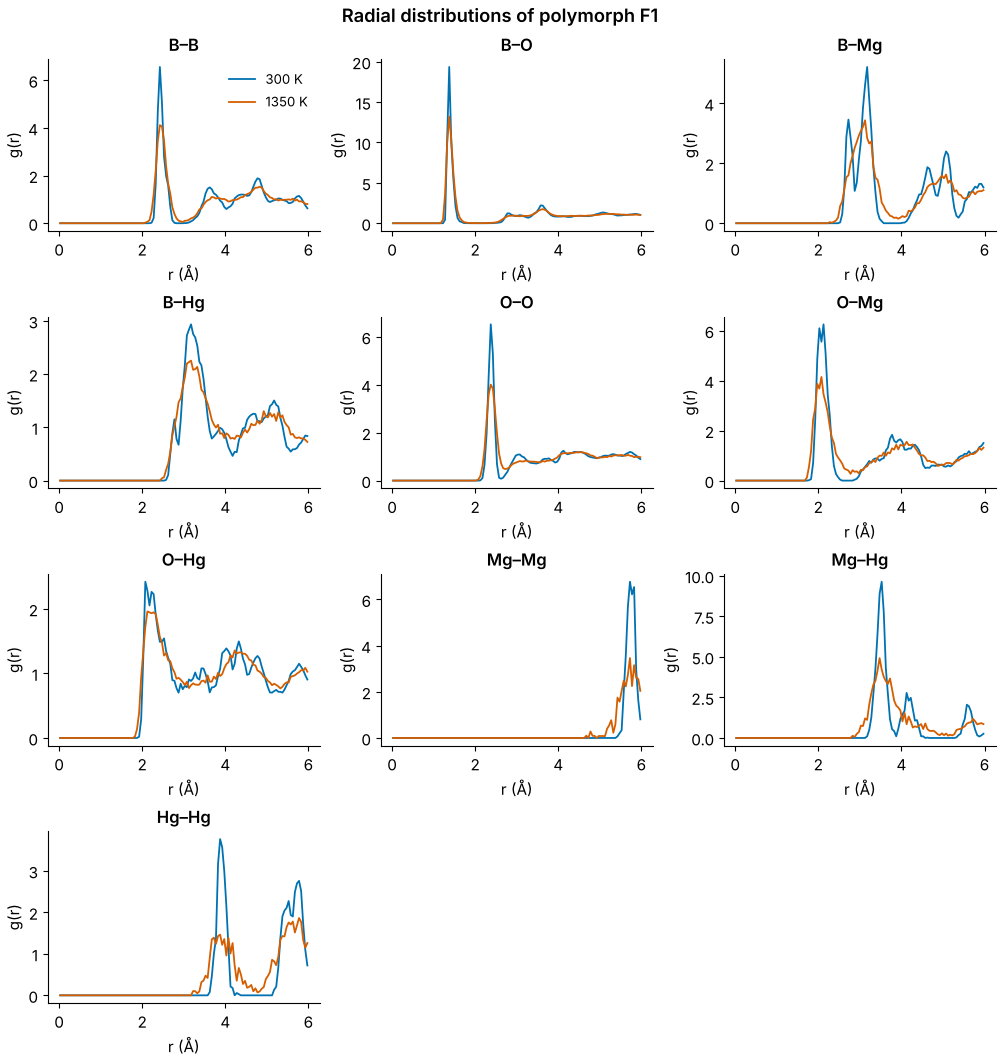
The radial distribution of each pair of elements in polymorph F1, at 300 and 1350 K.

The number of neighbours is the integral of 4πr²ρ g(r) out to the minimum after the first peak, on the finer steps. A peak under 0.8 doesn't count, and a pair is left out unless g(r), smoothed, then falls to under 1 and under 0.6 of the peak within the range gathered.

| T (K) | Pair | Peak (Å) | Height | Minimum (Å) | Of the second round the first | Of the first round the second |
| --- | --- | --- | --- | --- | --- | --- |
| 300 | B–B | 2.43 | 6.6 | 2.95 | 3.00 | 3.00 |
| 550 | B–B | 2.43 | 5.5 | 2.95 | 3.00 | 3.00 |
| 825 | B–B | 2.43 | 4.9 | 3.00 | 3.00 | 3.00 |
| 1100 | B–B | 2.43 | 4.3 | 3.00 | 2.99 | 2.99 |
| 1350 | B–B | 2.43 | 4.1 | 3.00 | 2.99 | 2.99 |
| 300 | B–O | 1.38 | 19.4 | 2.05 | 3.25 | 1.86 |
| 550 | B–O | 1.38 | 16.9 | 2.15 | 3.25 | 1.86 |
| 825 | B–O | 1.38 | 15.1 | 2.10 | 3.25 | 1.85 |
| 1100 | B–O | 1.38 | 13.9 | 2.10 | 3.24 | 1.85 |
| 1350 | B–O | 1.38 | 13.2 | 2.10 | 3.23 | 1.85 |
| 550 | B–Mg | 3.18 | 4.1 | 3.80 | 0.67 | 8.00 |
| 825 | B–Mg | 3.12 | 3.7 | 3.85 | 0.67 | 8.00 |
| 1100 | B–Mg | 3.12 | 3.5 | 3.90 | 0.67 | 8.04 |
| 1350 | B–Mg | 3.12 | 3.4 | 3.95 | 0.67 | 8.07 |
| 300 | B–Hg | 3.18 | 2.9 | 4.20 | 1.62 | 9.70 |
| 550 | B–Hg | 3.23 | 2.8 | 4.25 | 1.67 | 10.03 |
| 825 | B–Hg | 3.12 | 2.6 | 4.25 | 1.65 | 9.91 |
| 1100 | B–Hg | 3.18 | 2.5 | 4.10 | 1.49 | 8.94 |
| 1350 | B–Hg | 3.18 | 2.3 | 4.20 | 1.54 | 9.25 |
| 300 | O–O | 2.38 | 6.5 | 2.70 | 4.33 | 4.33 |
| 550 | O–O | 2.38 | 5.5 | 2.70 | 4.37 | 4.37 |
| 825 | O–O | 2.38 | 4.9 | 2.70 | 4.40 | 4.40 |
| 1100 | O–O | 2.38 | 4.3 | 2.75 | 4.52 | 4.52 |
| 1350 | O–O | 2.38 | 4.0 | 2.75 | 4.52 | 4.52 |
| 300 | O–Mg | 2.12 | 6.3 | 2.70 | 0.29 | 6.00 |
| 550 | O–Mg | 2.08 | 5.3 | 2.80 | 0.29 | 6.00 |
| 825 | O–Mg | 2.08 | 5.1 | 2.80 | 0.29 | 5.99 |
| 1100 | O–Mg | 2.08 | 4.5 | 2.85 | 0.29 | 6.01 |
| 1350 | O–Mg | 2.08 | 4.1 | 2.90 | 0.29 | 6.07 |
| 300 | O–Hg | 2.08 | 2.4 | 2.90 | 0.51 | 5.38 |
| 550 | O–Hg | 2.12 | 2.4 | 3.00 | 0.56 | 5.90 |
| 825 | O–Hg | 2.18 | 2.2 | 3.05 | 0.58 | 6.11 |
| 1100 | O–Hg | 2.23 | 2.1 | 3.05 | 0.57 | 6.02 |
| 1350 | O–Hg | 2.12 | 2.0 | 3.15 | 0.62 | 6.47 |
| 300 | Mg–Hg | 3.53 | 9.6 | 3.90 | 2.03 | 1.01 |
| 550 | Mg–Hg | 3.48 | 7.6 | 3.90 | 2.04 | 1.02 |
| 825 | Mg–Hg | 3.53 | 5.9 | 5.05 | 3.00 | 1.50 |
| 1100 | Mg–Hg | 3.62 | 5.5 | 5.10 | 3.00 | 1.50 |
| 1350 | Mg–Hg | 3.48 | 4.9 | 5.15 | 3.00 | 1.50 |
| 300 | Hg–Hg | 3.88 | 3.8 | 4.50 | 1.00 | 1.00 |
| 550 | Hg–Hg | 3.93 | 3.3 | 4.60 | 1.00 | 1.00 |
| 825 | Hg–Hg | 3.83 | 2.6 | 4.60 | 0.99 | 0.99 |
| 1100 | Hg–Hg | 3.93 | 2.0 | 4.75 | 1.00 | 1.00 |
| 1350 | Hg–Hg | 3.88 | 1.5 | 4.80 | 1.01 | 1.01 |

### Vibrational spectra

Each element's spectrum is the power of the Fourier transform of its velocities, in overlapping windows of 4 ps, with the frequencies corrected for the time step. For comparison the 1296 harmonic modes of the same box were found at 0 K by finite displacements, up to 48.2 THz, and none is imaginary beyond 0.3i THz. The difference between the two is from expansion and anharmonic motion.

The spectrum of B in 1/THz, smoothed by a Gaussian of σ = 0.60 THz, up to 54.5 THz and without the empty rows:

| THz | Harmonic | 300 K | 550 K | 825 K | 1100 K | 1350 K |
| --- | --- | --- | --- | --- | --- | --- |
| 0.50 | 0.002 | 0.002 | 0.001 | 0.002 | 0.002 | 0.002 |
| 1.50 | 0.007 | 0.008 | 0.007 | 0.009 | 0.009 | 0.009 |
| 2.50 | 0.014 | 0.015 | 0.015 | 0.017 | 0.017 | 0.016 |
| 3.50 | 0.018 | 0.017 | 0.017 | 0.018 | 0.018 | 0.018 |
| 4.50 | 0.015 | 0.015 | 0.015 | 0.017 | 0.016 | 0.016 |
| 5.50 | 0.013 | 0.014 | 0.013 | 0.015 | 0.015 | 0.015 |
| 6.50 | 0.013 | 0.014 | 0.013 | 0.014 | 0.013 | 0.013 |
| 7.50 | 0.010 | 0.011 | 0.010 | 0.011 | 0.011 | 0.011 |
| 8.50 | 0.009 | 0.010 | 0.009 | 0.010 | 0.010 | 0.010 |
| 9.50 | 0.009 | 0.010 | 0.010 | 0.011 | 0.011 | 0.011 |
| 10.50 | 0.012 | 0.012 | 0.011 | 0.012 | 0.011 | 0.011 |
| 11.50 | 0.009 | 0.010 | 0.010 | 0.011 | 0.011 | 0.011 |
| 12.50 | 0.011 | 0.011 | 0.010 | 0.011 | 0.011 | 0.011 |
| 13.50 | 0.011 | 0.011 | 0.011 | 0.012 | 0.012 | 0.012 |
| 14.50 | 0.013 | 0.014 | 0.014 | 0.014 | 0.014 | 0.015 |
| 15.50 | 0.016 | 0.016 | 0.017 | 0.016 | 0.018 | 0.018 |
| 16.50 | 0.016 | 0.018 | 0.018 | 0.019 | 0.019 | 0.019 |
| 17.50 | 0.019 | 0.020 | 0.021 | 0.022 | 0.023 | 0.023 |
| 18.50 | 0.031 | 0.033 | 0.032 | 0.034 | 0.035 | 0.036 |
| 19.50 | 0.052 | 0.055 | 0.054 | 0.053 | 0.054 | 0.055 |
| 20.50 | 0.058 | 0.062 | 0.063 | 0.061 | 0.061 | 0.060 |
| 21.50 | 0.053 | 0.053 | 0.053 | 0.049 | 0.047 | 0.047 |
| 22.50 | 0.031 | 0.028 | 0.026 | 0.024 | 0.024 | 0.025 |
| 23.50 | 0.010 | 0.012 | 0.013 | 0.015 | 0.017 | 0.018 |
| 24.50 | 0.011 | 0.012 | 0.013 | 0.015 | 0.017 | 0.018 |
| 25.50 | 0.011 | 0.013 | 0.014 | 0.017 | 0.019 | 0.018 |
| 26.50 | 0.012 | 0.016 | 0.018 | 0.019 | 0.019 | 0.018 |
| 27.50 | 0.017 | 0.020 | 0.022 | 0.019 | 0.019 | 0.018 |
| 28.50 | 0.025 | 0.023 | 0.021 | 0.018 | 0.017 | 0.018 |
| 29.50 | 0.022 | 0.018 | 0.016 | 0.016 | 0.016 | 0.017 |
| 30.50 | 0.014 | 0.015 | 0.016 | 0.017 | 0.017 | 0.017 |
| 31.50 | 0.017 | 0.017 | 0.017 | 0.018 | 0.018 | 0.018 |
| 32.50 | 0.019 | 0.017 | 0.017 | 0.018 | 0.017 | 0.017 |
| 33.50 | 0.018 | 0.016 | 0.017 | 0.017 | 0.017 | 0.018 |
| 34.50 | 0.016 | 0.018 | 0.020 | 0.019 | 0.019 | 0.020 |
| 35.50 | 0.024 | 0.020 | 0.018 | 0.018 | 0.020 | 0.021 |
| 36.50 | 0.013 | 0.012 | 0.016 | 0.021 | 0.025 | 0.025 |
| 37.50 | 0.013 | 0.021 | 0.024 | 0.027 | 0.029 | 0.031 |
| 38.50 | 0.027 | 0.030 | 0.030 | 0.032 | 0.035 | 0.037 |
| 39.50 | 0.032 | 0.035 | 0.037 | 0.039 | 0.040 | 0.040 |
| 40.50 | 0.042 | 0.041 | 0.045 | 0.045 | 0.042 | 0.040 |
| 41.50 | 0.049 | 0.051 | 0.053 | 0.044 | 0.039 | 0.035 |
| 42.50 | 0.056 | 0.045 | 0.041 | 0.035 | 0.030 | 0.028 |
| 43.50 | 0.040 | 0.031 | 0.030 | 0.026 | 0.023 | 0.020 |
| 44.50 | 0.029 | 0.026 | 0.022 | 0.018 | 0.015 | 0.013 |
| 45.50 | 0.023 | 0.017 | 0.012 | 0.010 | 0.008 | 0.007 |
| 46.50 | 0.011 | 0.007 | 0.005 | 0.005 | 0.004 | 0.004 |
| 47.50 | 0.003 | 0.003 | 0.002 | 0.003 | 0.002 | 0.003 |
| 48.50 | 0.001 | 0.001 | 0.001 | 0.001 | 0.002 | 0.002 |
| 49.50 | 0.000 | 0.000 | 0.001 | 0.001 | 0.001 | 0.001 |
| 50.50 | 0.000 | 0.000 | 0.001 | 0.001 | 0.001 | 0.001 |
| 51.50 | 0.000 | 0.000 | 0.000 | 0.001 | 0.001 | 0.001 |
| 52.50 | 0.000 | 0.000 | 0.000 | 0.000 | 0.001 | 0.001 |
| 53.50 | 0.000 | 0.000 | 0.000 | 0.000 | 0.001 | 0.001 |
| 54.50 | 0.000 | 0.000 | 0.000 | 0.000 | 0.001 | 0.001 |

The spectrum of O in 1/THz, smoothed by a Gaussian of σ = 0.60 THz, up to 54.5 THz and without the empty rows:

| THz | Harmonic | 300 K | 550 K | 825 K | 1100 K | 1350 K |
| --- | --- | --- | --- | --- | --- | --- |
| 0.50 | 0.003 | 0.003 | 0.003 | 0.004 | 0.004 | 0.005 |
| 1.50 | 0.014 | 0.015 | 0.015 | 0.017 | 0.018 | 0.018 |
| 2.50 | 0.031 | 0.031 | 0.032 | 0.036 | 0.036 | 0.036 |
| 3.50 | 0.046 | 0.045 | 0.045 | 0.047 | 0.046 | 0.046 |
| 4.50 | 0.049 | 0.047 | 0.046 | 0.050 | 0.049 | 0.048 |
| 5.50 | 0.047 | 0.048 | 0.046 | 0.050 | 0.050 | 0.052 |
| 6.50 | 0.046 | 0.048 | 0.046 | 0.049 | 0.048 | 0.049 |
| 7.50 | 0.039 | 0.041 | 0.038 | 0.041 | 0.040 | 0.040 |
| 8.50 | 0.030 | 0.032 | 0.032 | 0.034 | 0.034 | 0.034 |
| 9.50 | 0.031 | 0.032 | 0.033 | 0.034 | 0.034 | 0.034 |
| 10.50 | 0.039 | 0.038 | 0.036 | 0.036 | 0.035 | 0.035 |
| 11.50 | 0.031 | 0.034 | 0.033 | 0.034 | 0.033 | 0.034 |
| 12.50 | 0.034 | 0.034 | 0.032 | 0.032 | 0.031 | 0.031 |
| 13.50 | 0.030 | 0.029 | 0.029 | 0.030 | 0.029 | 0.029 |
| 14.50 | 0.028 | 0.028 | 0.029 | 0.028 | 0.029 | 0.029 |
| 15.50 | 0.028 | 0.028 | 0.030 | 0.027 | 0.029 | 0.029 |
| 16.50 | 0.025 | 0.026 | 0.027 | 0.026 | 0.027 | 0.026 |
| 17.50 | 0.024 | 0.026 | 0.026 | 0.027 | 0.028 | 0.027 |
| 18.50 | 0.029 | 0.029 | 0.028 | 0.028 | 0.028 | 0.028 |
| 19.50 | 0.027 | 0.029 | 0.029 | 0.028 | 0.028 | 0.028 |
| 20.50 | 0.030 | 0.030 | 0.032 | 0.029 | 0.029 | 0.028 |
| 21.50 | 0.027 | 0.027 | 0.029 | 0.026 | 0.027 | 0.027 |
| 22.50 | 0.024 | 0.023 | 0.024 | 0.024 | 0.026 | 0.026 |
| 23.50 | 0.024 | 0.025 | 0.025 | 0.024 | 0.025 | 0.024 |
| 24.50 | 0.021 | 0.023 | 0.023 | 0.021 | 0.021 | 0.020 |
| 25.50 | 0.020 | 0.020 | 0.020 | 0.018 | 0.019 | 0.018 |
| 26.50 | 0.018 | 0.019 | 0.019 | 0.017 | 0.017 | 0.016 |
| 27.50 | 0.016 | 0.015 | 0.016 | 0.015 | 0.015 | 0.015 |
| 28.50 | 0.015 | 0.014 | 0.015 | 0.014 | 0.014 | 0.015 |
| 29.50 | 0.014 | 0.013 | 0.013 | 0.013 | 0.014 | 0.015 |
| 30.50 | 0.011 | 0.011 | 0.013 | 0.014 | 0.014 | 0.014 |
| 31.50 | 0.013 | 0.014 | 0.015 | 0.015 | 0.014 | 0.013 |
| 32.50 | 0.017 | 0.014 | 0.014 | 0.013 | 0.011 | 0.011 |
| 33.50 | 0.013 | 0.011 | 0.011 | 0.009 | 0.008 | 0.008 |
| 34.50 | 0.009 | 0.008 | 0.008 | 0.007 | 0.006 | 0.007 |
| 35.50 | 0.007 | 0.006 | 0.005 | 0.005 | 0.006 | 0.006 |
| 36.50 | 0.004 | 0.003 | 0.004 | 0.005 | 0.007 | 0.007 |
| 37.50 | 0.003 | 0.005 | 0.006 | 0.007 | 0.007 | 0.008 |
| 38.50 | 0.007 | 0.007 | 0.008 | 0.008 | 0.008 | 0.009 |
| 39.50 | 0.008 | 0.008 | 0.009 | 0.009 | 0.009 | 0.009 |
| 40.50 | 0.010 | 0.010 | 0.011 | 0.010 | 0.010 | 0.010 |
| 41.50 | 0.012 | 0.012 | 0.013 | 0.010 | 0.010 | 0.009 |
| 42.50 | 0.013 | 0.011 | 0.011 | 0.009 | 0.008 | 0.007 |
| 43.50 | 0.011 | 0.008 | 0.008 | 0.007 | 0.006 | 0.006 |
| 44.50 | 0.008 | 0.007 | 0.006 | 0.005 | 0.004 | 0.004 |
| 45.50 | 0.007 | 0.005 | 0.004 | 0.003 | 0.003 | 0.002 |
| 46.50 | 0.003 | 0.002 | 0.002 | 0.001 | 0.001 | 0.001 |
| 47.50 | 0.001 | 0.001 | 0.001 | 0.001 | 0.001 | 0.001 |
| 48.50 | 0.000 | 0.000 | 0.000 | 0.000 | 0.001 | 0.001 |

The spectrum of Mg in 1/THz, smoothed by a Gaussian of σ = 0.60 THz, up to 54.5 THz and without the empty rows:

| THz | Harmonic | 300 K | 550 K | 825 K | 1100 K | 1350 K |
| --- | --- | --- | --- | --- | --- | --- |
| 0.50 | 0.003 | 0.003 | 0.003 | 0.003 | 0.004 | 0.005 |
| 1.50 | 0.009 | 0.010 | 0.010 | 0.012 | 0.015 | 0.017 |
| 2.50 | 0.017 | 0.018 | 0.019 | 0.023 | 0.027 | 0.031 |
| 3.50 | 0.024 | 0.025 | 0.026 | 0.031 | 0.036 | 0.045 |
| 4.50 | 0.026 | 0.027 | 0.032 | 0.041 | 0.051 | 0.063 |
| 5.50 | 0.039 | 0.044 | 0.057 | 0.068 | 0.085 | 0.100 |
| 6.50 | 0.065 | 0.079 | 0.094 | 0.108 | 0.122 | 0.128 |
| 7.50 | 0.101 | 0.132 | 0.145 | 0.146 | 0.145 | 0.131 |
| 8.50 | 0.214 | 0.213 | 0.175 | 0.155 | 0.130 | 0.114 |
| 9.50 | 0.144 | 0.126 | 0.108 | 0.105 | 0.098 | 0.091 |
| 10.50 | 0.105 | 0.107 | 0.108 | 0.097 | 0.088 | 0.079 |
| 11.50 | 0.108 | 0.090 | 0.088 | 0.073 | 0.061 | 0.056 |
| 12.50 | 0.061 | 0.047 | 0.042 | 0.040 | 0.035 | 0.033 |
| 13.50 | 0.024 | 0.020 | 0.021 | 0.022 | 0.022 | 0.022 |
| 14.50 | 0.012 | 0.012 | 0.014 | 0.015 | 0.015 | 0.016 |
| 15.50 | 0.008 | 0.009 | 0.010 | 0.011 | 0.011 | 0.012 |
| 16.50 | 0.008 | 0.008 | 0.009 | 0.009 | 0.010 | 0.010 |
| 17.50 | 0.008 | 0.007 | 0.008 | 0.008 | 0.008 | 0.008 |
| 18.50 | 0.007 | 0.006 | 0.006 | 0.007 | 0.007 | 0.007 |
| 19.50 | 0.003 | 0.004 | 0.004 | 0.005 | 0.005 | 0.006 |
| 20.50 | 0.002 | 0.003 | 0.003 | 0.004 | 0.004 | 0.005 |
| 21.50 | 0.001 | 0.002 | 0.002 | 0.003 | 0.003 | 0.003 |
| 22.50 | 0.001 | 0.001 | 0.002 | 0.002 | 0.002 | 0.002 |
| 23.50 | 0.000 | 0.001 | 0.001 | 0.001 | 0.002 | 0.002 |
| 24.50 | 0.000 | 0.001 | 0.001 | 0.001 | 0.002 | 0.002 |
| 25.50 | 0.000 | 0.001 | 0.001 | 0.001 | 0.002 | 0.002 |
| 26.50 | 0.001 | 0.001 | 0.001 | 0.001 | 0.001 | 0.001 |
| 27.50 | 0.001 | 0.001 | 0.001 | 0.001 | 0.001 | 0.001 |
| 28.50 | 0.001 | 0.001 | 0.001 | 0.001 | 0.001 | 0.001 |
| 29.50 | 0.000 | 0.000 | 0.001 | 0.001 | 0.001 | 0.001 |
| 30.50 | 0.000 | 0.000 | 0.000 | 0.001 | 0.001 | 0.001 |
| 31.50 | 0.000 | 0.000 | 0.000 | 0.001 | 0.001 | 0.001 |
| 32.50 | 0.000 | 0.000 | 0.000 | 0.000 | 0.000 | 0.001 |

The spectrum of Hg in 1/THz, smoothed by a Gaussian of σ = 0.60 THz, up to 54.5 THz and without the empty rows:

| THz | Harmonic | 300 K | 550 K | 825 K | 1100 K | 1350 K |
| --- | --- | --- | --- | --- | --- | --- |
| 0.50 | 0.102 | 0.123 | 0.127 | 0.143 | 0.166 | 0.182 |
| 1.50 | 0.370 | 0.389 | 0.366 | 0.380 | 0.381 | 0.364 |
| 2.50 | 0.277 | 0.261 | 0.266 | 0.259 | 0.239 | 0.232 |
| 3.50 | 0.122 | 0.110 | 0.117 | 0.101 | 0.093 | 0.093 |
| 4.50 | 0.046 | 0.041 | 0.044 | 0.039 | 0.038 | 0.038 |
| 5.50 | 0.021 | 0.020 | 0.021 | 0.019 | 0.019 | 0.020 |
| 6.50 | 0.011 | 0.011 | 0.011 | 0.011 | 0.011 | 0.013 |
| 7.50 | 0.008 | 0.008 | 0.008 | 0.008 | 0.008 | 0.009 |
| 8.50 | 0.007 | 0.007 | 0.007 | 0.006 | 0.006 | 0.006 |
| 9.50 | 0.005 | 0.005 | 0.005 | 0.005 | 0.005 | 0.005 |
| 10.50 | 0.004 | 0.005 | 0.005 | 0.004 | 0.005 | 0.005 |
| 11.50 | 0.004 | 0.004 | 0.004 | 0.004 | 0.003 | 0.004 |
| 12.50 | 0.004 | 0.003 | 0.003 | 0.002 | 0.002 | 0.002 |
| 13.50 | 0.001 | 0.002 | 0.002 | 0.002 | 0.002 | 0.002 |
| 14.50 | 0.001 | 0.001 | 0.001 | 0.001 | 0.001 | 0.001 |
| 15.50 | 0.001 | 0.001 | 0.001 | 0.001 | 0.001 | 0.001 |
| 16.50 | 0.001 | 0.001 | 0.001 | 0.001 | 0.001 | 0.001 |
| 17.50 | 0.001 | 0.001 | 0.001 | 0.001 | 0.001 | 0.001 |
| 18.50 | 0.001 | 0.001 | 0.001 | 0.001 | 0.001 | 0.001 |
| 19.50 | 0.001 | 0.001 | 0.001 | 0.001 | 0.001 | 0.001 |
| 20.50 | 0.001 | 0.001 | 0.001 | 0.000 | 0.000 | 0.001 |

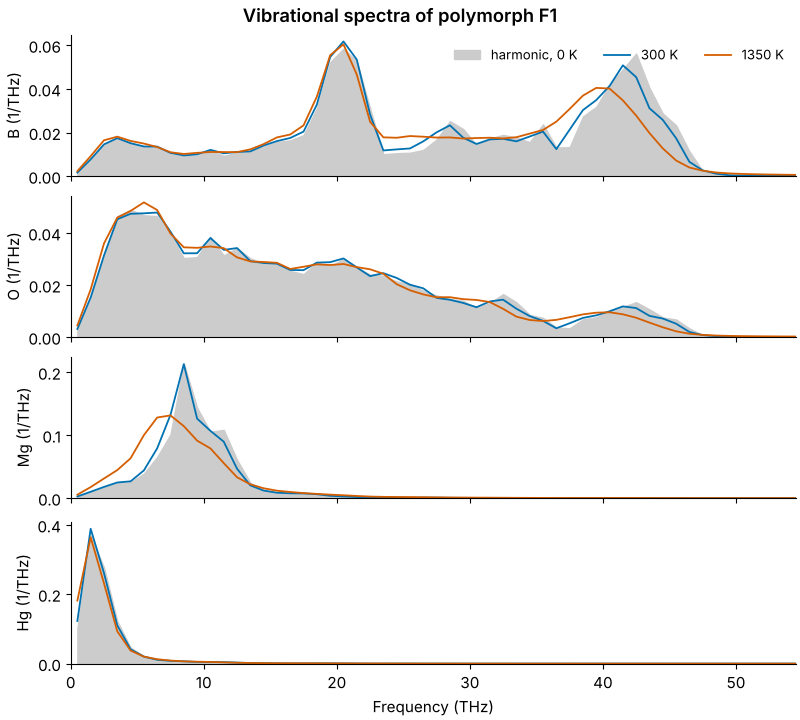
Each element's vibrational spectrum in polymorph F1, from its velocities at 300 and 1350 K, over the harmonic spectrum of the same box at 0 K (grey). Each curve has an area of 1.

Each element's mean frequency is the first moment of its spectrum before smoothing, from 0.2 THz to a quarter above the highest harmonic mode. Broad tails count in it, so it can rise while the peaks fall. The table has it in THz, with the error from the scatter between parts of the run, and its change from the harmonic one.

| Element | Harmonic | 300 K | 550 K | 825 K | 1100 K | 1350 K |
| --- | --- | --- | --- | --- | --- | --- |
| B | 27.44 | 26.90 ± 0.18 (−2.0%) | 26.94 ± 0.11 (−1.8%) | 26.30 ± 0.17 (−4.2%) | 26.15 ± 0.04 (−4.7%) | 25.98 ± 0.08 (−5.3%) |
| O | 17.22 | 16.97 ± 0.16 (−1.4%) | 17.14 ± 0.06 (−0.5%) | 16.51 ± 0.15 (−4.1%) | 16.51 ± 0.08 (−4.1%) | 16.44 ± 0.08 (−4.5%) |
| Mg | 9.36 | 9.17 ± 0.04 (−2.0%) | 9.13 ± 0.07 (−2.5%) | 8.94 ± 0.04 (−4.5%) | 8.73 ± 0.05 (−6.7%) | 8.54 ± 0.07 (−8.8%) |
| Hg | 2.56 | 2.50 ± 0.04 (−2.5%) | 2.54 ± 0.02 (−0.7%) | 2.43 ± 0.06 (−5.3%) | 2.37 ± 0.04 (−7.5%) | 2.37 ± 0.06 (−7.4%) |

Further known sources of error: the dynamics' short sampling or drift.

